# Simulated properties of KV12Ag2Au9O36, polymorph S420 (part 1 of 4)

The nominal charges in KV12Ag2Au9O36 are K +1, V +5, Ag +1, Au +1 and O -2. A structure search gave the polymorphs and their orderings their names. “The learned potential” is the interatomic potential of that search. PET-MAD and PET-OMat are open learned potentials, and are named wherever they're used. Our DFT code, like VASP, is a plane-wave DFT code. These logs supplement a report on the compound, whose other calculations supply the inputs that aren't derived here.

S420, an ordered state, as relaxed in r²SCAN+rVV10 with no U, in fractional coordinates:
P1; a 8.767, b 9.452, c 13.372, α 71.2, β 89.8, γ 62.5
K 0.496 0.365 0.816
V 0.003 0.194 0.197
V 0.964 0.872 0.370
V 0.193 0.799 0.802
V 0.832 0.150 0.653
V 0.670 0.856 0.846
V 0.659 0.506 0.005
V 0.854 0.492 0.489
V 0.494 0.805 0.300
V 0.324 0.535 0.535
V 0.299 0.193 0.693
V 0.528 0.141 0.136
V 0.161 0.473 0.973
Ag 0.581 0.699 0.653
Ag 0.973 0.668 0.672
Au 0.362 0.015 0.486
Au 0.708 0.017 0.511
Au 0.057 0.673 0.172
Au 0.101 0.356 0.340
Au 0.409 0.637 0.146
Au 0.449 0.341 0.335
Au 0.791 0.985 0.997
Au 0.048 0.322 0.840
Au 0.133 0.984 0.006
O 0.088 0.086 0.118
O 0.149 0.250 0.228
O 0.704 0.415 0.918
O 0.965 0.068 0.316
O 0.383 0.744 0.763
O 0.807 0.381 0.131
O 0.026 0.945 0.690
O 0.766 0.904 0.401
O 0.176 0.604 0.848
O 0.184 0.881 0.896
O 0.659 0.125 0.622
O 0.109 0.567 0.062
O 0.726 0.773 0.752
O 0.839 0.879 0.885
O 0.330 0.110 0.599
O 0.641 0.714 0.956
O 0.052 0.458 0.455
O 0.470 0.058 0.804
O 0.693 0.625 0.371
O 0.459 0.531 0.032
O 0.852 0.297 0.538
O 0.824 0.582 0.580
O 0.363 0.744 0.258
O 0.788 0.224 0.749
O 0.397 0.452 0.442
O 0.473 0.562 0.587
O 0.999 0.780 0.281
O 0.283 0.399 0.649
O 0.725 0.106 0.102
O 0.126 0.737 0.488
O 0.362 0.276 0.019
O 0.106 0.215 0.728
O 0.529 0.944 0.188
O 0.500 0.229 0.227
O 0.997 0.436 0.950
O 0.388 0.904 0.381
K has 8 O at 2.57–3.07 Å; V has 4 O at 1.60–1.82 Å; Ag has 3 or 4 O at 2.25–2.68 Å; Au has 2 O at 1.96–2.02 Å.
By those neighbours, no two K share an anion; the V polyhedra share corners with one another and form chains; the Ag polyhedra share edges with one another and form isolated groups; no two Au share an anion. All the bonds between cations and anions together form a three-dimensional network.

A calculation below may use another cell or other axes, or relax the structure again.

## Charges and bonding of KV12Ag2Au9O36 in polymorph S420

It is one ordered structure, in space group P1.

Bader's analysis divides space at the surfaces across which the electron density has no gradient, so that each nucleus has a basin. The basins were found in the density of all electrons, rebuilt from the projector-augmented waves, with the weights of Yu and Trinkle in critic2. The smooth valence density was then added up in them, since a grid can't resolve the cusps at the nuclei.

The cell has 60 atoms, and these vectors in Å, which fix the axes x, y and z and all fractional coordinates: a₁ = (8.7668, -0.0009, -0.0040); a₂ = (4.3666, 8.3830, 0.0273); a₃ = (0.0615, 4.7856, 12.4861). The density is that of r²SCAN+rVV10 in VASP at 600 eV, on a 2×2×2 mesh of k-points, and is tabulated on a grid of 128×144×192 points.

```
       N       E                     dE             d eps       ncg     rms          rms(c)
DAV:   1    -0.999259221880E+03   -0.99926E+03   -0.19781E+01 10256   0.361E+01    0.124E+01
DAV:   2    -0.999779911225E+03   -0.52069E+00   -0.14833E+01 10240   0.538E+01    0.214E+01
DAV:   3    -0.996421171760E+03    0.33587E+01   -0.39523E+00  9944   0.317E+01    0.979E+00
DAV:   4    -0.996542231689E+03   -0.12106E+00   -0.75105E-01 10856   0.627E+00    0.112E+01
DAV:   5    -0.996664197482E+03   -0.12197E+00   -0.53764E-01 10872   0.645E+00    0.611E+00
DAV:   6    -0.996520256571E+03    0.14394E+00   -0.43472E-01 10368   0.747E+00    0.250E+00
DAV:   7    -0.996518710534E+03    0.15460E-02   -0.97647E-02 10736   0.204E+00    0.228E+00
DAV:   8    -0.996509175637E+03    0.95349E-02   -0.11884E-02 10888   0.747E-01    0.208E+00
DAV:   9    -0.996481928314E+03    0.27247E-01   -0.78190E-02 10368   0.212E+00    0.112E+00
DAV:  10    -0.996479367372E+03    0.25609E-02   -0.24077E-02 10792   0.111E+00    0.850E-01
DAV:  11    -0.996478383719E+03    0.98365E-03   -0.47768E-03 10368   0.428E-01    0.702E-01
DAV:  12    -0.996478199163E+03    0.18456E-03   -0.11660E-03 10016   0.212E-01    0.644E-01
DAV:  13    -0.996477967029E+03    0.23213E-03   -0.52812E-04  9032   0.139E-01    0.538E-01
DAV:  14    -0.996477611365E+03    0.35566E-03   -0.14391E-03 10296   0.242E-01    0.312E-01
DAV:  15    -0.996477561792E+03    0.49574E-04   -0.55116E-04  9736   0.152E-01    0.228E-01
DAV:  16    -0.996477545132E+03    0.16660E-04   -0.12298E-04  7040   0.770E-02
   1 F= -.99647755E+03 E0= -.99647755E+03  d E =-.328849E-79
```

This is critic2's table, with the atoms in order of atomic number. Volumes are in bohr³, each of 0.14818 Å³. The last column has the valence electrons in each basin, and the columns cp, ncp and mult, which label the sites, aren't used. Nor are Pop and Lap, the sums of the whole density and its Laplacian, which the cusps spoil.

```
* Integrated atomic properties
# Integrable properties 1 to 4
# Id   cp   ncp   Name  Z   mult     Volume            Pop             Lap          electrons
  1    1    1      O    8   --   9.74211345E+01  8.85383496E+00  8.83149650E+00  6.88543555E+00
  2    2    2      O    8   --   9.43861698E+01  8.91752359E+00  1.39842309E-01  6.89383175E+00
  3    3    3      O    8   --   1.06786008E+02  8.92480808E+00 -1.76319071E+00  6.84650540E+00
  4    4    4      O    8   --   1.22965212E+02  9.00157305E+00  2.77609072E-02  7.03764655E+00
  5    5    5      O    8   --   1.10091263E+02  8.90207350E+00  1.20378231E+00  6.91839326E+00
  6    6    6      O    8   --   1.18694156E+02  9.07694292E+00  1.69172479E-01  7.02958141E+00
  7    7    7      O    8   --   1.12071352E+02  9.03079561E+00  3.17360837E+00  7.06329301E+00
  8    8    8      O    8   --   9.61043808E+01  9.02674173E+00 -4.51820921E+00  6.89552449E+00
  9    9    9      O    8   --   9.63447071E+01  9.08032713E+00 -6.03749922E+00  7.10299738E+00
  10   10   10     O    8   --   9.60388295E+01  8.89910571E+00 -5.30828401E+00  6.90238851E+00
  11   11   11     O    8   --   9.33530148E+01  8.89229769E+00 -2.17149138E+00  6.92620965E+00
  12   12   12     O    8   --   9.47818454E+01  8.86456744E+00  1.70834743E+00  6.86723665E+00
  13   13   13     O    8   --   9.33145585E+01  8.89096724E+00  2.21850115E+00  6.91405661E+00
  14   14   14     O    8   --   9.25335206E+01  8.89749233E+00 -2.52499979E+00  6.91062085E+00
  15   15   15     O    8   --   9.55731099E+01  8.96316646E+00 -4.99519632E+00  6.88238398E+00
  16   16   16     O    8   --   1.19404986E+02  9.01558214E+00 -1.09763976E+00  7.03090752E+00
  17   17   17     O    8   --   9.23704964E+01  8.87247617E+00 -1.86192760E+00  6.90944920E+00
  18   18   18     O    8   --   1.14758882E+02  9.03598906E+00 -2.00108049E-01  7.06544870E+00
  19   19   19     O    8   --   1.22882437E+02  9.03817695E+00  4.26357074E-01  7.03601148E+00
  20   20   20     O    8   --   9.21223005E+01  8.90751345E+00 -2.37679022E+00  6.91998663E+00
  21   21   21     O    8   --   1.20362309E+02  9.08882523E+00  2.25614012E+00  7.03586050E+00
  22   22   22     O    8   --   9.51343140E+01  8.88944449E+00  1.78909891E+00  6.92525430E+00
  23   23   23     O    8   --   9.54180936E+01  8.83716116E+00 -2.61328947E+00  6.87820600E+00
  24   24   24     O    8   --   1.07863865E+02  8.87630874E+00 -2.11377813E+00  6.83377555E+00
  25   25   25     O    8   --   9.93774630E+01  8.96006133E+00 -7.91129760E-01  6.89980741E+00
  26   26   26     O    8   --   1.09839129E+02  8.87339081E+00 -3.99757083E-01  6.90471142E+00
  27   27   27     O    8   --   9.78552113E+01  8.90398593E+00 -1.01689193E+01  6.87205535E+00
  28   28   28     O    8   --   9.72135062E+01  9.06662440E+00  5.14368982E+00  7.09666266E+00
  29   29   29     O    8   --   9.61384898E+01  8.89864762E+00 -2.37309065E+00  6.89070343E+00
  30   30   30     O    8   --   1.11885805E+02  9.07373444E+00  1.21862015E+00  7.06348094E+00
  31   31   31     O    8   --   1.11493116E+02  9.04275111E+00 -1.34659319E+00  7.06259466E+00
  32   32   32     O    8   --   9.08649879E+01  8.88065430E+00 -2.36631143E+00  6.88706732E+00
  33   33   33     O    8   --   1.24540995E+02  9.05040911E+00  1.30507460E+00  7.03336099E+00
  34   34   34     O    8   --   9.66914612E+01  8.87605434E+00 -1.69386323E+00  6.87212364E+00
  35   35   35     O    8   --   8.99813279E+01  8.86087135E+00 -3.67223378E-02  6.88958777E+00
  36   36   36     O    8   --   9.93717832E+01  8.91920031E+00 -8.66582883E-01  6.89753870E+00
  37   37   37     K    19  --   1.23581494E+02  1.76455653E+01  2.43324952E+00  8.12997320E+00
  38   38   38     V    23  --   5.23969096E+01  2.09480614E+01 -1.53563466E+00  1.07707420E+01
  39   39   39     V    23  --   5.27408144E+01  2.07703836E+01  7.08616065E-01  1.07751636E+01
  40   40   40     V    23  --   5.23731550E+01  2.29886325E+01  7.93829985E+00  1.07802141E+01
  41   41   41     V    23  --   5.16254319E+01  1.99733650E+01  4.63471325E-01  1.07865325E+01
  42   42   42     V    23  --   5.23003092E+01  2.02797685E+01  1.04610277E+00  1.07835788E+01
  43   43   43     V    23  --   5.09404136E+01  2.19169327E+01  6.00997592E+00  1.07865200E+01
  44   44   44     V    23  --   5.21726442E+01  2.10514017E+01 -1.73048386E+00  1.07793884E+01
  45   45   45     V    23  --   5.33852785E+01  2.02075039E+01  9.88037616E-02  1.07679198E+01
  46   46   46     V    23  --   5.29580097E+01  2.02773908E+01  1.18067946E+00  1.07816555E+01
  47   47   47     V    23  --   5.15633401E+01  2.23897058E+01  8.16794681E-01  1.07760512E+01
  48   48   48     V    23  --   5.24657123E+01  2.05723751E+01  8.00216739E-01  1.07719797E+01
  49   49   49     V    23  --   5.12964663E+01  2.10804026E+01 -3.24905638E+00  1.07763166E+01
  50   50   50     Ag   47  --   1.25517723E+02  4.52206391E+01  6.19912004E-02  1.82093619E+01
  51   51   51     Ag   47  --   1.28736202E+02  4.49409057E+01 -4.64307778E+00  1.82733721E+01
  52   52   52     Au   79  --   1.63689893E+02  7.52256532E+01  9.33678978E+00  1.83871844E+01
  53   53   53     Au   79  --   1.60224438E+02  7.68124675E+01 -5.63121115E+00  1.85121458E+01
  54   54   54     Au   79  --   1.58036147E+02  8.17571981E+01  8.24062404E+00  1.83737166E+01
  55   55   55     Au   79  --   1.67210612E+02  7.58442810E+01 -1.44082391E+00  1.84893520E+01
  56   56   56     Au   79  --   1.65743599E+02  8.16252522E+01  2.26694714E-01  1.84784300E+01
  57   57   57     Au   79  --   1.60017237E+02  7.39039002E+01  6.20744300E+00  1.83800647E+01
  58   58   58     Au   79  --   1.72618071E+02  7.55968006E+01  1.43552310E+01  1.84987844E+01
  59   59   59     Au   79  --   1.64588405E+02  7.40469606E+01 -2.48799373E+00  1.84713253E+01
  60   60   60     Au   79  --   1.62312037E+02  8.13598036E+01 -1.11928207E+01  1.83795299E+01
------------------------------------------------------------------------------------------------
  Sum                            6.18452457E+03  1.37862543E+03 -2.36966002E-12  5.90000002E+02
```

critic2 took 15.1 s, reading the grids included, with 16 threads (AMD EPYC).

The basins hold 590.000 of the cell's 590 valence electrons, and fill 916.45 of its 916.45 Å³. An atom's charge is the valence count that the calculation gives it, less the electrons N in its basin. Its radius is that of a sphere of the basin's volume.

| Site | Atoms | Fractional position | Valence | N | Charge (e) | Volume (Å³) | Radius (Å) |
| --- | --- | --- | --- | --- | --- | --- | --- |
| K | 1 | 0.496 0.365 0.816 | 9 | 8.130 | +0.870 | 18.31 | 1.64 |
| V1 | 1 | 0.003 0.194 0.197 | 13 | 10.771 | +2.229 | 7.76 | 1.23 |
| V2 | 1 | 0.964 0.872 0.370 | 13 | 10.775 | +2.225 | 7.82 | 1.23 |
| V3 | 1 | 0.193 0.799 0.802 | 13 | 10.780 | +2.220 | 7.76 | 1.23 |
| V4 | 1 | 0.832 0.150 0.653 | 13 | 10.787 | +2.213 | 7.65 | 1.22 |
| V5 | 1 | 0.670 0.856 0.846 | 13 | 10.784 | +2.216 | 7.75 | 1.23 |
| V6 | 1 | 0.659 0.506 0.005 | 13 | 10.787 | +2.213 | 7.55 | 1.22 |
| V7 | 1 | 0.854 0.492 0.489 | 13 | 10.779 | +2.221 | 7.73 | 1.23 |
| V8 | 1 | 0.494 0.805 0.300 | 13 | 10.768 | +2.232 | 7.91 | 1.24 |
| V9 | 1 | 0.324 0.535 0.535 | 13 | 10.782 | +2.218 | 7.85 | 1.23 |
| V10 | 1 | 0.299 0.193 0.693 | 13 | 10.776 | +2.224 | 7.64 | 1.22 |
| V11 | 1 | 0.528 0.141 0.136 | 13 | 10.772 | +2.228 | 7.77 | 1.23 |
| V12 | 1 | 0.161 0.473 0.973 | 13 | 10.776 | +2.224 | 7.60 | 1.22 |
| Ag1 | 1 | 0.581 0.699 0.653 | 19 | 18.209 | +0.791 | 18.60 | 1.64 |
| Ag2 | 1 | 0.973 0.668 0.672 | 19 | 18.273 | +0.727 | 19.08 | 1.66 |
| Au1 | 1 | 0.362 0.015 0.486 | 19 | 18.387 | +0.613 | 24.26 | 1.80 |
| Au2 | 1 | 0.708 0.017 0.511 | 19 | 18.512 | +0.488 | 23.74 | 1.78 |
| Au3 | 1 | 0.057 0.673 0.172 | 19 | 18.374 | +0.626 | 23.42 | 1.77 |
| Au4 | 1 | 0.101 0.356 0.340 | 19 | 18.489 | +0.511 | 24.78 | 1.81 |
| Au5 | 1 | 0.409 0.637 0.146 | 19 | 18.478 | +0.522 | 24.56 | 1.80 |
| Au6 | 1 | 0.449 0.341 0.335 | 19 | 18.380 | +0.620 | 23.71 | 1.78 |
| Au7 | 1 | 0.791 0.985 0.997 | 19 | 18.499 | +0.501 | 25.58 | 1.83 |
| Au8 | 1 | 0.048 0.322 0.840 | 19 | 18.471 | +0.529 | 24.39 | 1.80 |
| Au9 | 1 | 0.133 0.984 0.006 | 19 | 18.380 | +0.620 | 24.05 | 1.79 |
| O1 | 1 | 0.088 0.086 0.118 | 6 | 6.885 | -0.885 | 14.44 | 1.51 |
| O2 | 1 | 0.149 0.250 0.228 | 6 | 6.894 | -0.894 | 13.99 | 1.49 |
| O3 | 1 | 0.704 0.415 0.918 | 6 | 6.846 | -0.846 | 15.82 | 1.56 |
| O4 | 1 | 0.965 0.068 0.316 | 6 | 7.038 | -1.038 | 18.22 | 1.63 |
| O5 | 1 | 0.383 0.744 0.763 | 6 | 6.918 | -0.918 | 16.31 | 1.57 |
| O6 | 1 | 0.807 0.381 0.131 | 6 | 7.030 | -1.030 | 17.59 | 1.61 |
| O7 | 1 | 0.026 0.945 0.690 | 6 | 7.063 | -1.063 | 16.61 | 1.58 |
| O8 | 1 | 0.766 0.904 0.401 | 6 | 6.896 | -0.896 | 14.24 | 1.50 |
| O9 | 1 | 0.176 0.604 0.848 | 6 | 7.103 | -1.103 | 14.28 | 1.50 |
| O10 | 1 | 0.184 0.881 0.896 | 6 | 6.902 | -0.902 | 14.23 | 1.50 |
| O11 | 1 | 0.659 0.125 0.622 | 6 | 6.926 | -0.926 | 13.83 | 1.49 |
| O12 | 1 | 0.109 0.567 0.062 | 6 | 6.867 | -0.867 | 14.05 | 1.50 |
| O13 | 1 | 0.726 0.773 0.752 | 6 | 6.914 | -0.914 | 13.83 | 1.49 |
| O14 | 1 | 0.839 0.879 0.885 | 6 | 6.911 | -0.911 | 13.71 | 1.48 |
| O15 | 1 | 0.330 0.110 0.599 | 6 | 6.882 | -0.882 | 14.16 | 1.50 |
| O16 | 1 | 0.641 0.714 0.956 | 6 | 7.031 | -1.031 | 17.69 | 1.62 |
| O17 | 1 | 0.052 0.458 0.455 | 6 | 6.909 | -0.909 | 13.69 | 1.48 |
| O18 | 1 | 0.470 0.058 0.804 | 6 | 7.065 | -1.065 | 17.01 | 1.60 |
| O19 | 1 | 0.693 0.625 0.371 | 6 | 7.036 | -1.036 | 18.21 | 1.63 |
| O20 | 1 | 0.459 0.531 0.032 | 6 | 6.920 | -0.920 | 13.65 | 1.48 |
| O21 | 1 | 0.852 0.297 0.538 | 6 | 7.036 | -1.036 | 17.84 | 1.62 |
| O22 | 1 | 0.824 0.582 0.580 | 6 | 6.925 | -0.925 | 14.10 | 1.50 |
| O23 | 1 | 0.363 0.744 0.258 | 6 | 6.878 | -0.878 | 14.14 | 1.50 |
| O24 | 1 | 0.788 0.224 0.749 | 6 | 6.834 | -0.834 | 15.98 | 1.56 |
| O25 | 1 | 0.397 0.452 0.442 | 6 | 6.900 | -0.900 | 14.73 | 1.52 |
| O26 | 1 | 0.473 0.562 0.587 | 6 | 6.905 | -0.905 | 16.28 | 1.57 |
| O27 | 1 | 0.999 0.780 0.281 | 6 | 6.872 | -0.872 | 14.50 | 1.51 |
| O28 | 1 | 0.283 0.399 0.649 | 6 | 7.097 | -1.097 | 14.41 | 1.51 |
| O29 | 1 | 0.725 0.106 0.102 | 6 | 6.891 | -0.891 | 14.25 | 1.50 |
| O30 | 1 | 0.126 0.737 0.488 | 6 | 7.064 | -1.064 | 16.58 | 1.58 |
| O31 | 1 | 0.362 0.276 0.019 | 6 | 7.063 | -1.063 | 16.52 | 1.58 |
| O32 | 1 | 0.106 0.215 0.728 | 6 | 6.887 | -0.887 | 13.46 | 1.48 |
| O33 | 1 | 0.529 0.944 0.188 | 6 | 7.033 | -1.033 | 18.46 | 1.64 |
| O34 | 1 | 0.500 0.229 0.227 | 6 | 6.872 | -0.872 | 14.33 | 1.51 |
| O35 | 1 | 0.997 0.436 0.950 | 6 | 6.890 | -0.890 | 13.33 | 1.47 |
| O36 | 1 | 0.388 0.904 0.381 | 6 | 6.897 | -0.897 | 14.73 | 1.52 |

For an error bar the charges were found again in r²SCAN with lighter settings: 500 eV, a 2×2×1 mesh, a grid of 108×120×160 points and no rVV10.

```
* Integrated atomic properties
# Integrable properties 1 to 4
# Id   cp   ncp   Name  Z   mult     Volume            Pop             Lap          electrons
  1    1    1      O    8   --   9.73579418E+01  8.86049322E+00  4.14869294E+00  6.88046403E+00
  2    2    2      O    8   --   9.43522423E+01  8.87571076E+00  1.61738917E+00  6.88963470E+00
  3    3    3      O    8   --   1.06719718E+02  8.93615654E+00  4.07777197E-01  6.84183229E+00
  4    4    4      O    8   --   1.22873223E+02  8.97864271E+00  2.45538541E+00  7.03126512E+00
  5    5    5      O    8   --   1.10130284E+02  8.89393854E+00  1.63488372E+00  6.91505869E+00
  6    6    6      O    8   --   1.18643466E+02  9.08332416E+00  2.20779804E-01  7.02324070E+00
  7    7    7      O    8   --   1.11998172E+02  9.00811789E+00  8.31456742E+00  7.05717372E+00
  8    8    8      O    8   --   9.62086741E+01  8.86069767E+00 -2.28613558E+00  6.89214206E+00
  9    9    9      O    8   --   9.61767353E+01  9.05092903E+00 -1.47254374E+00  7.09670521E+00
  10   10   10     O    8   --   9.60929148E+01  8.85175830E+00  1.42429739E+00  6.89782974E+00
  11   11   11     O    8   --   9.33300448E+01  8.89344376E+00 -4.43375918E-01  6.92248221E+00
  12   12   12     O    8   --   9.47478812E+01  8.97369188E+00  4.44903113E+00  6.86241781E+00
  13   13   13     O    8   --   9.32052104E+01  8.86420709E+00  3.42628942E-01  6.91041187E+00
  14   14   14     O    8   --   9.24883255E+01  8.84957477E+00  1.74561929E+00  6.90616696E+00
  15   15   15     O    8   --   9.56693168E+01  8.90295414E+00 -2.13695834E+00  6.87802250E+00
  16   16   16     O    8   --   1.19267700E+02  9.07806365E+00  2.24825300E+00  7.02431522E+00
  17   17   17     O    8   --   9.23035241E+01  8.89074731E+00 -1.58484454E+00  6.90495142E+00
  18   18   18     O    8   --   1.14667652E+02  9.04514190E+00  1.23413697E+00  7.05959254E+00
  19   19   19     O    8   --   1.22743045E+02  9.02727959E+00  2.60819041E+00  7.02930461E+00
  20   20   20     O    8   --   9.21038094E+01  8.88541608E+00 -3.11271611E+00  6.91642277E+00
  21   21   21     O    8   --   1.20129910E+02  9.09984817E+00  1.49715686E+00  7.02919790E+00
  22   22   22     O    8   --   9.50275096E+01  9.00869389E+00  2.58249272E+00  6.92194998E+00
  23   23   23     O    8   --   9.53505824E+01  8.83822804E+00 -7.79970704E-01  6.87388267E+00
  24   24   24     O    8   --   1.07826769E+02  8.89588079E+00  1.30706994E+00  6.82929055E+00
  25   25   25     O    8   --   9.94740188E+01  8.96527947E+00  1.82197811E+00  6.89552552E+00
  26   26   26     O    8   --   1.09870037E+02  8.90093669E+00 -3.25686021E-01  6.90143076E+00
  27   27   27     O    8   --   9.78491506E+01  8.86855274E+00 -1.83246834E+00  6.86730819E+00
  28   28   28     O    8   --   9.70589297E+01  9.05639256E+00  3.30347748E+00  7.09051631E+00
  29   29   29     O    8   --   9.61610765E+01  8.86330516E+00 -6.17768275E-01  6.88651438E+00
  30   30   30     O    8   --   1.11709089E+02  9.05383044E+00  3.63171346E+00  7.05715078E+00
  31   31   31     O    8   --   1.11282078E+02  9.20689470E+00 -1.92813237E+00  7.05643355E+00
  32   32   32     O    8   --   9.07932759E+01  8.81112591E+00 -1.97226176E+00  6.88247039E+00
  33   33   33     O    8   --   1.24386451E+02  9.03024434E+00  5.22757557E+00  7.02673380E+00
  34   34   34     O    8   --   9.67822766E+01  8.82126498E+00 -1.26937510E+00  6.86743647E+00
  35   35   35     O    8   --   8.98966706E+01  8.94217937E+00 -8.28532004E-01  6.88489628E+00
  36   36   36     O    8   --   9.91281853E+01  8.89980790E+00 -2.54156915E+00  6.89193215E+00
  37   37   37     K    19  --   1.23638449E+02  1.72050785E+01 -1.72564073E+00  8.12899085E+00
  38   38   38     V    23  --   5.26843875E+01  1.96088088E+01 -5.40259845E-01  1.07867302E+01
  39   39   39     V    23  --   5.30312899E+01  2.11747473E+01  3.58847317E-01  1.07911460E+01
  40   40   40     V    23  --   5.27087119E+01  2.08884264E+01 -5.53627054E-03  1.07963089E+01
  41   41   41     V    23  --   5.19338130E+01  2.00462901E+01 -3.51007536E-01  1.08017799E+01
  42   42   42     V    23  --   5.25976116E+01  1.98323883E+01  8.78598362E-02  1.07997975E+01
  43   43   43     V    23  --   5.12462970E+01  2.10467303E+01  2.25467692E+00  1.08018610E+01
  44   44   44     V    23  --   5.24673860E+01  2.02381902E+01 -1.22222312E+00  1.07956653E+01
  45   45   45     V    23  --   5.37196518E+01  2.05975388E+01  2.55017291E-01  1.07846364E+01
  46   46   46     V    23  --   5.32954603E+01  2.09090351E+01 -4.26216357E-01  1.07973362E+01
  47   47   47     V    23  --   5.18640958E+01  2.09574223E+01  1.85916900E+00  1.07926041E+01
  48   48   48     V    23  --   5.27734884E+01  2.19907852E+01 -1.10346114E+00  1.07884079E+01
  49   49   49     V    23  --   5.15998244E+01  1.98128526E+01  2.32785960E+00  1.07929172E+01
  50   50   50     Ag   47  --   1.25365041E+02  4.41562577E+01 -1.74935255E-01  1.82047975E+01
  51   51   51     Ag   47  --   1.28756143E+02  4.45287499E+01 -1.00884031E+01  1.82729999E+01
  52   52   52     Au   79  --   1.63688561E+02  7.50551278E+01  6.28623308E+00  1.83871852E+01
  53   53   53     Au   79  --   1.59994235E+02  7.26715315E+01 -9.12494602E+00  1.85104504E+01
  54   54   54     Au   79  --   1.57866464E+02  7.36061546E+01 -1.80108011E+00  1.83730719E+01
  55   55   55     Au   79  --   1.67050566E+02  7.47387132E+01 -6.84747586E+00  1.84883794E+01
  56   56   56     Au   79  --   1.65516684E+02  7.37374423E+01 -3.22907505E-01  1.84768554E+01
  57   57   57     Au   79  --   1.59925744E+02  7.12882617E+01  7.10842517E-01  1.83797918E+01
  58   58   58     Au   79  --   1.72376408E+02  7.12902367E+01  4.62183645E+00  1.84973369E+01
  59   59   59     Au   79  --   1.64316647E+02  7.44374716E+01  1.31675388E+00  1.84693231E+01
  60   60   60     Au   79  --   1.62301715E+02  7.57629573E+01 -1.54357620E+01  1.83795299E+01
------------------------------------------------------------------------------------------------
  Sum                            6.18452457E+03  1.33765395E+03 -3.84403620E-12  5.90000007E+02
```

critic2 took 7.8 s, reading the grids included, with 16 threads (AMD EPYC).

Then they were found with those settings in the hybrid HSE06.

```
       N       E                     dE             d eps       ncg     rms          rms(c)
DAV:   1    -0.518849569192E+03   -0.51885E+03   -0.11404E+01  5152   0.331E+01    0.148E+01
DAV:   2    -0.518162902921E+03    0.68667E+00   -0.17881E+00  5176   0.139E+01    0.106E+01
DAV:   3    -0.518298202593E+03   -0.13530E+00   -0.89262E-01  5312   0.668E+00    0.823E+00
DAV:   4    -0.518265740123E+03    0.32462E-01   -0.17509E-01  4608   0.385E+00    0.644E+00
DAV:   5    -0.518269806898E+03   -0.40668E-02   -0.11193E-01  4720   0.178E+00    0.509E+00
DAV:   6    -0.518272119783E+03   -0.23129E-02   -0.19291E-02  3864   0.125E+00    0.398E+00
DAV:   7    -0.518270820346E+03    0.12994E-02   -0.26490E-03  2176   0.690E-01    0.308E+00
DAV:   8    -0.518270934903E+03   -0.11456E-03   -0.18496E-03  2048   0.473E-01    0.250E+00
DAV:   9    -0.518270781180E+03    0.15372E-03   -0.15698E-03  1984   0.315E-01    0.188E+00
DAV:  10    -0.518270818404E+03   -0.37224E-04   -0.12616E-03  1952   0.361E-01    0.143E+00
DAV:  11    -0.518270871488E+03   -0.53085E-04   -0.96579E-04  1928   0.268E-01    0.110E+00
DAV:  12    -0.518270939058E+03   -0.67570E-04   -0.83786E-04  1880   0.299E-01    0.823E-01
DAV:  13    -0.518271010585E+03   -0.71527E-04   -0.73217E-04  1808   0.231E-01    0.631E-01
DAV:  14    -0.518271079281E+03   -0.68696E-04   -0.62692E-04  1784   0.257E-01
   1 F= -.51827108E+03 E0= -.51827108E+03  d E =-.321547E-32
```

```
* Integrated atomic properties
# Integrable properties 1 to 4
# Id   cp   ncp   Name  Z   mult     Volume            Pop             Lap          electrons
  1    1    1      O    8   --   9.75995542E+01  8.87935056E+00  4.02546365E+00  6.89905159E+00
  2    2    2      O    8   --   9.46554149E+01  8.89657407E+00  1.23508504E+00  6.91022465E+00
  3    3    3      O    8   --   1.07092760E+02  8.95129635E+00  3.83654926E-01  6.85745169E+00
  4    4    4      O    8   --   1.23585305E+02  9.00949902E+00  2.56469612E+00  7.06198838E+00
  5    5    5      O    8   --   1.10251824E+02  8.90647454E+00  1.52178828E+00  6.92737173E+00
  6    6    6      O    8   --   1.19368318E+02  9.11490206E+00  5.16284178E-01  7.05470759E+00
  7    7    7      O    8   --   1.12629620E+02  9.04022544E+00  7.89538911E+00  7.08910823E+00
  8    8    8      O    8   --   9.65466467E+01  8.88196710E+00 -2.46221762E+00  6.91314724E+00
  9    9    9      O    8   --   9.65043686E+01  9.08024199E+00 -8.75665045E-01  7.12569048E+00
  10   10   10     O    8   --   9.63961958E+01  8.87291901E+00  1.11750737E+00  6.91842207E+00
  11   11   11     O    8   --   9.36581039E+01  8.91849742E+00 -6.98677230E-01  6.94728267E+00
  12   12   12     O    8   --   9.50028883E+01  8.99156200E+00  4.50879145E+00  6.87944573E+00
  13   13   13     O    8   --   9.34568842E+01  8.87846745E+00  3.31240774E-01  6.92457779E+00
  14   14   14     O    8   --   9.27716013E+01  8.87147259E+00  1.62611811E+00  6.92776865E+00
  15   15   15     O    8   --   9.59652915E+01  8.92095589E+00 -1.92776252E+00  6.89580260E+00
  16   16   16     O    8   --   1.19981845E+02  9.10953609E+00  2.13259477E+00  7.05572480E+00
  17   17   17     O    8   --   9.25754823E+01  8.91232991E+00 -1.86234752E+00  6.92612581E+00
  18   18   18     O    8   --   1.15177133E+02  9.07499919E+00  1.13192310E+00  7.08939494E+00
  19   19   19     O    8   --   1.23430143E+02  9.05812279E+00  2.83889116E+00  7.06005616E+00
  20   20   20     O    8   --   9.23708261E+01  8.90917364E+00 -2.98901044E+00  6.93984988E+00
  21   21   21     O    8   --   1.20817688E+02  9.13137166E+00  1.31415968E+00  7.06069676E+00
  22   22   22     O    8   --   9.53059536E+01  9.02372373E+00  2.44840331E+00  6.93677803E+00
  23   23   23     O    8   --   9.56531412E+01  8.85710283E+00 -5.38366397E-01  6.89245151E+00
  24   24   24     O    8   --   1.08174794E+02  8.90992489E+00  1.38123903E+00  6.84416670E+00
  25   25   25     O    8   --   9.97557784E+01  8.98506357E+00  1.79597633E+00  6.91501206E+00
  26   26   26     O    8   --   1.09958066E+02  8.91198159E+00 -4.30972239E-01  6.91264177E+00
  27   27   27     O    8   --   9.80750258E+01  8.88634447E+00 -2.10020205E+00  6.88470735E+00
  28   28   28     O    8   --   9.73896483E+01  9.08567204E+00  3.25152787E+00  7.11958240E+00
  29   29   29     O    8   --   9.64423613E+01  8.88377510E+00 -8.22959613E-01  6.90648851E+00
  30   30   30     O    8   --   1.12280834E+02  9.08467589E+00  3.59994585E+00  7.08784327E+00
  31   31   31     O    8   --   1.11770071E+02  9.23720880E+00 -2.13646773E+00  7.08659210E+00
  32   32   32     O    8   --   9.10092295E+01  8.83180322E+00 -1.89044126E+00  6.90294918E+00
  33   33   33     O    8   --   1.25114081E+02  9.06108471E+00  4.86289645E+00  7.05745674E+00
  34   34   34     O    8   --   9.70279649E+01  8.83884478E+00 -1.07645764E+00  6.88435073E+00
  35   35   35     O    8   --   9.01193738E+01  8.96355846E+00 -9.69487120E-01  6.90567317E+00
  36   36   36     O    8   --   9.94108526E+01  8.91926951E+00 -2.87994291E+00  6.91108993E+00
  37   37   37     K    19  --   1.23697802E+02  1.72019620E+01 -7.31698668E-01  8.12637750E+00
  38   38   38     V    23  --   5.22036894E+01  1.95410529E+01 -4.65773622E-01  1.07190112E+01
  39   39   39     V    23  --   5.25542785E+01  2.11072655E+01  6.33074665E-01  1.07238084E+01
  40   40   40     V    23  --   5.22674204E+01  2.08226063E+01  1.53497811E-01  1.07312487E+01
  41   41   41     V    23  --   5.15213770E+01  1.99845513E+01 -2.92955823E-01  1.07391247E+01
  42   42   42     V    23  --   5.21379662E+01  1.97654647E+01  1.35455552E-01  1.07330581E+01
  43   43   43     V    23  --   5.08486351E+01  2.09840446E+01  2.39458040E+00  1.07387486E+01
  44   44   44     V    23  --   5.20075623E+01  2.01701811E+01 -9.30963413E-01  1.07283567E+01
  45   45   45     V    23  --   5.32055765E+01  2.05295242E+01  1.23962407E-01  1.07168361E+01
  46   46   46     V    23  --   5.28502285E+01  2.08446424E+01  8.68978077E-02  1.07326884E+01
  47   47   47     V    23  --   5.14199314E+01  2.08895979E+01  1.56100231E+00  1.07246802E+01
  48   48   48     V    23  --   5.22975735E+01  2.19216627E+01 -1.23783724E+00  1.07203753E+01
  49   49   49     V    23  --   5.11543507E+01  1.97427967E+01  2.14081206E+00  1.07246512E+01
  50   50   50     Ag   47  --   1.25086681E+02  4.41792738E+01 -9.16656456E-02  1.82274323E+01
  51   51   51     Ag   47  --   1.27867564E+02  4.45230888E+01 -1.01620671E+01  1.82675424E+01
  52   52   52     Au   79  --   1.63055679E+02  7.50525569E+01  6.17992792E+00  1.83852096E+01
  53   53   53     Au   79  --   1.59084134E+02  7.26620603E+01 -8.94732382E+00  1.85014647E+01
  54   54   54     Au   79  --   1.57513952E+02  7.36100776E+01 -1.75620504E+00  1.83770441E+01
  55   55   55     Au   79  --   1.66010089E+02  7.47331866E+01 -7.65506443E+00  1.84832414E+01
  56   56   56     Au   79  --   1.64538374E+02  7.37338301E+01 -2.08806195E-01  1.84735735E+01
  57   57   57     Au   79  --   1.59503493E+02  7.12912904E+01  1.76685229E+00  1.83828962E+01
  58   58   58     Au   79  --   1.71147682E+02  7.12804258E+01  4.11653104E+00  1.84880891E+01
  59   59   59     Au   79  --   1.63333751E+02  7.44267971E+01  4.66044877E-01  1.84593845E+01
  60   60   60     Au   79  --   1.61891704E+02  7.57667482E+01 -1.41008774E+01  1.83834910E+01
------------------------------------------------------------------------------------------------
  Sum                            6.18452457E+03  1.33765466E+03  7.04858394E-12  5.90000007E+02
```

The error bar is the root of the sum of the squares of the two changes in each element's mean. It covers the settings and the choice between these two functionals, and not the choice of how to divide space.

| Element | First run (e) | Lighter settings (e) | HSE06 (e) | ± |
| --- | --- | --- | --- | --- |
| K | +0.870 | +0.871 | +0.874 | 0.003 |
| V | +2.222 | +2.206 | +2.272 | 0.068 |
| Ag | +0.759 | +0.761 | +0.753 | 0.009 |
| Au | +0.559 | +0.560 | +0.563 | 0.003 |
| O | -0.947 | -0.942 | -0.964 | 0.023 |

Hirshfeld's rule divides space otherwise. It shares the density at each point among the atoms in proportion to their free, neutral densities, and usually gives smaller charges. Here it was applied to the smooth valence density of the first run.

```
* Integrated atomic properties
# Integrable properties 1 to 4
# Id   cp   ncp   Name  Z   mult     Volume            Pop             Lap          electrons
  1    1    1      O    8   --   6.39535063E+01  8.23533024E+00 -1.56519771E+00  6.26697806E+00
  2    2    2      O    8   --   6.35937876E+01  8.29777252E+00 -1.58661797E+00  6.27435729E+00
  3    3    3      O    8   --   7.31129154E+01  8.38318356E+00 -1.40481075E+00  6.30676982E+00
  4    4    4      O    8   --   7.13284234E+01  8.26420640E+00 -1.90328303E+00  6.30332912E+00
  5    5    5      O    8   --   6.78589637E+01  8.27459312E+00 -1.62154662E+00  6.29291213E+00
  6    6    6      O    8   --   6.96710396E+01  8.34609236E+00 -1.90229027E+00  6.30172709E+00
  7    7    7      O    8   --   6.62219454E+01  8.27173840E+00 -1.95865623E+00  6.30715761E+00
  8    8    8      O    8   --   6.43018046E+01  8.39987832E+00 -1.62110594E+00  6.26893069E+00
  9    9    9      O    8   --   5.90635281E+01  8.28702317E+00 -2.05843128E+00  6.31265086E+00
  10   10   10     O    8   --   6.34823968E+01  8.27570461E+00 -1.57338247E+00  6.27893374E+00
  11   11   11     O    8   --   6.15737058E+01  8.23195501E+00 -1.72127037E+00  6.26625765E+00
  12   12   12     O    8   --   6.33033495E+01  8.25957620E+00 -1.54380572E+00  6.26213830E+00
  13   13   13     O    8   --   6.17203496E+01  8.26833909E+00 -1.60598006E+00  6.29327013E+00
  14   14   14     O    8   --   6.15203390E+01  8.24508080E+00 -1.69563914E+00  6.25850386E+00
  15   15   15     O    8   --   6.29556952E+01  8.34396169E+00 -1.56748891E+00  6.26301380E+00
  16   16   16     O    8   --   6.99241470E+01  8.28130167E+00 -1.89884362E+00  6.29963212E+00
  17   17   17     O    8   --   6.17876542E+01  8.22918736E+00 -1.66151341E+00  6.26656255E+00
  18   18   18     O    8   --   6.69982914E+01  8.27082543E+00 -1.99084298E+00  6.30335476E+00
  19   19   19     O    8   --   7.01349667E+01  8.29975549E+00 -1.91834163E+00  6.30071299E+00
  20   20   20     O    8   --   6.10447498E+01  8.24795782E+00 -1.72901411E+00  6.26093446E+00
  21   21   21     O    8   --   7.03120949E+01  8.35207021E+00 -1.91618960E+00  6.30211862E+00
  22   22   22     O    8   --   6.23250132E+01  8.26049996E+00 -1.60643247E+00  6.29820081E+00
  23   23   23     O    8   --   6.43675245E+01  8.23429106E+00 -1.53159592E+00  6.27553436E+00
  24   24   24     O    8   --   7.38640557E+01  8.33992481E+00 -1.39534228E+00  6.29929135E+00
  25   25   25     O    8   --   6.49131088E+01  8.33949415E+00 -1.57687540E+00  6.27924118E+00
  26   26   26     O    8   --   6.83069150E+01  8.25566601E+00 -1.60722025E+00  6.28894371E+00
  27   27   27     O    8   --   6.45412794E+01  8.29469454E+00 -1.54662473E+00  6.26274973E+00
  28   28   28     O    8   --   5.95419468E+01  8.27975079E+00 -2.04443501E+00  6.31285784E+00
  29   29   29     O    8   --   6.37924153E+01  8.26374949E+00 -1.63729824E+00  6.25608841E+00
  30   30   30     O    8   --   6.56804431E+01  8.31096747E+00 -1.98081415E+00  6.30377637E+00
  31   31   31     O    8   --   6.60953055E+01  8.28031000E+00 -1.99209927E+00  6.30333512E+00
  32   32   32     O    8   --   6.10344343E+01  8.24048469E+00 -1.66201363E+00  6.24715555E+00
  33   33   33     O    8   --   7.12041642E+01  8.31251577E+00 -1.91452523E+00  6.29866796E+00
  34   34   34     O    8   --   6.42069044E+01  8.26916385E+00 -1.54218997E+00  6.26522236E+00
  35   35   35     O    8   --   6.03164671E+01  8.21509286E+00 -1.68016483E+00  6.24411813E+00
  36   36   36     O    8   --   6.41003604E+01  8.28798596E+00 -1.60654006E+00  6.26626368E+00
  37   37   37     K    19  --   1.74357421E+02  1.82653228E+01  2.12888714E+00  8.74725122E+00
  38   38   38     V    23  --   1.63157328E+02  2.26363642E+01  4.37924398E+00  1.24509886E+01
  39   39   39     V    23  --   1.58474685E+02  2.24571774E+01  4.36377173E+00  1.24536812E+01
  40   40   40     V    23  --   1.49940145E+02  2.46710788E+01  4.28766197E+00  1.24554204E+01
  41   41   41     V    23  --   1.52959826E+02  2.16661997E+01  4.38418721E+00  1.24715361E+01
  42   42   42     V    23  --   1.53404656E+02  2.19619574E+01  4.33047068E+00  1.24578569E+01
  43   43   43     V    23  --   1.53006182E+02  2.36151230E+01  4.40840290E+00  1.24765756E+01
  44   44   44     V    23  --   1.57145201E+02  2.27423494E+01  4.36072967E+00  1.24622408E+01
  45   45   45     V    23  --   1.70775185E+02  2.18828930E+01  4.34343677E+00  1.24353696E+01
  46   46   46     V    23  --   1.52245470E+02  2.19515389E+01  4.32001400E+00  1.24485134E+01
  47   47   47     V    23  --   1.44590975E+02  2.40810060E+01  4.33005061E+00  1.24590280E+01
  48   48   48     V    23  --   1.58698223E+02  2.22532945E+01  4.35919672E+00  1.24446936E+01
  49   49   49     V    23  --   1.42257533E+02  2.27754553E+01  4.38809690E+00  1.24629991E+01
  50   50   50     Ag   47  --   1.52127121E+02  4.56524973E+01  1.14396149E+00  1.86408494E+01
  51   51   51     Ag   47  --   1.50111256E+02  4.52813432E+01  8.65416052E-01  1.86135739E+01
  52   52   52     Au   79  --   1.70008600E+02  7.55220439E+01  7.35331992E-01  1.86888520E+01
  53   53   53     Au   79  --   1.59797621E+02  7.70084407E+01  4.17818573E-01  1.87142573E+01
  54   54   54     Au   79  --   1.67504246E+02  8.20862343E+01  8.25336339E-01  1.87069869E+01
  55   55   55     Au   79  --   1.66623343E+02  7.60729495E+01  4.96116805E-01  1.87232387E+01
  56   56   56     Au   79  --   1.65914069E+02  8.18611158E+01  5.18483146E-01  1.87196316E+01
  57   57   57     Au   79  --   1.69518780E+02  7.42309424E+01  8.15770246E-01  1.87112814E+01
  58   58   58     Au   79  --   1.69851004E+02  7.57921325E+01  3.80662828E-01  1.87004421E+01
  59   59   59     Au   79  --   1.63914992E+02  7.42320148E+01  4.04967422E-01  1.86630321E+01
  60   60   60     Au   79  --   1.69986711E+02  8.16758310E+01  7.80408067E-01  1.87000096E+01
------------------------------------------------------------------------------------------------
  Sum                            6.18452457E+03  1.37862543E+03  5.57263902E-10  5.90000002E+02
```

critic2 took 37.7 s, reading the grids included, with 16 threads (AMD EPYC).

| Element | Valence | Mean N | Hirshfeld charge (e) | Bader charge (e) |
| --- | --- | --- | --- | --- |
| K | 9 | 8.747 | +0.253 | +0.870 |
| V | 13 | 12.457 | +0.543 | +2.222 |
| Ag | 19 | 18.627 | +0.373 | +0.759 |
| Au | 19 | 18.703 | +0.297 | +0.559 |
| O | 6 | 6.283 | -0.283 | -0.947 |

The nominal charges are oxidation states that were assumed with the composition, and not calculated, so they need not be this structure's. Against them the mean Bader charges are K +0.87 for +1 (87%), V +2.22 for +5 (44%), Ag +0.76 for +1 (76%), Au +0.56 for +1 (56%) and O -0.95 for -2 (47%).

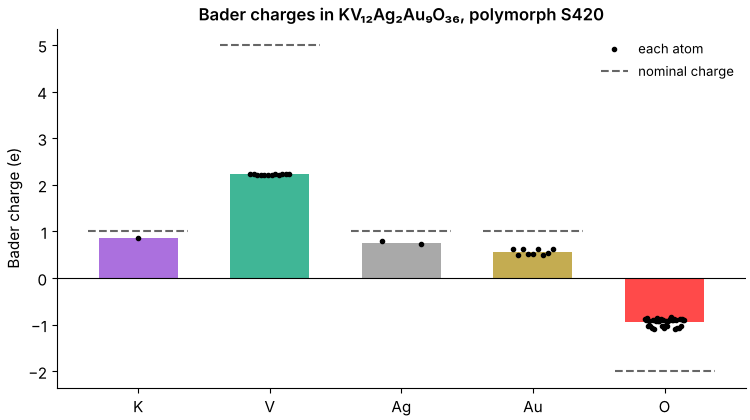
The Bader charge of each atom (dots) and each element's mean (bars), with the assumed nominal charges (dashed).

Neighbours are pairs with no third atom in the sphere that they span, and within 1.2 times either atom's nearest distance, with each distance scaled by the two covalent radii. A contact with under a fifth of the density of the densest one between the same elements is left out, as is one whose line dips twice. Along each pair's straight line the density of all electrons was interpolated, and its least value found. That lies close to the bond critical point of an unbent bond. It is low where closed shells touch, and higher where electrons are shared. Its place divides the distance into two radii.

| Pair | Distance (Å) | In the cell | Least density (e/Å³) | First radius (Å) | Second radius (Å) |
| --- | --- | --- | --- | --- | --- |
| V4–O24 | 1.603 | 1 | 1.851 | 0.83 | 0.77 |
| V6–O3 | 1.609 | 1 | 1.823 | 0.84 | 0.77 |
| V9–O26 | 1.631 | 1 | 1.696 | 0.85 | 0.78 |
| V3–O5 | 1.634 | 1 | 1.679 | 0.85 | 0.78 |
| V12–O12 | 1.641 | 1 | 1.560 | 0.84 | 0.80 |
| V2–O27 | 1.643 | 1 | 1.546 | 0.84 | 0.81 |
| V10–O15 | 1.643 | 1 | 1.542 | 0.84 | 0.81 |
| V11–O34 | 1.644 | 1 | 1.544 | 0.84 | 0.81 |
| V5–O13 | 1.645 | 1 | 1.630 | 0.86 | 0.79 |
| V1–O1 | 1.649 | 1 | 1.527 | 0.84 | 0.81 |
| V7–O22 | 1.651 | 1 | 1.601 | 0.84 | 0.81 |
| V3–O10 | 1.656 | 1 | 1.490 | 0.84 | 0.81 |
| V8–O36 | 1.658 | 1 | 1.504 | 0.85 | 0.81 |
| V9–O25 | 1.658 | 1 | 1.486 | 0.85 | 0.81 |
| V8–O23 | 1.673 | 1 | 1.514 | 0.85 | 0.82 |
| V12–O35 | 1.687 | 1 | 1.481 | 0.86 | 0.83 |
| V1–O2 | 1.688 | 1 | 1.463 | 0.86 | 0.83 |
| V10–O32 | 1.688 | 1 | 1.477 | 0.86 | 0.83 |
| V11–O29 | 1.689 | 1 | 1.468 | 0.86 | 0.83 |
| V7–O17 | 1.694 | 1 | 1.447 | 0.86 | 0.83 |
| V2–O8 | 1.695 | 1 | 1.446 | 0.86 | 0.83 |
| V5–O14 | 1.695 | 1 | 1.441 | 0.86 | 0.83 |
| V6–O20 | 1.706 | 1 | 1.401 | 0.87 | 0.84 |
| V4–O11 | 1.712 | 1 | 1.376 | 0.87 | 0.84 |
| V1–O6 | 1.745 | 1 | 1.205 | 0.89 | 0.86 |
| V5–O16 | 1.750 | 1 | 1.186 | 0.89 | 0.86 |
| V8–O19 | 1.752 | 1 | 1.171 | 0.89 | 0.86 |
| V7–O21 | 1.757 | 1 | 1.162 | 0.90 | 0.86 |
| V10–O18 | 1.764 | 1 | 1.145 | 0.90 | 0.86 |
| V2–O4 | 1.765 | 1 | 1.139 | 0.90 | 0.86 |
| V11–O33 | 1.765 | 1 | 1.133 | 0.90 | 0.86 |
| V3–O7 | 1.768 | 1 | 1.133 | 0.90 | 0.87 |
| V8–O33 | 1.776 | 1 | 1.098 | 0.91 | 0.87 |
| V2–O30 | 1.779 | 1 | 1.097 | 0.91 | 0.87 |
| V12–O31 | 1.780 | 1 | 1.093 | 0.91 | 0.87 |
| V7–O19 | 1.781 | 1 | 1.073 | 0.91 | 0.87 |
| V10–O28 | 1.782 | 1 | 1.088 | 0.91 | 0.87 |
| V12–O9 | 1.784 | 1 | 1.087 | 0.91 | 0.87 |
| V1–O4 | 1.786 | 1 | 1.070 | 0.91 | 0.88 |
| V4–O21 | 1.787 | 1 | 1.063 | 0.91 | 0.88 |
| V11–O31 | 1.791 | 1 | 1.058 | 0.91 | 0.88 |
| V6–O16 | 1.792 | 1 | 1.048 | 0.91 | 0.88 |
| V6–O6 | 1.796 | 1 | 1.036 | 0.92 | 0.88 |
| V9–O30 | 1.796 | 1 | 1.044 | 0.92 | 0.88 |
| V4–O7 | 1.803 | 1 | 1.022 | 0.92 | 0.88 |
| V9–O28 | 1.807 | 1 | 1.015 | 0.92 | 0.89 |
| V5–O18 | 1.809 | 1 | 1.003 | 0.90 | 0.90 |
| V3–O9 | 1.823 | 1 | 0.974 | 0.91 | 0.91 |
| Au1–O36 | 1.956 | 1 | 0.928 | 1.04 | 0.92 |
| Au1–O15 | 1.960 | 1 | 0.913 | 1.04 | 0.92 |
| Au9–O10 | 1.963 | 1 | 0.910 | 1.04 | 0.92 |
| Au9–O1 | 1.966 | 1 | 0.899 | 1.04 | 0.92 |
| Au3–O27 | 1.971 | 1 | 0.891 | 1.04 | 0.93 |
| Au6–O25 | 1.975 | 1 | 0.885 | 1.05 | 0.93 |
| Au3–O12 | 1.976 | 1 | 0.879 | 1.05 | 0.93 |
| Au6–O34 | 1.979 | 1 | 0.871 | 1.05 | 0.93 |
| Au5–O23 | 2.002 | 1 | 0.844 | 1.06 | 0.94 |
| Au8–O32 | 2.005 | 1 | 0.844 | 1.06 | 0.94 |
| Au4–O2 | 2.007 | 1 | 0.841 | 1.06 | 0.94 |
| Au7–O29 | 2.007 | 1 | 0.839 | 1.06 | 0.94 |
| Au7–O14 | 2.007 | 1 | 0.841 | 1.06 | 0.94 |
| Au2–O11 | 2.009 | 1 | 0.844 | 1.06 | 0.94 |
| Au2–O8 | 2.010 | 1 | 0.837 | 1.07 | 0.94 |
| Au8–O35 | 2.012 | 1 | 0.830 | 1.07 | 0.95 |
| Au4–O17 | 2.017 | 1 | 0.824 | 1.07 | 0.95 |
| Au5–O20 | 2.021 | 1 | 0.823 | 1.07 | 0.95 |
| Ag1–O5 | 2.252 | 1 | 0.398 | 1.19 | 1.06 |
| Ag1–O26 | 2.279 | 1 | 0.375 | 1.21 | 1.07 |
| Ag1–O22 | 2.283 | 1 | 0.377 | 1.21 | 1.07 |
| Ag1–O13 | 2.313 | 1 | 0.352 | 1.23 | 1.09 |
| Ag2–O22 | 2.345 | 1 | 0.324 | 1.22 | 1.13 |
| Ag2–O13 | 2.347 | 1 | 0.323 | 1.22 | 1.13 |
| Ag2–O9 | 2.680 | 1 | 0.158 | 1.39 | 1.29 |
| Au1–Au4 | 2.938 | 1 | 0.246 | 1.47 | 1.47 |
| Au3–Au4 | 2.959 | 1 | 0.238 | 1.48 | 1.48 |
| Au5–Au9 | 2.973 | 1 | 0.230 | 1.49 | 1.49 |
| Au3–Au5 | 2.974 | 1 | 0.225 | 1.49 | 1.49 |
| Au3–Au7 | 2.977 | 1 | 0.227 | 1.49 | 1.49 |
| Au5–Au6 | 2.984 | 1 | 0.225 | 1.49 | 1.49 |
| Au4–Au6 | 2.986 | 1 | 0.222 | 1.49 | 1.49 |
| Au8–Au9 | 2.989 | 1 | 0.223 | 1.49 | 1.49 |
| Au7–Au9 | 3.000 | 1 | 0.215 | 1.50 | 1.50 |
| Au2–Au6 | 3.009 | 1 | 0.215 | 1.50 | 1.50 |
| Au1–Au2 | 3.063 | 1 | 0.191 | 1.53 | 1.53 |
| Ag1–Au1 | 2.832 | 1 | 0.258 | 1.36 | 1.47 |
| Ag2–Au2 | 3.051 | 1 | 0.164 | 1.46 | 1.59 |
| Ag2–Au8 | 3.075 | 1 | 0.159 | 1.48 | 1.60 |
| K–O3 | 2.573 | 1 | 0.152 | 1.31 | 1.26 |
| K–O24 | 2.598 | 1 | 0.143 | 1.32 | 1.27 |
| K–O28 | 2.761 | 1 | 0.105 | 1.41 | 1.35 |
| K–O9 | 2.808 | 1 | 0.095 | 1.43 | 1.38 |
| K–O26 | 2.979 | 1 | 0.064 | 1.52 | 1.46 |
| K–O31 | 2.979 | 1 | 0.064 | 1.52 | 1.46 |
| K–O5 | 3.065 | 1 | 0.053 | 1.53 | 1.53 |
| K–O18 | 3.068 | 1 | 0.053 | 1.53 | 1.53 |
| K–Au7 | 3.365 | 1 | 0.062 | 1.55 | 1.82 |
| K–Ag1 | 3.602 | 1 | 0.031 | 1.69 | 1.91 |

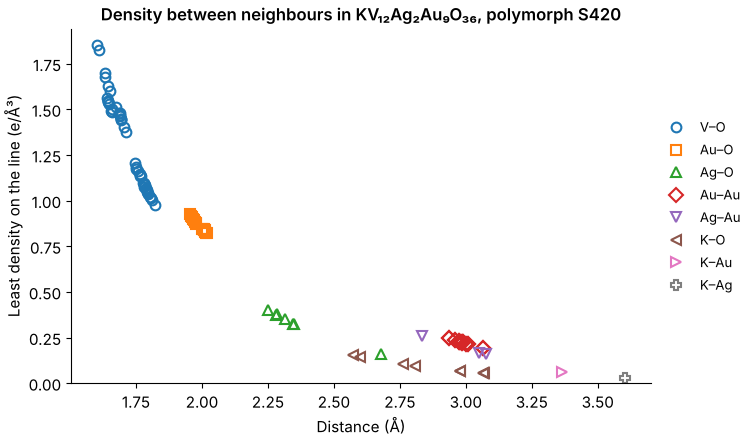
The least electron density on the straight line between each pair of neighbours, against their distance.

This is the density in e/Å³ along the densest contact of each pair of elements, against the share of the way from the first atom to the second.

| Share | V–O, 1.60 Å | Au–O, 1.96 Å | Ag–O, 2.25 Å | Au–Au, 2.94 Å | Ag–Au, 2.83 Å | K–O, 2.57 Å | K–Au, 3.37 Å | K–Ag, 3.60 Å |
| --- | --- | --- | --- | --- | --- | --- | --- | --- |
| 0.15 | 26.2 | 90.7 | 22.2 | 17.9 | 15.2 | 5.28 | 3.78 | 3.44 |
| 0.20 | 13.3 | 26.7 | 14.1 | 7.52 | 7.71 | 3.68 | 2.13 | 1.73 |
| 0.25 | 10.2 | 13.2 | 7.98 | 3.23 | 3.26 | 2.4 | 0.972 | 0.715 |
| 0.30 | 7.06 | 7.15 | 3.96 | 1.46 | 1.4 | 1.35 | 0.409 | 0.276 |
| 0.35 | 4.58 | 3.83 | 1.94 | 0.722 | 0.669 | 0.71 | 0.174 | 0.108 |
| 0.40 | 3.01 | 2.12 | 0.996 | 0.407 | 0.376 | 0.371 | 0.0856 | 0.0488 |
| 0.45 | 2.19 | 1.31 | 0.576 | 0.279 | 0.272 | 0.211 | 0.0619 | 0.0317 |
| 0.50 | 1.87 | 0.982 | 0.417 | 0.246 | 0.263 | 0.155 | 0.0724 | 0.0332 |
| 0.55 | 1.91 | 0.937 | 0.411 | 0.286 | 0.329 | 0.169 | 0.114 | 0.0479 |
| 0.60 | 2.23 | 1.1 | 0.526 | 0.421 | 0.504 | 0.252 | 0.202 | 0.0843 |
| 0.65 | 2.81 | 1.49 | 0.796 | 0.743 | 0.889 | 0.432 | 0.384 | 0.169 |
| 0.70 | 3.68 | 2.14 | 1.31 | 1.48 | 1.75 | 0.794 | 0.799 | 0.385 |
| 0.75 | 4.84 | 3.14 | 2.2 | 3.26 | 3.76 | 1.5 | 1.83 | 1.02 |
| 0.80 | 6.22 | 4.55 | 3.65 | 7.53 | 8.45 | 2.77 | 4.62 | 3.02 |
| 0.85 | 8.57 | 6.32 | 5.66 | 17.9 | 19.9 | 4.84 | 12 | 9.01 |

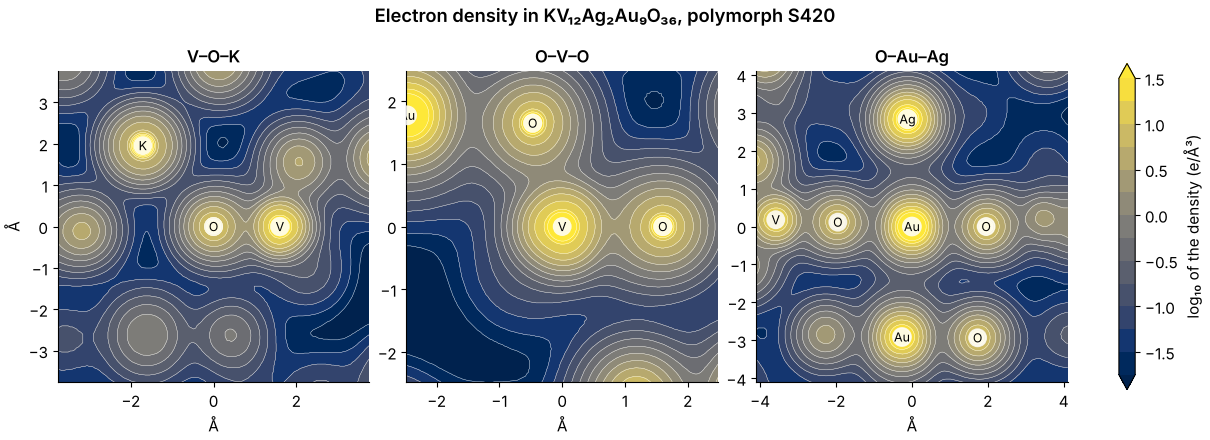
The density of all electrons in planes through V–O–K, O–V–O and O–Au–Ag, with contours a quarter of a decade apart. Atoms within 0.35 Å of a plane are labelled.

The electron localisation function, ELF, is near 1 where electrons pair, 0.5 in a uniform gas, and near 0 between closed shells. It was found from the smooth valence orbitals on a grid of 54×60×80 points, so it is only qualitative near a nucleus, and means nothing inside the cores. These are its values along the same lines.

| Share | V–O | Au–O | Ag–O | Au–Au | Ag–Au | K–O | K–Au | K–Ag |
| --- | --- | --- | --- | --- | --- | --- | --- | --- |
| 0.25 | 0.71 | 0.60 | 0.62 | 0.53 | 0.55 | 0.87 | 0.85 | 0.83 |
| 0.30 | 0.70 | 0.54 | 0.56 | 0.44 | 0.42 | 0.86 | 0.71 | 0.64 |
| 0.35 | 0.61 | 0.43 | 0.44 | 0.35 | 0.28 | 0.76 | 0.33 | 0.24 |
| 0.40 | 0.47 | 0.31 | 0.28 | 0.27 | 0.18 | 0.46 | 0.06 | 0.03 |
| 0.45 | 0.35 | 0.21 | 0.15 | 0.19 | 0.14 | 0.13 | 0.03 | 0.01 |
| 0.50 | 0.35 | 0.18 | 0.10 | 0.16 | 0.17 | 0.03 | 0.07 | 0.02 |
| 0.55 | 0.48 | 0.29 | 0.15 | 0.21 | 0.26 | 0.07 | 0.23 | 0.05 |
| 0.60 | 0.65 | 0.52 | 0.37 | 0.30 | 0.35 | 0.33 | 0.36 | 0.10 |
| 0.65 | 0.76 | 0.74 | 0.67 | 0.38 | 0.41 | 0.67 | 0.40 | 0.16 |
| 0.70 | 0.78 | 0.82 | 0.82 | 0.46 | 0.47 | 0.82 | 0.43 | 0.25 |
| 0.75 | 0.73 | 0.81 | 0.85 | 0.54 | 0.55 | 0.86 | 0.49 | 0.39 |

| Pair | Mean ELF where the density is least |
| --- | --- |
| V–O | 0.30 |
| Au–O | 0.23 |
| Ag–O | 0.09 |
| Au–Au | 0.15 |
| Ag–Au | 0.12 |
| K–O | 0.03 |
| K–Au | 0.03 |
| K–Ag | 0.01 |

Its maxima above 0.6 that lie over 0.45 Å from every nucleus mark bonding pairs, lone pairs, or the closed outer shell of an anion or a cation. One this close to a heavy atom can lie inside its core. In a void with almost no density the function is unreliable. Those over 0.5 Å beyond the nearest atom's covalent radius aren't listed. This is the highest beside each site.

| Nearest site | ELF | Fractional position | Distance (Å) | Next nearest | Its distance (Å) |
| --- | --- | --- | --- | --- | --- |
| O11 | 0.89 | 0.593 0.133 0.638 | 0.59 | V4 | 2.19 |
| O8 | 0.89 | 0.704 0.900 0.388 | 0.59 | V2 | 2.19 |
| O20 | 0.89 | 0.407 0.517 0.012 | 0.61 | V6 | 2.16 |
| O35 | 0.89 | 0.926 0.450 0.962 | 0.61 | V12 | 2.18 |
| O32 | 0.89 | 0.056 0.200 0.712 | 0.58 | V10 | 2.12 |
| O14 | 0.88 | 0.907 0.867 0.875 | 0.58 | V5 | 2.17 |
| O29 | 0.88 | 0.778 0.117 0.125 | 0.62 | V11 | 2.10 |
| O17 | 0.88 | 0.111 0.467 0.462 | 0.58 | V7 | 2.19 |
| O2 | 0.88 | 0.222 0.217 0.225 | 0.58 | V1 | 2.08 |
| O23 | 0.88 | 0.296 0.750 0.275 | 0.61 | V8 | 2.08 |
| K | 0.88 | 0.519 0.417 0.775 | 0.70 | O24 | 2.33 |
| O3 | 0.87 | 0.704 0.383 0.888 | 0.58 | K | 2.16 |
| O24 | 0.87 | 0.759 0.267 0.775 | 0.59 | V4 | 2.18 |
| O5 | 0.87 | 0.444 0.733 0.788 | 0.58 | V3 | 2.02 |
| O26 | 0.87 | 0.537 0.550 0.575 | 0.55 | V9 | 2.02 |
| O36 | 0.87 | 0.315 0.917 0.375 | 0.60 | V8 | 1.93 |
| O7 | 0.86 | 0.037 0.933 0.650 | 0.58 | V4 | 2.02 |
| O16 | 0.86 | 0.611 0.750 0.988 | 0.61 | V5 | 2.02 |
| O4 | 0.86 | 0.926 0.117 0.338 | 0.59 | V1 | 2.02 |
| O30 | 0.86 | 0.111 0.783 0.512 | 0.60 | V2 | 2.00 |
| O21 | 0.86 | 0.870 0.250 0.512 | 0.61 | V4 | 1.92 |
| O33 | 0.86 | 0.556 0.900 0.162 | 0.59 | V8 | 1.96 |
| O25 | 0.86 | 0.463 0.450 0.450 | 0.58 | V9 | 1.76 |
| O18 | 0.86 | 0.444 0.083 0.838 | 0.57 | V10 | 1.98 |
| O10 | 0.86 | 0.259 0.850 0.900 | 0.58 | V3 | 1.72 |
| O6 | 0.86 | 0.778 0.417 0.162 | 0.61 | V1 | 2.02 |
| O28 | 0.86 | 0.296 0.417 0.688 | 0.62 | V9 | 2.06 |
| O31 | 0.86 | 0.352 0.250 0.988 | 0.58 | V12 | 1.94 |
| O1 | 0.86 | 0.148 0.083 0.138 | 0.58 | V1 | 1.63 |
| O9 | 0.86 | 0.204 0.550 0.825 | 0.63 | V12 | 1.98 |
| O19 | 0.86 | 0.722 0.567 0.350 | 0.64 | V7 | 1.93 |
| O27 | 0.85 | 0.944 0.767 0.300 | 0.59 | V2 | 1.63 |
| O13 | 0.85 | 0.778 0.767 0.725 | 0.58 | Ag2 | 1.80 |
| O34 | 0.85 | 0.574 0.200 0.225 | 0.58 | V11 | 1.59 |
| O15 | 0.85 | 0.389 0.117 0.612 | 0.59 | V10 | 1.51 |
| O22 | 0.85 | 0.870 0.600 0.600 | 0.60 | Ag2 | 1.76 |
| O12 | 0.85 | 0.056 0.550 0.050 | 0.60 | V12 | 1.52 |
| V5 | 0.83 | 0.648 0.883 0.875 | 0.52 | O18 | 1.64 |
| V7 | 0.83 | 0.796 0.500 0.500 | 0.51 | O22 | 1.59 |
| V4 | 0.83 | 0.889 0.150 0.662 | 0.51 | O24 | 1.59 |
| V6 | 0.83 | 0.722 0.500 0.000 | 0.54 | O3 | 1.60 |
| V2 | 0.83 | 0.019 0.867 0.362 | 0.48 | O27 | 1.61 |
| V1 | 0.82 | 0.981 0.217 0.225 | 0.48 | O4 | 1.60 |
| V8 | 0.82 | 0.537 0.817 0.312 | 0.48 | O19 | 1.60 |
| V3 | 0.82 | 0.130 0.817 0.812 | 0.54 | O10 | 1.59 |
| V10 | 0.82 | 0.259 0.233 0.662 | 0.46 | O15 | 1.56 |
| V12 | 0.82 | 0.204 0.483 0.988 | 0.48 | O12 | 1.48 |
| V9 | 0.82 | 0.296 0.567 0.562 | 0.53 | O26 | 1.56 |
| V11 | 0.82 | 0.574 0.100 0.162 | 0.46 | O29 | 1.56 |
| Au8 | 0.65 | 0.019 0.383 0.838 | 0.50 | O35 | 1.71 |
| Au9 | 0.65 | 0.185 0.967 0.988 | 0.51 | O10 | 1.68 |
| Au4 | 0.65 | 0.074 0.383 0.300 | 0.51 | O2 | 1.73 |
| Au2 | 0.65 | 0.648 0.067 0.512 | 0.53 | O11 | 1.74 |
| Au7 | 0.65 | 0.759 0.000 0.962 | 0.48 | O14 | 1.71 |
| Au1 | 0.64 | 0.315 0.017 0.462 | 0.51 | O36 | 1.69 |
| Au6 | 0.64 | 0.500 0.283 0.338 | 0.51 | O34 | 1.71 |
| Au3 | 0.64 | 0.056 0.650 0.212 | 0.52 | O27 | 1.66 |
| Au5 | 0.64 | 0.444 0.633 0.175 | 0.48 | O23 | 1.69 |
| Ag1 | 0.62 | 0.556 0.683 0.688 | 0.52 | O5 | 1.79 |
| Ag2 | 0.62 | 0.944 0.667 0.638 | 0.53 | O22 | 1.88 |

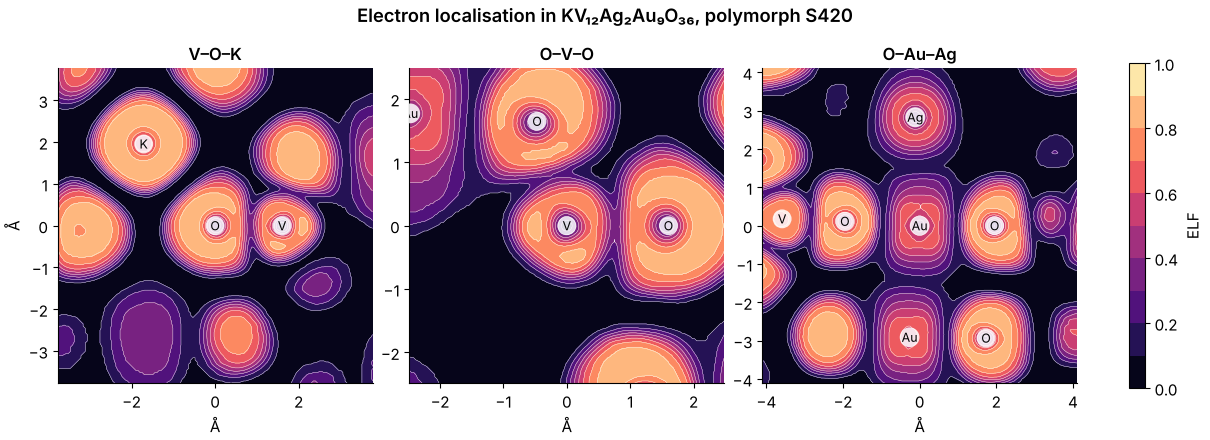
The electron localisation function of the valence electrons in planes through V–O–K, O–V–O and O–Au–Ag. Atoms within 0.35 Å of a plane are labelled, and values inside their cores mean nothing. Any specks or ragged edges where the density is low are numerical noise.

VASP averages an electron's electrostatic energy in the smooth density over a small sphere round each nucleus. Between atoms of one element, a lower energy tends to bind the core electrons more tightly. It isn't a core level, which also feels exchange and correlation, and the true shape of the atom's own shells inside its sphere. So calculated core levels can split by more or less. These are VASP's values in eV, with the atoms in order of atomic number.

```
 average (electrostatic) potential at core
       1-121.8430       2-121.5570       3-121.0072       4-121.6592       5-121.1745
       6-121.5188       7-121.5000       8-121.6700       9-121.8364      10-121.6215
      11-121.3933      12-122.0785      13-121.4679      14-121.5960      15-122.1144
      16-121.5009      17-121.5775      18-121.7107      19-121.6574      20-121.4070
      21-121.4655      22-121.4278      23-121.6590      24-121.0287      25-121.6802
      26-121.2817      27-122.0039      28-121.8490      29-121.7370      30-121.7298
      31-121.7980      32-121.7765      33-121.7437      34-121.9908      35-121.8174
      36-121.9147      37 -82.1183      38-105.0509      39-105.1878      40-104.9114
      41-104.7595      42-104.9878      43-104.7594      44-104.9631      45-105.1280
      46-105.0165      47-105.2710      48-105.2274      49-105.2927      50 -94.9032
      51 -95.0492      52 -96.2893      53 -96.0872      54 -96.2016      55 -96.0168
      56 -95.9051      57 -96.1090      58 -95.9700      59 -96.0592      60 -96.0800
```

| Site | Energy at the core (eV) | Below the element's mean (eV) | Madelung potential of the Bader charges (V) | Of the nominal charges (V) |
| --- | --- | --- | --- | --- |
| K | -82.118 | 0.00 | -7.48 | -11.58 |
| V1 | -105.051 | 0.00 | -24.55 | -52.55 |
| V2 | -105.188 | +0.14 | -24.15 | -51.58 |
| V3 | -104.911 | -0.13 | -24.47 | -52.63 |
| V4 | -104.760 | -0.29 | -24.25 | -52.61 |
| V5 | -104.988 | -0.06 | -24.03 | -51.80 |
| V6 | -104.759 | -0.29 | -24.33 | -53.23 |
| V7 | -104.963 | -0.08 | -24.25 | -51.95 |
| V8 | -105.128 | +0.08 | -24.44 | -52.34 |
| V9 | -105.016 | -0.03 | -24.30 | -52.33 |
| V10 | -105.271 | +0.22 | -23.96 | -51.53 |
| V11 | -105.227 | +0.18 | -24.17 | -52.02 |
| V12 | -105.293 | +0.25 | -24.00 | -51.83 |
| Ag1 | -94.903 | -0.07 | -8.96 | -17.60 |
| Ag2 | -95.049 | +0.07 | -6.89 | -11.19 |
| Au1 | -96.289 | +0.21 | -7.25 | -15.30 |
| Au2 | -96.087 | +0.01 | -5.45 | -12.03 |
| Au3 | -96.202 | +0.12 | -7.49 | -15.51 |
| Au4 | -96.017 | -0.06 | -5.86 | -12.39 |
| Au5 | -95.905 | -0.17 | -6.10 | -13.00 |
| Au6 | -96.109 | +0.03 | -7.49 | -15.22 |
| Au7 | -95.970 | -0.11 | -5.86 | -13.22 |
| Au8 | -96.059 | -0.02 | -6.26 | -13.99 |
| Au9 | -96.080 | 0.00 | -7.89 | -16.26 |
| O1 | -121.843 | +0.21 | +11.11 | +24.62 |
| O2 | -121.557 | -0.08 | +11.09 | +25.26 |
| O3 | -121.007 | -0.63 | +10.55 | +22.49 |
| O4 | -121.659 | +0.03 | +15.11 | +33.35 |
| O5 | -121.174 | -0.46 | +11.97 | +25.02 |
| O6 | -121.519 | -0.11 | +14.90 | +32.74 |
| O7 | -121.500 | -0.13 | +15.27 | +32.82 |
| O8 | -121.670 | +0.04 | +11.45 | +26.11 |
| O9 | -121.836 | +0.20 | +16.30 | +33.19 |
| O10 | -121.621 | -0.01 | +11.22 | +24.65 |
| O11 | -121.393 | -0.24 | +11.56 | +25.93 |
| O12 | -122.079 | +0.45 | +11.27 | +25.15 |
| O13 | -121.468 | -0.17 | +12.11 | +24.89 |
| O14 | -121.596 | -0.04 | +11.48 | +25.93 |
| O15 | -122.114 | +0.48 | +11.66 | +25.70 |
| O16 | -121.501 | -0.13 | +15.02 | +32.90 |
| O17 | -121.578 | -0.06 | +11.49 | +26.41 |
| O18 | -121.711 | +0.08 | +15.84 | +33.61 |
| O19 | -121.657 | +0.02 | +15.28 | +33.59 |
| O20 | -121.407 | -0.23 | +11.45 | +25.53 |
| O21 | -121.466 | -0.17 | +15.00 | +33.07 |
| O22 | -121.428 | -0.21 | +12.15 | +24.74 |
| O23 | -121.659 | +0.03 | +10.97 | +24.91 |
| O24 | -121.029 | -0.60 | +10.47 | +23.00 |
| O25 | -121.680 | +0.05 | +11.28 | +25.03 |
| O26 | -121.282 | -0.35 | +11.90 | +25.08 |
| O27 | -122.004 | +0.37 | +11.22 | +25.26 |
| O28 | -121.849 | +0.22 | +16.34 | +33.54 |
| O29 | -121.737 | +0.10 | +11.26 | +25.37 |
| O30 | -121.730 | +0.10 | +15.49 | +33.27 |
| O31 | -121.798 | +0.16 | +15.80 | +33.37 |
| O32 | -121.776 | +0.14 | +11.28 | +25.61 |
| O33 | -121.744 | +0.11 | +15.24 | +33.44 |
| O34 | -121.991 | +0.36 | +11.28 | +25.25 |
| O35 | -121.817 | +0.18 | +11.39 | +25.74 |
| O36 | -121.915 | +0.28 | +11.57 | +25.51 |

The Madelung potentials are Ewald sums over point charges at the other nuclei. A higher one binds electrons more tightly, but it leaves out the atom's own charge and the shapes of its neighbours, so it need not follow small shifts. Their energy, E = ½ Σ qV, is -9.49 eV per atom with the Bader charges and -44.20 with the nominal ones.

## Elastic constants of KV12Ag2Au9O36, polymorph S420

The elastic tensor says how hard the crystal is to deform in each way, and so whether it is mechanically stable, how stiff a polycrystal or a film of it would be, and how fast sound travels in it. It is found here by straining the cell a little, relaxing the atoms and reading the stress.

### The set-up

The calculations are in VASP, with the projector augmented-wave method, plane waves up to 600 eV and r²SCAN+rVV10. The cell has 60 atoms, and its k-mesh is 3×3×2, centred on Γ. There is no spin polarisation or spin–orbit coupling. Every distorted cell keeps that mesh and the same Fourier grids, of which the finer is 128×144×192, so that the errors of the grids cancel between cells. VASP calculates one fixed geometry at a time, which is called a point, and a quasi-Newton optimiser outside it moves the atoms between points, with a first guess at the curvatures that it corrects as it goes. The first point of a run starts from rough orbitals in PBE.

These settings move the minimum a little, so the cell was relaxed again, from where an earlier relaxation had ended, and then the atoms alone. The points' volumes were 916.45, 899.22, 916.50, 917.15, 917.15, 917.15, 917.15, 917.15, 917.15, 917.15, 917.15, 917.15, 917.15, 917.15, 917.15, 917.15, 917.15, 917.15, 917.15, 917.15, 917.15, 917.15, 917.15 and 917.15 Å³. The second is a deliberate change, which tests the stress against the energy. A soft crystal's stress depends strongly on where its atoms sit, so the limit on forces is 3 meV/Å, or 6 after eight points. A relaxation that never meets its limits ends by calculating its best geometry again. VASP's input for the last of these points was:

```
ENCUT = 600
PREC = Normal
LASPH = True
GGA_COMPAT = False
LMAXMIX = 6
LREAL = False
ISIF = 2
ALGO = Normal
EDIFF = 3e-06
NELM = 100
NELMIN = 14
NBANDS = 349
ISMEAR = 0
SIGMA = 0.03
NGXF = 128
NGYF = 144
NGZF = 192
NGX = 60
NGY = 60
NGZ = 90
AMIX = 0.4
AMIX_MAG = 0.6
BMIX_MAG = 0.3
AMIN = 0.1
METAGGA = R2SCAN
LUSE_VDW = True
IVDW_NL = 2
BPARAM = 11.95
CPARAM = 0.0093
```

The run was last resumed at point 22, which starts the electrons afresh. There they settled in these cycles, whose columns are the step, the energy in eV, its change, the change of the band energy, the number of evaluations, and the residuals of the orbitals and of the density:

```
DAV:   1    -0.100160089806E+04   -0.10016E+04   -0.24266E+01 12896   0.463E+01    0.159E+01
DAV:   2    -0.100166271754E+04   -0.61819E-01   -0.24122E+01 12784   0.658E+01    0.250E+01
DAV:   3    -0.996367382022E+03    0.52953E+01   -0.68991E+00 11904   0.448E+01    0.894E+00
DAV:   4    -0.996566705147E+03   -0.19932E+00   -0.14527E+00 13664   0.777E+00    0.984E+00
DAV:   5    -0.996574832615E+03   -0.81275E-02   -0.18096E-01 13888   0.268E+00    0.994E+00
DAV:   6    -0.996606094516E+03   -0.31262E-01   -0.57294E-02 13744   0.146E+00    0.106E+01
DAV:   7    -0.996549602199E+03    0.56492E-01   -0.52721E-01 13352   0.801E+00    0.634E+00
DAV:   8    -0.996576774222E+03   -0.27172E-01   -0.33787E-01 13600   0.308E+00    0.606E+00
DAV:   9    -0.996570041859E+03    0.67324E-02   -0.35615E-02 13184   0.130E+00    0.576E+00
DAV:  10    -0.996537645594E+03    0.32396E-01   -0.21746E-02 12160   0.152E+00    0.488E+00
DAV:  11    -0.996510357306E+03    0.27288E-01   -0.38913E-02 13336   0.140E+00    0.378E+00
DAV:  12    -0.996505346475E+03    0.50108E-02   -0.88675E-03 13960   0.585E-01    0.333E+00
DAV:  13    -0.996499898927E+03    0.54475E-02   -0.49423E-03 13040   0.501E-01    0.281E+00
DAV:  14    -0.996498217048E+03    0.16819E-02   -0.19341E-03 13224   0.415E-01    0.231E+00
DAV:  15    -0.996487552325E+03    0.10665E-01   -0.96661E-03 12232   0.899E-01    0.132E+00
DAV:  16    -0.996484844671E+03    0.27077E-02   -0.76652E-03 14008   0.444E-01    0.110E+00
DAV:  17    -0.996483800331E+03    0.10443E-02   -0.14548E-03 13576   0.238E-01    0.986E-01
DAV:  18    -0.996483715848E+03    0.84483E-04   -0.50764E-04 13064   0.122E-01    0.921E-01
DAV:  19    -0.996482467287E+03    0.12486E-02   -0.74122E-04 12624   0.196E-01    0.717E-01
DAV:  20    -0.996481956934E+03    0.51035E-03   -0.14596E-03 12512   0.188E-01    0.546E-01
DAV:  21    -0.996481278124E+03    0.67881E-03   -0.76929E-04 13568   0.181E-01    0.370E-01
DAV:  22    -0.996481006938E+03    0.27119E-03   -0.63699E-04 12912   0.134E-01    0.260E-01
DAV:  23    -0.996481002759E+03    0.41788E-05   -0.12665E-04 11952   0.734E-02    0.251E-01
DAV:  24    -0.996480794807E+03    0.20795E-03   -0.44741E-04 13104   0.148E-01    0.661E-02
DAV:  25    -0.996480794661E+03    0.14623E-06   -0.14883E-04 12592   0.703E-02    0.503E-02
DAV:  26    -0.996480798456E+03   -0.37955E-05   -0.93641E-06  6096   0.331E-02    0.566E-02
DAV:  27    -0.996480792305E+03    0.61513E-05   -0.40725E-06  5440   0.246E-02    0.298E-02
DAV:  28    -0.996480793117E+03   -0.81226E-06   -0.39003E-06  5256   0.222E-02
```

For each point the next listing has VASP's last cycle, its energy in eV and its stress, and then the largest force. The stress is in kbar, in the order xx, yy, zz, xy, yz, zx, and is positive in compression. Below, stresses are multiplied by −0.1, to be in GPa and positive in tension, and are put in the order xx, yy, zz, yz, xz, xy.

```
point 1
DAV:  49    -0.996479920549E+03    0.25558E-05   -0.65869E-06  5616   0.219E-02
   1 F= -.99647992E+03 E0= -.99647992E+03  d E =-.479343E-39
  in kB      -6.90419    -6.57460    -6.59669    -0.01097    -0.00945     0.04641
  largest force 38.9 meV/Å
point 2
DAV:  14    -0.996433174359E+03   -0.20608E-05   -0.25760E-05  6808   0.392E-02
   1 F= -.99643317E+03 E0= -.99643317E+03  d E =-.120701E-28
  in kB       0.20497     1.47493     1.54473     0.04823    -0.14687    -0.00471
  largest force 69.8 meV/Å
point 3
DAV:  15    -0.996477832610E+03   -0.23349E-05   -0.16149E-05  6464   0.280E-02
   1 F= -.99647783E+03 E0= -.99647783E+03  d E =-.573374E-29
  in kB      -6.47918    -6.42547    -6.65111     0.04459    -0.25130    -0.03477
  largest force 50.2 meV/Å
point 4
DAV:  11    -0.996480658690E+03   -0.23167E-05   -0.27935E-05  7576   0.377E-02
   1 F= -.99648066E+03 E0= -.99648066E+03  d E =-.176712E-26
  in kB      -6.52608    -6.57458    -6.67488     0.04358    -0.09996     0.00976
  largest force 12.1 meV/Å
point 5
DAV:   5    -0.996480660633E+03   -0.13628E-06   -0.19240E-06  5200   0.139E-02
   1 F= -.99648066E+03 E0= -.99648066E+03  d E =-.106429E-25
  in kB      -6.51213    -6.56172    -6.66496     0.04325    -0.10381     0.00938
  largest force 13.1 meV/Å
point 6
DAV:  11    -0.996479587992E+03   -0.10576E-06   -0.13337E-05  6824   0.366E-02
   1 F= -.99647959E+03 E0= -.99647959E+03  d E =-.257421E-24
  in kB      -6.46944    -6.20449    -6.46487     0.00067     0.08308    -0.04413
  largest force 22.7 meV/Å
point 7
DAV:  11    -0.996480698353E+03   -0.15012E-05   -0.19807E-05  7720   0.369E-02
   1 F= -.99648070E+03 E0= -.99648070E+03  d E =-.363570E-23
  in kB      -6.39841    -6.18278    -6.28988     0.00311     0.10060     0.02419
  largest force 14.5 meV/Å
point 8
DAV:  11    -0.996480629459E+03   -0.82572E-06   -0.10996E-05  5960   0.212E-02
   1 F= -.99648063E+03 E0= -.99648063E+03  d E =-.173288E-22
  in kB      -6.42318    -6.17007    -6.31594     0.00015     0.12459    -0.00360
  largest force 27.3 meV/Å
point 9
DAV:  14    -0.996480609355E+03   -0.40338E-07   -0.11063E-06  4584   0.105E-02
   1 F= -.99648061E+03 E0= -.99648061E+03  d E =-.702194E-22
  in kB      -6.46660    -6.37711    -6.58590     0.01912    -0.01861    -0.00671
  largest force 19.0 meV/Å
point 10
DAV:  14    -0.996480727219E+03   -0.76514E-07   -0.13739E-06  5024   0.120E-02
   1 F= -.99648073E+03 E0= -.99648073E+03  d E =-.193064E-21
  in kB      -6.52482    -6.41176    -6.57778    -0.01646    -0.02531     0.02464
  largest force 16.6 meV/Å
point 11
DAV:  14    -0.996480614879E+03   -0.20768E-06   -0.14648E-06  5024   0.108E-02
   1 F= -.99648061E+03 E0= -.99648061E+03  d E =-.541810E-21
  in kB      -6.43774    -6.31551    -6.40798     0.05512    -0.02109    -0.01265
  largest force 9.3 meV/Å
point 12
DAV:  14    -0.996480725358E+03   -0.11975E-06   -0.13198E-06  4968   0.111E-02
   1 F= -.99648073E+03 E0= -.99648073E+03  d E =-.543331E-21
  in kB      -6.43963    -6.27638    -6.46785    -0.00628     0.05351     0.02221
  largest force 7.8 meV/Å
point 13
DAV:  14    -0.996480675597E+03   -0.12894E-06   -0.13881E-06  4912   0.104E-02
   1 F= -.99648068E+03 E0= -.99648068E+03  d E =-.197771E-20
  in kB      -6.56092    -6.37574    -6.49770     0.02682     0.01261     0.01029
  largest force 9.9 meV/Å
point 14
DAV:  24    -0.996480738911E+03   -0.97313E-06   -0.66506E-06  5624   0.257E-02
   1 F= -.99648074E+03 E0= -.99648074E+03  d E =-.210735E-64
  in kB      -6.51043    -6.42493    -6.60628    -0.00994    -0.02653     0.02354
  largest force 8.5 meV/Å
point 15
DAV:  14    -0.996480301868E+03   -0.15204E-06   -0.19977E-06  5232   0.135E-02
   1 F= -.99648030E+03 E0= -.99648030E+03  d E =-.132056E-46
  in kB      -6.56570    -6.39807    -6.41764     0.07500    -0.05082    -0.00827
  largest force 25.8 meV/Å
point 16
DAV:  14    -0.996480793271E+03   -0.13922E-06   -0.18355E-06  5200   0.125E-02
   1 F= -.99648079E+03 E0= -.99648079E+03  d E =-.450102E-40
  in kB      -6.50177    -6.35145    -6.52738     0.00592    -0.00829     0.01874
  largest force 11.1 meV/Å
point 17
DAV:  14    -0.996480717449E+03    0.17171E-08   -0.11303E-06  4240   0.110E-02
   1 F= -.99648072E+03 E0= -.99648072E+03  d E =-.434685E-35
  in kB      -6.54310    -6.42593    -6.55623     0.02888    -0.08067     0.02039
  largest force 18.1 meV/Å
point 18
DAV:  14    -0.996480741617E+03    0.18570E-06   -0.12808E-06  4248   0.121E-02
   1 F= -.99648074E+03 E0= -.99648074E+03  d E =-.156459E-31
  in kB      -6.51895    -6.41735    -6.53311     0.03868    -0.04382     0.00960
  largest force 11.0 meV/Å
point 19
DAV:  14    -0.996480581261E+03   -0.11860E-06   -0.16651E-06  5112   0.127E-02
   1 F= -.99648058E+03 E0= -.99648058E+03  d E =-.159120E-28
  in kB      -6.43408    -6.19609    -6.40180     0.00162     0.07646     0.00855
  largest force 18.2 meV/Å
point 20
DAV:  14    -0.996480788225E+03   -0.12465E-06   -0.14028E-06  4888   0.108E-02
   1 F= -.99648079E+03 E0= -.99648079E+03  d E =-.278535E-26
  in kB      -6.52751    -6.38964    -6.52313     0.01494    -0.01527     0.02058
  largest force 5.6 meV/Å
point 21
DAV:  14    -0.996480740744E+03   -0.66982E-07   -0.12163E-06  4120   0.109E-02
   1 F= -.99648074E+03 E0= -.99648074E+03  d E =-.269799E-24
  in kB      -6.49309    -6.27941    -6.45624    -0.01284     0.05867     0.03455
  largest force 12.7 meV/Å
point 22
DAV:  28    -0.996480793117E+03   -0.81226E-06   -0.39003E-06  5256   0.222E-02
   1 F= -.99648079E+03 E0= -.99648079E+03  d E =-.985867E-58
  in kB      -6.71145    -6.60868    -6.73866     0.01144    -0.06365     0.02021
  largest force 4.1 meV/Å
point 23
DAV:  14    -0.996480788372E+03   -0.22813E-06   -0.60446E-07  4544   0.634E-03
   1 F= -.99648079E+03 E0= -.99648079E+03  d E =-.456651E-46
  in kB      -6.49964    -6.35984    -6.49542     0.01449    -0.01096     0.01995
  largest force 3.6 meV/Å
point 24
DAV:  14    -0.996480788708E+03   -0.11816E-07   -0.18226E-07  4264   0.312E-03
   1 F= -.99648079E+03 E0= -.99648079E+03  d E =-.159175E-39
  in kB      -6.52379    -6.38229    -6.51804     0.01475    -0.01130     0.01972
  largest force 3.7 meV/Å
```

The last point's cell, and its atoms' positions in Å and forces in eV/Å, follow. The atoms are in the order 36 O, 1 K, 12 V, 2 Ag and 9 Au.

```
  volume of cell :      917.15
      direct lattice vectors                 reciprocal lattice vectors
     8.773427700  0.001487600  0.001284000     0.113987316 -0.059383173  0.022479109
     4.370458000  8.388649600 -0.001430100    -0.000013453  0.119207833 -0.046190277
     0.058000200  4.828631900 12.461712800    -0.000011746  0.000019799  0.080238174

 POSITION                                       TOTAL-FORCE (eV/Angst)
 -----------------------------------------------------------------------------------
      1.14729      1.29008      1.46484        -0.000536     -0.000676      0.000080
      2.41169      3.18533      2.83581        -0.000427     -0.000400     -0.000048
      8.04727      7.91915     11.43893        -0.000714      0.000890     -0.001122
      8.78578      2.09022      3.94069         0.000206      0.001421      0.000613
      6.65588      9.92451      9.50592         0.000098     -0.000089     -0.001261
      8.74782      3.82411      1.63731         0.000439      0.000291     -0.000641
      4.39986     11.25744      8.59319        -0.000071     -0.000193     -0.001737
     10.68886      9.52023      4.99677        -0.001008      0.000011     -0.001379
      4.23272      9.16379     10.56054         0.000494      0.000607     -0.000537
      5.50891     11.71523     11.16182        -0.000480     -0.000250     -0.001360
      6.36601      4.05641      7.75391        -0.000199     -0.000145     -0.000653
      3.44081      5.04981      0.76765        -0.001148      0.000069      0.000580
      9.79291     10.12322      9.37720         0.000428     -0.001368      0.001444
     11.25216     11.65209     11.02286        -0.000384     -0.000244      0.001160
      3.41473      3.82170      7.46721        -0.000485      0.001099     -0.000098
      8.80907     10.60497     11.92422        -0.001093      0.000683      0.000361
      2.47897      6.04247      5.66919         0.000292     -0.000184     -0.000085
      4.41846      4.36872     10.02726         0.000487     -0.000974     -0.000048
      8.83167      7.02407      4.61165         0.000684     -0.000066     -0.000139
      6.35402      4.61383      0.40094        -0.000690      0.000483      0.000220
      8.80484      5.08830      6.69900        -0.000863      0.001262      0.000167
      9.79887      7.68212      7.22200         0.002169     -0.000106      0.000009
      6.45086      7.48954      3.21160         0.000249      0.000199      0.001044
      7.93485      5.49407      9.32861        -0.001040     -0.000972      0.000492
      5.46852      5.92424      5.50988        -0.001197     -0.000648      0.000861
      6.64638      7.53902      7.30675        -0.000171      0.000591     -0.000474
     12.19406      7.90362      3.49721         0.000979      0.001007     -0.000152
      4.26566      6.48144      8.09237         0.000626      0.000606      0.001225
      6.82936      1.38446      1.28110        -0.000378      0.000775     -0.000297
      4.34486      8.53052      6.08410        -0.000884      0.000195      0.000353
      4.38558      2.41271      0.23339        -0.000350      0.000040     -0.000041
      1.91278      5.32109      9.07548         0.000515     -0.000186     -0.000104
      8.77671      8.83133      2.34888         0.000242      0.000438      0.000320
      5.39911      3.02085      2.82888         0.000249      0.000295     -0.000036
     10.70531      8.24055     11.83584         0.000744      0.000072     -0.000684
      7.38307      9.41555      4.75713         0.001009     -0.000732      0.001030
      5.99972      7.00975     10.17211        -0.000375      0.000708     -0.000987
      0.88154      2.57898      2.45801         0.000236     -0.000174      0.001471
     12.28651      9.10139      4.61833         0.000785     -0.001785     -0.000450
      5.23717     10.57433      9.99266         0.000959     -0.000564      0.001855
      7.99372      4.41666      8.14262         0.002239      0.000706      0.001318
      9.67019     11.26742     10.55180         0.000027     -0.000316     -0.000725
      7.99218      4.27043      0.07055         0.002099     -0.001381      0.000654
      9.67288      6.48878      6.08843        -0.000933      0.000604      0.000827
      7.87011      8.20056      3.73927        -0.000611      0.000650      0.000349
      5.21647      7.07511      6.67547         0.003489      0.000539      0.001109
      3.50460      4.96690      8.64182        -0.001249     -0.000025     -0.000797
      5.25683      1.84248      1.69162         0.000770     -0.000359      0.000404
      3.53799      8.66492     12.12597        -0.000763     -0.001342      0.000488
      8.18636      9.01199      8.13275        -0.001971     -0.000730      0.000245
     11.48428      8.85178      8.36988        -0.000565     -0.002305     -0.000111
      3.26954      2.46813      6.05692        -0.001772     -0.001184     -0.000408
      6.31203      2.60707      6.36363        -0.000030      0.000584      0.000413
      3.45260      6.47227      2.13965         0.000786      0.000298     -0.000243
      2.46016      4.62575      4.23308        -0.000564     -0.000005     -0.000789
      6.37954      6.05522      1.81676        -0.000583      0.000002     -0.001642
      5.43960      4.47391      4.17098        -0.000506      0.001050      0.000434
     11.30084     13.08477     12.42738        -0.000767     -0.000692     -0.001123
      1.87178      6.75998     10.47198         0.000367      0.001357     -0.000740
      5.46538      8.28659      0.07564         0.001140      0.000561     -0.000615
 -----------------------------------------------------------------------------------
    total drift:                               -0.001321     -0.001796     -0.007185
```

This is the unstrained structure of polymorph S420. Reduced by its symmetry, with the conventional cell in Å and degrees and one atom of each site, it is:

```
P1; a 8.773, b 9.459, c 13.365, α 71.2, β 89.7, γ 62.5
K 0.496 0.366 0.816
V 0.003 0.194 0.197
V 0.964 0.871 0.371
V 0.194 0.799 0.802
V 0.832 0.150 0.653
V 0.670 0.856 0.847
V 0.659 0.506 0.006
V 0.854 0.492 0.489
V 0.494 0.805 0.300
V 0.325 0.535 0.536
V 0.299 0.193 0.693
V 0.528 0.141 0.136
V 0.161 0.473 0.973
Ag 0.581 0.699 0.653
Ag 0.972 0.668 0.672
Au 0.362 0.014 0.486
Au 0.708 0.017 0.511
Au 0.057 0.673 0.172
Au 0.101 0.356 0.340
Au 0.408 0.638 0.146
Au 0.448 0.341 0.335
Au 0.790 0.986 0.997
Au 0.047 0.322 0.840
Au 0.133 0.984 0.006
O 0.087 0.086 0.118
O 0.149 0.249 0.228
O 0.704 0.416 0.918
O 0.966 0.067 0.316
O 0.383 0.744 0.763
O 0.807 0.380 0.131
O 0.026 0.945 0.690
O 0.765 0.904 0.401
O 0.176 0.605 0.847
O 0.183 0.881 0.896
O 0.659 0.125 0.622
O 0.110 0.566 0.062
O 0.726 0.774 0.752
O 0.838 0.880 0.885
O 0.330 0.111 0.599
O 0.642 0.713 0.957
O 0.051 0.458 0.455
O 0.470 0.058 0.805
O 0.693 0.624 0.370
O 0.459 0.531 0.032
O 0.852 0.297 0.538
O 0.823 0.582 0.580
O 0.363 0.744 0.258
O 0.788 0.224 0.749
O 0.395 0.452 0.442
O 0.474 0.561 0.586
O 0.999 0.780 0.281
O 0.283 0.399 0.649
O 0.725 0.106 0.103
O 0.125 0.736 0.488
O 0.362 0.277 0.019
O 0.106 0.215 0.728
O 0.529 0.944 0.189
O 0.500 0.229 0.227
O 0.997 0.435 0.950
O 0.389 0.903 0.382
K has 8 O at 2.57–3.08 Å; V has 4 O at 1.60–1.82 Å; Ag has 3 or 4 O at 2.25–2.69 Å; Au has 2 O at 1.96–2.02 Å.
```

Tensors and directions refer to the frame that has x along a and y in the plane of a and b. In it the conventional cell's vectors, in Å, are:

```
a = 8.7734 0.0015 0.0013
b = 4.3705 8.3886 -0.0014
c = 0.0580 4.8286 12.4617
```

### The strained cells

Hooke's law in Voigt's notation is σ = C ε, where the indices 1 to 6 stand for xx, yy, zz, yz, xz and xy, and a shear is the engineering strain, twice the tensor's entry. The symmetry of this cell leaves 21 independent constants. Each strain gives six stresses, and 6 strains fix them all. Each is taken with both signs, and half the difference of the two stresses is used, which cancels the stress at rest and the term of second order. In each run the first point has the atoms carried along by the strain, and the later ones relax them at a fixed cell. The last geometry is calculated again, from its own orbitals, since the stress settles later than the energy. The forces' change between such repeats is their noise, and can take them a little over the limit.

Strain 1 is ε₁ = 1%.

```
point 1
DAV:  29    -0.996421835244E+03    0.15756E-05   -0.59379E-06  5744   0.189E-02
   1 F= -.99642184E+03 E0= -.99642184E+03  d E =-.946271E-56
  in kB     -26.79665   -14.43917   -14.41520     0.10090    -0.61780    -0.07014
  largest force 481.1 meV/Å
point 2
DAV:  13    -0.996466411191E+03   -0.17030E-05   -0.27545E-05  7280   0.418E-02
   1 F= -.99646641E+03 E0= -.99646641E+03  d E =-.245700E-54
  in kB      -9.28003   -10.22903   -10.38077    -0.04896    -0.74013    -0.02843
  largest force 62.3 meV/Å
point 3
DAV:  15    -0.996455827553E+03   -0.93425E-06   -0.80854E-06  5936   0.270E-02
   1 F= -.99645583E+03 E0= -.99645583E+03  d E =-.125378E-52
  in kB      -6.90445    -7.17291    -7.56272     0.23099     0.49840    -0.09315
  largest force 148.2 meV/Å
point 4
DAV:  13    -0.996471322570E+03   -0.25663E-05   -0.27183E-05  7216   0.318E-02
   1 F= -.99647132E+03 E0= -.99647132E+03  d E =-.843734E-44
  in kB      -9.50246    -9.10783    -9.17006     0.03929    -0.13918     0.00639
  largest force 30.5 meV/Å
point 5
DAV:  14    -0.996470603952E+03   -0.32599E-06   -0.36199E-06  5600   0.153E-02
   1 F= -.99647060E+03 E0= -.99647060E+03  d E =-.990541E-40
  in kB      -9.87335    -9.41416    -9.68969     0.03350    -0.28087     0.00524
  largest force 26.6 meV/Å
point 6
DAV:  34    -0.996471326151E+03    0.24517E-06   -0.12125E-05  6656   0.234E-02
   1 F= -.99647133E+03 E0= -.99647133E+03  d E =-.386477E-71
  in kB      -9.91252    -9.56989    -9.63334     0.03810    -0.16882     0.00916
  largest force 31.1 meV/Å
point 7
DAV:  14    -0.996470465450E+03   -0.26019E-06   -0.24017E-06  5440   0.149E-02
   1 F= -.99647047E+03 E0= -.99647047E+03  d E =-.294054E-59
  in kB      -9.79654    -9.30709    -9.60904     0.05421    -0.28846     0.00426
  largest force 34.0 meV/Å
point 8
DAV:  14    -0.996471597311E+03   -0.24322E-06   -0.20518E-06  5440   0.132E-02
   1 F= -.99647160E+03 E0= -.99647160E+03  d E =-.930133E-47
  in kB      -9.65601    -9.36851    -9.50615     0.03937    -0.23237    -0.00629
  largest force 10.0 meV/Å
point 9
DAV:  14    -0.996471426346E+03   -0.12922E-06   -0.13425E-06  5008   0.110E-02
   1 F= -.99647143E+03 E0= -.99647143E+03  d E =-.493347E-39
  in kB      -9.85785    -9.47693    -9.61846     0.02852    -0.31921     0.02662
  largest force 28.2 meV/Å
point 10
DAV:  14    -0.996471624213E+03   -0.13172E-06   -0.11062E-06  4584   0.971E-03
   1 F= -.99647162E+03 E0= -.99647162E+03  d E =-.662603E-36
  in kB      -9.72989    -9.34948    -9.48979     0.03382    -0.25252     0.01449
  largest force 11.6 meV/Å
point 11
DAV:  14    -0.996471576366E+03   -0.42273E-07   -0.16113E-06  4704   0.119E-02
   1 F= -.99647158E+03 E0= -.99647158E+03  d E =-.376644E-33
  in kB      -9.56931    -9.35034    -9.46482    -0.00999    -0.29181     0.03851
  largest force 16.9 meV/Å
point 12
DAV:  14    -0.996471634930E+03    0.31528E-06   -0.14625E-06  4528   0.128E-02
   1 F= -.99647163E+03 E0= -.99647163E+03  d E =-.113574E-30
  in kB      -9.71099    -9.36986    -9.46141     0.03892    -0.23249     0.00485
  largest force 4.8 meV/Å
point 13
DAV:  14    -0.996471594456E+03   -0.54672E-07   -0.12576E-06  4504   0.104E-02
   1 F= -.99647159E+03 E0= -.99647159E+03  d E =-.531976E-30
  in kB      -9.70095    -9.34280    -9.50394    -0.03230    -0.26267     0.05038
  largest force 7.4 meV/Å
point 14
DAV:  14    -0.996471642369E+03   -0.45227E-07   -0.10703E-06  4432   0.947E-03
   1 F= -.99647164E+03 E0= -.99647164E+03  d E =-.232564E-29
  in kB      -9.63522    -9.39801    -9.48700     0.03834    -0.28192     0.00908
  largest force 9.2 meV/Å
point 15
DAV:  14    -0.996471614163E+03   -0.11588E-06   -0.12754E-06  4440   0.104E-02
   1 F= -.99647161E+03 E0= -.99647161E+03  d E =-.156103E-28
  in kB      -9.72076    -9.29393    -9.41815    -0.01903    -0.21111     0.05723
  largest force 13.6 meV/Å
point 16
DAV:  14    -0.996471619451E+03   -0.13541E-06   -0.12236E-06  4496   0.107E-02
   1 F= -.99647162E+03 E0= -.99647162E+03  d E =-.867767E-28
  in kB      -9.67548    -9.37282    -9.47829     0.01144    -0.26477     0.01190
  largest force 9.8 meV/Å
point 17
DAV:  24    -0.996471639725E+03   -0.15720E-06   -0.35231E-06  5440   0.173E-02
   1 F= -.99647164E+03 E0= -.99647164E+03  d E =-.236726E-78
  in kB      -9.75347    -9.44891    -9.53566     0.03739    -0.28039     0.00589
  largest force 3.3 meV/Å
point 18
DAV:  14    -0.996471634902E+03   -0.38228E-07   -0.36408E-07  4720   0.595E-03
   1 F= -.99647163E+03 E0= -.99647163E+03  d E =-.125006E-64
  in kB      -9.70662    -9.36332    -9.45479     0.03860    -0.23073     0.00635
  largest force 2.6 meV/Å
```

The last point's cell, positions and forces are:

```
  volume of cell :      926.32
      direct lattice vectors                 reciprocal lattice vectors
     8.861162000  0.001487600  0.001284000     0.112858728 -0.059383173  0.022479109
     4.414162600  8.388649600 -0.001430100    -0.000013319  0.119207833 -0.046190277
     0.058580200  4.828631900 12.461712800    -0.000011630  0.000019799  0.080238174

 POSITION                                       TOTAL-FORCE (eV/Angst)
 -----------------------------------------------------------------------------------
      1.14250      1.29169      1.45918         0.000059      0.000161     -0.001075
      2.41713      3.18507      2.83660        -0.000153      0.000157     -0.001648
      8.13257      7.93035     11.44728         0.001209      0.000045      0.000530
      8.87777      2.08628      3.93472         0.001388     -0.000512      0.000082
      6.70788      9.92551      9.50599        -0.000582      0.001394     -0.001156
      8.83933      3.82875      1.63797        -0.000755      0.000027      0.000768
      4.44791     11.25717      8.59020         0.000208      0.000276      0.000651
     10.82393      9.51677      4.99068         0.000261     -0.000449     -0.000531
      4.27669      9.15847     10.55319        -0.000555     -0.000556     -0.000182
      5.53441     11.70712     11.16454         0.000290     -0.001345      0.000554
      6.45421      4.05023      7.75106        -0.000403     -0.000069      0.000828
      3.49503      5.04031      0.76202        -0.000155      0.001065     -0.001281
      9.87163     10.12358      9.37688         0.001014      0.001183      0.000752
     11.34297     11.64535     11.02730        -0.000254      0.000543      0.000445
      3.48248      3.83839      7.46254        -0.000351      0.002274     -0.001235
      8.89253     10.61074     11.92470        -0.000433      0.000603     -0.000840
      2.48008      6.04818      5.66754         0.000282     -0.000408      0.000270
      4.47173      4.37309     10.02430        -0.000491     -0.000112     -0.000192
      8.91836      7.02675      4.60937         0.000753     -0.000669     -0.000763
      6.43321      4.62134      0.41467        -0.000598     -0.000544     -0.000190
      8.89511      5.09301      6.69976        -0.000029     -0.000534     -0.000680
      9.87740      7.68937      7.22024         0.000077     -0.000168     -0.000192
      6.52486      7.49864      3.22648         0.000728     -0.000544     -0.000972
      8.02623      5.48858      9.32773         0.000187      0.000595     -0.000018
      5.49108      5.91511      5.51932        -0.000970      0.001088     -0.000700
      6.70040      7.53826      7.29797         0.000602     -0.001267     -0.000556
      3.47323      7.89564      3.48944        -0.000400     -0.000815      0.000551
      4.31150      6.49449      8.10063        -0.000397     -0.000042     -0.000293
      6.87443      1.37911      1.28719        -0.000292      0.000151      0.000194
      4.39359      8.52814      6.07612         0.001131      0.000409     -0.001017
      4.43651      2.41149      0.22556        -0.000707      0.000381     -0.000031
      1.95389      5.31438      9.07644         0.000181     -0.000299      0.001486
      8.85514      8.83114      2.34333         0.000224      0.000031     -0.000894
      5.42844      3.02011      2.82590         0.000167     -0.001567      0.000324
     10.83141      8.23455     11.83547         0.000337      0.000219      0.000300
      7.49077      9.42580      4.75918         0.000613     -0.000525     -0.000133
      6.08227      7.01190     10.17109        -0.000117      0.000066      0.000002
      0.88651      2.58118      2.45498         0.000282      0.000300      0.001063
     12.42137      9.09664      4.61127         0.000675     -0.000066      0.001148
      5.28336     10.56924      9.98753         0.001131     -0.000054      0.000261
      8.08142      4.41351      8.13911         0.000093     -0.000098     -0.000176
      9.75987     11.26799     10.55295        -0.000916     -0.001516     -0.001159
      8.07102      4.28100      0.07921        -0.000364      0.000640     -0.000386
      9.76143      6.49363      6.08677        -0.001606      0.000133      0.000176
      7.95393      8.20356      3.73970        -0.000067      0.001332      0.000217
      5.26342      7.07812      6.67834         0.000674     -0.001342      0.000556
      3.55143      4.97660      8.64505         0.000653     -0.001847      0.000406
      5.29975      1.83931      1.68885        -0.000507     -0.000099     -0.000326
      3.57934      8.65744     12.11761         0.001526      0.000658     -0.000191
      8.24952      9.01140      8.13522        -0.000059      0.000449      0.000984
     11.56229      8.83721      8.38605        -0.001742      0.000931      0.001166
      3.34035      2.48159      6.05452        -0.000761      0.000102     -0.001227
      6.39881      2.60165      6.36016         0.000484      0.000579      0.001042
      3.51040      6.46333      2.13446        -0.000342     -0.000106     -0.000178
      2.47039      4.62859      4.23251        -0.000950      0.000484      0.000672
      6.44979      6.06295      1.83066         0.000020      0.000246      0.001579
      5.46196      4.46968      4.17378        -0.001328      0.000356      0.001064
     11.39799     13.07693     12.43453        -0.000030     -0.000140      0.000357
      1.90847      6.75222     10.47449         0.001227     -0.000527      0.000709
      5.49343      8.28183      0.07582        -0.000162     -0.000658     -0.000916
 -----------------------------------------------------------------------------------
    total drift:                                0.001346      0.002890     -0.007432
```

Strain 1 reversed is ε₁ = −1%.

```
point 1
DAV:  32    -0.996419695768E+03   -0.58975E-06   -0.71360E-06  5888   0.229E-02
   1 F= -.99641970E+03 E0= -.99641970E+03  d E =-.414643E-70
  in kB      15.15093     2.13821     1.81369    -0.08070     0.75245     0.10934
  largest force 513.6 meV/Å
point 2
DAV:  13    -0.996467789249E+03   -0.97774E-06   -0.17594E-05  6856   0.337E-02
   1 F= -.99646779E+03 E0= -.99646779E+03  d E =-.853465E-38
  in kB      -2.62460    -2.62586    -2.86295     0.18746     0.56171     0.05643
  largest force 61.9 meV/Å
point 3
DAV:  14    -0.996455058578E+03   -0.12884E-05   -0.12501E-05  6256   0.308E-02
   1 F= -.99645506E+03 E0= -.99645506E+03  d E =-.856607E-26
  in kB      -5.37729    -4.45719    -4.48899    -0.55428    -0.44767     0.34265
  largest force 110.8 meV/Å
point 4
DAV:  13    -0.996471514642E+03   -0.26298E-05   -0.18213E-05  6576   0.307E-02
   1 F= -.99647151E+03 E0= -.99647151E+03  d E =-.393098E-24
  in kB      -3.14175    -3.10001    -3.25863     0.01569     0.41569    -0.00032
  largest force 13.6 meV/Å
point 5
DAV:  14    -0.996470631294E+03    0.22163E-07   -0.38774E-06  5672   0.172E-02
   1 F= -.99647063E+03 E0= -.99647063E+03  d E =-.528775E-22
  in kB      -3.32181    -2.89403    -3.07179    -0.21810     0.32667     0.17810
  largest force 24.9 meV/Å
point 6
DAV:  18    -0.996471514246E+03   -0.18248E-07   -0.15208E-05  7680   0.325E-02
   1 F= -.99647151E+03 E0= -.99647151E+03  d E =-.344163E-72
  in kB      -3.03518    -3.00253    -3.15676     0.01462     0.40992     0.00275
  largest force 13.9 meV/Å
point 7
DAV:  14    -0.996470837787E+03    0.18769E-06   -0.62924E-06  6032   0.201E-02
   1 F= -.99647084E+03 E0= -.99647084E+03  d E =-.376361E-51
  in kB      -3.24387    -3.01279    -3.19045    -0.18630     0.25232     0.19963
  largest force 28.1 meV/Å
point 8
DAV:  14    -0.996471788338E+03   -0.46770E-07   -0.22783E-06  5440   0.157E-02
   1 F= -.99647179E+03 E0= -.99647179E+03  d E =-.142998E-42
  in kB      -3.24328    -3.08776    -3.24450     0.02313     0.30956     0.03494
  largest force 9.4 meV/Å
point 9
DAV:  14    -0.996471750760E+03    0.19121E-07   -0.13432E-06  4848   0.106E-02
   1 F= -.99647175E+03 E0= -.99647175E+03  d E =-.303662E-35
  in kB      -3.28170    -3.02120    -3.25833     0.01005     0.25708     0.05813
  largest force 14.6 meV/Å
point 10
DAV:  14    -0.996471838900E+03   -0.77504E-07   -0.11494E-06  4560   0.101E-02
   1 F= -.99647184E+03 E0= -.99647184E+03  d E =-.149090E-29
  in kB      -3.16910    -3.09914    -3.27431     0.01426     0.31258     0.03215
  largest force 6.8 meV/Å
point 11
DAV:  14    -0.996471771158E+03   -0.10571E-06   -0.13181E-06  4816   0.107E-02
   1 F= -.99647177E+03 E0= -.99647177E+03  d E =-.102318E-24
  in kB      -3.33173    -3.05955    -3.19541     0.01532     0.44857     0.03201
  largest force 12.0 meV/Å
point 12
DAV:  14    -0.996471894557E+03   -0.10031E-06   -0.13104E-06  4592   0.114E-02
   1 F= -.99647189E+03 E0= -.99647189E+03  d E =-.272948E-21
  in kB      -3.29725    -3.06597    -3.29799     0.02589     0.30787     0.03487
  largest force 8.9 meV/Å
point 13
DAV:  14    -0.996471849172E+03   -0.17899E-07   -0.13143E-06  4752   0.117E-02
   1 F= -.99647185E+03 E0= -.99647185E+03  d E =-.726688E-21
  in kB      -3.25286    -3.14362    -3.29729     0.02549     0.30861     0.01173
  largest force 13.2 meV/Å
point 14
DAV:  14    -0.996471880358E+03    0.20450E-06   -0.16283E-06  4440   0.143E-02
   1 F= -.99647188E+03 E0= -.99647188E+03  d E =-.153838E-20
  in kB      -3.23952    -3.10507    -3.24069     0.00129     0.36292     0.02679
  largest force 9.3 meV/Å
point 15
DAV:  18    -0.996471834152E+03   -0.61639E-06   -0.98701E-06  6440   0.296E-02
   1 F= -.99647183E+03 E0= -.99647183E+03  d E =-.248690E-73
  in kB      -3.01700    -2.94959    -3.12331     0.01241     0.31442     0.03338
  largest force 6.0 meV/Å
point 16
DAV:  14    -0.996471775178E+03   -0.62952E-07   -0.14605E-06  5160   0.117E-02
   1 F= -.99647178E+03 E0= -.99647178E+03  d E =-.109073E-52
  in kB      -3.36757    -3.03101    -3.19954     0.01623     0.38254     0.02921
  largest force 13.3 meV/Å
point 17
DAV:  14    -0.996471930958E+03   -0.19006E-06   -0.13861E-06  4832   0.113E-02
   1 F= -.99647193E+03 E0= -.99647193E+03  d E =-.190392E-44
  in kB      -3.26962    -3.07681    -3.27318     0.02256     0.29337     0.02628
  largest force 4.6 meV/Å
point 18
DAV:  14    -0.996471954826E+03   -0.14229E-06   -0.10996E-06  4248   0.977E-03
   1 F= -.99647195E+03 E0= -.99647195E+03  d E =-.139895E-37
  in kB      -3.30108    -3.07817    -3.24982     0.03748     0.31590     0.01556
  largest force 9.1 meV/Å
point 19
DAV:  14    -0.996471889835E+03    0.21540E-06   -0.15020E-06  4600   0.131E-02
   1 F= -.99647189E+03 E0= -.99647189E+03  d E =-.442512E-32
  in kB      -3.30439    -3.09814    -3.27263     0.00203     0.31812     0.06021
  largest force 7.6 meV/Å
point 20
DAV:  14    -0.996471912032E+03   -0.81374E-07   -0.12740E-06  4656   0.102E-02
   1 F= -.99647191E+03 E0= -.99647191E+03  d E =-.783914E-28
  in kB      -3.29191    -3.10299    -3.31320     0.06675     0.30960     0.00698
  largest force 12.2 meV/Å
point 21
DAV:  14    -0.996471931442E+03   -0.24535E-07   -0.13088E-06  4128   0.117E-02
   1 F= -.99647193E+03 E0= -.99647193E+03  d E =-.397866E-24
  in kB      -3.28047    -3.08719    -3.28299     0.02239     0.29581     0.02482
  largest force 17.7 meV/Å
point 22
DAV:  14    -0.996471931730E+03   -0.14799E-07   -0.13652E-07  4000   0.316E-03
   1 F= -.99647193E+03 E0= -.99647193E+03  d E =-.139439E-21
  in kB      -3.25805    -3.06664    -3.26313     0.02200     0.29566     0.02613
  largest force 4.0 meV/Å
```

The last point's cell, positions and forces are:

```
  volume of cell :      907.98
      direct lattice vectors                 reciprocal lattice vectors
     8.685693400  0.001487600  0.001284000     0.115138703 -0.059383173  0.022479109
     4.326753400  8.388649600 -0.001430100    -0.000013588  0.119207833 -0.046190277
     0.057420200  4.828631900 12.461712800    -0.000011865  0.000019799  0.080238174

 POSITION                                       TOTAL-FORCE (eV/Angst)
 -----------------------------------------------------------------------------------
      1.14923      1.28594      1.47023        -0.001260      0.000277     -0.000243
      2.40496      3.17993      2.83654        -0.000796      0.001441      0.001271
      7.95765      7.91185     11.43025         0.000714     -0.002236     -0.001770
      8.69037      2.09500      3.94586        -0.000668      0.000060     -0.000016
      6.60321      9.91776      9.50452         0.000087     -0.000051     -0.000897
      8.65752      3.81995      1.63569         0.000661      0.000796      0.000112
      4.35521     11.25600      8.59387        -0.001132     -0.000474      0.000007
     10.55129      9.52272      4.99839        -0.000243      0.001289      0.002212
      4.18818      9.17116     10.56966         0.001247      0.000923     -0.000542
      5.49038     11.72490     11.15426         0.000160     -0.000325      0.000277
      6.28060      4.05805      7.75558        -0.001434     -0.000103     -0.000384
      3.38234      5.05531      0.77622         0.000547      0.001639      0.001599
      9.71671     10.12164      9.38250        -0.000904      0.000296     -0.001723
     11.16229     11.65770     11.02303         0.000182      0.000012     -0.000272
      3.34825      3.80598      7.47233         0.001053     -0.001727     -0.000833
      8.72378     10.60216     11.92559        -0.000752     -0.000560      0.000220
      2.47760      6.03484      5.66848        -0.000590     -0.000657     -0.000030
      4.36715      4.36464     10.02969         0.000564     -0.000633      0.000846
      8.74553      7.02098      4.61342         0.000005     -0.000007      0.000927
      6.27377      4.60970      0.39010        -0.000126     -0.000043     -0.000593
      8.71410      5.08677      6.70020        -0.000176     -0.001538     -0.000579
      9.72563      7.67665      7.22204        -0.000637     -0.000024      0.000303
      6.37519      7.48235      3.20060         0.001262     -0.001862     -0.001214
      7.84075      5.49489      9.33263         0.000433      0.001476     -0.000170
      5.44687      5.93225      5.50252         0.001075      0.000212      0.000423
      6.59373      7.54244      7.31366        -0.000369      0.002517      0.000092
     12.05331      7.91058      3.50080         0.000892     -0.000243      0.001294
      4.22302      6.46902      8.08417         0.001126     -0.000674     -0.000080
      6.78257      1.39179      1.27586        -0.000083     -0.000793     -0.001069
      4.29456      8.53185      6.09013        -0.001132      0.000219      0.001441
      4.33375      2.41244      0.23977         0.000042     -0.000016      0.000990
      1.87346      5.32926      9.07181         0.000567      0.000088     -0.000753
      8.69613      8.83310      2.35567        -0.000129     -0.000488      0.001543
      5.36725      3.02416      2.83017        -0.000403      0.001701      0.001088
     10.57841      8.24520     11.83508         0.000067     -0.000065     -0.000708
      7.27570      9.40399      4.75904         0.000254      0.000579      0.000374
      5.91595      7.00859     10.17239         0.001571     -0.000203     -0.000139
      0.87447      2.57488      2.46016         0.001081     -0.000995      0.000566
     12.14994      9.10549      4.62354        -0.000471      0.001085     -0.002081
      5.19288     10.57837      9.99708         0.000911      0.000024      0.000674
      7.90764      4.41818      8.14678        -0.000349      0.000787     -0.000844
      9.58151     11.26757     10.55323         0.002765     -0.001273      0.001271
      7.91192      4.26223      0.06294        -0.000597      0.000059      0.000671
      9.58546      6.48488      6.08974         0.001581     -0.000812     -0.001627
      7.78580      8.19824      3.74080        -0.001783     -0.000997      0.000206
      5.17107      7.07319      6.67200        -0.000419      0.000742     -0.000158
      3.46003      4.95823      8.63815        -0.001495     -0.000483      0.000050
      5.21183      1.84656      1.69455         0.001362      0.001185      0.000840
      3.49552      8.67131     12.13455        -0.002728      0.000698      0.001573
      8.12817      9.01398      8.13006        -0.000200      0.000828     -0.000826
     11.40922      8.87131      8.35126        -0.001001     -0.000646      0.000649
      3.19825      2.45476      6.06133        -0.001070     -0.001255      0.000598
      6.22603      2.61034      6.36418        -0.000307      0.001325      0.001355
      3.39127      6.47926      2.14493        -0.001762     -0.000012     -0.000523
      2.44869      4.61926      4.23319         0.001025      0.000285      0.000982
      6.30754      6.05053      1.80558         0.001079     -0.002113     -0.003189
      5.41588      4.47906      4.16816         0.001321      0.000841      0.000599
     11.20363     13.09358     12.42256         0.000076     -0.001085     -0.001004
      1.83570      6.76821     10.46712        -0.000263      0.000692     -0.000614
      5.44063      8.29098      0.07282        -0.000429      0.000315     -0.002173
 -----------------------------------------------------------------------------------
    total drift:                               -0.000139      0.000776      0.000497
```

Strain 2 is ε₂ = 1%.

```
point 1
DAV:  34    -0.996418242900E+03   -0.58500E-06   -0.21084E-06  4976   0.151E-02
   1 F= -.99641824E+03 E0= -.99641824E+03  d E =-.201344E-46
  in kB     -14.82998   -28.58603   -23.26375     0.03043    -7.27110    -0.03621
  largest force 396.1 meV/Å
point 2
DAV:  14    -0.996459990812E+03   -0.10086E-05   -0.10692E-05  6216   0.268E-02
   1 F= -.99645999E+03 E0= -.99645999E+03  d E =-.127959E-42
  in kB     -10.28603   -11.08629   -11.79986    -0.09610    -0.09630     0.40472
  largest force 87.7 meV/Å
point 3
DAV:  14    -0.996456823658E+03   -0.13215E-05   -0.13523E-05  6656   0.297E-02
   1 F= -.99645682E+03 E0= -.99645682E+03  d E =-.332808E-42
  in kB      -8.26835   -10.15766    -9.57978     0.77235     0.39271    -0.61339
  largest force 99.4 meV/Å
point 4
DAV:  13    -0.996464832709E+03   -0.25484E-05   -0.21286E-05  7016   0.289E-02
   1 F= -.99646483E+03 E0= -.99646483E+03  d E =-.474161E-37
  in kB      -9.56402   -11.66956   -11.31068     0.04382    -0.22897     0.12132
  largest force 23.3 meV/Å
point 5
DAV:  14    -0.996465081562E+03   -0.34460E-06   -0.30449E-06  5544   0.172E-02
   1 F= -.99646508E+03 E0= -.99646508E+03  d E =-.413815E-33
  in kB      -9.31347   -12.00789   -11.69345     0.24307    -0.55633    -0.17922
  largest force 30.5 meV/Å
point 6
DAV:  14    -0.996465748486E+03   -0.21454E-06   -0.18213E-06  5416   0.126E-02
   1 F= -.99646575E+03 E0= -.99646575E+03  d E =-.125647E-29
  in kB      -9.51186   -11.81515   -11.34946     0.23709    -0.32520    -0.10724
  largest force 9.2 meV/Å
point 7
DAV:  23    -0.996465750233E+03    0.94857E-06   -0.29870E-06  5440   0.163E-02
   1 F= -.99646575E+03 E0= -.99646575E+03  d E =-.185117E-75
  in kB      -9.53560   -11.83529   -11.37129     0.23805    -0.31563    -0.10734
  largest force 8.7 meV/Å
point 8
DAV:  14    -0.996465200020E+03   -0.26991E-06   -0.24122E-06  5440   0.141E-02
   1 F= -.99646520E+03 E0= -.99646520E+03  d E =-.390420E-62
  in kB      -9.47947   -11.79592   -11.49813     0.00949    -0.38639     0.11894
  largest force 25.2 meV/Å
point 9
DAV:  14    -0.996465900276E+03   -0.20310E-06   -0.17895E-06  5336   0.117E-02
   1 F= -.99646590E+03 E0= -.99646590E+03  d E =-.119408E-51
  in kB      -9.55582   -11.90480   -11.41515     0.21404    -0.36484    -0.06204
  largest force 4.8 meV/Å
point 10
DAV:  14    -0.996465760579E+03   -0.15111E-06   -0.14815E-06  5128   0.129E-02
   1 F= -.99646576E+03 E0= -.99646576E+03  d E =-.151483E-43
  in kB      -9.56624   -11.90639   -11.48050     0.13002    -0.37179     0.03010
  largest force 15.9 meV/Å
point 11
DAV:  14    -0.996465947517E+03   -0.11506E-06   -0.12764E-06  4616   0.102E-02
   1 F= -.99646595E+03 E0= -.99646595E+03  d E =-.480638E-38
  in kB      -9.50436   -11.89662   -11.46963     0.15861    -0.36402    -0.02644
  largest force 5.0 meV/Å
point 12
DAV:  14    -0.996465894833E+03   -0.11588E-06   -0.11802E-06  4520   0.987E-03
   1 F= -.99646589E+03 E0= -.99646589E+03  d E =-.666370E-34
  in kB      -9.54641   -11.75036   -11.27489     0.18145    -0.27313    -0.01105
  largest force 7.7 meV/Å
point 13
DAV:  14    -0.996465950667E+03   -0.92376E-07   -0.12486E-06  4392   0.981E-03
   1 F= -.99646595E+03 E0= -.99646595E+03  d E =-.368716E-31
  in kB      -9.49739   -11.87533   -11.41820     0.17828    -0.35199    -0.01341
  largest force 8.6 meV/Å
point 14
DAV:  14    -0.996465914231E+03   -0.72381E-07   -0.11126E-06  4424   0.930E-03
   1 F= -.99646591E+03 E0= -.99646591E+03  d E =-.336801E-29
  in kB      -9.51544   -11.84022   -11.42609     0.11952    -0.35110     0.00019
  largest force 9.4 meV/Å
point 15
DAV:  14    -0.996465923703E+03   -0.16000E-06   -0.13962E-06  4632   0.104E-02
   1 F= -.99646592E+03 E0= -.99646592E+03  d E =-.109232E-27
  in kB      -9.53478   -11.81520   -11.35609     0.19665    -0.32759    -0.03012
  largest force 6.5 meV/Å
point 16
DAV:  14    -0.996465927279E+03   -0.10693E-06   -0.14365E-06  4672   0.108E-02
   1 F= -.99646593E+03 E0= -.99646593E+03  d E =-.149797E-26
  in kB      -9.52560   -11.82768   -11.33859     0.15811    -0.30762    -0.00286
  largest force 6.6 meV/Å
point 17
DAV:  14    -0.996465902139E+03   -0.10541E-06   -0.13369E-06  4768   0.123E-02
   1 F= -.99646590E+03 E0= -.99646590E+03  d E =-.682425E-26
  in kB      -9.43708   -11.87028   -11.47404     0.13352    -0.37676     0.01459
  largest force 7.8 meV/Å
point 18
DAV:  14    -0.996465948285E+03   -0.53871E-07   -0.12754E-06  4584   0.102E-02
   1 F= -.99646595E+03 E0= -.99646595E+03  d E =-.485167E-25
  in kB      -9.54346   -11.76645   -11.34388     0.17148    -0.29559    -0.02873
  largest force 5.8 meV/Å
point 19
DAV:  14    -0.996465904962E+03   -0.15881E-06   -0.13450E-06  4736   0.103E-02
   1 F= -.99646590E+03 E0= -.99646590E+03  d E =-.203944E-24
  in kB      -9.52875   -11.91712   -11.35064     0.15373    -0.33791     0.01374
  largest force 11.2 meV/Å
point 20
DAV:  24    -0.996465903936E+03   -0.64990E-06   -0.37136E-06  5472   0.214E-02
   1 F= -.99646590E+03 E0= -.99646590E+03  d E =-.171891E-74
  in kB      -9.87242   -12.23044   -11.74342     0.21473    -0.37804    -0.05920
  largest force 3.3 meV/Å
point 21
DAV:  14    -0.996465900852E+03   -0.47497E-07   -0.48197E-07  4704   0.651E-03
   1 F= -.99646590E+03 E0= -.99646590E+03  d E =-.391373E-62
  in kB      -9.56333   -11.90658   -11.42001     0.21401    -0.36244    -0.06148
  largest force 2.9 meV/Å
point 22
DAV:  14    -0.996465901159E+03   -0.12136E-07   -0.11838E-07  4408   0.272E-03
   1 F= -.99646590E+03 E0= -.99646590E+03  d E =-.750740E-52
  in kB      -9.54959   -11.89434   -11.40756     0.21385    -0.36431    -0.06156
  largest force 2.3 meV/Å
```

The last point's cell, positions and forces are:

```
  volume of cell :      926.32
      direct lattice vectors                 reciprocal lattice vectors
     8.773427700  0.001502500  0.001284000     0.113987316 -0.058795221  0.022479109
     4.370458000  8.472536100 -0.001430100    -0.000013453  0.118027557 -0.046190277
     0.058000200  4.876918200 12.461712800    -0.000011746  0.000019603  0.080238174

 POSITION                                       TOTAL-FORCE (eV/Angst)
 -----------------------------------------------------------------------------------
      1.15135      1.31738      1.43111        -0.000548     -0.000449      0.000240
      2.40650      3.19354      2.84748         0.000588     -0.000417     -0.000988
      8.02760      8.03510     11.45653        -0.000451      0.001789     -0.001199
      8.79453      2.06107      3.92432         0.000721     -0.000045      0.000391
      6.66351     10.04556      9.49852         0.000929      0.000375     -0.001105
      8.74913      3.85050      1.64916        -0.000296     -0.000634     -0.000170
      4.41070     11.38651      8.59700        -0.000645      0.000049      0.000425
     10.69539      9.60655      4.98989         0.000381      0.000277     -0.000696
      4.24728      9.27696     10.56728         0.000474     -0.001443     -0.000597
      5.51668     11.83134     11.16549        -0.000571     -0.000815      0.000367
      6.37118      4.06857      7.73550        -0.000463      0.000447      0.000997
      3.42667      5.09344      0.77483         0.000469     -0.000503     -0.000617
      9.79630     10.23013      9.38928        -0.000220     -0.001488      0.000550
     11.24149     11.77848     11.03821        -0.000720     -0.000013     -0.000609
      3.39985      3.86813      7.45910        -0.001271      0.001802     -0.000648
      8.81613     10.70855     11.94002        -0.000279      0.001158      0.000740
      2.46139      6.08540      5.65193        -0.000171     -0.000681     -0.001082
      4.41231      4.38903     10.02276         0.000227     -0.000600     -0.001948
      8.82801      7.10162      4.60465        -0.000107     -0.001121     -0.001227
      6.35790      4.69369      0.43631         0.000134      0.000533      0.000594
      8.79286      5.14796      6.69517         0.000088     -0.000389     -0.000174
      9.79673      7.74146      7.21300        -0.000144     -0.000277     -0.001182
      6.44738      7.60199      3.21607        -0.000715      0.000189      0.001302
      7.91223      5.52706      9.32113        -0.000494      0.000104      0.000693
      5.47855      5.98168      5.50191        -0.001246     -0.000177      0.000536
      6.64355      7.61731      7.29713         0.000031     -0.000480     -0.001038
     12.17344      7.96557      3.48690        -0.000756      0.000926      0.000130
      4.28900      6.51275      8.08683        -0.000323      0.001162      0.000267
      6.81888      1.39605      1.28300        -0.000306     -0.000298     -0.000393
      4.32834      8.57752      6.07677        -0.000233     -0.000093     -0.000318
      4.39849      2.46573      0.24127         0.000458      0.000475      0.000170
      1.92549      5.38856      9.07808         0.000047     -0.000054      0.000799
      8.76690      8.95502      2.36209        -0.000576     -0.000467     -0.001117
      5.41431      3.05622      2.83816         0.000319     -0.001576     -0.000448
     10.72241      8.32261     11.81893        -0.000152     -0.000078      0.000772
      7.40002      9.50448      4.78564         0.001422     -0.001631      0.000060
      6.00874      7.09093     10.16811         0.000708     -0.000015     -0.000270
      0.88102      2.58748      2.44846         0.000205     -0.001461     -0.000179
     12.28524      9.16383      4.60689         0.000400     -0.000121      0.000168
      5.24539     10.69179      9.99292         0.000666      0.001630      0.000293
      7.99113      4.45179      8.13440        -0.000281      0.001035      0.000365
      9.66592     11.37663     10.56165         0.001366     -0.000774      0.000190
      7.98950      4.33212      0.09350        -0.000917     -0.000087      0.000362
      9.66232      6.54703      6.08011        -0.000112      0.000088     -0.000029
      7.87256      8.29924      3.74994         0.000068      0.000488     -0.000260
      5.21901      7.13166      6.66857         0.000913     -0.000724     -0.000068
      3.51056      5.00747      8.63815        -0.000096     -0.000852      0.000794
      5.25562      1.87697      1.70210        -0.000327      0.001351      0.000637
      3.54801      8.76302     12.12648         0.000912      0.001207     -0.000471
      8.19097      9.10291      8.12515        -0.000511     -0.001493      0.000932
     11.45684      8.94060      8.36313        -0.000126     -0.000779      0.001252
      3.27188      2.49442      6.06557         0.000724      0.001117      0.000812
      6.32144      2.61514      6.35078         0.000057      0.000143      0.001333
      3.43816      6.52447      2.13848        -0.000570      0.000594     -0.000609
      2.45281      4.65120      4.23067        -0.000229      0.000455      0.000093
      6.37886      6.14992      1.83635         0.000302      0.001399      0.001321
      5.44561      4.52087      4.17130         0.000608     -0.000554     -0.000257
     11.29104     13.21895     12.43751        -0.000151      0.001354     -0.001129
      1.89490      6.83617     10.46446         0.000326      0.000077      0.000893
      5.46777      8.37541      0.06135         0.000461      0.000365      0.000349
 -----------------------------------------------------------------------------------
    total drift:                               -0.000008      0.000058     -0.001818
```

Strain 2 reversed is ε₂ = −1%.

```
point 1
DAV:  30    -0.996415160563E+03    0.26767E-05   -0.89472E-06  5952   0.163E-02
   1 F= -.99641516E+03 E0= -.99641516E+03  d E =-.198161E-59
  in kB       1.77905    16.29803    10.86263    -0.01439     7.58364     0.07665
  largest force 413.1 meV/Å
point 2
DAV:  14    -0.996428347923E+03   -0.25780E-05   -0.27982E-05  6896   0.394E-02
   1 F= -.99642835E+03 E0= -.99642835E+03  d E =-.286293E-43
  in kB      -2.88717    -6.33758    -3.62030     0.44323    -1.60680    -0.36908
  largest force 127.0 meV/Å
point 3
DAV:  15    -0.996435958786E+03   -0.13290E-05   -0.17977E-05  6424   0.281E-02
   1 F= -.99643596E+03 E0= -.99643596E+03  d E =-.208921E-32
  in kB      -5.99368    -5.22702    -6.14951    -0.87320    -2.04119     0.35847
  largest force 162.2 meV/Å
point 4
DAV:  14    -0.996451152673E+03   -0.21314E-05   -0.23281E-05  6888   0.343E-02
   1 F= -.99645115E+03 E0= -.99645115E+03  d E =-.134633E-34
  in kB      -3.22563     2.78397     0.88360    -0.01603     1.98262     0.05322
  largest force 82.8 meV/Å
point 5
DAV:  14    -0.996457397996E+03   -0.10510E-05   -0.14990E-05  6720   0.289E-02
   1 F= -.99645740E+03 E0= -.99645740E+03  d E =-.179410E-33
  in kB      -1.97593     0.68841     0.31749     0.10974     1.27395    -0.01062
  largest force 80.7 meV/Å
point 6
DAV:  14    -0.996461495739E+03   -0.51428E-06   -0.58876E-06  5904   0.215E-02
   1 F= -.99646150E+03 E0= -.99646150E+03  d E =-.201401E-30
  in kB      -3.34188    -1.73723    -1.96841    -0.18375     0.04916     0.07387
  largest force 39.8 meV/Å
point 7
DAV:  14    -0.996461900418E+03   -0.30354E-06   -0.31910E-06  5536   0.174E-02
   1 F= -.99646190E+03 E0= -.99646190E+03  d E =-.955601E-27
  in kB      -3.48473    -0.70648    -1.59662    -0.29324     0.27874     0.16729
  largest force 37.1 meV/Å
point 8
DAV:  14    -0.996463045489E+03   -0.32289E-06   -0.22757E-06  5440   0.149E-02
   1 F= -.99646305E+03 E0= -.99646305E+03  d E =-.303256E-27
  in kB      -3.31025    -0.05556    -0.79800     0.07987     0.78539    -0.01764
  largest force 29.1 meV/Å
point 9
DAV:  32    -0.996463055353E+03    0.27998E-06   -0.24431E-05  8096   0.290E-02
   1 F= -.99646306E+03 E0= -.99646306E+03  d E =-.194614E-60
  in kB      -3.42324    -0.10291    -0.85130     0.08860     0.89597    -0.01878
  largest force 27.4 meV/Å
point 10
DAV:  14    -0.996460736910E+03   -0.37457E-06   -0.33287E-06  5472   0.182E-02
   1 F= -.99646074E+03 E0= -.99646074E+03  d E =-.461285E-46
  in kB      -3.10725    -0.94718    -1.53240    -0.53759     0.25206     0.27710
  largest force 43.5 meV/Å
point 11
DAV:  14    -0.996463827265E+03   -0.39698E-06   -0.29761E-06  5440   0.155E-02
   1 F= -.99646383E+03 E0= -.99646383E+03  d E =-.146258E-36
  in kB      -3.28513    -0.62480    -1.25865    -0.07422     0.48318     0.03347
  largest force 14.1 meV/Å
point 12
DAV:  14    -0.996463489617E+03   -0.45708E-07   -0.20430E-06  5360   0.154E-02
   1 F= -.99646349E+03 E0= -.99646349E+03  d E =-.188949E-29
  in kB      -3.33309    -0.90303    -1.48159    -0.05493     0.47423    -0.04166
  largest force 18.7 meV/Å
point 13
DAV:  14    -0.996463881342E+03   -0.15112E-06   -0.16342E-06  5256   0.138E-02
   1 F= -.99646388E+03 E0= -.99646388E+03  d E =-.327986E-26
  in kB      -3.28068    -0.60334    -1.28179    -0.09478     0.49067     0.04543
  largest force 7.6 meV/Å
point 14
DAV:  14    -0.996463819857E+03   -0.11275E-06   -0.12029E-06  4560   0.988E-03
   1 F= -.99646382E+03 E0= -.99646382E+03  d E =-.137320E-24
  in kB      -3.28369    -0.61061    -1.28189    -0.08636     0.49548     0.01628
  largest force 14.2 meV/Å
point 15
DAV:  14    -0.996463911410E+03   -0.12109E-06   -0.12775E-06  4136   0.100E-02
   1 F= -.99646391E+03 E0= -.99646391E+03  d E =-.370903E-23
  in kB      -3.27365    -0.65647    -1.30580    -0.07717     0.48085     0.02210
  largest force 16.4 meV/Å
point 16
DAV:  28    -0.996463882085E+03    0.26556E-05   -0.13468E-05  7056   0.243E-02
   1 F= -.99646388E+03 E0= -.99646388E+03  d E =-.108580E-59
  in kB      -3.29264    -0.62996    -1.30294    -0.09909     0.46444     0.04301
  largest force 9.1 meV/Å
point 17
DAV:  14    -0.996463877165E+03   -0.75481E-07   -0.14164E-06  4808   0.115E-02
   1 F= -.99646388E+03 E0= -.99646388E+03  d E =-.302528E-46
  in kB      -3.28884    -0.67954    -1.24682    -0.11008     0.46080     0.05473
  largest force 10.7 meV/Å
point 18
DAV:  14    -0.996463932523E+03   -0.14133E-06   -0.14798E-06  4832   0.122E-02
   1 F= -.99646393E+03 E0= -.99646393E+03  d E =-.100567E-37
  in kB      -3.29227    -0.64513    -1.29337    -0.11719     0.43615     0.07499
  largest force 23.8 meV/Å
point 19
DAV:  14    -0.996463774169E+03    0.27084E-06   -0.15176E-06  4824   0.122E-02
   1 F= -.99646377E+03 E0= -.99646377E+03  d E =-.336095E-31
  in kB      -3.33344    -0.60647    -1.35163    -0.05903     0.52308     0.01757
  largest force 27.0 meV/Å
point 20
DAV:  14    -0.996463865129E+03    0.14600E-06   -0.16066E-06  5200   0.125E-02
   1 F= -.99646387E+03 E0= -.99646387E+03  d E =-.339100E-26
  in kB      -3.26240    -0.66869    -1.25561    -0.11571     0.46708     0.06758
  largest force 9.5 meV/Å
point 21
DAV:  14    -0.996463881283E+03   -0.92055E-07   -0.13135E-06  4536   0.107E-02
   1 F= -.99646388E+03 E0= -.99646388E+03  d E =-.327030E-24
  in kB      -3.28572    -0.61007    -1.28860    -0.09573     0.49164     0.04555
  largest force 15.9 meV/Å
point 22
DAV:  14    -0.996463881840E+03   -0.22745E-07   -0.25101E-07  4000   0.409E-03
   1 F= -.99646388E+03 E0= -.99646388E+03  d E =-.244953E-23
  in kB      -3.27176    -0.59565    -1.27337    -0.09541     0.49094     0.04458
  largest force 7.3 meV/Å
```

The last point's cell, positions and forces are:

```
  volume of cell :      907.98
      direct lattice vectors                 reciprocal lattice vectors
     8.773427700  0.001472700  0.001284000     0.113987316 -0.059983003  0.022479109
     4.370458000  8.304763100 -0.001430100    -0.000013452  0.120411952 -0.046190277
     0.058000200  4.780345600 12.461712800    -0.000011746  0.000019999  0.080238174

 POSITION                                       TOTAL-FORCE (eV/Angst)
 -----------------------------------------------------------------------------------
      1.14058      1.26163      1.50026         0.001415      0.000713     -0.000304
      2.41386      3.17542      2.82521        -0.001571      0.000971      0.002145
      8.06509      7.80525     11.42105         0.000412     -0.003077      0.002152
      8.77471      2.11977      3.95835        -0.001495     -0.000006     -0.001039
      6.64833      9.80428      9.51073         0.000983      0.000422      0.001638
      8.74516      3.79613      1.62550        -0.000412      0.000020      0.000150
      4.38648     11.12476      8.58818         0.000518     -0.000022     -0.000506
     10.68094      9.43072      4.99855         0.000296      0.000323     -0.000236
      4.22201      9.05361     10.55886         0.000854     -0.000382      0.000587
      5.50541     11.60499     11.15299        -0.000055      0.001032      0.000353
      6.36104      4.04130      7.76713        -0.000475      0.000607      0.000291
      3.45054      5.00300      0.76388         0.001099     -0.000636     -0.000618
      9.79264     10.01606      9.36958        -0.001958      0.000968     -0.000343
     11.26216     11.52644     11.01320         0.000541     -0.001158      0.000041
      3.43211      3.77382      7.47457         0.001637     -0.001587      0.001262
      8.79991     10.50166     11.91059         0.000781     -0.001002     -0.000523
      2.49560      5.99853      5.68616         0.000851     -0.000190      0.001692
      4.42416      4.34629     10.03187        -0.000257      0.000058      0.000710
      8.83418      6.94829      4.62174         0.000573      0.000496     -0.001098
      6.34852      4.53589      0.36464         0.000048     -0.002040      0.000517
      8.81679      5.02900      6.70397        -0.000943     -0.000290     -0.001266
      9.80423      7.62266      7.23273        -0.002208     -0.000622      0.001204
      6.45510      7.37612      3.20773         0.000546     -0.000533     -0.002224
      7.95347      5.45556      9.33604         0.001131      0.002141     -0.001116
      5.46049      5.86836      5.51664        -0.000542      0.001201     -0.001813
      6.65299      7.46292      7.31315         0.000996      0.000733      0.000438
      3.44717      7.83901      3.50683        -0.000785      0.000171      0.001197
      4.25070      6.44649      8.09806        -0.000167     -0.000638     -0.000263
      6.83972      1.37494      1.28301        -0.000529     -0.000312     -0.000886
      4.35918      8.48245      6.09388         0.000108      0.000575     -0.000016
      4.37190      2.35787      0.22602        -0.000871     -0.000218      0.001044
      1.90313      5.25595      9.06714         0.000337      0.000287     -0.000912
      8.78590      8.70797      2.33837         0.000144      0.000367      0.002182
      5.37944      2.98759      2.81840         0.000511     -0.000972      0.000161
     10.68953      8.15820     11.84860        -0.000145      0.000652     -0.000947
      7.36145      9.32540      4.73063        -0.001570      0.000742     -0.001845
      5.99153      6.92924     10.17532         0.000245      0.000445      0.002511
      0.87937      2.56918      2.46881         0.002245      0.001446     -0.000849
     12.28802      9.03753      4.63034        -0.000192      0.002044     -0.001218
      5.23032     10.45835      9.99213        -0.001259     -0.000221      0.003543
      7.99526      4.37851      8.14913        -0.000738     -0.001467     -0.001565
      9.67478     11.15825     10.54559        -0.000280      0.000851     -0.000414
      7.99328      4.20896      0.04900        -0.000562     -0.000337      0.000235
      9.68364      6.43095      6.09828        -0.000560     -0.001483     -0.000137
      7.86664      8.10222      3.73063         0.000483      0.001379      0.001226
      5.21731      7.01923      6.68219        -0.005217     -0.000752     -0.001460
      3.50163      4.92529      8.64387        -0.000080     -0.001835      0.000905
      5.25684      1.80779      1.68221         0.000521      0.002363     -0.000200
      3.52809      8.56611     12.12667        -0.001283      0.000437      0.000541
      8.18460      8.91972      8.14498         0.001480      0.003630     -0.006157
     11.51038      8.77520      8.36661         0.006319     -0.001123     -0.000678
      3.26483      2.43901      6.05049         0.002452      0.000575     -0.003584
      6.30174      2.59739      6.37028        -0.000481      0.001151     -0.002202
      3.46631      6.41738      2.14313         0.001478      0.001306     -0.001579
      2.46505      4.59841      4.23661         0.001225      0.000264     -0.000421
      6.37882      5.96262      1.79535         0.000022     -0.005256      0.002329
      5.43246      4.42951      4.16864        -0.002340     -0.001037      0.000955
     11.31135     12.95189     12.42188        -0.000848      0.001094      0.001488
      1.85160      6.68670     10.47261         0.001174     -0.001294      0.000461
      5.46582      8.20110      0.08715        -0.003602     -0.000970      0.004459
 -----------------------------------------------------------------------------------
    total drift:                                0.004243      0.001528     -0.007183
```

Strain 3 is ε₃ = 1%.

```
point 1
DAV:  24    -0.996420926125E+03   -0.17781E-06   -0.24775E-06  5392   0.192E-02
   1 F= -.99642093E+03 E0= -.99642093E+03  d E =-.441368E-55
  in kB     -14.42438   -22.89373   -27.36182     0.05774    -6.14982    -0.29038
  largest force 410.3 meV/Å
point 2
DAV:  14    -0.996459629349E+03   -0.13302E-05   -0.10547E-05  6208   0.240E-02
   1 F= -.99645963E+03 E0= -.99645963E+03  d E =-.607699E-57
  in kB     -10.31154   -11.52251   -10.95812    -0.24740     0.35935     0.17255
  largest force 86.6 meV/Å
point 3
DAV:  14    -0.996458041519E+03   -0.12525E-05   -0.11618E-05  6512   0.277E-02
   1 F= -.99645804E+03 E0= -.99645804E+03  d E =-.306112E-46
  in kB      -8.27468    -9.43773   -10.18419     0.52326     0.81222    -0.42879
  largest force 103.2 meV/Å
point 4
DAV:  13    -0.996465290918E+03   -0.13489E-05   -0.14683E-05  6776   0.276E-02
   1 F= -.99646529E+03 E0= -.99646529E+03  d E =-.372178E-39
  in kB      -9.44634   -11.05789   -11.82188    -0.11748     0.02311     0.02446
  largest force 26.4 meV/Å
point 5
DAV:  14    -0.996463940909E+03   -0.34709E-06   -0.33322E-06  5536   0.182E-02
   1 F= -.99646394E+03 E0= -.99646394E+03  d E =-.754419E-37
  in kB      -9.21373   -11.71753   -12.14833     0.14135    -0.16492    -0.19561
  largest force 35.8 meV/Å
point 6
DAV:  14    -0.996465952315E+03   -0.30066E-06   -0.22740E-06  5440   0.152E-02
   1 F= -.99646595E+03 E0= -.99646595E+03  d E =-.462412E-36
  in kB      -9.45158   -11.22659   -11.81047     0.00440     0.01644    -0.07775
  largest force 6.0 meV/Å
point 7
DAV:  20    -0.996465952746E+03   -0.35419E-07   -0.60170E-06  5584   0.214E-02
   1 F= -.99646595E+03 E0= -.99646595E+03  d E =-.106353E-87
  in kB      -9.47749   -11.26494   -11.84544     0.00459    -0.01185    -0.07774
  largest force 4.5 meV/Å
point 8
DAV:  14    -0.996465863650E+03   -0.22842E-06   -0.15584E-06  5200   0.112E-02
   1 F= -.99646586E+03 E0= -.99646586E+03  d E =-.964524E-61
  in kB      -9.46606   -11.38810   -11.85382    -0.06054     0.01199    -0.04760
  largest force 11.6 meV/Å
point 9
DAV:  14    -0.996466070845E+03   -0.14575E-06   -0.16390E-06  5168   0.111E-02
   1 F= -.99646607E+03 E0= -.99646607E+03  d E =-.389266E-43
  in kB      -9.51763   -11.25411   -11.80237    -0.02487     0.03052    -0.07791
  largest force 7.1 meV/Å
point 10
DAV:  14    -0.996466045883E+03    0.80123E-07   -0.14972E-06  4472   0.124E-02
   1 F= -.99646605E+03 E0= -.99646605E+03  d E =-.143872E-36
  in kB      -9.38926   -11.27226   -11.85555    -0.02538    -0.00346    -0.05566
  largest force 10.1 meV/Å
point 11
DAV:  14    -0.996466096153E+03   -0.13359E-07   -0.13233E-06  4720   0.119E-02
   1 F= -.99646610E+03 E0= -.99646610E+03  d E =-.188815E-33
  in kB      -9.48026   -11.22997   -11.72811    -0.03166     0.07947    -0.04241
  largest force 15.8 meV/Å
point 12
DAV:  14    -0.996466103510E+03   -0.89320E-07   -0.15647E-06  4632   0.124E-02
   1 F= -.99646610E+03 E0= -.99646610E+03  d E =-.921564E-31
  in kB      -9.50547   -11.29624   -11.79567    -0.03512     0.03986    -0.06595
  largest force 21.8 meV/Å
point 13
DAV:  14    -0.996466041154E+03   -0.30705E-07   -0.14481E-06  4816   0.132E-02
   1 F= -.99646604E+03 E0= -.99646604E+03  d E =-.331576E-29
  in kB      -9.39009   -11.22655   -11.82366    -0.06330    -0.00434    -0.04291
  largest force 7.5 meV/Å
point 14
DAV:  14    -0.996466105412E+03   -0.13995E-06   -0.13236E-06  4936   0.105E-02
   1 F= -.99646611E+03 E0= -.99646611E+03  d E =-.725460E-28
  in kB      -9.48056   -11.24102   -11.75506    -0.01935     0.06716    -0.05173
  largest force 5.9 meV/Å
point 15
DAV:  20    -0.996465952746E+03   -0.35288E-07   -0.60170E-06  5584   0.214E-02
   1 F= -.99646595E+03 E0= -.99646595E+03  d E =-.106353E-87
  in kB      -9.47749   -11.26494   -11.84544     0.00459    -0.01185    -0.07774
  largest force 4.5 meV/Å
point 16
DAV:  14    -0.996465864175E+03   -0.22777E-06   -0.15542E-06  5200   0.112E-02
   1 F= -.99646586E+03 E0= -.99646586E+03  d E =-.964672E-61
  in kB      -9.46626   -11.38527   -11.85313    -0.06120     0.01301    -0.04628
  largest force 11.5 meV/Å
point 17
DAV:  14    -0.996466069707E+03   -0.13322E-06   -0.16160E-06  5168   0.113E-02
   1 F= -.99646607E+03 E0= -.99646607E+03  d E =-.388897E-43
  in kB      -9.51450   -11.25193   -11.79900    -0.02423     0.02977    -0.07826
  largest force 6.9 meV/Å
point 18
DAV:  14    -0.996466050315E+03    0.16007E-09   -0.13841E-06  4464   0.121E-02
   1 F= -.99646605E+03 E0= -.99646605E+03  d E =-.133659E-36
  in kB      -9.38723   -11.27118   -11.85181    -0.02720    -0.00306    -0.05501
  largest force 7.9 meV/Å
point 19
DAV:  14    -0.996466086331E+03   -0.97891E-07   -0.11969E-06  4768   0.998E-03
   1 F= -.99646609E+03 E0= -.99646609E+03  d E =-.221377E-33
  in kB      -9.47038   -11.21696   -11.70988    -0.03796     0.08302    -0.03935
  largest force 6.5 meV/Å
point 20
DAV:  14    -0.996466119943E+03   -0.13901E-06   -0.13835E-06  4552   0.128E-02
   1 F= -.99646612E+03 E0= -.99646612E+03  d E =-.821145E-31
  in kB      -9.47040   -11.28324   -11.78052    -0.02532     0.03631    -0.06348
  largest force 5.6 meV/Å
point 21
DAV:  14    -0.996465952709E+03   -0.88126E-07   -0.11263E-06  5008   0.107E-02
   1 F= -.99646595E+03 E0= -.99646595E+03  d E =-.139773E-29
  in kB      -9.46168   -11.23336   -11.81635     0.00438     0.01663    -0.07874
  largest force 7.4 meV/Å
point 22
DAV:  20    -0.996465952746E+03   -0.35812E-07   -0.60170E-06  5584   0.214E-02
   1 F= -.99646595E+03 E0= -.99646595E+03  d E =-.106353E-87
  in kB      -9.47749   -11.26494   -11.84544     0.00459    -0.01185    -0.07774
  largest force 4.5 meV/Å
point 23
DAV:  14    -0.996465952758E+03   -0.94209E-07   -0.80998E-07  4888   0.578E-03
   1 F= -.99646595E+03 E0= -.99646595E+03  d E =-.448580E-62
  in kB      -9.47371   -11.23684   -11.82068     0.00610     0.02647    -0.07794
  largest force 4.9 meV/Å
```

The last point's cell, positions and forces are:

```
  volume of cell :      926.32
      direct lattice vectors                 reciprocal lattice vectors
     8.773427700  0.001487600  0.001296800     0.113987316 -0.059383173  0.022256543
     4.370458000  8.388649600 -0.001444400    -0.000013453  0.119207833 -0.045732947
     0.058000200  4.828631900 12.586329900    -0.000011746  0.000019799  0.079443737

 POSITION                                       TOTAL-FORCE (eV/Angst)
 -----------------------------------------------------------------------------------
      1.14833      1.29118      1.46249        -0.002432     -0.000319     -0.002697
      2.40355      3.17385      2.86909         0.001702     -0.001143     -0.000913
      8.01873      7.92990     11.59242        -0.001018      0.000870      0.001532
      8.77920      2.06729      3.94456        -0.000858     -0.000501     -0.001829
      6.65887      9.93070      9.60207         0.003128     -0.000988      0.000641
      8.75882      3.82927      1.64658         0.001088      0.003183     -0.000754
      4.38891     11.24604      8.70307         0.001310     -0.000804     -0.000123
     10.69866      9.51442      5.04224         0.001627     -0.000364     -0.000522
      4.26012      9.16995     10.70264         0.000096      0.000050      0.000353
      5.52132     11.72963     11.26351        -0.002288     -0.000350      0.000932
      6.37266      4.03587      7.81315         0.000167     -0.000508      0.002536
      3.42133      5.05177      0.77512         0.001138     -0.000231      0.000696
      9.79709     10.11713      9.49099        -0.000718      0.001041      0.000868
     11.23941     11.66447     11.14353         0.001087      0.001085      0.001958
      3.40855      3.82556      7.54084        -0.003057      0.000137      0.000442
      8.79993     10.61206     12.03601        -0.002483      0.001798     -0.000890
      2.46444      6.03100      5.70850         0.000375     -0.000865     -0.000019
      4.42873      4.36550     10.10114        -0.000062      0.001139      0.001266
      8.81251      7.01708      4.67309        -0.000115      0.000993     -0.000753
      6.35452      4.64625      0.44203        -0.000494      0.000669      0.000840
      8.81528      5.07283      6.77462        -0.001062      0.001152     -0.000924
      9.79581      7.67474      7.27658         0.001103     -0.001812     -0.000583
      6.44515      7.51520      3.26146        -0.000854      0.000930      0.002388
      7.92399      5.48810      9.39279         0.000956      0.000408      0.002996
      5.47515      5.90707      5.57404        -0.001419     -0.001408      0.000354
      6.64926      7.54695      7.35702         0.004103      0.001168     -0.001954
     12.17395      7.88207      3.52873         0.002298      0.000922      0.000828
      4.27255      6.48246      8.15340         0.000791     -0.000371      0.000843
      6.81855      1.37430      1.30534         0.000960      0.001715      0.001660
      4.35525      8.51401      6.10664         0.001676      0.001067     -0.001649
      4.38500      2.41985      0.26461        -0.000464     -0.000063      0.000471
      1.92869      5.33229      9.16413        -0.001541      0.001440      0.000557
      8.77861      8.84287      2.40496        -0.000059     -0.000970     -0.001089
      5.41111      3.03247      2.85661        -0.000020     -0.001160      0.000387
     10.72007      8.23387     11.93884        -0.002686      0.001505      0.000640
      7.39984      9.42747      4.81668         0.002922      0.001621     -0.000433
      6.00801      7.01249     10.26095         0.000339      0.000768     -0.000920
      0.87775      2.57131      2.46736        -0.001075     -0.000398      0.003688
     12.28862      9.08345      4.64479        -0.003523     -0.000497      0.000534
      5.24364     10.57946     10.10298        -0.001758     -0.001452     -0.000955
      7.99550      4.40207      8.21588        -0.001157     -0.001245     -0.002682
      9.66478     11.26647     10.66065        -0.000764     -0.001663     -0.001788
      7.98498      4.28789      0.09055        -0.001938     -0.000574      0.000948
      9.66391      6.47900      6.14538        -0.002261     -0.000483     -0.000919
      7.87162      8.20957      3.79582         0.000476     -0.001066     -0.001182
      5.22206      7.07017      6.72886        -0.004132     -0.000689      0.002613
      3.51493      4.96923      8.71631         0.001729      0.002990      0.002311
      5.25363      1.84804      1.72587         0.000278     -0.001772     -0.001813
      3.54590      8.66763     12.25757         0.000852     -0.002992      0.001043
      8.18869      9.02629      8.20366        -0.001698     -0.000298     -0.001359
     11.45983      8.84896      8.44886         0.002656     -0.000163     -0.002305
      3.27569      2.47778      6.12228         0.000963      0.000088     -0.000736
      6.32327      2.59265      6.41777         0.002143     -0.000191     -0.000444
      3.43683      6.46219      2.15907        -0.002991     -0.001167     -0.001780
      2.45252      4.61385      4.27004         0.000067     -0.000715     -0.000806
      6.37650      6.08486      1.85957         0.000407      0.001891      0.003936
      5.44278      4.47275      4.21550         0.000647     -0.002633     -0.002301
     11.28927     13.08489     12.56236         0.002344      0.001877     -0.001773
      1.89489      6.76294     10.56813        -0.000188     -0.002197     -0.001468
      5.46820      8.29252      0.06475         0.003689      0.001543      0.000102
 -----------------------------------------------------------------------------------
    total drift:                                0.005627     -0.003802     -0.014374
```

Strain 3 reversed is ε₃ = −1%.

```
point 1
DAV:  26    -0.996419120424E+03   -0.20394E-05   -0.30841E-06  5320   0.204E-02
   1 F= -.99641912E+03 E0= -.99641912E+03  d E =-.253903E-78
  in kB       1.89770    11.27670    15.32820    -0.02659     6.35375     0.35009
  largest force 428.1 meV/Å
point 2
DAV:  14    -0.996440666258E+03   -0.14831E-05   -0.21608E-05  6816   0.329E-02
   1 F= -.99644067E+03 E0= -.99644067E+03  d E =-.540861E-49
  in kB      -2.75075    -3.11205    -5.10250    -0.01552    -1.71273     0.21528
  largest force 108.9 meV/Å
point 3
DAV:  14    -0.996447444421E+03   -0.26798E-05   -0.26097E-05  7000   0.415E-02
   1 F= -.99644744E+03 E0= -.99644744E+03  d E =-.293495E-39
  in kB      -5.59996    -4.52841    -3.80437     0.20731    -1.24072    -0.28788
  largest force 141.4 meV/Å
point 4
DAV:  14    -0.996452997258E+03   -0.19024E-05   -0.15472E-05  6400   0.309E-02
   1 F= -.99645300E+03 E0= -.99645300E+03  d E =-.116845E-38
  in kB      -3.20806     0.15906     1.56309    -0.39901     1.26993     0.48227
  largest force 70.8 meV/Å
point 5
DAV:  14    -0.996458017577E+03    0.42509E-06   -0.18860E-05  6968   0.363E-02
   1 F= -.99645802E+03 E0= -.99645802E+03  d E =-.573748E-35
  in kB      -2.08001     0.71782     0.46919     0.52933     0.73903    -0.13362
  largest force 71.3 meV/Å
point 6
DAV:  14    -0.996461649235E+03   -0.29386E-06   -0.78861E-06  6032   0.213E-02
   1 F= -.99646165E+03 E0= -.99646165E+03  d E =-.888578E-32
  in kB      -3.23898    -1.62157    -1.77651    -0.12602    -0.12395     0.18592
  largest force 54.2 meV/Å
point 7
DAV:  30    -0.996461651347E+03    0.32953E-06   -0.27272E-05  7768   0.314E-02
   1 F= -.99646165E+03 E0= -.99646165E+03  d E =-.730291E-54
  in kB      -3.44577    -1.81854    -1.98468    -0.12236    -0.09267     0.18355
  largest force 52.4 meV/Å
point 8
DAV:  14    -0.996454497172E+03   -0.16893E-05   -0.11853E-05  6184   0.279E-02
   1 F= -.99645450E+03 E0= -.99645450E+03  d E =-.263224E-46
  in kB      -3.79913    -1.58918    -1.22134     0.39074    -0.23982    -0.11778
  largest force 77.0 meV/Å
point 9
DAV:  14    -0.996464724949E+03   -0.10986E-05   -0.72378E-06  5928   0.232E-02
   1 F= -.99646472E+03 E0= -.99646472E+03  d E =-.138993E-40
  in kB      -3.13158    -0.93355    -0.60783     0.00557     0.21474     0.09918
  largest force 18.4 meV/Å
point 10
DAV:  14    -0.996464176076E+03   -0.21867E-06   -0.18766E-06  5424   0.132E-02
   1 F= -.99646418E+03 E0= -.99646418E+03  d E =-.492115E-36
  in kB      -3.28309    -0.84245    -0.77544     0.15260     0.14397     0.12187
  largest force 20.7 meV/Å
point 11
DAV:  14    -0.996465038843E+03   -0.21566E-06   -0.19779E-06  5408   0.136E-02
   1 F= -.99646504E+03 E0= -.99646504E+03  d E =-.996602E-32
  in kB      -3.24391    -1.07268    -0.80566     0.04881     0.17432     0.08876
  largest force 6.4 meV/Å
point 12
DAV:  14    -0.996465083024E+03   -0.53769E-07   -0.14479E-06  5120   0.101E-02
   1 F= -.99646508E+03 E0= -.99646508E+03  d E =-.196172E-28
  in kB      -3.38573    -1.14403    -0.99317     0.09525     0.13650     0.10439
  largest force 18.8 meV/Å
point 13
DAV:  14    -0.996465173792E+03   -0.11538E-06   -0.13590E-06  4368   0.109E-02
   1 F= -.99646517E+03 E0= -.99646517E+03  d E =-.139295E-26
  in kB      -3.25094    -1.14023    -0.91763     0.12384     0.12206     0.06605
  largest force 6.0 meV/Å
point 14
DAV:  50    -0.996465301413E+03   -0.10178E-05   -0.12275E-06  4680   0.114E-02
   1 F= -.99646530E+03 E0= -.99646530E+03  d E =-.782567E-42
  in kB      -3.88635    -1.99903    -1.72582     0.08562    -0.29785     0.06797
  largest force 13.4 meV/Å
point 15
DAV:  14    -0.996464893143E+03   -0.72061E-07   -0.16819E-06  5144   0.123E-02
   1 F= -.99646489E+03 E0= -.99646489E+03  d E =-.422422E-37
  in kB      -3.39719    -1.18938    -0.98943     0.03476     0.05411     0.10368
  largest force 30.5 meV/Å
point 16
DAV:  14    -0.996465176352E+03   -0.25347E-06   -0.16396E-06  4920   0.112E-02
   1 F= -.99646518E+03 E0= -.99646518E+03  d E =-.559206E-33
  in kB      -3.31971    -1.21010    -0.99149     0.11414     0.08123     0.06808
  largest force 8.5 meV/Å
point 17
DAV:  14    -0.996465102096E+03   -0.36845E-07   -0.10839E-06  4000   0.992E-03
   1 F= -.99646510E+03 E0= -.99646510E+03  d E =-.823487E-30
  in kB      -3.41350    -1.26822    -1.06436     0.08557     0.02408     0.05914
  largest force 27.7 meV/Å
point 18
DAV:  14    -0.996465187434E+03   -0.67885E-07   -0.83175E-07  4000   0.872E-03
   1 F= -.99646519E+03 E0= -.99646519E+03  d E =-.178135E-27
  in kB      -3.35010    -1.21317    -1.00122     0.10471     0.06917     0.07180
  largest force 14.2 meV/Å
point 19
DAV:  14    -0.996465173200E+03   -0.82669E-07   -0.83191E-07  4000   0.850E-03
   1 F= -.99646517E+03 E0= -.99646517E+03  d E =-.840891E-26
  in kB      -3.34581    -1.22613    -1.01128     0.08983     0.07617     0.06698
  largest force 24.4 meV/Å
point 20
DAV:  14    -0.996465182738E+03   -0.76237E-07   -0.10658E-06  4144   0.971E-03
   1 F= -.99646518E+03 E0= -.99646518E+03  d E =-.694397E-25
  in kB      -3.31017    -1.19258    -0.98456     0.10940     0.11723     0.05959
  largest force 11.0 meV/Å
point 21
DAV:  14    -0.996465176621E+03   -0.14882E-06   -0.12540E-06  4184   0.103E-02
   1 F= -.99646518E+03 E0= -.99646518E+03  d E =-.103680E-23
  in kB      -3.32908    -1.21981    -1.00208     0.11489     0.07911     0.06773
  largest force 11.3 meV/Å
point 22
DAV:  14    -0.996465177289E+03   -0.17695E-07   -0.19117E-07  4000   0.372E-03
   1 F= -.99646518E+03 E0= -.99646518E+03  d E =-.424749E-23
  in kB      -3.31618    -1.20968    -0.99192     0.11411     0.08050     0.06702
  largest force 9.1 meV/Å
```

The last point's cell, positions and forces are:

```
  volume of cell :      907.98
      direct lattice vectors                 reciprocal lattice vectors
     8.773427700  0.001487600  0.001271200     0.113987316 -0.059383173  0.022706170
     4.370458000  8.388649600 -0.001415800    -0.000013452  0.119207832 -0.046656845
     0.058000200  4.828631900 12.337095700    -0.000011747  0.000019799  0.081048660

 POSITION                                       TOTAL-FORCE (eV/Angst)
 -----------------------------------------------------------------------------------
      1.14658      1.28415      1.47257         0.002321      0.001965      0.002765
      2.41874      3.19521      2.80332        -0.001080     -0.000221      0.000059
      8.07732      7.91058     11.27820        -0.000570      0.000482     -0.000722
      8.79148      2.11549      3.93984        -0.000131      0.000975     -0.000039
      6.65219      9.92379      9.40406        -0.005222      0.002496      0.000760
      8.73541      3.81256      1.62493         0.000530     -0.000288      0.000332
      4.40365     11.26508      8.48212        -0.000447     -0.000466      0.001504
     10.67643      9.52525      4.94467        -0.000253     -0.000188     -0.001747
      4.21208      9.15895     10.42431         0.000274      0.001004     -0.000052
      5.49761     11.70662     11.05467        -0.000116     -0.004355     -0.003056
      6.35618      4.07668      7.68760         0.000401      0.001355     -0.000050
      3.45850      5.04730      0.76359        -0.000345     -0.003347     -0.002099
      9.79253     10.12917      9.26654        -0.000564      0.003047      0.002371
     11.26597     11.63841     10.90690        -0.003127     -0.000725     -0.001959
      3.42348      3.81698      7.39215         0.000348      0.001536      0.000633
      8.81886     10.59660     11.81386         0.000285      0.000189     -0.000530
      2.49311      6.05206      5.63035        -0.001101      0.002899      0.002179
      4.40972      4.37027      9.95305        -0.000196     -0.002215      0.000533
      8.85180      7.03210      4.55268         0.000347     -0.000159      0.000475
      6.35447      4.57976      0.35433         0.000061     -0.002143     -0.001678
      8.79387      5.10306      6.62349         0.000319      0.000205     -0.000056
      9.80401      7.68852      7.16922        -0.000313     -0.000971     -0.001022
      6.46098      7.45850      3.15873         0.000799      0.000414     -0.000002
      7.94117      5.49540      9.26228        -0.001384     -0.000829     -0.002780
      5.46088      5.94812      5.44300        -0.000446      0.004078      0.003888
      6.64343      7.53387      7.25644        -0.005610      0.000490     -0.001832
      3.44763      7.92424      3.46687        -0.000125      0.002732      0.001269
      4.26235      6.47822      8.03139         0.000559      0.000457     -0.001229
      6.83883      1.39556      1.25796        -0.002279      0.001922      0.000860
      4.32908      8.54929      6.06646        -0.001305     -0.001324      0.001546
      4.38407      2.40513      0.20612         0.000116     -0.000417      0.001479
      1.89940      5.31079      8.98432        -0.000173     -0.002172     -0.001705
      8.77375      8.82450      2.30021         0.001472      0.000007      0.000525
      5.38800      3.01429      2.80097        -0.000635     -0.002797     -0.003396
     10.69344      8.24719     11.73094         0.001904      0.000128      0.000659
      7.35445      9.39770      4.70399        -0.001458     -0.001973     -0.002032
      5.99248      7.00735     10.08351        -0.001790      0.000191      0.000415
      0.88478      2.58438      2.45029        -0.000858      0.000514      0.000563
     12.28405      9.12093      4.59305        -0.000864     -0.003433     -0.001221
      5.23013     10.57123      9.88090         0.006050      0.000938      0.002456
      7.98834      4.42814      8.06633         0.003162      0.000813      0.000617
      9.67714     11.26864     10.44537         0.004048     -0.007781     -0.002547
      8.00051      4.25087      0.04774         0.002876     -0.000251     -0.002795
      9.68236      6.49762      6.03327        -0.000244      0.001806      0.002377
      7.86682      8.19102      3.68689         0.002373     -0.001241     -0.001046
      5.21060      7.08317      6.62274         0.007760     -0.000891     -0.001117
      3.49644      4.96320      8.56624         0.000407     -0.003136      0.000313
      5.25953      1.83875      1.66072         0.002533      0.005006      0.003522
      3.53148      8.66286     11.99676        -0.002269      0.002844      0.003906
      8.18681      8.99448      8.06887        -0.000115      0.001333     -0.000149
     11.50922      8.86539      8.27805        -0.001981      0.000852      0.002213
      3.25998      2.45405      5.99458        -0.004109     -0.002037      0.000770
      6.29679      2.62218      6.30161         0.001093      0.000714     -0.000364
      3.47096      6.48161      2.12390        -0.002463     -0.000999     -0.002627
      2.46672      4.63528      4.19732        -0.000081      0.000654      0.000534
      6.38417      6.02275      1.76913         0.001032     -0.000037     -0.001879
      5.43476      4.48115      4.12499         0.000600      0.000800      0.000212
     11.31296     13.08397     12.29610        -0.005227      0.000827      0.000979
      1.85205      6.75870     10.37243         0.003630      0.000089      0.001133
      5.46378      8.28132      0.08629         0.001578      0.000634     -0.002117
 -----------------------------------------------------------------------------------
    total drift:                                0.008783     -0.001979      0.001471
```

Strain 4 is ε₄ = 1.5%.

```
point 1
DAV:  40    -0.996389870569E+03    0.26983E-05   -0.28594E-06  4720   0.167E-02
   1 F= -.99638987E+03 E0= -.99638987E+03  d E =-.302253E-46
  in kB      -6.17005   -15.03885   -13.57924     0.00085   -20.14479     0.02895
  largest force 648.2 meV/Å
point 2
DAV:  14    -0.996448536085E+03   -0.94375E-06   -0.10482E-05  6096   0.306E-02
   1 F= -.99644854E+03 E0= -.99644854E+03  d E =-.548877E-46
  in kB      -7.44470    -6.29335    -6.07537     0.06008    -5.86334     0.15790
  largest force 71.4 meV/Å
point 3
DAV:  14    -0.996439813220E+03   -0.17734E-05   -0.13512E-05  6408   0.311E-02
   1 F= -.99643981E+03 E0= -.99643981E+03  d E =-.743963E-38
  in kB      -6.25818    -6.05984    -5.58214    -0.06791    -4.76540    -0.19593
  largest force 136.8 meV/Å
point 4
DAV:  13    -0.996453698581E+03   -0.25291E-05   -0.20758E-05  6976   0.294E-02
   1 F= -.99645370E+03 E0= -.99645370E+03  d E =-.892596E-32
  in kB      -6.81383    -7.09143    -6.75846     0.02196    -6.40118    -0.08078
  largest force 21.3 meV/Å
point 5
DAV:  14    -0.996453546385E+03   -0.19820E-06   -0.24208E-06  5488   0.143E-02
   1 F= -.99645355E+03 E0= -.99645355E+03  d E =-.765907E-29
  in kB      -6.91350    -7.01042    -6.60775    -0.06580    -6.37901    -0.06372
  largest force 26.0 meV/Å
point 6
DAV:  14    -0.996454243647E+03   -0.20245E-06   -0.19248E-06  5440   0.130E-02
   1 F= -.99645424E+03 E0= -.99645424E+03  d E =-.115799E-27
  in kB      -6.80883    -6.85753    -6.44733     0.01346    -6.28506    -0.06408
  largest force 11.2 meV/Å
point 7
DAV:  28    -0.996454267591E+03   -0.26717E-06   -0.90172E-06  5780   0.208E-02
   1 F= -.99645427E+03 E0= -.99645427E+03  d E =-.553335E-34
  in kB      -7.30743    -7.47146    -7.04484     0.00261    -6.45070    -0.06600
  largest force 10.7 meV/Å
point 8
DAV:  14    -0.996453930168E+03    0.10754E-07   -0.21309E-06  5300   0.137E-02
   1 F= -.99645393E+03 E0= -.99645393E+03  d E =-.143215E-20
  in kB      -6.93458    -6.81416    -6.52012    -0.05181    -6.28699     0.01381
  largest force 18.6 meV/Å
point 9
DAV:  14    -0.996454343090E+03   -0.11250E-06   -0.19107E-06  5300   0.134E-02
   1 F= -.99645434E+03 E0= -.99645434E+03  d E =-.142024E-15
  in kB      -6.85328    -6.97045    -6.55725     0.00965    -6.34884    -0.06070
  largest force 7.9 meV/Å
point 10
DAV:  14    -0.996454125582E+03   -0.11074E-06   -0.11845E-06  4790   0.109E-02
   1 F= -.99645413E+03 E0= -.99645413E+03  d E =-.363614E-13
  in kB      -6.94593    -7.05385    -6.66245    -0.01269    -6.43055    -0.03988
  largest force 32.8 meV/Å
point 11
DAV:  14    -0.996454329741E+03    0.72614E-08   -0.10587E-06  4310   0.108E-02
   1 F= -.99645433E+03 E0= -.99645433E+03  d E =-.999177E-30
  in kB      -6.90364    -6.95642    -6.56428    -0.01114    -6.35768    -0.04747
  largest force 17.0 meV/Å
point 12
DAV:  14    -0.996454341430E+03   -0.10362E-06   -0.10970E-06  4100   0.947E-03
   1 F= -.99645434E+03 E0= -.99645434E+03  d E =-.242852E-27
  in kB      -6.86596    -6.94347    -6.55555    -0.00988    -6.34956    -0.04342
  largest force 27.8 meV/Å
point 13
DAV:  14    -0.996454313063E+03   -0.13603E-06   -0.11157E-06  4190   0.102E-02
   1 F= -.99645431E+03 E0= -.99645431E+03  d E =-.424647E-26
  in kB      -6.83548    -6.99818    -6.57595    -0.00541    -6.35438    -0.05557
  largest force 6.7 meV/Å
point 14
DAV:  14    -0.996454257553E+03   -0.10031E-06   -0.11185E-06  4910   0.980E-03
   1 F= -.99645426E+03 E0= -.99645426E+03  d E =-.547541E-25
  in kB      -6.80639    -6.85302    -6.43051    -0.02411    -6.29500    -0.02468
  largest force 11.7 meV/Å
point 15
DAV:  14    -0.996454324802E+03   -0.13906E-06   -0.11955E-06  4750   0.995E-03
   1 F= -.99645432E+03 E0= -.99645432E+03  d E =-.142838E-24
  in kB      -6.86518    -6.90312    -6.51665     0.00579    -6.29548    -0.05452
  largest force 9.8 meV/Å
point 16
DAV:  14    -0.996454300227E+03   -0.17289E-06   -0.12791E-06  4660   0.102E-02
   1 F= -.99645430E+03 E0= -.99645430E+03  d E =-.465422E-24
  in kB      -6.81605    -6.92897    -6.51347    -0.01905    -6.37572    -0.04408
  largest force 7.0 meV/Å
point 17
DAV:  14    -0.996454292657E+03   -0.10677E-06   -0.10346E-06  4920   0.984E-03
   1 F= -.99645429E+03 E0= -.99645429E+03  d E =-.178970E-23
  in kB      -6.87660    -6.85276    -6.43762    -0.05077    -6.28390    -0.02532
  largest force 7.9 meV/Å
point 18
DAV:  14    -0.996454313799E+03   -0.18535E-06   -0.13630E-06  4880   0.973E-03
   1 F= -.99645431E+03 E0= -.99645431E+03  d E =-.336369E-23
  in kB      -6.83241    -6.96598    -6.54112     0.01497    -6.33465    -0.04672
  largest force 8.4 meV/Å
point 19
DAV:  14    -0.996454338675E+03   -0.74448E-07   -0.10166E-06  4790   0.930E-03
   1 F= -.99645434E+03 E0= -.99645434E+03  d E =-.514194E-23
  in kB      -6.82544    -6.86175    -6.49876     0.00506    -6.28997    -0.07180
  largest force 7.5 meV/Å
point 20
DAV:  14    -0.996454340455E+03   -0.13951E-06   -0.12799E-06  4750   0.106E-02
   1 F= -.99645434E+03 E0= -.99645434E+03  d E =-.818727E-23
  in kB      -6.85093    -6.85883    -6.40689    -0.05968    -6.29539     0.00167
  largest force 6.5 meV/Å
point 21
DAV:  14    -0.996454341032E+03   -0.19354E-07   -0.19669E-07  3800   0.368E-03
   1 F= -.99645434E+03 E0= -.99645434E+03  d E =-.122122E-22
  in kB      -6.85926    -6.86837    -6.41706    -0.05958    -6.29604     0.00105
  largest force 4.5 meV/Å
```

The last point's cell, positions and forces are:

```
  volume of cell :      917.10
      direct lattice vectors                 reciprocal lattice vectors
     8.773427700  0.001497200  0.001295200     0.113987316 -0.059555116  0.022925772
     4.370458000  8.388638900  0.061484800    -0.000013452  0.119560984 -0.047086984
     0.058000200  4.922094700 12.497927500    -0.000011747 -0.000582020  0.080242539

 POSITION                                       TOTAL-FORCE (eV/Angst)
 -----------------------------------------------------------------------------------
      1.16309      1.31288      1.45405         0.001035     -0.000367      0.001610
      2.41517      3.20084      2.86734        -0.000577      0.002153      0.001087
      8.01042      8.03422     11.51436        -0.000295      0.001935     -0.002408
      8.78423      2.09727      3.93239         0.001833     -0.000033      0.000825
      6.68436     10.02483      9.59781        -0.001057      0.000289      0.000397
      8.75368      3.84253      1.66338        -0.000908     -0.000409      0.000382
      4.41367     11.33062      8.68426        -0.000129      0.000067      0.000297
     10.69469      9.54543      5.07397        -0.000038      0.001929     -0.000867
      4.25335      9.26253     10.64104        -0.001220      0.000253      0.000284
      5.51521     11.82027     11.25138        -0.001646      0.000359     -0.000096
      6.35751      4.07855      7.77590        -0.000186     -0.000735     -0.001764
      3.41458      5.06061      0.80481         0.002094     -0.000205      0.001186
      9.80005     10.18988      9.47799         0.000487     -0.000015     -0.000415
     11.24708     11.75395     11.11864        -0.000929     -0.000841      0.002958
      3.38762      3.86468      7.50295         0.000539     -0.000978     -0.000034
      8.80404     10.70840     12.01525        -0.001489     -0.000466     -0.001212
      2.47561      6.06279      5.70603        -0.000333     -0.002444      0.000975
      4.41238      4.44054     10.05053         0.001517      0.002844      0.001231
      8.83354      7.05199      4.65595         0.000854     -0.001196     -0.002755
      6.34018      4.64884      0.47054        -0.000321      0.002041      0.000603
      8.79377      5.12870      6.72804        -0.001243      0.001565      0.001584
      9.80138      7.71767      7.26762        -0.001165      0.001282      0.000035
      6.44097      7.53426      3.28089         0.001240     -0.001127     -0.002310
      7.90631      5.55973      9.34534        -0.000721     -0.002205      0.002668
      5.48845      5.94428      5.55324        -0.001845      0.000614     -0.001271
      6.66802      7.58261      7.34518         0.000301     -0.003603     -0.000178
     12.17053      7.91506      3.54346         0.001228     -0.000380     -0.000223
      4.28082      6.52681      8.12166        -0.000461      0.000055     -0.000643
      6.82766      1.39390      1.28573         0.000164      0.001110      0.000464
      4.36060      8.55163      6.11976        -0.000640     -0.000303      0.000321
      4.38482      2.43297      0.26327        -0.000835     -0.002483     -0.001669
      1.91504      5.41352      9.10924         0.000545      0.001008      0.000984
      8.77236      8.86595      2.42507         0.001125     -0.000230      0.002495
      5.41839      3.04336      2.85949        -0.002111      0.001333     -0.000840
     10.70965      8.33280     11.87163        -0.000271      0.000840      0.000198
      7.39784      9.44597      4.85161         0.000406     -0.002152      0.001049
      5.98384      7.08534     10.22255        -0.000155     -0.000741      0.000558
      0.89347      2.59055      2.46311        -0.000361     -0.001708     -0.001772
     12.28091      9.11109      4.66675        -0.001261     -0.001255      0.000447
      5.26252     10.67008     10.08487         0.000898      0.000244     -0.000587
      7.97707      4.46999      8.17053         0.001227      0.002212     -0.001743
      9.67352     11.34779     10.63897         0.000355      0.001209      0.000775
      7.96904      4.28852      0.11399         0.002666     -0.003583     -0.000188
      9.67620      6.52527      6.13266         0.000348      0.000879     -0.001386
      7.86292      8.23927      3.81325         0.001173      0.002551     -0.000264
      5.24252      7.10639      6.71065         0.002476      0.001011      0.000694
      3.49613      5.02405      8.66393        -0.002548     -0.000124      0.000031
      5.26591      1.87044      1.71580         0.000849     -0.001010     -0.003396
      3.53257      8.77325     12.19425        -0.001860     -0.001300     -0.000940
      8.20010      9.04063      8.23877         0.001070      0.001207      0.000434
     11.46319      8.91194      8.43168        -0.001573     -0.002033      0.001629
      3.26602      2.49962      6.09635         0.001944      0.000692      0.000157
      6.31572      2.62952      6.38314        -0.000233     -0.000343      0.001141
      3.43620      6.48164      2.18297        -0.000423      0.000246      0.000467
      2.45980      4.64264      4.26867         0.000227      0.000867      0.000874
      6.37239      6.09521      1.88442        -0.000640      0.000658      0.001456
      5.44963      4.49520      4.20850         0.000123     -0.000409     -0.000078
     11.29729     13.18771     12.52612        -0.000152     -0.000136     -0.001413
      1.88240      6.85451     10.50537        -0.000371      0.001258     -0.000998
      5.47133      8.30315      0.12903         0.001274      0.000104     -0.000844
 -----------------------------------------------------------------------------------
    total drift:                                0.002023      0.001121     -0.001886
```

Strain 4 reversed is ε₄ = −1.5%.

```
point 1
DAV:  57    -0.996386916404E+03   -0.25994E-05   -0.25873E-06  4512   0.156E-02
   1 F= -.99638692E+03 E0= -.99638692E+03  d E =-.288811E-44
  in kB      -5.58147     5.15880     3.21697     0.10366    22.04339     0.02782
  largest force 656.9 meV/Å
point 2
DAV:  14    -0.996440940620E+03   -0.17482E-05   -0.23381E-05  7120   0.395E-02
   1 F= -.99644094E+03 E0= -.99644094E+03  d E =-.274356E-28
  in kB      -5.47063    -7.70759    -8.58658     0.11375     4.79414    -0.04304
  largest force 77.9 meV/Å
point 3
DAV:  15    -0.996424422227E+03   -0.12902E-05   -0.12713E-05  6400   0.280E-02
   1 F= -.99642442E+03 E0= -.99642442E+03  d E =-.128227E-26
  in kB      -7.65735    -6.95359    -7.11354    -0.38709     2.92306     0.13134
  largest force 230.5 meV/Å
point 4
DAV:  14    -0.996452828335E+03   -0.22281E-05   -0.17322E-05  6432   0.348E-02
   1 F= -.99645283E+03 E0= -.99645283E+03  d E =-.427799E-25
  in kB      -5.23836    -5.32119    -5.81623     0.03640     6.17992     0.06964
  largest force 34.7 meV/Å
point 5
DAV:  35    -0.996452852175E+03   -0.59405E-06   -0.24552E-05  8616   0.302E-02
   1 F= -.99645285E+03 E0= -.99645285E+03  d E =-.783707E-60
  in kB      -5.22713    -5.30100    -5.79953     0.03652     6.22514     0.06554
  largest force 35.9 meV/Å
point 6
DAV:  14    -0.996448557252E+03   -0.91105E-06   -0.59211E-06  5832   0.206E-02
   1 F= -.99644856E+03 E0= -.99644856E+03  d E =-.416936E-47
  in kB      -6.71758    -5.24128    -6.38094    -0.02729     6.40962     0.08748
  largest force 59.7 meV/Å
point 7
DAV:  14    -0.996454397169E+03   -0.60361E-06   -0.41065E-06  5648   0.182E-02
   1 F= -.99645440E+03 E0= -.99645440E+03  d E =-.792646E-41
  in kB      -5.76407    -5.61137    -6.23676     0.03577     6.13692     0.09866
  largest force 10.1 meV/Å
point 8
DAV:  14    -0.996454612056E+03    0.17817E-06   -0.20864E-06  5136   0.141E-02
   1 F= -.99645461E+03 E0= -.99645461E+03  d E =-.764779E-36
  in kB      -5.93349    -5.69514    -6.41078     0.03755     6.17281     0.07603
  largest force 8.8 meV/Å
point 9
DAV:  14    -0.996454642729E+03    0.19821E-06   -0.15925E-06  4608   0.130E-02
   1 F= -.99645464E+03 E0= -.99645464E+03  d E =-.641982E-31
  in kB      -5.95227    -5.64446    -6.30849     0.04641     6.15050     0.08949
  largest force 7.5 meV/Å
point 10
DAV:  14    -0.996454586493E+03    0.80297E-07   -0.16165E-06  4728   0.133E-02
   1 F= -.99645459E+03 E0= -.99645459E+03  d E =-.144017E-26
  in kB      -5.87723    -5.63512    -6.32796     0.02249     6.09671     0.08349
  largest force 10.3 meV/Å
point 11
DAV:  14    -0.996454696823E+03    0.52838E-07   -0.16203E-06  4480   0.140E-02
   1 F= -.99645470E+03 E0= -.99645470E+03  d E =-.425177E-24
  in kB      -5.95872    -5.72317    -6.39829     0.05440     6.11652     0.08710
  largest force 10.2 meV/Å
point 12
DAV:  14    -0.996454643894E+03    0.77402E-07   -0.18903E-06  4536   0.148E-02
   1 F= -.99645464E+03 E0= -.99645464E+03  d E =-.552753E-24
  in kB      -5.97833    -5.72839    -6.42868     0.00245     6.09419     0.09534
  largest force 20.2 meV/Å
point 13
DAV:  36    -0.996454665775E+03    0.19292E-05   -0.28460E-05  9408   0.436E-02
   1 F= -.99645467E+03 E0= -.99645467E+03  d E =-.257107E-62
  in kB      -5.07292    -4.75263    -5.41319     0.05697     6.17185     0.08739
  largest force 8.9 meV/Å
point 14
DAV:  14    -0.996454477994E+03   -0.59328E-07   -0.15987E-06  5216   0.129E-02
   1 F= -.99645448E+03 E0= -.99645448E+03  d E =-.453092E-50
  in kB      -5.91772    -5.55969    -6.28572     0.02697     6.24364     0.07202
  largest force 19.2 meV/Å
point 15
DAV:  14    -0.996454703365E+03   -0.16237E-06   -0.13648E-06  5200   0.108E-02
   1 F= -.99645470E+03 E0= -.99645470E+03  d E =-.222139E-43
  in kB      -5.92189    -5.62124    -6.28623     0.04727     6.17807     0.08928
  largest force 7.2 meV/Å
point 16
DAV:  14    -0.996454613501E+03   -0.10189E-06   -0.12862E-06  4344   0.969E-03
   1 F= -.99645461E+03 E0= -.99645461E+03  d E =-.304125E-37
  in kB      -5.84807    -5.61357    -6.30844     0.04372     6.20154     0.07331
  largest force 27.9 meV/Å
point 17
DAV:  14    -0.996454717441E+03   -0.58732E-07   -0.10743E-06  4088   0.961E-03
   1 F= -.99645472E+03 E0= -.99645472E+03  d E =-.856952E-33
  in kB      -5.89727    -5.65588    -6.33017     0.04690     6.16935     0.10337
  largest force 8.4 meV/Å
point 18
DAV:  14    -0.996454466953E+03   -0.54992E-07   -0.14621E-06  5008   0.106E-02
   1 F= -.99645447E+03 E0= -.99645447E+03  d E =-.134384E-30
  in kB      -6.16458    -5.61165    -6.30431     0.06973     6.18903     0.02100
  largest force 18.6 meV/Å
point 19
DAV:  14    -0.996454768995E+03   -0.16631E-06   -0.12961E-06  4768   0.103E-02
   1 F= -.99645477E+03 E0= -.99645477E+03  d E =-.133732E-27
  in kB      -6.01807    -5.73458    -6.41439     0.04213     6.11339     0.08554
  largest force 5.3 meV/Å
point 20
DAV:  14    -0.996454675054E+03   -0.22774E-07   -0.12458E-06  4360   0.103E-02
   1 F= -.99645468E+03 E0= -.99645468E+03  d E =-.446111E-25
  in kB      -6.25279    -5.85256    -6.54999     0.06561     6.04582     0.03172
  largest force 15.8 meV/Å
point 21
DAV:  45    -0.996454775361E+03    0.12085E-05   -0.34418E-06  5112   0.210E-02
   1 F= -.99645478E+03 E0= -.99645478E+03  d E =-.318321E-54
  in kB      -5.75165    -5.42524    -6.11305     0.04991     6.21130     0.08487
  largest force 2.9 meV/Å
point 22
DAV:  14    -0.996454770193E+03    0.38272E-08   -0.92365E-07  4248   0.687E-03
   1 F= -.99645477E+03 E0= -.99645477E+03  d E =-.108037E-47
  in kB      -5.98497    -5.70332    -6.38321     0.04102     6.11758     0.08571
  largest force 4.5 meV/Å
point 23
DAV:  14    -0.996454769942E+03   -0.18714E-07   -0.10066E-07  4104   0.262E-03
   1 F= -.99645477E+03 E0= -.99645477E+03  d E =-.472229E-43
  in kB      -6.00401    -5.72355    -6.40374     0.04063     6.11289     0.08530
  largest force 3.4 meV/Å
```

The last point's cell, positions and forces are:

```
  volume of cell :      917.10
      direct lattice vectors                 reciprocal lattice vectors
     8.773427700  0.001478000  0.001272800     0.113987316 -0.059217911  0.022034975
     4.370458000  8.388660300 -0.064345000    -0.000013453  0.118868092 -0.045298767
     0.058000200  4.735169100 12.425498100    -0.000011746  0.000621620  0.080242836

 POSITION                                       TOTAL-FORCE (eV/Angst)
 -----------------------------------------------------------------------------------
      1.12439      1.26710      1.47587         0.001007     -0.000730      0.000802
      2.40734      3.16513      2.80421         0.000152      0.000143      0.001206
      8.08212      7.80570     11.36701         0.000388     -0.000900     -0.000885
      8.78438      2.08513      3.94928        -0.000799      0.000030     -0.000325
      6.62715      9.82410      9.41226         0.000428     -0.001110      0.000965
      8.74264      3.80833      1.61211         0.000461     -0.000510      0.000326
      4.38609     11.18311      8.50278        -0.000549     -0.000154     -0.000898
     10.68216      9.49371      4.91626        -0.000842      0.000531      0.000632
      4.21518      9.06567     10.48399        -0.000400      0.000535      0.000139
      5.50752     11.61107     11.07131        -0.000531      0.000607      0.000441
      6.37694      4.03231      7.72989        -0.000504     -0.000289     -0.001210
      3.46128      5.03651      0.73210         0.001042      0.000322      0.000650
      9.78849     10.05495      9.27900         0.000616     -0.000696     -0.000537
     11.25818     11.55043     10.92815         0.000277      0.000066     -0.000046
      3.44707      3.78188      7.42862        -0.000066     -0.001220     -0.001166
      8.81411     10.50245     11.83398        -0.000216     -0.000345      0.000511
      2.48116      6.02171      5.62903         0.000438      0.000220      0.000015
      4.42591      4.29481     10.00230         0.000427     -0.000564     -0.000026
      8.82825      6.99666      4.56798         0.000003     -0.000061      0.000418
      6.36710      4.58092      0.33377        -0.000785      0.000065      0.000257
      8.81623      5.04674      6.66883         0.000699     -0.000156      0.001202
      9.79832      7.64486      7.17661         0.000073      0.000710      0.000671
      6.45812      7.44602      3.14589         0.000269      0.000369      0.000398
      7.96267      5.42764      9.30985        -0.000815     -0.000665     -0.000170
      5.44948      5.90361      5.46845        -0.000295     -0.000093     -0.000520
      6.62589      7.50015      7.26568         0.001155      0.000357      0.000494
      3.44592      7.89147      3.44751        -0.000549      0.000083      0.000393
      4.25401      6.43676      8.06406         0.001274      0.000141     -0.000410
      6.82898      1.37473      1.27844         0.000389      0.000120      0.000372
      4.32770      8.50845      6.04671        -0.000571      0.000753      0.000873
      4.38678      2.39225      0.20507         0.000432     -0.000414      0.000821
      1.91265      5.22531      9.03899         0.000106      0.000409      0.000441
      8.77783      8.79712      2.27382        -0.000307      0.000347      0.000737
      5.37866      2.99834      2.79999        -0.000018      0.000284      0.001055
     10.70270      8.14410     11.79799         0.000438      0.000135      0.001150
      7.36755      9.38523      4.66515        -0.001063      0.000367      0.000960
      6.01629      6.93658     10.12082         0.000746     -0.000036     -0.000004
      0.86719      2.56765      2.45330         0.000230      0.000074     -0.001053
     12.29132      9.09151      4.56847         0.001257      0.000133     -0.000928
      5.21287     10.47881      9.90132         0.000464     -0.000022     -0.000924
      8.01170      4.36165      8.11386         0.000678      0.000427      0.000449
      9.66820     11.18631     10.46568         0.000016     -0.000440      0.001005
      8.01415      4.25469      0.02958        -0.000118     -0.000163     -0.000905
      9.66926      6.45169      6.04378         0.000719     -0.000607      0.000151
      7.87548      8.16247      3.66752        -0.000280     -0.000487     -0.001117
      5.19185      7.04510      6.64034        -0.001821      0.000741      0.000064
      3.51566      4.91036      8.61867         0.000732      0.000076     -0.000154
      5.24633      1.81421      1.66958        -0.000133      0.000214     -0.001474
      3.54301      8.55518     12.05847        -0.000894      0.000092     -0.001312
      8.17544      8.98384      8.02927        -0.000206     -0.000772     -0.001216
     11.50725      8.79897      8.29875        -0.001465      0.002884      0.001166
      3.27382      2.43706      6.01872        -0.000325     -0.000567     -0.001548
      6.30917      2.58477      6.34007         0.000104      0.000431     -0.000209
      3.46629      6.46152      2.09633         0.000620     -0.000490     -0.000498
      2.45916      4.60640      4.19575         0.000304      0.000977      0.000862
      6.38442      6.01725      1.75145        -0.000873     -0.001333     -0.001668
      5.42862      4.45323      4.13433        -0.000636      0.000026     -0.000284
     11.30385     12.98231     12.32972         0.000231     -0.000065      0.000132
      1.86292      6.66162     10.43665         0.000122      0.000324     -0.000201
      5.45909      8.27011      0.02211        -0.001238     -0.000102     -0.000068
 -----------------------------------------------------------------------------------
    total drift:                                0.003120      0.001680      0.001081
```

Strain 5 is ε₅ = 1.5%.

```
point 1
DAV:  18    -0.996444104227E+03   -0.96382E-06   -0.81230E-06  5976   0.294E-02
   1 F= -.99644410E+03 E0= -.99644410E+03  d E =-.296297E-76
  in kB      -6.50686    -6.32204    -6.83143     1.37120    -0.08463    -8.63516
  largest force 469.1 meV/Å
point 2
DAV:  15    -0.996460769948E+03   -0.12753E-05   -0.10402E-05  6240   0.262E-02
   1 F= -.99646077E+03 E0= -.99646077E+03  d E =-.383377E-61
  in kB      -7.21711    -6.92292    -7.52161    -0.57656    -0.48716    -0.13265
  largest force 107.2 meV/Å
point 3
DAV:  14    -0.996458517491E+03   -0.22964E-05   -0.24515E-05  7312   0.379E-02
   1 F= -.99645852E+03 E0= -.99645852E+03  d E =-.552959E-47
  in kB      -6.64972    -6.26060    -5.92271     1.17990     0.13086     0.96413
  largest force 216.0 meV/Å
point 4
DAV:  14    -0.996472894810E+03   -0.10875E-05   -0.11452E-05  6568   0.287E-02
   1 F= -.99647289E+03 E0= -.99647289E+03  d E =-.475364E-43
  in kB      -6.32733    -6.18567    -6.46886    -0.11350     0.07590    -0.84906
  largest force 26.2 meV/Å
point 5
DAV:  14    -0.996474378497E+03   -0.49461E-06   -0.35663E-06  5440   0.204E-02
   1 F= -.99647438E+03 E0= -.99647438E+03  d E =-.486660E-35
  in kB      -6.59772    -6.40448    -6.64676     0.71762     0.00095    -1.53600
  largest force 23.8 meV/Å
point 6
DAV:  14    -0.996474589799E+03   -0.31147E-06   -0.24440E-06  5440   0.147E-02
   1 F= -.99647459E+03 E0= -.99647459E+03  d E =-.841579E-31
  in kB      -6.51241    -6.36894    -6.62418     0.66970    -0.01755    -1.57595
  largest force 20.4 meV/Å
point 7
DAV:  14    -0.996475063046E+03    0.90935E-07   -0.23377E-06  5416   0.156E-02
   1 F= -.99647506E+03 E0= -.99647506E+03  d E =-.344904E-28
  in kB      -6.44189    -6.38699    -6.64542     0.42594     0.01373    -1.42155
  largest force 17.5 meV/Å
point 8
DAV:  17    -0.996475061260E+03   -0.77694E-06   -0.99153E-06  6280   0.266E-02
   1 F= -.99647506E+03 E0= -.99647506E+03  d E =-.980308E-73
  in kB      -6.45278    -6.38448    -6.64679     0.43030     0.04873    -1.42240
  largest force 16.6 meV/Å
point 9
DAV:  14    -0.996474638065E+03   -0.11541E-06   -0.26982E-06  5416   0.166E-02
   1 F= -.99647464E+03 E0= -.99647464E+03  d E =-.441244E-42
  in kB      -6.52500    -6.49266    -6.50758     0.48232    -0.04791    -1.38678
  largest force 24.5 meV/Å
point 10
DAV:  14    -0.996475420052E+03   -0.16693E-06   -0.15858E-06  5288   0.124E-02
   1 F= -.99647542E+03 E0= -.99647542E+03  d E =-.706169E-35
  in kB      -6.51520    -6.37001    -6.64840     0.41675    -0.02728    -1.37432
  largest force 6.6 meV/Å
point 11
DAV:  14    -0.996475403527E+03   -0.63097E-07   -0.18255E-06  5208   0.142E-02
   1 F= -.99647540E+03 E0= -.99647540E+03  d E =-.573689E-30
  in kB      -6.54685    -6.41018    -6.60693     0.41249    -0.05585    -1.33241
  largest force 9.7 meV/Å
point 12
DAV:  14    -0.996475440348E+03   -0.12731E-06   -0.16228E-06  4920   0.130E-02
   1 F= -.99647544E+03 E0= -.99647544E+03  d E =-.127351E-27
  in kB      -6.50076    -6.39838    -6.57103     0.34333    -0.06028    -1.27756
  largest force 18.8 meV/Å
point 13
DAV:  14    -0.996475385804E+03    0.49391E-06   -0.15393E-06  5200   0.143E-02
   1 F= -.99647539E+03 E0= -.99647539E+03  d E =-.243618E-25
  in kB      -6.54208    -6.34019    -6.57041     0.45558     0.00266    -1.33838
  largest force 10.4 meV/Å
point 14
DAV:  14    -0.996475472305E+03   -0.36147E-07   -0.16399E-06  5072   0.119E-02
   1 F= -.99647547E+03 E0= -.99647547E+03  d E =-.167360E-23
  in kB      -6.56589    -6.41759    -6.65528     0.35119    -0.02926    -1.30883
  largest force 9.5 meV/Å
point 15
DAV:  14    -0.996475431616E+03   -0.35492E-06   -0.14400E-06  4856   0.126E-02
   1 F= -.99647543E+03 E0= -.99647543E+03  d E =-.775098E-22
  in kB      -6.49797    -6.44257    -6.53004     0.38986    -0.08376    -1.29005
  largest force 8.1 meV/Å
point 16
DAV:  14    -0.996475483311E+03   -0.10709E-06   -0.10551E-06  4568   0.894E-03
   1 F= -.99647548E+03 E0= -.99647548E+03  d E =-.262088E-21
  in kB      -6.52535    -6.32076    -6.50685     0.40264    -0.04798    -1.30017
  largest force 18.2 meV/Å
point 17
DAV:  34    -0.996475419523E+03   -0.26102E-05   -0.97100E-06  6928   0.306E-02
   1 F= -.99647542E+03 E0= -.99647542E+03  d E =-.403933E-40
  in kB      -6.28982    -6.14524    -6.41471     0.41467    -0.03695    -1.37571
  largest force 4.5 meV/Å
point 18
DAV:  14    -0.996475265054E+03   -0.11873E-06   -0.16962E-06  5232   0.137E-02
   1 F= -.99647527E+03 E0= -.99647527E+03  d E =-.122708E-33
  in kB      -6.51767    -6.45667    -6.52585     0.43448    -0.04709    -1.37145
  largest force 17.8 meV/Å
point 19
DAV:  14    -0.996475507843E+03   -0.11246E-06   -0.18675E-06  5176   0.124E-02
   1 F= -.99647551E+03 E0= -.99647551E+03  d E =-.101644E-28
  in kB      -6.52885    -6.34654    -6.57279     0.38089    -0.03388    -1.31218
  largest force 8.3 meV/Å
point 20
DAV:  14    -0.996475456726E+03   -0.95941E-07   -0.13423E-06  4528   0.103E-02
   1 F= -.99647546E+03 E0= -.99647546E+03  d E =-.138774E-25
  in kB      -6.52104    -6.46416    -6.67167     0.46935    -0.08479    -1.39513
  largest force 9.7 meV/Å
point 21
DAV:  14    -0.996475420375E+03   -0.11831E-06   -0.15193E-06  4800   0.122E-02
   1 F= -.99647542E+03 E0= -.99647542E+03  d E =-.651600E-24
  in kB      -6.53870    -6.39536    -6.67079     0.41637    -0.02570    -1.37416
  largest force 10.0 meV/Å
point 22
DAV:  14    -0.996475420918E+03   -0.16793E-07   -0.17682E-07  4000   0.363E-03
   1 F= -.99647542E+03 E0= -.99647542E+03  d E =-.668948E-23
  in kB      -6.53052    -6.38785    -6.66235     0.41707    -0.02691    -1.37427
  largest force 4.7 meV/Å
```

The last point's cell, positions and forces are:

```
  volume of cell :      917.10
      direct lattice vectors                 reciprocal lattice vectors
     8.773437300  0.001487600  0.067084700     0.113825126 -0.059383173  0.021625421
     4.370447300  8.388649600  0.031348300     0.000332993  0.119207832 -0.046192774
     0.151463000  4.828631900 12.462147800    -0.000613567  0.000019799  0.080242776

 POSITION                                       TOTAL-FORCE (eV/Angst)
 -----------------------------------------------------------------------------------
      1.16368      1.27667      1.48450         0.000020     -0.000178     -0.001758
      2.43397      3.18959      2.82655        -0.001153      0.000036      0.000701
      8.13037      7.92816     11.49276        -0.000101     -0.003452      0.003131
      8.81578      2.10327      4.01723        -0.001002     -0.002240     -0.000127
      6.73587      9.93740      9.54956         0.000805     -0.002162      0.000930
      8.75312      3.81052      1.70120        -0.000030      0.001042      0.000956
      4.47986     11.25960      8.62509         0.001507     -0.000853      0.000206
     10.72757      9.51268      5.09564        -0.001706     -0.000963      0.000901
      4.31345      9.15724     10.58990        -0.000565     -0.000432     -0.002792
      5.56607     11.70468     11.21314        -0.000114     -0.002127     -0.000520
      6.43217      4.04409      7.82333         0.000816      0.000351      0.000826
      3.42374      5.06758      0.77868         0.000993     -0.000081      0.000599
      9.86643     10.10837      9.45513        -0.000060      0.000298     -0.000765
     11.32620     11.65563     11.08462        -0.001164      0.000532     -0.000093
      3.48787      3.84083      7.48021        -0.000537     -0.001149      0.001475
      8.89464     10.60684     11.99977        -0.000050     -0.001109     -0.001049
      2.52579      6.04740      5.65848         0.000088      0.000946     -0.000106
      4.48145      4.35772     10.05671        -0.000198      0.000352      0.000831
      8.86647      7.03690      4.68477        -0.000343      0.001724      0.001758
      6.35550      4.61408      0.47583         0.001067      0.000386      0.001661
      8.86300      5.08079      6.75750         0.000353     -0.001488     -0.001124
      9.85218      7.66973      7.29696        -0.000213     -0.000636      0.002095
      6.47676      7.48851      3.28664         0.000019      0.000715      0.000809
      8.00352      5.49551      9.38406        -0.000354      0.000425     -0.001225
      5.53135      5.90323      5.57110         0.000139     -0.001879      0.000452
      6.70210      7.55423      7.34079         0.000691      0.000402     -0.000050
     12.23366      7.92344      3.57058        -0.002430     -0.001880     -0.000175
      4.32533      6.49248      8.13410         0.000219     -0.000091      0.000263
      6.83446      1.39267      1.30493         0.001033     -0.001409      0.000125
      4.39212      8.51764      6.10300        -0.000720     -0.000788     -0.000098
      4.38392      2.42520      0.27494        -0.000006     -0.001202     -0.000835
      1.97903      5.31323      9.10434        -0.000181      0.000626      0.001836
      8.79613      8.82604      2.40851         0.000582     -0.000400     -0.000905
      5.41199      3.00860      2.88144        -0.000907      0.000199      0.000309
     10.78843      8.23194     11.93217        -0.002177      0.000441     -0.000404
      7.41229      9.43093      4.81107         0.001805      0.003420     -0.000663
      6.08257      7.02537     10.20604         0.001052      0.000138     -0.000769
      0.90166      2.57978      2.46047        -0.000559      0.002573     -0.000345
     12.32561      9.10111      4.71254         0.000858     -0.002847     -0.000611
      5.30954     10.57647     10.02856        -0.001375      0.001242      0.002199
      8.06036      4.41001      8.20558         0.001855     -0.001350     -0.000985
      9.74460     11.26430     10.61821         0.000688      0.002363     -0.002114
      7.99094      4.26623      0.13841        -0.001600      0.001340      0.001149
      9.72049      6.48937      6.15092         0.002716      0.000851      0.001092
      7.89705      8.20330      3.80645        -0.001899     -0.001051      0.002336
      5.27516      7.07723      6.71248         0.003068      0.001727     -0.001382
      3.57282      4.96756      8.67330         0.001702      0.003533     -0.001125
      5.26472      1.84787      1.72634        -0.004029     -0.000232     -0.000088
      3.61923      8.66546     12.15733         0.000437      0.001235     -0.002394
      8.25516      9.03236      8.16746        -0.000202      0.001010     -0.001589
     11.54291      8.81307      8.47053         0.000788      0.000850      0.000002
      3.31999      2.48873      6.06922        -0.001540      0.002051     -0.000405
      6.36467      2.59505      6.43437         0.002217      0.001413      0.001260
      3.46297      6.49601      2.14328        -0.000531     -0.000642     -0.001179
      2.49715      4.62913      4.22402        -0.002676      0.000066      0.001701
      6.39043      6.05524      1.89131         0.003033     -0.000450     -0.000362
      5.47615      4.45371      4.23203         0.001284      0.000633      0.001705
     11.38649     13.09180     12.48492        -0.001202     -0.001309     -0.002066
      1.94598      6.74925     10.50509         0.000486      0.001926     -0.000882
      5.45757      8.27012      0.13206        -0.000697     -0.002448     -0.002324
 -----------------------------------------------------------------------------------
    total drift:                               -0.003375     -0.001810     -0.002022
```

Strain 5 reversed is ε₅ = −1.5%.

```
point 1
DAV:  31    -0.996444469181E+03   -0.14241E-05   -0.37717E-06  5224   0.180E-02
   1 F= -.99644447E+03 E0= -.99644447E+03  d E =-.341940E-58
  in kB      -6.71995    -6.60162    -6.31886    -1.34275    -0.03204     8.68161
  largest force 467.7 meV/Å
point 2
DAV:  15    -0.996461638893E+03   -0.91072E-06   -0.84404E-06  5952   0.254E-02
   1 F= -.99646164E+03 E0= -.99646164E+03  d E =-.132390E-42
  in kB      -7.09008    -7.90112    -7.50849     0.60554    -0.74987     0.21411
  largest force 92.9 meV/Å
point 3
DAV:  14    -0.996455872627E+03   -0.24579E-05   -0.24359E-05  7080   0.384E-02
   1 F= -.99645587E+03 E0= -.99645587E+03  d E =-.121494E-38
  in kB      -6.16739    -5.44765    -5.77861    -1.25055     0.39090    -1.04221
  largest force 240.7 meV/Å
point 4
DAV:  14    -0.996472662231E+03   -0.15491E-05   -0.14197E-05  6800   0.273E-02
   1 F= -.99647266E+03 E0= -.99647266E+03  d E =-.201256E-31
  in kB      -6.23856    -6.50292    -6.48678     0.25266     0.01611     0.83596
  largest force 32.7 meV/Å
point 5
DAV:  14    -0.996474908102E+03   -0.41073E-06   -0.32051E-06  5440   0.182E-02
   1 F= -.99647491E+03 E0= -.99647491E+03  d E =-.740358E-28
  in kB      -6.50545    -6.11873    -6.29609    -0.60067     0.22031     1.27260
  largest force 28.0 meV/Å
point 6
DAV:  28    -0.996474897832E+03   -0.17966E-05   -0.79111E-06  5888   0.225E-02
   1 F= -.99647490E+03 E0= -.99647490E+03  d E =-.935073E-55
  in kB      -6.96795    -6.52410    -6.71022    -0.58999     0.32531     1.27335
  largest force 27.1 meV/Å
point 7
DAV:  14    -0.996471253794E+03   -0.42038E-06   -0.42856E-06  5632   0.196E-02
   1 F= -.99647125E+03 E0= -.99647125E+03  d E =-.139620E-42
  in kB      -6.88280    -6.59545    -6.54043     0.09601    -0.10320     1.15858
  largest force 38.6 meV/Å
point 8
DAV:  14    -0.996475900271E+03   -0.32825E-06   -0.28196E-06  5496   0.167E-02
   1 F= -.99647590E+03 E0= -.99647590E+03  d E =-.716708E-38
  in kB      -6.46866    -6.16907    -6.37104    -0.40567     0.11904     1.41412
  largest force 10.7 meV/Å
point 9
DAV:  86    -0.996475899428E+03   -0.89697E-06   -0.42363E-06  5280   0.232E-02
   1 F= -.99647590E+03 E0= -.99647590E+03  d E =-.523520E-31
  in kB      -6.67252    -6.36046    -6.56341    -0.40730     0.11391     1.41400
  largest force 10.8 meV/Å
point 10
DAV:  28    -0.996475210085E+03   -0.97715E-06   -0.27492E-05  8300   0.193E-02
   1 F= -.99647521E+03 E0= -.99647521E+03  d E =-.351222E-32
  in kB      -6.79236    -6.54411    -6.57557    -0.13837     0.00353     1.15887
  largest force 19.0 meV/Å
point 11
DAV:  14    -0.996467992784E+03   -0.47078E-06   -0.63395E-06  5820   0.212E-02
   1 F= -.99646799E+03 E0= -.99646799E+03  d E =-.190803E-24
  in kB      -6.70510    -6.44927    -6.83322    -0.97202     0.06025     1.85344
  largest force 65.4 meV/Å
point 12
DAV:  14    -0.996476018147E+03   -0.29839E-06   -0.39402E-06  5550   0.183E-02
   1 F= -.99647602E+03 E0= -.99647602E+03  d E =-.187345E-17
  in kB      -6.52528    -6.17042    -6.32240    -0.32862     0.12207     1.36944
  largest force 6.6 meV/Å
point 13
DAV:  14    -0.996475685034E+03   -0.12753E-06   -0.14435E-06  5300   0.112E-02
   1 F= -.99647569E+03 E0= -.99647569E+03  d E =-.695175E-15
  in kB      -6.50674    -6.19542    -6.45207    -0.28166     0.12405     1.28854
  largest force 16.6 meV/Å
point 14
DAV:  14    -0.996476022513E+03   -0.20568E-06   -0.12914E-06  5220   0.105E-02
   1 F= -.99647602E+03 E0= -.99647602E+03  d E =-.255017E-13
  in kB      -6.54612    -6.26919    -6.38705    -0.33256     0.09193     1.34719
  largest force 5.2 meV/Å
point 15
DAV:  14    -0.996475892630E+03   -0.10844E-06   -0.95307E-07  4380   0.857E-03
   1 F= -.99647589E+03 E0= -.99647589E+03  d E =-.581832E-12
  in kB      -6.58991    -6.35056    -6.51969    -0.30006     0.06409     1.28771
  largest force 16.4 meV/Å
point 16
DAV:  14    -0.996476010260E+03    0.74477E-07   -0.10955E-06  4180   0.106E-02
   1 F= -.99647601E+03 E0= -.99647601E+03  d E =-.447650E-29
  in kB      -6.57595    -6.24230    -6.42679    -0.31498     0.08295     1.34119
  largest force 6.4 meV/Å
point 17
DAV:  14    -0.996475908616E+03   -0.16550E-06   -0.16126E-06  5100   0.132E-02
   1 F= -.99647591E+03 E0= -.99647591E+03  d E =-.235795E-28
  in kB      -6.53816    -6.20962    -6.34056    -0.29765     0.10089     1.34065
  largest force 17.6 meV/Å
point 18
DAV:  14    -0.996476031153E+03   -0.70359E-07   -0.12163E-06  4760   0.107E-02
   1 F= -.99647603E+03 E0= -.99647603E+03  d E =-.597421E-27
  in kB      -6.52252    -6.25676    -6.41039    -0.31636     0.06110     1.33121
  largest force 7.1 meV/Å
point 19
DAV:  14    -0.996475990631E+03   -0.18999E-06   -0.15090E-06  4470   0.111E-02
   1 F= -.99647599E+03 E0= -.99647599E+03  d E =-.684583E-26
  in kB      -6.58924    -6.21491    -6.36859    -0.27933     0.11440     1.31875
  largest force 10.5 meV/Å
point 20
DAV:  14    -0.996475994927E+03   -0.48880E-07   -0.13366E-06  4650   0.124E-02
   1 F= -.99647599E+03 E0= -.99647599E+03  d E =-.194113E-25
  in kB      -6.58956    -6.24969    -6.41999    -0.32606     0.09517     1.34613
  largest force 9.7 meV/Å
point 21
DAV:  14    -0.996475981869E+03   -0.70519E-07   -0.13736E-06  4840   0.118E-02
   1 F= -.99647598E+03 E0= -.99647598E+03  d E =-.850215E-25
  in kB      -6.50779    -6.27693    -6.43185    -0.28244     0.05356     1.32609
  largest force 10.6 meV/Å
point 22
DAV:  14    -0.996476022958E+03   -0.92827E-07   -0.10052E-06  4530   0.899E-03
   1 F= -.99647602E+03 E0= -.99647602E+03  d E =-.331461E-24
  in kB      -6.52675    -6.24730    -6.36520    -0.33340     0.09372     1.34646
  largest force 5.1 meV/Å
point 23
DAV:  14    -0.996476023381E+03   -0.13257E-07   -0.15859E-07  3800   0.342E-03
   1 F= -.99647602E+03 E0= -.99647602E+03  d E =-.855919E-24
  in kB      -6.53457    -6.25496    -6.37403    -0.33282     0.09237     1.34614
  largest force 3.2 meV/Å
```

The last point's cell, positions and forces are:

```
  volume of cell :      917.10
      direct lattice vectors                 reciprocal lattice vectors
     8.773418100  0.001487600 -0.064516700     0.114162330 -0.059383172  0.023335326
     4.370468700  8.388649600 -0.034208500    -0.000359900  0.119207833 -0.046192976
    -0.035462600  4.828631900 12.461277800     0.000590073  0.000019799  0.080242600

 POSITION                                       TOTAL-FORCE (eV/Angst)
 -----------------------------------------------------------------------------------
      1.12473      1.29988      1.44482         0.001132      0.000319      0.000380
      2.39351      3.17114      2.84217        -0.001266      0.000955      0.000864
      7.96433      7.91783     11.38158         0.000565     -0.000505     -0.000921
      8.76048      2.07654      3.86777        -0.000175     -0.000018     -0.000452
      6.57320      9.91110      9.45489         0.000109      0.000308      0.001545
      8.74467      3.83603      1.57419        -0.000976     -0.000541      0.001082
      4.31603     11.25544      8.56011        -0.000150     -0.000902     -0.001805
     10.64905      9.53263      4.88981        -0.000590     -0.000117     -0.000165
      4.15345      9.17418     10.53462        -0.001648      0.000305      0.000582
      5.45912     11.72885     11.10413        -0.000423      0.001613     -0.000227
      6.29641      4.06698      7.68352        -0.000045      0.000341     -0.002074
      3.45268      5.03246      0.75932         0.000348      0.000192      0.000709
      9.72223     10.13465      9.30705        -0.000501      0.001685     -0.000844
     11.17862     11.65094     10.96550         0.000683     -0.000454      0.000400
      3.33964      3.80033      7.45616        -0.000022     -0.000361      0.000146
      8.72439     10.60624     11.85445         0.001691     -0.000141     -0.001171
      2.43082      6.02687      5.67828         0.001560     -0.000501     -0.000233
      4.35336      4.37626      9.99913         0.000666      0.000616      0.000788
      8.80314      7.00548      4.52893        -0.000796     -0.001911      0.000204
      6.35310      4.61623      0.32746        -0.000064      0.000510     -0.000654
      8.73988      5.09558      6.63685         0.000931      0.002228      0.001890
      9.74676      7.69170      7.13848         0.000150      0.001857     -0.000691
      6.42656      7.49313      3.13712         0.000359      0.000394     -0.001611
      7.86291      5.49331      9.27055        -0.001051     -0.002232      0.001351
      5.40460      5.94916      5.44992        -0.000075      0.000905     -0.002346
      6.58888      7.52844      7.27214         0.000460     -0.000489      0.001353
     12.15703      7.88507      3.42507        -0.000113     -0.000442     -0.000276
      4.20907      6.46737      8.05347        -0.001191     -0.000473     -0.001431
      6.82492      1.38172      1.25785        -0.000525     -0.001111     -0.000423
      4.28862      8.54233      6.07019         0.001120      0.000664      0.000129
      4.38835      2.40313      0.19204         0.001639      0.000572     -0.000478
      1.84581      5.33002      9.04399         0.000260      0.001590     -0.000356
      8.75716      8.84277      2.29035        -0.001191      0.000661      0.002002
      5.38846      3.03984      2.77516        -0.000034      0.000429      0.000105
     10.62327      8.24864     11.73754        -0.000560     -0.000883      0.001814
      7.35870      9.39154      4.71245        -0.000028     -0.000168      0.001374
      5.91529      6.99620     10.14013         0.000207     -0.000464      0.001264
      0.86195      2.57483      2.45573         0.000392     -0.002003     -0.001461
     12.24718      9.10286      4.52480         0.002419     -0.000001      0.000402
      5.16508     10.57346      9.95416         0.000870     -0.001340     -0.001112
      7.92358      4.42315      8.07776        -0.000735     -0.000585     -0.000937
      9.59693     11.27042     10.48970        -0.002156      0.000658      0.001582
      7.99421      4.27673      0.00497         0.000633     -0.000331      0.000979
      9.62473      6.48318      6.02030        -0.001043      0.000698     -0.000198
      7.84655      8.19718      3.67221        -0.000191     -0.000559      0.001764
      5.15616      7.07469      6.64067         0.000270      0.000137      0.001509
      3.43595      4.96420      8.61107        -0.001080     -0.000876      0.001001
      5.24975      1.84234      1.65807         0.000306      0.001324     -0.000682
      3.45638      8.66646     12.09606         0.000367     -0.001027     -0.000820
      8.12430      8.98194      8.10904         0.002031      0.000043     -0.002466
     11.42099      8.89396      8.26117         0.001929     -0.001762     -0.001823
      3.21908      2.43991      6.05256         0.001474      0.001579     -0.000248
      6.25703      2.62159      6.28758        -0.002582     -0.000973      0.000818
      3.44004      6.44822      2.13903        -0.000557      0.000663      0.000197
      2.42544      4.61176      4.24054         0.001065     -0.000248     -0.000059
      6.36846      6.05898      1.74209         0.000645     -0.001756      0.000533
      5.40331      4.50018      4.10926        -0.002466     -0.000409      0.000107
     11.21643     13.08111     12.37315        -0.000395      0.002495     -0.000479
      1.79760      6.77146     10.43635        -0.000203      0.001185     -0.000606
      5.47465      8.30331      0.01530        -0.001446     -0.001340      0.000172
 -----------------------------------------------------------------------------------
    total drift:                                0.001477     -0.007277      0.001052
```

Strain 6 is ε₆ = 1.5%.

```
point 1
DAV:  38    -0.996443815158E+03    0.41796E-06   -0.27414E-05  9168   0.319E-02
   1 F= -.99644382E+03 E0= -.99644382E+03  d E =-.168909E-56
  in kB      -5.80379    -5.73969    -5.85513    -8.75153    -0.13002     1.37862
  largest force 489.2 meV/Å
point 2
DAV:  14    -0.996456647830E+03   -0.29796E-05   -0.24412E-05  7168   0.397E-02
   1 F= -.99645665E+03 E0= -.99645665E+03  d E =-.183595E-37
  in kB      -7.29837    -7.71621    -7.76486     0.12885    -0.80489    -0.52689
  largest force 125.1 meV/Å
point 3
DAV:  14    -0.996457687878E+03   -0.20990E-05   -0.26685E-05  7168   0.425E-02
   1 F= -.99645769E+03 E0= -.99645769E+03  d E =-.785223E-34
  in kB      -6.00971    -4.71457    -5.69355     1.15801     0.51844     1.02007
  largest force 249.6 meV/Å
point 4
DAV:  13    -0.996472277881E+03   -0.24582E-05   -0.19082E-05  6920   0.291E-02
   1 F= -.99647228E+03 E0= -.99647228E+03  d E =-.195531E-27
  in kB      -6.20057    -5.86577    -6.12642    -2.20594     0.23169     0.53916
  largest force 48.1 meV/Å
point 5
DAV:  14    -0.996471631208E+03   -0.79269E-06   -0.68015E-06  5896   0.227E-02
   1 F= -.99647163E+03 E0= -.99647163E+03  d E =-.293853E-23
  in kB      -6.67626    -6.51046    -6.85743    -1.98330    -0.19986     0.14067
  largest force 85.8 meV/Å
point 6
DAV:  14    -0.996475155307E+03   -0.39996E-06   -0.44432E-06  5600   0.218E-02
   1 F= -.99647516E+03 E0= -.99647516E+03  d E =-.133296E-21
  in kB      -6.44223    -6.07030    -6.42561    -1.49914    -0.01662     0.59468
  largest force 15.4 meV/Å
point 7
DAV:  31    -0.996475162051E+03    0.26890E-05   -0.12235E-05  6432   0.208E-02
   1 F= -.99647516E+03 E0= -.99647516E+03  d E =-.939714E-60
  in kB      -6.59446    -6.25641    -6.60850    -1.49829    -0.06143     0.59170
  largest force 11.3 meV/Å
point 8
DAV:  14    -0.996473346704E+03   -0.42086E-06   -0.38767E-06  5528   0.200E-02
   1 F= -.99647335E+03 E0= -.99647335E+03  d E =-.114977E-39
  in kB      -6.64922    -6.20501    -6.63742    -1.00990    -0.01502     0.14327
  largest force 30.4 meV/Å
point 9
DAV:  14    -0.996475913883E+03   -0.44507E-06   -0.26499E-06  5440   0.160E-02
   1 F= -.99647591E+03 E0= -.99647591E+03  d E =-.413079E-30
  in kB      -6.44641    -6.05838    -6.46714    -1.35132    -0.00881     0.39623
  largest force 16.4 meV/Å
point 10
DAV:  14    -0.996475589123E+03    0.18801E-07   -0.20781E-06  5320   0.163E-02
   1 F= -.99647559E+03 E0= -.99647559E+03  d E =-.211056E-26
  in kB      -6.50899    -6.09587    -6.56188    -1.40658    -0.05303     0.49015
  largest force 16.2 meV/Å
point 11
DAV:  14    -0.996475919427E+03   -0.88839E-07   -0.14842E-06  5256   0.129E-02
   1 F= -.99647592E+03 E0= -.99647592E+03  d E =-.263988E-24
  in kB      -6.52003    -6.10377    -6.51967    -1.34496    -0.01966     0.41338
  largest force 6.9 meV/Å
point 12
DAV:  14    -0.996475843647E+03   -0.60187E-07   -0.13466E-06  4208   0.114E-02
   1 F= -.99647584E+03 E0= -.99647584E+03  d E =-.354836E-23
  in kB      -6.59971    -6.16265    -6.59242    -1.33027    -0.06003     0.45340
  largest force 18.9 meV/Å
point 13
DAV:  14    -0.996475936121E+03   -0.50699E-07   -0.80420E-07  4016   0.832E-03
   1 F= -.99647594E+03 E0= -.99647594E+03  d E =-.342278E-22
  in kB      -6.53592    -6.11935    -6.52822    -1.34630    -0.03487     0.43501
  largest force 13.7 meV/Å
point 14
DAV:  14    -0.996475848742E+03    0.13439E-06   -0.17264E-06  4936   0.131E-02
   1 F= -.99647585E+03 E0= -.99647585E+03  d E =-.195769E-21
  in kB      -6.46276    -6.07154    -6.53863    -1.35824     0.00753     0.42227
  largest force 13.6 meV/Å
point 15
DAV:  14    -0.996475983622E+03   -0.89232E-07   -0.16467E-06  4576   0.111E-02
   1 F= -.99647598E+03 E0= -.99647598E+03  d E =-.515594E-21
  in kB      -6.55278    -6.11114    -6.50595    -1.34314    -0.01173     0.41312
  largest force 11.7 meV/Å
point 16
DAV:  14    -0.996475831218E+03    0.14057E-06   -0.13653E-06  4800   0.138E-02
   1 F= -.99647583E+03 E0= -.99647583E+03  d E =-.947241E-21
  in kB      -6.58039    -6.11747    -6.51206    -1.28413    -0.07340     0.37932
  largest force 19.2 meV/Å
point 17
DAV:  14    -0.996475958853E+03   -0.16431E-06   -0.14802E-06  4840   0.131E-02
   1 F= -.99647596E+03 E0= -.99647596E+03  d E =-.208084E-20
  in kB      -6.57203    -6.08938    -6.51614    -1.33347    -0.04462     0.43668
  largest force 9.9 meV/Å
point 18
DAV:  14    -0.996475943621E+03    0.17040E-06   -0.11743E-06  4680   0.120E-02
   1 F= -.99647594E+03 E0= -.99647594E+03  d E =-.190971E-20
  in kB      -6.47841    -6.14978    -6.53250    -1.32611    -0.01222     0.38346
  largest force 10.3 meV/Å
point 19
DAV:  29    -0.996475918674E+03   -0.83326E-06   -0.61959E-06  5432   0.176E-02
   1 F= -.99647592E+03 E0= -.99647592E+03  d E =-.229281E-66
  in kB      -6.62570    -6.20989    -6.62510    -1.34370    -0.00794     0.41632
  largest force 6.4 meV/Å
point 20
DAV:  14    -0.996475889171E+03    0.70562E-07   -0.12504E-06  5200   0.123E-02
   1 F= -.99647589E+03 E0= -.99647589E+03  d E =-.182254E-51
  in kB      -6.51835    -6.09168    -6.47715    -1.27685     0.00781     0.38168
  largest force 6.6 meV/Å
point 21
DAV:  14    -0.996475919886E+03   -0.78580E-09   -0.12210E-06  5200   0.112E-02
   1 F= -.99647592E+03 E0= -.99647592E+03  d E =-.215410E-41
  in kB      -6.51622    -6.10270    -6.51830    -1.34689    -0.02127     0.41499
  largest force 10.3 meV/Å
point 22
DAV:  14    -0.996475920066E+03   -0.13388E-07   -0.13854E-07  4072   0.335E-03
   1 F= -.99647592E+03 E0= -.99647592E+03  d E =-.205177E-34
  in kB      -6.50993    -6.09668    -6.51131    -1.34625    -0.02226     0.41431
  largest force 4.0 meV/Å
```

The last point's cell, positions and forces are:

```
  volume of cell :      917.10
      direct lattice vectors                 reciprocal lattice vectors
     8.773438900  0.067288300  0.001284000     0.114439126 -0.060241467  0.022479109
     4.433372900  8.421428000 -0.001430100    -0.000907562  0.119214640 -0.046190277
     0.094214900  4.829066900 12.461712800    -0.000011895  0.000019888  0.080238174

 POSITION                                       TOTAL-FORCE (eV/Angst)
 -----------------------------------------------------------------------------------
      1.16539      1.30011      1.45038        -0.000655     -0.000448     -0.000281
      2.42917      3.18140      2.83694         0.000601     -0.000528     -0.001877
      8.10865      7.97068     11.43943         0.000509     -0.001128     -0.000356
      8.79910      2.14572      3.93417        -0.000005      0.000101      0.000827
      6.72982      9.95195      9.52195         0.000624      0.000632     -0.000832
      8.76513      3.88996      1.63625         0.000308      0.000590      0.000173
      4.48642     11.27632      8.57685        -0.000357      0.000142     -0.000156
     10.75528      9.62247      4.98377        -0.000875     -0.000650      0.000147
      4.29966      9.20332     10.56937         0.000144     -0.000375     -0.000141
      5.57484     11.77041     11.14032        -0.000742     -0.000429      0.000142
      6.39692      4.12585      7.74149        -0.000524     -0.000113      0.000192
      3.46100      5.07115      0.78358        -0.000742      0.000326     -0.000131
      9.88086     10.20015      9.36982         0.001710      0.000290     -0.001205
     11.33251     11.71827     11.03655        -0.000193     -0.000279      0.000768
      3.45702      3.83764      7.47926         0.000772     -0.000825      0.000841
      8.87643     10.66452     11.91444        -0.000506     -0.000217     -0.000733
      2.53499      6.03437      5.67282         0.000212     -0.000982     -0.000189
      4.45071      4.40727     10.03518         0.000565      0.000774     -0.000304
      8.90010      7.08182      4.60100         0.000753      0.001516      0.000369
      6.38255      4.67841      0.38962        -0.000071     -0.000211     -0.000417
      8.85081      5.15737      6.70028        -0.001007      0.000447     -0.000264
      9.85702      7.75596      7.20737         0.000538     -0.000260      0.000695
      6.52082      7.55182      3.20139         0.000389     -0.001369     -0.000320
      7.97511      5.53487      9.33262        -0.000050      0.000260     -0.000455
      5.53915      5.98527      5.49809         0.000117      0.001158      0.000278
      6.70120      7.58013      7.32448         0.000348      0.002592     -0.000283
      3.49515      7.91855      3.51558         0.000410      0.000178      0.000008
      4.31797      6.50832      8.08768         0.000165     -0.000444      0.000462
      6.83929      1.41967      1.29332         0.000165      0.001175     -0.001200
      4.39583      8.57063      6.10249        -0.001828     -0.000132      0.000047
      4.40850      2.44723      0.22986        -0.000855      0.000122      0.001115
      1.95713      5.35937      9.06642         0.000263     -0.000229      0.001000
      8.84220      8.91991      2.36809         0.000538      0.000156     -0.000515
      5.41482      3.08312      2.81668         0.000477      0.000420      0.000762
     10.76407      8.33807     11.83262         0.000077      0.000026     -0.001037
      7.43279      9.45562      4.78599        -0.001237      0.000868     -0.001107
      6.04966      7.04583     10.18362        -0.000285     -0.000710     -0.000242
      0.89820      2.57837      2.45603         0.000673      0.000663      0.001328
     12.35521      9.19884      4.62133        -0.000649      0.001423     -0.000098
      5.30828     10.60699      9.99328         0.000754      0.000556     -0.001678
      8.02745      4.47450      8.13195        -0.002465     -0.001124     -0.000918
      9.75377     11.33298     10.55538         0.001786     -0.001018     -0.000535
      8.02002      4.33068      0.06221         0.000673     -0.000546      0.000525
      9.72885      6.55104      6.08606         0.001137     -0.000410      0.000469
      7.93233      8.26470      3.74439         0.000047     -0.000195      0.000815
      5.27705      7.11458      6.68278        -0.000112      0.000971      0.000376
      3.54828      4.99818      8.63921         0.002423     -0.001651     -0.000254
      5.26822      1.88709      1.69873        -0.001436      0.000826      0.001708
      3.59565      8.69998     12.12739        -0.000276      0.001136      0.000135
      8.25687      9.04737      8.16154        -0.000234     -0.002374     -0.000577
     11.55811      8.94786      8.33011        -0.001968      0.003329      0.000968
      3.28228      2.47481      6.08119         0.001044     -0.000841      0.001181
      6.32899      2.67970      6.34884        -0.001420     -0.000094     -0.001498
      3.49972      6.48672      2.16148        -0.001271     -0.002083      0.001994
      2.49844      4.61881      4.23496         0.001141     -0.001659      0.002693
      6.42480      6.12081      1.80530         0.000203     -0.000173      0.001704
      5.47972      4.53932      4.15503        -0.000916      0.001262     -0.000410
     11.39406     13.15094     12.44072        -0.000153     -0.002893      0.000393
      1.92503      6.79646     10.46425        -0.000300      0.001068     -0.003317
      5.52361      8.33909      0.05427         0.001566      0.001381     -0.000787
 -----------------------------------------------------------------------------------
    total drift:                               -0.001499     -0.000985      0.002386
```

Strain 6 reversed is ε₆ = −1.5%.

```
point 1
DAV:  29    -0.996443145537E+03    0.24191E-06   -0.17709E-05  7432   0.330E-02
   1 F= -.99644315E+03 E0= -.99644315E+03  d E =-.126695E-64
  in kB      -6.61506    -6.36948    -6.55790     8.77932     0.05217    -1.33858
  largest force 489.9 meV/Å
point 2
DAV:  15    -0.996455990722E+03   -0.13996E-05   -0.10293E-05  6272   0.275E-02
   1 F= -.99645599E+03 E0= -.99645599E+03  d E =-.144973E-50
  in kB      -7.12787    -7.24506    -7.52338    -0.00218    -0.67409     0.63965
  largest force 121.1 meV/Å
point 3
DAV:  14    -0.996456839682E+03   -0.23083E-05   -0.25363E-05  7040   0.367E-02
   1 F= -.99645684E+03 E0= -.99645684E+03  d E =-.174994E-44
  in kB      -6.56804    -6.61264    -5.89813    -1.18663     0.16729    -0.81237
  largest force 226.4 meV/Å
point 4
DAV:  13    -0.996470865266E+03   -0.12624E-05   -0.27797E-05  7384   0.337E-02
   1 F= -.99647087E+03 E0= -.99647087E+03  d E =-.109444E-38
  in kB      -6.00691    -6.22089    -6.15233     2.07112     0.26922    -0.53688
  largest force 41.5 meV/Å
point 5
DAV:  64    -0.996470867339E+03    0.11064E-05   -0.48313E-06  5216   0.211E-02
   1 F= -.99647087E+03 E0= -.99647087E+03  d E =-.213285E-38
  in kB      -7.53059    -7.52635    -7.50357     2.09511     0.73415    -0.53613
  largest force 41.7 meV/Å
point 6
DAV:  14    -0.996458191668E+03   -0.20497E-05   -0.19621E-05  6696   0.338E-02
   1 F= -.99645819E+03 E0= -.99645819E+03  d E =-.341899E-27
  in kB      -7.96807    -6.94957    -6.96372     0.52277    -0.15323    -0.03953
  largest force 98.8 meV/Å
point 7
DAV:  14    -0.996474611012E+03   -0.10441E-05   -0.11172E-05  6464   0.272E-02
   1 F= -.99647461E+03 E0= -.99647461E+03  d E =-.196715E-29
  in kB      -6.39585    -6.50809    -6.21588     1.35458     0.16822    -0.40279
  largest force 20.3 meV/Å
point 8
DAV:  49    -0.996474690947E+03   -0.81677E-06   -0.29385E-06  5152   0.165E-02
   1 F= -.99647469E+03 E0= -.99647469E+03  d E =-.117394E-41
  in kB      -4.85945    -4.90188    -4.62038     1.37298     0.17462    -0.40642
  largest force 17.8 meV/Å
point 9
DAV:  14    -0.996472535506E+03   -0.30587E-06   -0.27382E-06  5440   0.160E-02
   1 F= -.99647254E+03 E0= -.99647254E+03  d E =-.833879E-35
  in kB      -6.58599    -6.15815    -6.25986     1.43880     0.02897    -0.33281
  largest force 28.7 meV/Å
point 10
DAV:  14    -0.996474861107E+03   -0.20613E-06   -0.23475E-06  5440   0.151E-02
   1 F= -.99647486E+03 E0= -.99647486E+03  d E =-.833153E-33
  in kB      -6.43147    -6.37068    -6.20123     1.37568     0.09637    -0.29834
  largest force 18.4 meV/Å
point 11
DAV:  14    -0.996474639425E+03   -0.11045E-07   -0.20264E-06  5256   0.150E-02
   1 F= -.99647464E+03 E0= -.99647464E+03  d E =-.679981E-30
  in kB      -6.49641    -6.52297    -6.39146     1.43934     0.01248    -0.35819
  largest force 20.0 meV/Å
point 12
DAV:  14    -0.996474966777E+03   -0.72614E-07   -0.17019E-06  5208   0.139E-02
   1 F= -.99647497E+03 E0= -.99647497E+03  d E =-.263556E-28
  in kB      -6.48951    -6.45876    -6.29066     1.37268     0.08323    -0.31640
  largest force 7.2 meV/Å
point 13
DAV:  14    -0.996474997679E+03   -0.40774E-07   -0.10096E-06  4024   0.100E-02
   1 F= -.99647500E+03 E0= -.99647500E+03  d E =-.152262E-26
  in kB      -6.57487    -6.60640    -6.41748     1.36927     0.02541    -0.35339
  largest force 9.6 meV/Å
point 14
DAV:  14    -0.996474948648E+03    0.17651E-07   -0.12391E-06  4440   0.110E-02
   1 F= -.99647495E+03 E0= -.99647495E+03  d E =-.192066E-25
  in kB      -6.49922    -6.59949    -6.46618     1.41429     0.07815    -0.41792
  largest force 26.6 meV/Å
point 15
DAV:  29    -0.996474969056E+03   -0.19498E-06   -0.20401E-05  8568   0.379E-02
   1 F= -.99647497E+03 E0= -.99647497E+03  d E =-.100879E-56
  in kB      -6.36036    -6.30593    -6.14353     1.37600     0.13071    -0.31521
  largest force 8.2 meV/Å
point 16
DAV:  14    -0.996474861488E+03    0.64771E-07   -0.16406E-06  5200   0.144E-02
   1 F= -.99647486E+03 E0= -.99647486E+03  d E =-.300212E-45
  in kB      -6.49945    -6.60662    -6.42086     1.39031     0.02909    -0.39326
  largest force 10.8 meV/Å
point 17
DAV:  14    -0.996475023198E+03   -0.93147E-07   -0.11386E-06  5200   0.977E-03
   1 F= -.99647502E+03 E0= -.99647502E+03  d E =-.123935E-38
  in kB      -6.50325    -6.67068    -6.44723     1.33553     0.04306    -0.35779
  largest force 8.4 meV/Å
point 18
DAV:  14    -0.996475010410E+03   -0.11569E-06   -0.13155E-06  4488   0.107E-02
   1 F= -.99647501E+03 E0= -.99647501E+03  d E =-.504360E-34
  in kB      -6.51365    -6.41667    -6.26282     1.35656     0.08127    -0.33664
  largest force 14.2 meV/Å
point 19
DAV:  14    -0.996474992089E+03   -0.30253E-07   -0.12604E-06  4840   0.124E-02
   1 F= -.99647499E+03 E0= -.99647499E+03  d E =-.452800E-31
  in kB      -6.45960    -6.52369    -6.35021     1.39726     0.04009    -0.37501
  largest force 8.4 meV/Å
point 20
DAV:  14    -0.996475019202E+03   -0.39538E-07   -0.15008E-06  4760   0.122E-02
   1 F= -.99647502E+03 E0= -.99647502E+03  d E =-.714988E-29
  in kB      -6.41848    -6.58369    -6.38188     1.29336     0.01690    -0.33865
  largest force 12.0 meV/Å
point 21
DAV:  29    -0.996474969056E+03   -0.19491E-06   -0.20401E-05  8568   0.379E-02
   1 F= -.99647497E+03 E0= -.99647497E+03  d E =-.100880E-56
  in kB      -6.36036    -6.30593    -6.14353     1.37600     0.13071    -0.31521
  largest force 8.2 meV/Å
point 22
DAV:  14    -0.996474861488E+03    0.64683E-07   -0.16406E-06  5200   0.144E-02
   1 F= -.99647486E+03 E0= -.99647486E+03  d E =-.300213E-45
  in kB      -6.49945    -6.60662    -6.42086     1.39031     0.02909    -0.39326
  largest force 10.8 meV/Å
point 23
DAV:  14    -0.996474966883E+03    0.17896E-06   -0.15713E-06  5200   0.147E-02
   1 F= -.99647497E+03 E0= -.99647497E+03  d E =-.888939E-39
  in kB      -6.48767    -6.45426    -6.28685     1.37385     0.08209    -0.31683
  largest force 7.6 meV/Å
point 24
DAV:  14    -0.996474967471E+03   -0.21406E-07   -0.20622E-07  4088   0.373E-03
   1 F= -.99647497E+03 E0= -.99647497E+03  d E =-.218491E-34
  in kB      -6.47177    -6.44051    -6.27367     1.37335     0.08180    -0.31682
  largest force 6.9 meV/Å
```

The last point's cell, positions and forces are:

```
  volume of cell :      917.10
      direct lattice vectors                 reciprocal lattice vectors
     8.773416500 -0.064313100  0.001284000     0.113548330 -0.058531560  0.022479108
     4.307543100  8.355871200 -0.001430100     0.000880656  0.119214437 -0.046190277
     0.021785500  4.828196900 12.461712800    -0.000011598  0.000019712  0.080238174

 POSITION                                       TOTAL-FORCE (eV/Angst)
 -----------------------------------------------------------------------------------
      1.11962      1.28046      1.47385         0.000785     -0.000747      0.000669
      2.39295      3.18078      2.83385         0.002525      0.000033      0.000654
      7.98440      7.87058     11.44249        -0.001202     -0.000757     -0.001955
      8.76956      2.03381      3.94533         0.000178      0.000528     -0.001023
      6.58482      9.89492      9.48687        -0.000396      0.000206      0.000027
      8.73225      3.76361      1.63941         0.000070     -0.000320     -0.000232
      4.31403     11.23454      8.60972        -0.000040     -0.000260     -0.000340
     10.62160      9.41792      5.00799        -0.001157     -0.001389     -0.000773
      4.17048      9.12391     10.55448        -0.000078     -0.001030     -0.000728
      5.44880     11.65905     11.18008         0.000837      0.001694     -0.000723
      6.33752      3.98410      7.76706        -0.000580      0.000420     -0.001233
      3.41716      5.02652      0.75371         0.002493     -0.000360     -0.000512
      9.71114     10.04300      9.38986        -0.002811     -0.000042     -0.000095
     11.16917     11.58786     11.01624         0.001754     -0.000879     -0.001860
      3.37302      3.81026      7.45127         0.000202      0.000211      0.000357
      8.73561     10.54941     11.93350         0.000894     -0.000130      0.001360
      2.42129      6.04708      5.65929         0.001860      0.002112      0.000885
      4.38810      4.32911     10.01522        -0.000659      0.000157      0.001462
      8.75982      6.96125      4.62054         0.000122     -0.002079     -0.001379
      6.32288      4.55071      0.41724        -0.001255      0.000205     -0.000916
      8.76000      5.01679      6.69825         0.001608     -0.000025      0.000284
      9.74413      7.60556      7.23292        -0.001896      0.001883     -0.001134
      6.37739      7.43219      3.22245        -0.001013      0.000599      0.001331
      7.89673      5.44938      9.32552        -0.001181     -0.000405      0.000222
      5.40208      5.86461      5.52395        -0.001119     -0.001270      0.000978
      6.59544      7.50135      7.28913        -0.001490     -0.001713     -0.000498
     12.11691      7.82098      3.47628         0.000792     -0.000410     -0.000761
      4.21668      6.45706      8.09636        -0.000342     -0.000292      0.000701
      6.81719      1.35261      1.27367         0.000821     -0.000109     -0.000177
      4.29456      8.48990      6.06383         0.000892      0.001484     -0.001445
      4.36108      2.37716      0.23861         0.000239     -0.001321      0.000083
      1.87067      5.28474      9.08234        -0.001296     -0.000460     -0.002330
      8.70963      8.74513      2.33445        -0.000077     -0.000606     -0.000746
      5.37909      2.96215      2.84269         0.000998     -0.001530     -0.001140
     10.64743      8.14331     11.83677        -0.000133      0.000082      0.000806
      7.33449      9.37105      4.73577         0.000720     -0.000167     -0.000318
      5.95384      6.97477     10.15889        -0.000204     -0.000116     -0.000850
      0.86117      2.57847      2.45756         0.001610     -0.002758      0.000624
     12.21665      9.00270      4.61411         0.001269     -0.000632     -0.001755
      5.16987     10.53950      9.99115        -0.001827      0.000709      0.000660
      7.96244      4.35584      8.15387         0.001524     -0.001337      0.000834
      9.58646     11.20163     10.54956        -0.000226      0.002615      0.001145
      7.96185      4.21382      0.08182         0.002343      0.002503      0.000463
      9.61654      6.42359      6.08807        -0.000305     -0.001054     -0.001129
      7.80618      8.13603      3.73680        -0.001093     -0.000851      0.000561
      5.16019      7.03808      6.66856        -0.000269     -0.000741      0.000305
      3.46306      4.93775      8.64207        -0.002078      0.001964     -0.000107
      5.24267      1.80010      1.68787         0.000621     -0.000565     -0.000159
      3.48075      8.62947     12.12523        -0.001943     -0.001545     -0.000342
      8.12482      8.97929      8.10250        -0.002301     -0.000217      0.004996
     11.41290      8.75608      8.40173        -0.002930      0.000280      0.005950
      3.25555      2.46189      6.03414         0.001885      0.000655     -0.001087
      6.29575      2.53289      6.37830         0.000081      0.003549     -0.002683
      3.40180      6.45685      2.11770         0.000699      0.001113      0.001078
      2.42022      4.62718      4.22734         0.001059      0.002851     -0.001108
      6.33133      5.99306      1.83071        -0.002390      0.002725      0.000179
      5.39825      4.41071      4.18932         0.000624      0.000297     -0.001427
     11.20373     13.02189     12.41922         0.005260      0.002812      0.001246
      1.82096      6.72520     10.47717        -0.003916     -0.004512      0.003384
      5.40433      8.23357      0.09277         0.001445     -0.001057     -0.000280
 -----------------------------------------------------------------------------------
    total drift:                               -0.006989      0.004126      0.009202
```

### From the stresses to their changes

With a finite basis, VASP's normal stresses carry an offset, which its energies don't, and which falls as one over the volume. It can be read from any strain that changes the volume, provided that both its cells settled and stayed in the same state. Between the two signs, Simpson's rule gives the work per volume as (σ₊ + 4σ₀ + σ₋)·ε/3, and the excess of that over the rise in energy per volume, divided by the change in relative volume, is the offset.

| strain | work (MPa) | rise in energy (MPa) | change in relative volume | offset (GPa) |
| --- | --- | --- | --- | --- |
| 1 | 13.02 | 0.05 | 0.020 | 0.648 |
| 2 | 12.67 | -0.35 | 0.020 | 0.651 |
| 3 | 12.96 | -0.14 | 0.020 | 0.655 |

Their median, 0.651 GPa, times the unstrained volume over the cell's own, is taken off every normal stress from here on. The values span 0.006 GPa. That leaves the unstrained cell with a stress of 0.001 -0.013 0.001 0.001 -0.002 -0.001 GPa.

Strain 1. Less the offset, the relaxed stress is 0.326 0.291 0.301 0.023 -0.001 -0.004 GPa, and the opposite strain's -0.332 -0.351 -0.332 -0.030 -0.003 -0.002. Half their difference is 0.329 0.321 0.316 0.026 0.001 -0.001 GPa. From the first points, with the atoms clamped, it is 2.104 0.835 0.818 0.069 0.009 -0.009 GPa. The atoms relaxed away from where the strain put them. Taking half the difference between the two signs, the root mean square and the largest shift of each element are, in mÅ: O 20.3 and 37.1; K 23.2 and 23.2; V 10.3 and 14.9; Ag 35.5 and 45.4; Au 25.8 and 40.8.

Strain 2. Less the offset, the relaxed stress is 0.310 0.545 0.496 0.036 0.006 -0.021 GPa, and the opposite strain's -0.331 -0.598 -0.531 -0.049 -0.004 0.010. Half their difference is 0.320 0.571 0.513 0.043 0.005 -0.015 GPa. From the first points, with the atoms clamped, it is 0.837 2.251 1.713 0.743 0.006 -0.002 GPa. The atoms relaxed away from where the strain put them. Taking half the difference between the two signs, the root mean square and the largest shift of each element are, in mÅ: O 27.8 and 54.0; K 14.2 and 14.2; V 18.5 and 30.3; Ag 20.8 and 27.4; Au 20.5 and 38.9.

Strain 3. Less the offset, the relaxed stress is 0.303 0.479 0.537 -0.003 0.008 -0.001 GPa, and the opposite strain's -0.326 -0.537 -0.559 -0.008 -0.007 -0.011. Half their difference is 0.314 0.508 0.548 0.003 0.007 0.005 GPa. From the first points, with the atoms clamped, it is 0.823 1.715 2.141 0.625 0.032 -0.004 GPa. The atoms relaxed away from where the strain put them. Taking half the difference between the two signs, the root mean square and the largest shift of each element are, in mÅ: O 27.4 and 52.7; K 15.4 and 15.4; V 17.9 and 28.8; Ag 23.7 and 26.1; Au 20.8 and 41.4.

Strain 4. Less the offset, the relaxed stress is 0.035 0.036 -0.010 0.630 0.000 0.006 GPa, and the opposite strain's -0.051 -0.079 -0.011 -0.611 -0.009 -0.004. Half their difference is 0.043 0.057 0.001 0.620 0.004 0.005 GPa. From the first points, with the atoms clamped, it is 0.029 1.010 0.840 2.109 0.000 0.005 GPa. The atoms relaxed away from where the strain put them. Taking half the difference between the two signs, the root mean square and the largest shift of each element are, in mÅ: O 27.5 and 48.0; K 16.4 and 16.4; V 23.8 and 36.6; Ag 39.5 and 50.9; Au 21.8 and 33.5.

Strain 5. Less the offset, the relaxed stress is 0.002 -0.013 0.015 0.003 0.137 -0.042 GPa, and the opposite strain's 0.002 -0.026 -0.014 -0.009 -0.135 0.033. Half their difference is 0.000 0.007 0.014 0.006 0.136 -0.037 GPa. From the first points, with the atoms clamped, it is -0.011 -0.014 0.026 0.003 0.866 -0.136 GPa. The atoms relaxed away from where the strain put them. Taking half the difference between the two signs, the root mean square and the largest shift of each element are, in mÅ: O 21.9 and 37.4; K 20.3 and 20.3; V 8.3 and 10.6; Ag 42.9 and 44.5; Au 29.1 and 34.0.

Strain 6. Less the offset, the relaxed stress is 0.000 -0.042 0.000 0.002 -0.041 0.135 GPa, and the opposite strain's -0.004 -0.007 -0.024 -0.008 0.032 -0.137. Half their difference is 0.002 -0.017 0.012 0.005 -0.037 0.136 GPa. From the first points, with the atoms clamped, it is -0.041 -0.031 -0.035 0.009 -0.136 0.877 GPa. The atoms relaxed away from where the strain put them. Taking half the difference between the two signs, the root mean square and the largest shift of each element are, in mÅ: O 21.6 and 35.5; K 16.3 and 16.3; V 9.1 and 11.6; Ag 39.0 and 40.3; Au 25.5 and 30.1.

### Checks

The energies give a second estimate of each strain's stiffness, ε·Cε/|ε|², which owes nothing to the stresses. It can be much noisier, since the number of plane waves changes in steps with the cell, and so is only a check against gross errors. The sag is the work done on a cell, by the trapezoid rule, less its rise in energy, as a mean over the two signs. It is near zero if the response is linear, and large if the atoms or electrons fell into another state.

| strain | stiffness from the stresses (GPa) | from the energies (GPa) | mean sag (meV/atom) | largest shift of an atom (mÅ) | largest stress that the fit misses (GPa) |
| --- | --- | --- | --- | --- | --- |
| 1 | 32.9 | 31.5 | 0.007 | 48.1 | 0.002 |
| 2 | 57.1 | 55.5 | 0.008 | 54.6 | 0.003 |
| 3 | 54.8 | 53.2 | 0.008 | 55.9 | 0.003 |
| 4 | 41.4 | 40.7 | 0.007 | 52.1 | 0.002 |
| 5 | 9.1 | 7.9 | 0.013 | 48.2 | 0.001 |
| 6 | 9.1 | 8.3 | 0.008 | 42.1 | 0.002 |

To test the strain's size, strain 6 was repeated at half of it.

For ε₆ = 0.75%, the points were:

```
point 1
DAV:  29    -0.996471884820E+03   -0.59984E-06   -0.19686E-06  5032   0.148E-02
   1 F= -.99647188E+03 E0= -.99647188E+03  d E =-.108540E-56
  in kB      -6.33694    -6.25426    -6.37334    -4.37110    -0.10940     0.70067
  largest force 244.8 meV/Å
point 2
DAV:  13    -0.996475353940E+03   -0.23190E-05   -0.15865E-05  6800   0.268E-02
   1 F= -.99647535E+03 E0= -.99647535E+03  d E =-.390468E-46
  in kB      -6.74025    -6.73308    -6.87157     0.06315    -0.18656    -0.24176
  largest force 50.6 meV/Å
point 3
DAV:  13    -0.996475810797E+03   -0.16054E-05   -0.15253E-05  6896   0.260E-02
   1 F= -.99647581E+03 E0= -.99647581E+03  d E =-.308903E-43
  in kB      -6.38218    -5.61882    -6.16038     0.53204     0.27419     0.42290
  largest force 113.0 meV/Å
point 4
DAV:  12    -0.996479103286E+03   -0.79925E-06   -0.10288E-05  6416   0.274E-02
   1 F= -.99647910E+03 E0= -.99647910E+03  d E =-.132279E-40
  in kB      -6.38676    -6.19153    -6.44940    -0.95434     0.02993     0.21767
  largest force 20.4 meV/Å
point 5
DAV:  14    -0.996478747175E+03   -0.40850E-06   -0.25982E-06  5440   0.155E-02
   1 F= -.99647875E+03 E0= -.99647875E+03  d E =-.322151E-36
  in kB      -6.60543    -6.36292    -6.62886    -0.92755     0.00308     0.05887
  largest force 44.0 meV/Å
point 6
DAV:  18    -0.996479106764E+03   -0.22981E-05   -0.27298E-05  9000   0.428E-02
   1 F= -.99647911E+03 E0= -.99647911E+03  d E =-.125980E-70
  in kB      -6.37274    -6.16459    -6.42502    -0.95285     0.04423     0.22209
  largest force 23.3 meV/Å
point 7
DAV:  14    -0.996477063351E+03   -0.51512E-06   -0.35312E-06  5544   0.172E-02
   1 F= -.99647706E+03 E0= -.99647706E+03  d E =-.237799E-52
  in kB      -6.70345    -6.30905    -6.64317    -0.37199     0.03204     0.10985
  largest force 31.4 meV/Å
point 8
DAV:  14    -0.996479847945E+03   -0.30281E-06   -0.31799E-06  5440   0.168E-02
   1 F= -.99647985E+03 E0= -.99647985E+03  d E =-.976430E-42
  in kB      -6.47727    -6.21364    -6.50424    -0.61247    -0.02985     0.21372
  largest force 15.0 meV/Å
point 9
DAV:  14    -0.996479327919E+03   -0.14683E-06   -0.21708E-06  5432   0.146E-02
   1 F= -.99647933E+03 E0= -.99647933E+03  d E =-.219225E-37
  in kB      -6.56210    -6.18708    -6.57534    -0.64738    -0.03489     0.36911
  largest force 13.1 meV/Å
point 10
DAV:  14    -0.996479889025E+03   -0.12628E-06   -0.22657E-06  5376   0.153E-02
   1 F= -.99647989E+03 E0= -.99647989E+03  d E =-.470016E-35
  in kB      -6.52622    -6.24779    -6.54084    -0.63112    -0.01741     0.21684
  largest force 12.1 meV/Å
point 11
DAV:  14    -0.996479840814E+03   -0.14310E-06   -0.15211E-06  4008   0.118E-02
   1 F= -.99647984E+03 E0= -.99647984E+03  d E =-.111913E-32
  in kB      -6.57402    -6.26898    -6.57338    -0.66669     0.00347     0.23738
  largest force 33.6 meV/Å
point 12
DAV:  14    -0.996479820048E+03    0.16758E-06   -0.14758E-06  4344   0.118E-02
   1 F= -.99647982E+03 E0= -.99647982E+03  d E =-.953789E-31
  in kB      -6.57716    -6.28999    -6.59490    -0.71060     0.03543     0.22801
  largest force 22.5 meV/Å
point 13
DAV:  14    -0.996479866424E+03   -0.11935E-06   -0.19877E-06  4528   0.140E-02
   1 F= -.99647987E+03 E0= -.99647987E+03  d E =-.365513E-29
  in kB      -6.50657    -6.24468    -6.55441    -0.62079    -0.03166     0.19144
  largest force 29.6 meV/Å
point 14
DAV:  14    -0.996479785504E+03   -0.18938E-06   -0.15976E-06  5016   0.134E-02
   1 F= -.99647979E+03 E0= -.99647979E+03  d E =-.114005E-27
  in kB      -6.47275    -6.15944    -6.47596    -0.65711    -0.05353     0.29224
  largest force 19.4 meV/Å
point 15
DAV:  14    -0.996479633897E+03    0.83339E-07   -0.19247E-06  5360   0.134E-02
   1 F= -.99647963E+03 E0= -.99647963E+03  d E =-.250153E-26
  in kB      -6.66981    -6.27655    -6.50371    -0.68241    -0.02553     0.28255
  largest force 17.5 meV/Å
point 16
DAV:  18    -0.996479890885E+03   -0.12725E-05   -0.14127E-05  7480   0.322E-02
   1 F= -.99647989E+03 E0= -.99647989E+03  d E =-.255697E-66
  in kB      -6.46046    -6.17310    -6.46680    -0.63153    -0.01752     0.21727
  largest force 4.3 meV/Å
point 17
DAV:  14    -0.996479742601E+03   -0.11495E-06   -0.13828E-06  5200   0.112E-02
   1 F= -.99647974E+03 E0= -.99647974E+03  d E =-.805983E-47
  in kB      -6.51662    -6.17157    -6.47871    -0.68246     0.03530     0.23472
  largest force 9.0 meV/Å
point 18
DAV:  14    -0.996479929847E+03   -0.11041E-06   -0.12267E-06  4992   0.981E-03
   1 F= -.99647993E+03 E0= -.99647993E+03  d E =-.137007E-39
  in kB      -6.52932    -6.22339    -6.52189    -0.63515    -0.00712     0.18570
  largest force 5.8 meV/Å
point 19
DAV:  14    -0.996479930383E+03   -0.23487E-07   -0.23126E-07  4240   0.382E-03
   1 F= -.99647993E+03 E0= -.99647993E+03  d E =-.200730E-35
  in kB      -6.52820    -6.22205    -6.52022    -0.63503    -0.00660     0.18568
  largest force 2.3 meV/Å
```

For ε₆ = −0.75%, the points were:

```
point 1
DAV:  45    -0.996471830189E+03    0.79167E-06   -0.20382E-06  4888   0.137E-02
   1 F= -.99647183E+03 E0= -.99647183E+03  d E =-.107611E-46
  in kB      -6.01315    -5.65884    -5.85889     4.44422     0.37015    -0.66106
  largest force 244.4 meV/Å
point 2
DAV:  13    -0.996475191977E+03   -0.20175E-05   -0.14587E-05  6616   0.251E-02
   1 F= -.99647519E+03 E0= -.99647519E+03  d E =-.644892E-40
  in kB      -6.57864    -6.45113    -6.77489     0.09502     0.03898     0.20849
  largest force 44.6 meV/Å
point 3
DAV:  13    -0.996475590144E+03   -0.16156E-05   -0.15820E-05  6880   0.297E-02
   1 F= -.99647559E+03 E0= -.99647559E+03  d E =-.173430E-34
  in kB      -6.46508    -6.62209    -6.34793    -0.44243     0.06909    -0.42443
  largest force 110.1 meV/Å
point 4
DAV:  12    -0.996478926531E+03   -0.39037E-06   -0.12165E-05  6576   0.280E-02
   1 F= -.99647893E+03 E0= -.99647893E+03  d E =-.802192E-31
  in kB      -6.34838    -6.31463    -6.35871     0.91832     0.10759    -0.18095
  largest force 18.4 meV/Å
point 5
DAV:  14    -0.996478455555E+03   -0.34152E-06   -0.27400E-06  5424   0.158E-02
   1 F= -.99647846E+03 E0= -.99647846E+03  d E =-.491849E-27
  in kB      -6.53505    -6.42743    -6.56058     0.93339    -0.02815    -0.04677
  largest force 45.9 meV/Å
point 6
DAV:  14    -0.996479476676E+03   -0.24016E-06   -0.20241E-06  5432   0.135E-02
   1 F= -.99647948E+03 E0= -.99647948E+03  d E =-.161536E-25
  in kB      -6.42599    -6.44169    -6.43504     0.72930     0.06337    -0.22794
  largest force 19.5 meV/Å
point 7
DAV:  38    -0.996479507053E+03   -0.25010E-05   -0.34509E-06  5272   0.158E-02
   1 F= -.99647951E+03 E0= -.99647951E+03  d E =-.231661E-55
  in kB      -6.73880    -6.86464    -6.83628     0.71263    -0.09415    -0.22916
  largest force 8.9 meV/Å
point 8
DAV:  14    -0.996479161624E+03   -0.22374E-06   -0.31614E-06  5536   0.158E-02
   1 F= -.99647916E+03 E0= -.99647916E+03  d E =-.982605E-44
  in kB      -6.54596    -6.37022    -6.42153     0.59618     0.03449    -0.07428
  largest force 19.2 meV/Å
point 9
DAV:  14    -0.996479554239E+03   -0.20715E-06   -0.23211E-06  5392   0.137E-02
   1 F= -.99647955E+03 E0= -.99647955E+03  d E =-.522329E-35
  in kB      -6.45582    -6.43246    -6.43241     0.73367     0.04808    -0.22319
  largest force 12.3 meV/Å
point 10
DAV:  38    -0.996479507053E+03   -0.25005E-05   -0.34509E-06  5272   0.158E-02
   1 F= -.99647951E+03 E0= -.99647951E+03  d E =-.231661E-55
  in kB      -6.73880    -6.86464    -6.83628     0.71263    -0.09415    -0.22916
  largest force 8.9 meV/Å
point 11
DAV:  14    -0.996479163421E+03   -0.22547E-06   -0.31465E-06  5536   0.158E-02
   1 F= -.99647916E+03 E0= -.99647916E+03  d E =-.974193E-44
  in kB      -6.54827    -6.37325    -6.42384     0.59523     0.03337    -0.07518
  largest force 18.8 meV/Å
point 12
DAV:  14    -0.996479560568E+03   -0.18785E-06   -0.20186E-06  5344   0.131E-02
   1 F= -.99647956E+03 E0= -.99647956E+03  d E =-.563159E-35
  in kB      -6.45641    -6.42902    -6.42964     0.73270     0.04834    -0.22018
  largest force 12.9 meV/Å
point 13
DAV:  14    -0.996479446448E+03   -0.64509E-07   -0.12420E-06  4872   0.103E-02
   1 F= -.99647945E+03 E0= -.99647945E+03  d E =-.126195E-29
  in kB      -6.54494    -6.42572    -6.44605     0.71833    -0.01411    -0.20053
  largest force 24.8 meV/Å
point 14
DAV:  14    -0.996479584656E+03   -0.60172E-07   -0.13515E-06  4448   0.117E-02
   1 F= -.99647958E+03 E0= -.99647958E+03  d E =-.158385E-27
  in kB      -6.52412    -6.42652    -6.36954     0.63311     0.03609    -0.13363
  largest force 9.3 meV/Å
point 15
DAV:  14    -0.996479352747E+03   -0.14203E-07   -0.17163E-06  5248   0.130E-02
   1 F= -.99647935E+03 E0= -.99647935E+03  d E =-.308725E-25
  in kB      -6.51419    -6.48437    -6.52146     0.70889     0.09303    -0.21883
  largest force 22.5 meV/Å
point 16
DAV:  38    -0.996479507052E+03   -0.25009E-05   -0.34509E-06  5272   0.158E-02
   1 F= -.99647951E+03 E0= -.99647951E+03  d E =-.231650E-55
  in kB      -6.73880    -6.86463    -6.83628     0.71263    -0.09414    -0.22916
  largest force 8.9 meV/Å
point 17
DAV:  14    -0.996479163423E+03   -0.22625E-06   -0.31466E-06  5536   0.158E-02
   1 F= -.99647916E+03 E0= -.99647916E+03  d E =-.974465E-44
  in kB      -6.54827    -6.37325    -6.42384     0.59523     0.03338    -0.07518
  largest force 18.8 meV/Å
point 18
DAV:  14    -0.996479560565E+03   -0.18785E-06   -0.20195E-06  5344   0.131E-02
   1 F= -.99647956E+03 E0= -.99647956E+03  d E =-.563353E-35
  in kB      -6.45638    -6.42899    -6.42961     0.73271     0.04834    -0.22018
  largest force 12.9 meV/Å
point 19
DAV:  14    -0.996479446214E+03   -0.63199E-07   -0.12338E-06  4872   0.103E-02
   1 F= -.99647945E+03 E0= -.99647945E+03  d E =-.126119E-29
  in kB      -6.54493    -6.42563    -6.44598     0.71834    -0.01413    -0.20054
  largest force 24.8 meV/Å
point 20
DAV:  14    -0.996479584529E+03   -0.75146E-07   -0.14155E-06  4448   0.118E-02
   1 F= -.99647958E+03 E0= -.99647958E+03  d E =-.160301E-27
  in kB      -6.52392    -6.42624    -6.36917     0.63329     0.03622    -0.13356
  largest force 11.9 meV/Å
point 21
DAV:  14    -0.996479316261E+03    0.99331E-07   -0.16660E-06  5272   0.133E-02
   1 F= -.99647932E+03 E0= -.99647932E+03  d E =-.328382E-25
  in kB      -6.51130    -6.48275    -6.51598     0.70731     0.10281    -0.21932
  largest force 24.5 meV/Å
point 22
DAV:  38    -0.996479507046E+03   -0.25017E-05   -0.34505E-06  5272   0.158E-02
   1 F= -.99647951E+03 E0= -.99647951E+03  d E =-.231613E-55
  in kB      -6.73881    -6.86463    -6.83627     0.71264    -0.09412    -0.22916
  largest force 8.9 meV/Å
point 23
DAV:  14    -0.996479478153E+03   -0.22788E-07   -0.27395E-07  4480   0.509E-03
   1 F= -.99647948E+03 E0= -.99647948E+03  d E =-.502280E-45
  in kB      -6.40308    -6.42667    -6.42130     0.72645     0.05695    -0.22668
  largest force 8.2 meV/Å
point 24
DAV:  14    -0.996479477937E+03   -0.77416E-08   -0.76397E-08  4224   0.248E-03
   1 F= -.99647948E+03 E0= -.99647948E+03  d E =-.379199E-36
  in kB      -6.40994    -6.42518    -6.42071     0.72731     0.06568    -0.22673
  largest force 11.6 meV/Å
```

Less the offset, the relaxed stress is 0.002 -0.029 0.001 0.001 -0.019 0.064 GPa, and the opposite strain's -0.010 -0.009 -0.009 -0.007 0.023 -0.073. Half their difference is 0.006 -0.010 0.005 0.004 -0.021 0.068 GPa. Doubled, that is 0.012 -0.020 0.010 0.007 -0.041 0.136 GPa, against the whole strain's 0.002 -0.017 0.012 0.005 -0.037 0.136. The difference has a part of 0.0016 GPa that is common to the three normal stresses, and at most 0.0083 GPa besides. The first is read as noise in the pressure, which any strain would have, and over a normal strain of 1% it is 0.16 GPa in a constant. The second holds noise as well as any curvature, and over the whole strain's smallest component, 1.5%, it is 0.55 GPa.

### The tensor

A least-squares fit of a tensor with the crystal's symmetry to all these stresses has 15 to spare. It leaves at most 0.32 GPa unexplained in a constant, and a standard deviation of 0.19 GPa. With the atoms relaxed it is, in GPa:

```
    32.9     32.1     31.5      2.8      0.0      0.1
    32.1     57.1     51.1      4.0      0.5     -1.3
    31.5     51.1     54.8      0.1      0.9      0.7
     2.8      4.0      0.1     41.4      0.3      0.3
     0.0      0.5      0.9      0.3      9.1     -2.5
     0.1     -1.3      0.7      0.3     -2.5      9.1
```

With the atoms clamped it is:

```
   210.4     83.6     82.0      3.5     -0.2     -2.2
    83.6    225.1    171.4     69.5     -0.5     -1.5
    82.0    171.4    214.1     58.0      2.2     -1.8
     3.5     69.5     58.0    140.6      0.1      0.5
    -0.2     -0.5      2.2      0.1     57.7     -9.1
    -2.2     -1.5     -1.8      0.5     -9.1     58.4
```

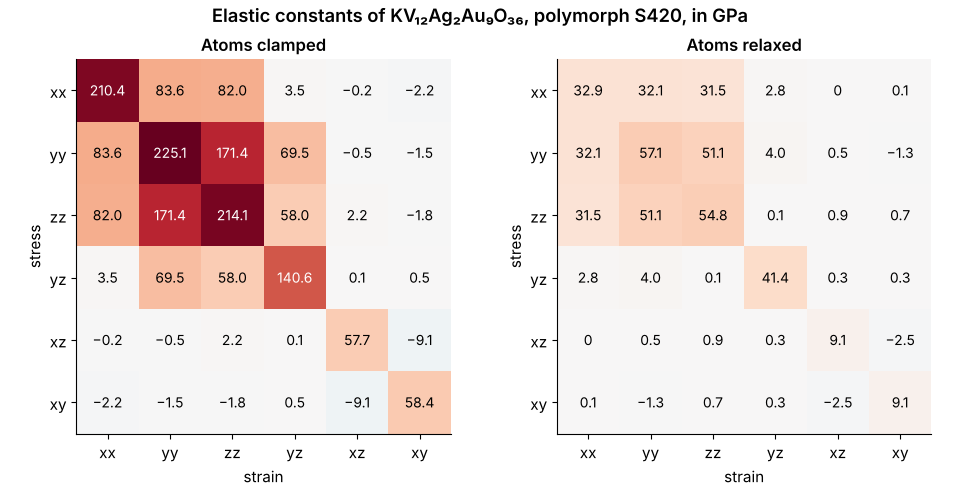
The elastic constants of polymorph S420 in GPa, with the atoms carried along by the strain (left) and after they relax (right). The atoms' own relaxation lowers the six diagonal constants by 71 to 84%.

The error bar of a constant is taken as the root of the summed squares of the fit's scatter and the change with the size of the strain, which is √(0.19² + 0.55²) = 0.59 GPa. A constant with an index of 1, 2 or 3 also has the noise in the pressure, which makes √(0.59² + 0.16²) = 0.61 GPa. It covers those alone, as far as the runs here test them. It leaves out the k-mesh, which wasn't tested, the cutoff, the Fourier grids, the limit on forces, the stress left in the unstrained cell, the functional's error and the effect of temperature.

A crystal is mechanically stable if every strain costs energy, which needs all six eigenvalues to be positive in Kelvin's form, where each shear's row and column is multiplied by √2. They are 4.3, 11.6, 13.5, 23.2, 82.3 and 128.9 GPa. It is mechanically stable, since the tensor's least eigenvalue is 4.3 GPa, for a strain in the proportions ε₂ = −0.96, ε₃ = 1, ε₄ = 0.1, ε₅ = −0.19, ε₆ = −0.35. This tests uniform strains only. The atoms relax within each strained cell's own size and symmetry, so an unstable vibration need not show.

In 4 of the 15 cells the relaxation stopped above the limit on forces, at up to 12 meV/Å.

### A polycrystal's moduli

The compliance is the tensor's inverse. In 1/TPa it is:

```
   71.93   -19.16   -23.57    -2.97     3.15    -0.35
  -19.16   120.23  -101.54   -10.27    11.93    28.60
  -23.57  -101.54   127.02    11.31   -15.35   -28.67
   -2.97   -10.27    11.31    25.38    -2.60    -3.97
    3.15    11.93   -15.35    -2.60   121.03    35.91
   -0.35    28.60   -28.67    -3.97    35.91   126.50
```

Voigt's bound gives every grain the same strain. With A = C₁₁ + C₂₂ + C₃₃ = 144.8, B = C₁₂ + C₁₃ + C₂₃ = 114.7 and D = C₄₄ + C₅₅ + C₆₆ = 59.5 GPa, the bulk modulus is (A + 2B)/9 = 41.6 GPa and the shear modulus (A − B + 3D)/15 = 13.9 GPa. Reuss's bound gives every grain the same stress. The same sums of the compliance are A′ = 319.17, B′ = -144.27 and D′ = 272.91 per TPa, so the bulk modulus is 1/(A′ + 2B′) = 32.6 GPa and the shear modulus 15/(4A′ − 4B′ + 3D′) = 5.6 GPa.

Hill's means of the two bounds are K = 37.1 GPa and G = 9.8 GPa. Young's modulus is then 9KG/(3K + G) = 26.9 GPa, and Poisson's ratio (3K − 2G)/(6K + 2G) = 0.379. The universal index of anisotropy comes from the ratios of the bounds, as 5 × 13.910/5.613 + 41.574/32.646 − 6 = 7.67, where an isotropic solid has 0. The bounds are so far apart that the means are only a rough guide.

Pugh's ratio K/G is 3.80. The larger it is, the more easily the crystal shears for its resistance to compression.

### How it depends on direction

Written with four indices, C_ijkl is the entry of Voigt's matrix, and S_ijkl is that of the compliance above, halved for each of its two pairs of indices that is a shear. Along a unit vector n, Young's modulus is 1/(S_ijkl n_i n_j n_k n_l), and the linear compressibility, by which a pressure shortens that direction, is S_ijkk n_i n_j. The shear modulus and Poisson's ratio also depend on a second direction at right angles, so the table has their ranges. The squares of the three sound speeds are the eigenvalues of C_ijkl n_j n_l over the density. The directions are those of the conventional cell.

| direction | Young's modulus (GPa) | linear compressibility (1/TPa) | shear modulus (GPa) | Poisson's ratio | sound speeds (km/s) |
| --- | --- | --- | --- | --- | --- |
| [1 0 0] | 13.9 | 29.20 | 6.3 to 11.4 | 0.26 to 0.33 | 1.06, 1.41, 2.38 |
| [0 1 0] | 9.0 | 5.69 | 5.9 to 23.3 | 0.06 to 0.89 | 1.14, 2.43, 3.01 |
| [0 0 1] | 12.0 | 0.95 | 4.8 to 7.5 | 0.27 to 0.72 | 1.12, 1.74, 3.74 |
| [1 1 0] | 13.9 | 20.42 | 4.2 to 11.2 | -0.12 to 0.84 | 0.97, 1.79, 2.70 |
| [1 −1 0] | 13.6 | 6.11 | 4.4 to 21.8 | -0.07 to 0.99 | 1.05, 2.42, 3.09 |
| [1 0 1] | 17.9 | 9.35 | 3.2 to 10.4 | 0.00 to 0.83 | 0.92, 1.81, 3.38 |
| [1 0 −1] | 12.5 | 9.57 | 4.3 to 11.5 | -0.05 to 0.93 | 1.00, 1.83, 3.32 |
| [0 1 1] | 47.4 | 1.23 | 2.2 to 6.8 | -0.16 to 1.10 | 0.66, 1.10, 4.05 |
| [0 1 −1] | 12.0 | 4.97 | 4.6 to 10.2 | 0.18 to 0.76 | 1.24, 1.92, 3.42 |
| [1 1 1] | 24.1 | 9.65 | 2.9 to 7.3 | 0.03 to 0.74 | 0.93, 1.24, 3.58 |
| [1 1 −1] | 17.7 | 15.92 | 3.4 to 9.5 | -0.10 to 0.82 | 0.94, 1.77, 3.01 |
| [1 −1 1] | 13.0 | 5.04 | 5.0 to 11.1 | 0.03 to 0.90 | 1.20, 1.99, 3.43 |
| [1 −1 −1] | 44.7 | 1.40 | 2.3 to 7.0 | -0.17 to 1.11 | 0.71, 1.12, 4.03 |

Over all directions, given as Cartesian unit vectors, Young's modulus runs from 7.8 GPa along (-0.09, 0.03, 1.00) to 60.2 GPa along (0.09, -0.70, 0.71), and the linear compressibility runs from -0.81 per TPa along (0.01, 0.94, 0.33) to 29.20 per TPa along (1.00, -0.01, 0.00). The shear modulus runs from 2.2 to 41.2 GPa, and Poisson's ratio from -0.30 to 1.30. For some directions of pull it widens sideways, with a negative Poisson's ratio.

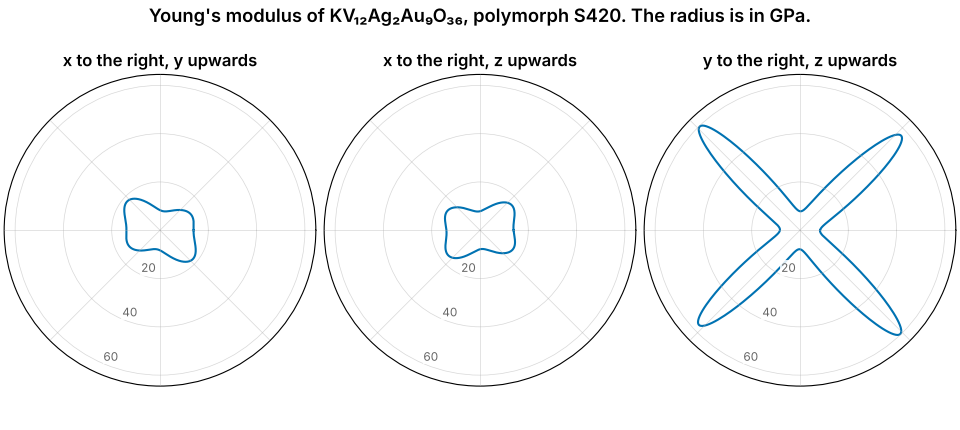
Young's modulus of polymorph S420 along each direction in the three Cartesian planes. An isotropic solid would give three equal circles. Over all directions, in these planes or not, it runs from 7.8 to 60.2 GPa.

### Sound and the Debye temperature

With the standard atomic masses, the cell's 3214.80 u in 917.15 Å³ make a density ρ of 5.821 g/cm³. In a polycrystal the longitudinal speed is √((K + 4G/3)/ρ) = 2.935 km/s and the transverse √(G/ρ) = 1.295 km/s. With these as v_l and v_t, Debye's mean speed is v = [(2/v_t³ + 1/v_l³)/3]^(−1/3) = 1.462 km/s. Averaging the single crystal's own 1/v³ over directions gives 1.303 km/s instead. With 60 atoms in the cell, Debye's wave number is k_D = (6π² N/V)^(1/3) = 1.5706 per Å, and the Debye temperature is ħ k_D v/k_B = 175 K. It governs the lattice's heat capacity at low temperatures, and ignores the optical branches.

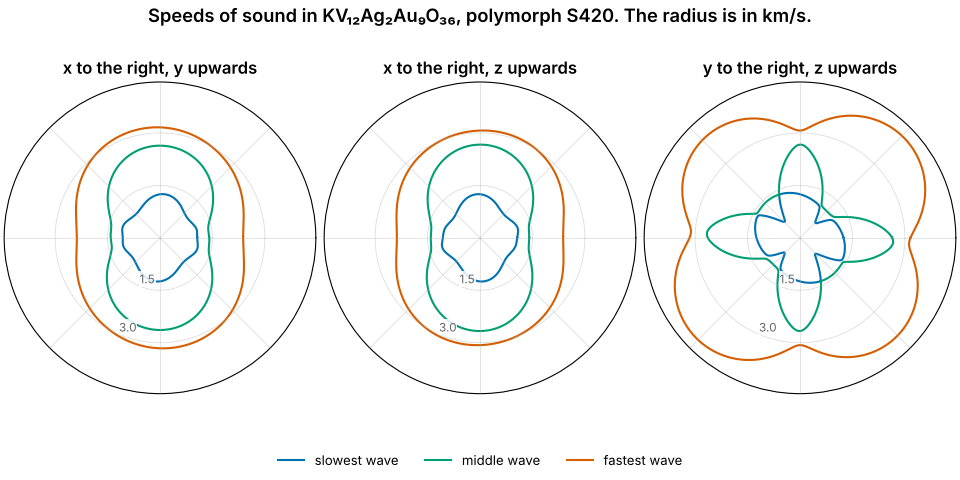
The phase speeds of the three sound waves of polymorph S420 along each direction in the three Cartesian planes. In these planes the slowest falls to 0.61 km/s, and the fastest reaches 4.13 km/s.

For error bars, the working above was repeated on 1,000 tensors. In each, every independent constant was shifted by a Gaussian draw with a standard deviation of 0.59 GPa. The noise in the pressure, 0.16 GPa, was drawn once for all the constants whose indices are both at most 3, and separately for each that has one such index. Half the range that holds the middle 68% of the results gives K = 37.1 ± 0.4 GPa, G = 9.8 ± 0.3 GPa, a Young's modulus of 26.9 ± 0.8 GPa, a Poisson's ratio of 0.379 ± 0.004, a longitudinal speed of 2.93 ± 0.02 km/s, a transverse speed of 1.30 ± 0.02 km/s and a Debye temperature of 175 ± 3 K. These leave out the uncertainty of Hill's mean itself, which the bounds put within ±4.5 GPa for K and ±4.1 GPa for G.

### Films

A film that is held to a substrate has an equal strain e in its plane and no stress on its faces. Its energy per volume is M e², where M is the plane's biaxial modulus, and its strain along the normal is proportional to e. The tensor gives these for the low-index planes:

| plane | biaxial modulus (GPa) | normal strain over e | energy at a misfit of 2% (meV/atom) |
| --- | --- | --- | --- |
| (1 0 0) | 49.6 | -1.60 | 1.9 |
| (0 1 0) | 19.0 | -1.40 | 0.7 |
| (0 0 1) | 14.3 | -1.51 | 0.5 |
| (1 1 0) | 48.7 | -1.56 | 1.9 |
| (1 0 1) | 54.3 | -1.28 | 2.1 |
| (1 0 −1) | 49.0 | -1.58 | 1.9 |
| (1 −1 0) | 35.4 | -1.20 | 1.4 |
| (0 1 1) | 17.1 | -1.42 | 0.7 |
| (0 1 −1) | 91.3 | -0.45 | 3.5 |
| (1 1 1) | 48.6 | -1.58 | 1.9 |
| (1 1 −1) | 55.9 | -1.25 | 2.1 |
| (1 −1 1) | 71.1 | -0.84 | 2.7 |
| (1 −1 −1) | 29.3 | -1.25 | 1.1 |

### How far to trust it

These are the constants of a perfect crystal at 0 K without vibrations. Warming usually softens a crystal, and pores soften a polycrystal much more. No error bar here covers the functional's own error. The cell has no centre of inversion, so a strain may polarise it. These constants are at zero electric field, and the sound speeds leave out the stiffening that such a polarisation would bring.

## Compression and biaxial strain of KV12Ag2Au9O36, polymorph S420

The elastic constants hold for small strains. These calculations go further, to see how the crystal stiffens under pressure, which of its bonds give way, and what it would cost to hold it to a substrate. They also follow its gap.

### The set-up

The settings and the unstrained structure are those of the elastic constants: VASP with plane waves up to 600 eV and r²SCAN+rVV10, in a cell of 60 atoms with a 3×3×2 k-mesh. There is no spin polarisation or spin–orbit coupling. Normal stresses first have the finite basis's offset taken off, which the strained cells put at 0.651 GPa, with tension positive, times the unstrained volume over the cell's own. The unstrained cell keeps a stress of 0.001 -0.013 0.001 0.001 -0.002 -0.001 GPa, with tension positive and in the order xx, yy, zz, yz, xz, xy. All pressures, stresses and energies here are counted from the unstrained cell's. A gap is the least over the k-mesh and the two k-points at which an earlier k-mesh had its band edges, so an edge that moved elsewhere, or to another k-point that was equivalent before the strain, would be missed. The k-points are in the calculated cell's reciprocal vectors. A relaxation starts from a guess in the open learned potential PET-OMat, as far as that stays near the start, and DFT takes it to forces under 10 meV/Å, or 20 after eight points. One that doesn't get there may end by repeating its best geometry. For each point the listings have VASP's last cycle, its energy in eV and its stress, and then the largest force. The stress is in kbar, in the order xx, yy, zz, xy, yz, zx, and is positive in compression, so a tenth of the mean of the first three is a pressure in GPa. The unstrained cell's last point was:

```
DAV:  14    -0.996480788708E+03   -0.11816E-07   -0.18226E-07  4264   0.312E-03
   1 F= -.99648079E+03 E0= -.99648079E+03  d E =-.159175E-39
  in kB      -6.52379    -6.38229    -6.51804     0.01475    -0.01130     0.01972
```

The levels, in eV, are:

```
on the mesh  k = -0.3333 0.3333 0.0000  highest filled 2.6735  lowest empty 4.0764
on the mesh  k = 0.3333 0.0000 0.0000  highest filled 2.6233  lowest empty 4.0551
at an edge   k = -0.3333 0.3333 0.0000  highest filled 2.6736  lowest empty 4.0765
at an edge   k = 0.3333 0.0000 0.0000  highest filled 2.6234  lowest empty 4.0551
```

The gap is 4.0551 − 2.6736 = 1.3815 eV.

### Under pressure

At each pressure the cell and the atoms relax to the least enthalpy, E + PV. The cell keeps its atoms and whatever symmetry it has, so a transition that needs a larger or less symmetric one would not show. Space groups are those found within 0.01 Å.

At a target of 1.50 GPa the points were:

```
point 1
DAV:  19    -0.995049187590E+03   -0.20289E-05   -0.11131E-05  6120   0.360E-02
   1 F= -.99504919E+03 E0= -.99504919E+03  d E =-.184791E-26
  in kB       6.20863     5.07729     4.47646     0.18378     0.80505     0.93565
  largest force 1487.2 meV/Å
point 2
DAV:  16    -0.995688301903E+03   -0.14488E-05   -0.16711E-05  6416   0.262E-02
   1 F= -.99568830E+03 E0= -.99568830E+03  d E =-.867629E-23
  in kB       4.53091     3.86234     4.61745    -0.18926    -1.61124    -0.32654
  largest force 560.1 meV/Å
point 3
DAV:  16    -0.995947985981E+03   -0.16200E-05   -0.11781E-05  6192   0.231E-02
   1 F= -.99594799E+03 E0= -.99594799E+03  d E =-.106564E-12
  in kB       2.45640     1.03146     2.28701     0.39046    -2.60995    -0.93361
  largest force 487.2 meV/Å
point 4
DAV:  16    -0.996129803386E+03   -0.25321E-05   -0.21421E-05  6656   0.339E-02
   1 F= -.99612980E+03 E0= -.99612980E+03  d E =-.261761E-88
  in kB       5.53660     2.84284     3.66677     0.24788    -3.47087    -0.49342
  largest force 594.6 meV/Å
point 5
DAV:  16    -0.996158666273E+03   -0.19556E-05   -0.17088E-05  6344   0.250E-02
   1 F= -.99615867E+03 E0= -.99615867E+03  d E =-.425819E-90
  in kB       8.02400     6.50415     7.10563     0.56257    -0.83942    -0.14236
  largest force 518.4 meV/Å
point 6
DAV:  16    -0.996168905375E+03   -0.19955E-05   -0.18823E-05  6472   0.274E-02
   1 F= -.99616891E+03 E0= -.99616891E+03  d E =-.113499E-11
  in kB       7.97479     7.53643     8.44898    -0.16258     3.08807    -3.14535
  largest force 1029.3 meV/Å
point 7
DAV:  15    -0.996229148619E+03   -0.21645E-05   -0.24520E-05  6784   0.335E-02
   1 F= -.99622915E+03 E0= -.99622915E+03  d E =-.149782E-89
  in kB       9.37503     9.42159    10.38855     0.44436     0.70328    -0.18782
  largest force 299.1 meV/Å
point 8
DAV:  14    -0.996269676502E+03   -0.44024E-06   -0.23888E-05  6904   0.418E-02
   1 F= -.99626968E+03 E0= -.99626968E+03  d E =-.171883E-91
  in kB       8.91275     6.87940     7.38049    -0.22212    -1.29231    -0.64555
  largest force 458.1 meV/Å
point 9
DAV:  15    -0.996278741534E+03   -0.10315E-05   -0.15725E-05  6648   0.324E-02
   1 F= -.99627874E+03 E0= -.99627874E+03  d E =-.307034E-89
  in kB       6.66902     5.77359     6.87093     0.60296     0.91858    -1.26743
  largest force 367.9 meV/Å
point 10
DAV:  25    -0.996269680568E+03   -0.87460E-06   -0.18268E-05  7152   0.240E-02
   1 F= -.99626968E+03 E0= -.99626968E+03  d E =-.991046E-21
  in kB       8.86211     6.78335     7.30193    -0.22730    -1.33763    -0.66152
  largest force 452.8 meV/Å
point 11
DAV:  15    -0.996277530984E+03   -0.10808E-05   -0.14861E-05  6328   0.256E-02
   1 F= -.99627753E+03 E0= -.99627753E+03  d E =-.190848E-23
  in kB       7.46428     6.80034     7.51230     0.45838    -0.83699    -0.37949
  largest force 233.8 meV/Å
point 12
DAV:  14    -0.996291876319E+03   -0.20996E-05   -0.22332E-05  6792   0.339E-02
   1 F= -.99629188E+03 E0= -.99629188E+03  d E =-.173846E-21
  in kB       7.96613     8.49123     8.82500     0.33622     0.65553    -0.25164
  largest force 197.1 meV/Å
point 13
DAV:  14    -0.996301434256E+03   -0.17493E-05   -0.13098E-05  6456   0.303E-02
   1 F= -.99630143E+03 E0= -.99630143E+03  d E =-.169043E-19
  in kB       8.62526     9.04316     8.79373    -0.19902     0.31047    -0.11773
  largest force 99.1 meV/Å
point 14
DAV:  35    -0.996301446130E+03    0.10981E-05   -0.29124E-05  8752   0.265E-02
   1 F= -.99630145E+03 E0= -.99630145E+03  d E =-.336159E-22
  in kB       8.52306     8.93539     8.69039    -0.18633     0.23314    -0.13852
  largest force 98.0 meV/Å
point 15
DAV:  15    -0.996267608447E+03   -0.78163E-06   -0.13468E-05  6408   0.289E-02
   1 F= -.99626761E+03 E0= -.99626761E+03  d E =-.734414E-18
  in kB       6.79931     6.45703     7.02867     0.36276    -0.35582     0.06682
  largest force 204.7 meV/Å
point 16
DAV:  14    -0.996300978265E+03   -0.21398E-05   -0.20882E-05  6768   0.309E-02
   1 F= -.99630098E+03 E0= -.99630098E+03  d E =-.702590E-15
  in kB       8.39750     8.49882     8.62417     0.07440     0.05171    -0.11254
  largest force 35.8 meV/Å
point 17
DAV:  12    -0.996298484394E+03   -0.15422E-05   -0.25326E-05  7472   0.425E-02
   1 F= -.99629848E+03 E0= -.99629848E+03  d E =-.943180E-14
  in kB       7.95821     8.10517     8.10960     0.17660    -0.05302    -0.08086
  largest force 46.2 meV/Å
point 18
DAV:  12    -0.996303107629E+03   -0.15406E-05   -0.19162E-05  6936   0.382E-02
   1 F= -.99630311E+03 E0= -.99630311E+03  d E =-.974076E-13
  in kB       8.18704     8.32852     8.36496     0.05284     0.00533    -0.10152
  largest force 14.7 meV/Å
point 19
DAV:  12    -0.996304165315E+03   -0.10674E-05   -0.95083E-06  6464   0.289E-02
   1 F= -.99630417E+03 E0= -.99630417E+03  d E =-.538469E-12
  in kB       8.02422     8.15408     8.13637     0.06504    -0.02850    -0.07410
  largest force 24.2 meV/Å
point 20
DAV:  13    -0.996303377915E+03    0.37016E-06   -0.43197E-06  5560   0.187E-02
   1 F= -.99630338E+03 E0= -.99630338E+03  d E =-.204351E-11
  in kB       8.03761     8.21257     8.18232     0.08367    -0.02622    -0.09761
  largest force 9.5 meV/Å
```

The last point's cell, positions and forces are:

```
  volume of cell :      877.47
      direct lattice vectors                 reciprocal lattice vectors
     8.368350968  0.012703179  0.002178273     0.119582165 -0.059413785  0.022595108
     4.179840925  8.416976949  0.011065653    -0.000168508  0.118952100 -0.046336684
     0.057301108  4.858782755 12.472898392    -0.000020734 -0.000095155  0.080210990

 POSITION                                       TOTAL-FORCE (eV/Angst)
 -----------------------------------------------------------------------------------
      1.16902      1.28856      1.47070        -0.001500      0.000234      0.002516
      2.38317      3.16000      2.86034        -0.002318     -0.001176     -0.002309
      7.62511      7.92875     11.43022         0.000549      0.009355      0.001445
      8.33740      2.11820      3.95104         0.001040     -0.000078      0.001758
      6.41920      9.94468      9.52306         0.001247      0.001671     -0.000822
      8.34522      3.83261      1.63636        -0.002893     -0.003720     -0.002763
      4.20307     11.30776      8.61964        -0.000174      0.000288     -0.000539
     10.05725      9.57653      5.02137        -0.000615      0.001357     -0.003901
      4.04124      9.25836     10.63158         0.003269      0.001195     -0.000478
      5.43986     11.82016     11.14416         0.000916     -0.001014     -0.000299
      5.96144      4.08717      7.75625        -0.000456      0.002038     -0.002032
      3.16324      5.09489      0.82766         0.001888     -0.000686     -0.001592
      9.45823     10.17348      9.42026        -0.000372     -0.000109      0.001354
     10.84692     11.74173     11.05522        -0.000218     -0.001814     -0.001906
      3.08851      3.75831      7.50662         0.002613      0.002340      0.001598
      8.42369     10.64089     11.94636         0.001435      0.000759      0.000476
      2.48074      6.01975      5.67501        -0.003470     -0.000151     -0.000068
      4.19098      4.37388     10.04586        -0.001349     -0.000721     -0.002170
      8.44514      7.04058      4.62439        -0.001930     -0.003036      0.001634
      5.99044      4.62826      0.36991         0.000113      0.000176     -0.000599
      8.38492      5.10470      6.70374         0.002361      0.002400     -0.001191
      9.45233      7.68136      7.22534         0.001485     -0.001828     -0.002792
      6.12009      7.50653      3.15871        -0.001407      0.001439      0.002706
      7.48739      5.53334      9.33694         0.000964     -0.001215      0.000956
      5.41035      6.01206      5.47803        -0.001148      0.002570      0.002941
      6.39110      7.60816      7.36631        -0.000002     -0.000623     -0.002502
     11.54462      7.96736      3.53446         0.000162      0.002344      0.001246
      4.08224      6.43395      8.04928         0.001891      0.001773      0.000549
      6.61024      1.42191      1.26963        -0.001949      0.002017      0.001693
      4.11013      8.56761      6.12348        -0.002400     -0.001657     -0.000945
      4.16036      2.43888      0.28028        -0.002125      0.002484     -0.001483
      1.75570      5.39868      9.07261        -0.001847     -0.001667     -0.002279
      8.41591      8.90369      2.41546         0.001070      0.000912      0.001436
      5.27798      3.06912      2.84941        -0.001656      0.000538      0.000800
     10.14429      8.31320     11.84349        -0.001200      0.001408      0.001547
      6.88889      9.38894      4.79998         0.001067     -0.001850     -0.000282
      5.61029      7.04471     10.18601         0.001304     -0.000343      0.000348
      0.85496      2.56399      2.46461         0.002658      0.001272     -0.002705
     11.65755      9.16186      4.65253        -0.000864     -0.001514     -0.002849
      5.04408     10.65194     10.03732         0.002112     -0.002620     -0.003251
      7.58633      4.45322      8.15852        -0.003184     -0.002962     -0.000078
      9.27558     11.32097     10.58127        -0.001126      0.000877      0.004373
      7.62562      4.25442      0.04529         0.001693     -0.005389      0.004201
      9.27410      6.49444      6.09911         0.000307     -0.001612     -0.002460
      7.49038      8.23392      3.76862         0.000899     -0.000845     -0.000496
      5.01395      7.09956      6.66553         0.005132      0.003399      0.000939
      3.31143      4.94223      8.62627        -0.001171      0.000895      0.003796
      5.05636      1.89071      1.72594         0.001977     -0.002586     -0.000560
      3.35970      8.75185     12.19213        -0.005547     -0.003783      0.000527
      7.92782      9.06945      8.13358         0.002638     -0.003583      0.004005
     11.12191      8.99551      8.28425         0.000539      0.003819     -0.005056
      2.92438      2.41382      6.09237         0.002550     -0.003918      0.004013
      5.90524      2.64278      6.36498        -0.000186      0.001145     -0.002046
      3.17053      6.52485      2.18383        -0.001093     -0.001720      0.003157
      2.41855      4.60214      4.24787         0.000579     -0.002448      0.000849
      6.06011      6.07660      1.77198        -0.000889      0.000939     -0.000832
      5.35819      4.53854      4.16780         0.000667      0.004560     -0.001606
     10.85944     13.18809     12.43899        -0.000967      0.000330      0.002011
      1.73503      6.83865     10.46011        -0.000746     -0.001513      0.002609
      5.36876      8.34536      0.06263        -0.000323      0.001644     -0.002592
 -----------------------------------------------------------------------------------
    total drift:                                0.004128      0.003690     -0.005974
```

The levels, in eV, are:

```
on the mesh  k = -0.3333 0.3333 0.0000  highest filled 3.2039  lowest empty 4.4920
on the mesh  k = 0.0000 0.3333 0.0000  highest filled 3.1404  lowest empty 4.4578
at an edge   k = -0.3333 0.3333 0.0000  highest filled 3.2040  lowest empty 4.4921
at an edge   k = 0.3333 0.0000 0.0000  highest filled 3.1425  lowest empty 4.4697
```

The gap is 4.4578 − 3.2040 = 1.2538 eV.

Together, the points are:

| pressure (GPa) | volume (Å³/atom) | energy (meV/atom) | a, b, c (Å) | space group | gap (eV) | Ag–O (Å) | Au–O (Å) | K–O (Å) | V–O (Å) |
| --- | --- | --- | --- | --- | --- | --- | --- | --- | --- |
| 0.000 | 15.286 | 0.00 | 8.7734, 9.4589, 13.3646 | P1 | 1.381 | 2.3589 | 1.9914 | 2.8556 | 1.7215 |
| 1.491 | 14.625 | 2.96 | 8.3684, 9.3977, 13.3860 | P1 | 1.254 | 2.3461 | 1.9878 | 2.8189 | 1.7199 |

By 1.49 GPa the crystal's lengths have changed by -1.46% on average, and its mean bond lengths by -0.54% for Ag–O, -0.18% for Au–O, -1.29% for K–O and -0.09% for V–O. The columns of bonds follow the same pairs of atoms at every pressure, those that at rest are within 1.2 times an atom's nearest distance and under 1 Å longer than the sum of the covalent radii, or else under 1.1 times that sum, counting only a cation's distances to anions.

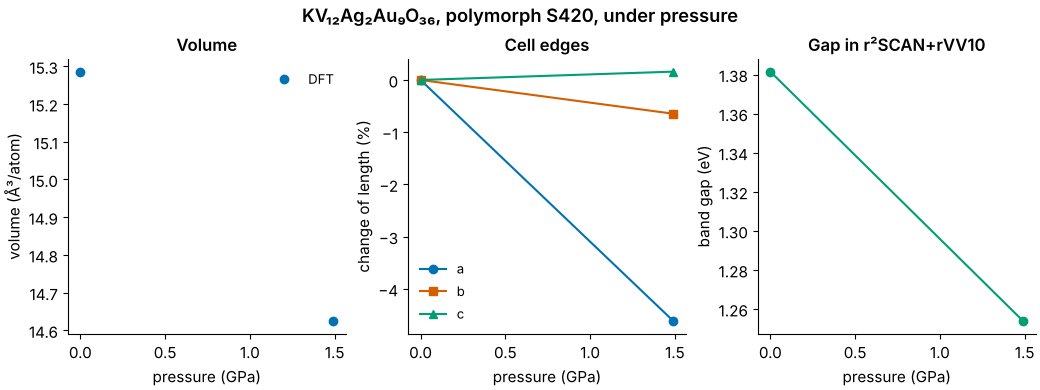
The volume of polymorph S420 against pressure (left), and the change in its cell's edges (middle) and its gap in DFT (right). That is the conventional P1 cell of these runs, whose a, b and c at rest are 8.77, 9.46 and 13.36 Å. At 1.49 GPa the volume is 4.3% smaller than at rest.

### As a strained film

The (0 0 1) planes are the lattice's most widely spaced, with the normal (0.00, 0.00, 1.00), and are the one orientation tried for a film. That plane is stretched or squeezed equally in all directions, as a substrate would hold it, with a positive misfit for a stretch, while the atoms, the thickness and the tilt of the cell's third axis relax. The cell is bulk crystal, with no surface or interface.

At a misfit of -2.0% the points were:

```
point 1
DAV:  47    -0.995756218766E+03    0.28319E-05   -0.23918E-05  8032   0.338E-02
   1 F= -.99575622E+03 E0= -.99575622E+03  d E =-.308103E-80
  in kB      58.57436    60.74977    49.49494    -0.24038    17.57315     0.33702
  largest force 1310.4 meV/Å
point 2
DAV:  13    -0.996301603417E+03   -0.67736E-06   -0.27195E-05  7936   0.411E-02
   1 F= -.99630160E+03 E0= -.99630160E+03  d E =-.525859E-25
  in kB      19.06149    21.17840    13.17148    -0.33265     2.54405     0.16077
  largest force 256.3 meV/Å
point 3
DAV:  14    -0.996410798457E+03   -0.48116E-06   -0.12981E-05  6360   0.300E-02
   1 F= -.99641080E+03 E0= -.99641080E+03  d E =-.211521E-32
  in kB       4.18420     3.57214    -0.21288    -0.21328    -0.38580    -0.12884
  largest force 96.4 meV/Å
point 4
DAV:  14    -0.996431827429E+03    0.50708E-06   -0.15394E-05  6656   0.383E-02
   1 F= -.99643183E+03 E0= -.99643183E+03  d E =-.259681E-53
  in kB      -4.14136    -2.89034    -8.11842    -0.24621    -0.50349    -0.00741
  largest force 131.8 meV/Å
point 5
DAV:  14    -0.996410165200E+03   -0.18463E-05   -0.28591E-05  7056   0.438E-02
   1 F= -.99641017E+03 E0= -.99641017E+03  d E =-.485213E-47
  in kB      -5.87679    -9.25884    -7.83487    -0.33970    -0.03507    -0.00968
  largest force 206.7 meV/Å
point 6
DAV:  14    -0.996442473821E+03   -0.11271E-05   -0.18589E-05  6672   0.313E-02
   1 F= -.99644247E+03 E0= -.99644247E+03  d E =-.121545E-37
  in kB      -2.40587    -3.28816    -6.10887    -0.41989     0.23384     0.02465
  largest force 48.3 meV/Å
point 7
DAV:  11    -0.996444064272E+03   -0.10598E-05   -0.27884E-05  8000   0.460E-02
   1 F= -.99644406E+03 E0= -.99644406E+03  d E =-.867539E-34
  in kB      -2.32909    -3.24795    -6.02437    -0.32990     0.30517    -0.04493
  largest force 84.4 meV/Å
point 8
DAV:  12    -0.996444146598E+03   -0.24194E-05   -0.13593E-05  6384   0.258E-02
   1 F= -.99644415E+03 E0= -.99644415E+03  d E =-.120167E-29
  in kB      -3.27627    -4.46432    -6.88039    -0.37053    -0.05910    -0.01650
  largest force 61.4 meV/Å
point 9
DAV:  12    -0.996445974671E+03   -0.29619E-06   -0.11862E-05  6368   0.243E-02
   1 F= -.99644597E+03 E0= -.99644597E+03  d E =-.188007E-27
  in kB      -2.96667    -3.87091    -6.48795    -0.32660     0.01838    -0.05470
  largest force 19.8 meV/Å
point 10
DAV:  11    -0.996447256676E+03   -0.15819E-05   -0.19183E-05  7184   0.367E-02
   1 F= -.99644726E+03 E0= -.99644726E+03  d E =-.476000E-25
  in kB      -3.31362    -4.11613    -6.66327    -0.37105    -0.10596    -0.02800
  largest force 31.4 meV/Å
point 11
DAV:  11    -0.996447335467E+03   -0.63650E-07   -0.10782E-05  6416   0.346E-02
   1 F= -.99644734E+03 E0= -.99644734E+03  d E =-.267015E-23
  in kB      -3.47307    -4.47394    -6.82860    -0.44937    -0.01395    -0.00182
  largest force 40.8 meV/Å
point 12
DAV:  25    -0.996447259171E+03    0.12642E-05   -0.35412E-06  5440   0.219E-02
   1 F= -.99644726E+03 E0= -.99644726E+03  d E =-.149473E-68
  in kB      -3.21202    -4.03556    -6.56543    -0.37232    -0.12618    -0.02390
  largest force 28.8 meV/Å
point 13
DAV:  12    -0.996448348286E+03   -0.70180E-06   -0.81067E-06  6152   0.263E-02
   1 F= -.99644835E+03 E0= -.99644835E+03  d E =-.673270E-48
  in kB      -3.23601    -4.16837    -6.57695    -0.41620     0.00576    -0.04674
  largest force 13.2 meV/Å
```

The last point's cell, positions and forces are:

```
  volume of cell :      907.34
      direct lattice vectors                 reciprocal lattice vectors
     8.597960269  0.001456309 -0.004381774     0.116328121 -0.060622731  0.021971829
     4.283047148  8.220878675  0.006066251    -0.000043541  0.121697382 -0.044990032
     0.048546863  4.747796359 12.842673174     0.000039710 -0.000078168  0.077894157

 POSITION                                       TOTAL-FORCE (eV/Angst)
 -----------------------------------------------------------------------------------
      1.15231      1.24280      1.52046        -0.002658      0.002352      0.005371
      2.38105      3.12865      2.92297        -0.003781      0.000056     -0.001959
      7.80646      7.72623     11.86898        -0.003088      0.003307      0.002714
      8.56070      2.07562      3.98367        -0.003294     -0.000914      0.001225
      6.54033      9.70411      9.82769        -0.002593      0.001127     -0.002011
      8.60097      3.78648      1.64419        -0.002213      0.001131      0.001091
      4.25016     10.97271      8.92635        -0.002850      0.003168      0.000651
     10.42961      9.34357      5.15278         0.000622     -0.000238     -0.000293
      4.19300      8.99327     11.00804         0.001667     -0.001120      0.000487
      5.47579     11.56633     11.45504         0.003307     -0.004013      0.001003
      6.19404      3.97897      7.97144        -0.000108     -0.002552      0.000299
      3.28922      4.97511      0.79924         0.002286      0.000793      0.001730
      9.63434      9.89882      9.71561         0.000331      0.001613     -0.000650
     11.04604     11.46575     11.36323         0.000071     -0.000727      0.003646
      3.27747      3.70560      7.73035         0.001278     -0.000111     -0.000986
      8.58769     10.42979     12.24604        -0.000882     -0.005116      0.000333
      2.46018      5.90627      5.83555        -0.003703     -0.000028      0.001360
      4.34502      4.31516     10.27288         0.001594      0.000123      0.002842
      8.60780      6.85060      4.81861         0.001366     -0.002058     -0.001799
      6.18388      4.55463      0.45058         0.001344      0.003529      0.001890
      8.66586      4.92757      6.93605        -0.002227     -0.004683      0.001118
      9.64243      7.53590      7.41074        -0.005307      0.000510     -0.003150
      6.28393      7.34709      3.34195         0.006200     -0.004769      0.004769
      7.75207      5.42274      9.53867        -0.002087     -0.007641      0.000158
      5.41846      5.77200      5.70113        -0.002142     -0.000413     -0.002549
      6.55786      7.42826      7.46895        -0.001149     -0.009791      0.003162
     11.88034      7.72156      3.62159        -0.001327      0.001862      0.001417
      4.17249      6.39106      8.27841        -0.002810     -0.000681     -0.004216
      6.72674      1.34599      1.33693        -0.003056     -0.000400      0.000646
      4.29476      8.38247      6.18435         0.005722      0.002855      0.000367
      4.25306      2.32732      0.32394        -0.002840      0.001497      0.004377
      1.85576      5.25934      9.33044         0.004509      0.002254     -0.001834
      8.64461      8.61825      2.50198        -0.001482     -0.001029      0.000885
      5.33541      2.98860      2.89516         0.004001     -0.002642      0.002824
     10.45316      8.08749     12.16995         0.005235     -0.004227      0.006986
      7.21171      9.27124      4.88116        -0.001325     -0.007800      0.000216
      5.83999      6.86852     10.45833         0.000301     -0.001688     -0.001390
      0.85904      2.53106      2.50884         0.007105      0.001343     -0.008033
     12.01645      8.92632      4.72931        -0.002598     -0.000577     -0.003605
      5.14506     10.38083     10.34496         0.002754     -0.006586      0.003935
      7.82093      4.31324      8.38485         0.003086      0.008273     -0.003106
      9.47657     11.05498     10.87436        -0.001147      0.004677     -0.006168
      7.80936      4.19010      0.08158         0.003523     -0.005401      0.002521
      9.48589      6.34191      6.28439         0.004617     -0.003886     -0.002212
      7.70549      8.03519      3.89392        -0.002938      0.009953     -0.002696
      5.13553      6.94142      6.84194         0.003509      0.010039     -0.007839
      3.43063      4.88066      8.87087        -0.006423      0.000027      0.002109
      5.16109      1.79694      1.77569         0.002819      0.000037      0.004664
      3.44661      8.50562     12.54687        -0.007593      0.007549     -0.003462
      8.05815      8.87900      8.37465         0.002712     -0.000159     -0.002475
     11.31048      8.73813      8.56275        -0.001394      0.004537     -0.006178
      3.14432      2.42419      6.25180         0.000146      0.000259      0.001767
      6.15044      2.56316      6.54763         0.002557      0.001962      0.001633
      3.30514      6.34690      2.21661        -0.001910      0.000190      0.001794
      2.42352      4.52964      4.36058        -0.000044     -0.001953      0.000624
      6.22477      5.96108      1.89845        -0.000769      0.002708      0.000327
      5.38535      4.38506      4.29590        -0.000489      0.001079      0.000534
     11.08580     12.85077     12.81321        -0.001656     -0.001938      0.000591
      1.81820      6.65609     10.76462         0.003094      0.002458     -0.002413
      5.41890      8.14248      0.06554         0.002128      0.001873     -0.003040
 -----------------------------------------------------------------------------------
    total drift:                               -0.002794      0.006539     -0.003640
```

The levels, in eV, are:

```
on the mesh  k = -0.3333 0.3333 0.0000  highest filled 2.8147  lowest empty 4.1883
on the mesh  k = 0.3333 0.0000 0.0000  highest filled 2.7486  lowest empty 4.1613
at an edge   k = -0.3333 0.3333 0.0000  highest filled 2.8147  lowest empty 4.1883
at an edge   k = 0.3333 0.0000 0.0000  highest filled 2.7486  lowest empty 4.1614
```

The gap is 4.1613 − 2.8147 = 1.3466 eV.

At a misfit of +2.0% the points were:

```
point 1
DAV:  25    -0.995823835272E+03   -0.51322E-06   -0.58344E-06  5504   0.195E-02
   1 F= -.99582384E+03 E0= -.99582384E+03  d E =-.389901E-28
  in kB     -59.39714   -62.79474   -51.93045     0.21037   -14.85476    -0.26594
  largest force 1121.4 meV/Å
point 2
DAV:  16    -0.996320508911E+03    0.50923E-06   -0.12156E-05  6376   0.228E-02
   1 F= -.99632051E+03 E0= -.99632051E+03  d E =-.861586E-47
  in kB     -26.38455   -30.73825   -22.58897     0.28828    -1.50297    -0.13516
  largest force 166.0 meV/Å
point 3
DAV:  14    -0.996415326053E+03   -0.42203E-06   -0.11482E-05  6256   0.333E-02
   1 F= -.99641533E+03 E0= -.99641533E+03  d E =-.195468E-51
  in kB     -14.93812   -15.56944   -10.58690     0.37485     0.57075     0.06262
  largest force 54.9 meV/Å
point 4
DAV:  14    -0.996447870652E+03   -0.22855E-05   -0.16083E-05  6600   0.359E-02
   1 F= -.99644787E+03 E0= -.99644787E+03  d E =-.817746E-47
  in kB     -11.21426   -10.67394    -7.81049     0.48455    -0.02512     0.00964
  largest force 38.0 meV/Å
point 5
DAV:  12    -0.996449561772E+03   -0.11893E-05   -0.10928E-05  6312   0.252E-02
   1 F= -.99644956E+03 E0= -.99644956E+03  d E =-.139966E-44
  in kB      -9.76865    -8.06071    -5.92175     0.53886    -0.07024     0.02885
  largest force 31.3 meV/Å
point 6
DAV:  11    -0.996450128519E+03   -0.12171E-05   -0.22986E-05  7616   0.427E-02
   1 F= -.99645013E+03 E0= -.99645013E+03  d E =-.192757E-42
  in kB      -9.70195    -8.35637    -6.04009     0.44413     0.12839     0.02474
  largest force 17.9 meV/Å
point 7
DAV:  11    -0.996450516912E+03    0.24808E-05   -0.22811E-05  7728   0.535E-02
   1 F= -.99645052E+03 E0= -.99645052E+03  d E =-.115402E-39
  in kB     -10.19920    -9.01988    -6.80032     0.53802     0.07071     0.02182
  largest force 43.0 meV/Å
point 8
DAV:  13    -0.996450583168E+03    0.42612E-06   -0.34359E-06  5792   0.175E-02
   1 F= -.99645058E+03 E0= -.99645058E+03  d E =-.706834E-38
  in kB      -9.89020    -8.81806    -6.57540     0.48337    -0.05645     0.02234
  largest force 45.2 meV/Å
point 9
DAV:  10    -0.996450595356E+03    0.19943E-06   -0.12441E-05  6656   0.293E-02
   1 F= -.99645060E+03 E0= -.99645060E+03  d E =-.188020E-36
  in kB      -9.94788    -9.05365    -6.73972     0.49985    -0.11870     0.00352
  largest force 31.9 meV/Å
point 10
DAV:   9    -0.996450591062E+03   -0.25416E-05   -0.14849E-05  7080   0.368E-02
   1 F= -.99645059E+03 E0= -.99645059E+03  d E =-.144268E-35
  in kB     -10.03571    -9.03351    -6.76732     0.52107    -0.11907    -0.03105
  largest force 23.8 meV/Å
point 11
DAV:  12    -0.996450131661E+03    0.20691E-06   -0.70302E-06  5936   0.214E-02
   1 F= -.99645013E+03 E0= -.99645013E+03  d E =-.623127E-35
  in kB      -9.91785    -8.40843    -6.19670     0.56264     0.08276    -0.00741
  largest force 48.6 meV/Å
point 12
DAV:  10    -0.996450382240E+03    0.20035E-05   -0.10349E-05  6880   0.377E-02
   1 F= -.99645038E+03 E0= -.99645038E+03  d E =-.716902E-34
  in kB      -9.85178    -8.57207    -6.30304     0.51984    -0.00103     0.04291
  largest force 17.1 meV/Å
```

The last point's cell, positions and forces are:

```
  volume of cell :      926.16
      direct lattice vectors                 reciprocal lattice vectors
     8.948895621  0.001518545  0.005949742     0.111740205 -0.058186101  0.023013715
     4.457868630  8.556420189 -0.011229122     0.000011705  0.116802979 -0.047417266
     0.065716377  4.907451505 12.088544301    -0.000054985  0.000137137  0.082667573

 POSITION                                       TOTAL-FORCE (eV/Angst)
 -----------------------------------------------------------------------------------
      1.14374      1.32891      1.39951        -0.000684      0.000350      0.000489
      2.43799      3.22701      2.75475        -0.001104      0.002019      0.000338
      8.28325      8.13185     11.01467         0.001941     -0.001583     -0.001857
      9.01745      2.08484      3.89778        -0.003662      0.000969     -0.000257
      6.75845     10.14630      9.17258         0.002005      0.001131     -0.001906
      8.89752      3.84966      1.63138        -0.000229      0.000523      0.001078
      4.52412     11.52795      8.26142         0.000897     -0.001361     -0.002305
     10.94259      9.70383      4.81832         0.002331     -0.002658      0.000193
      4.28798      9.34438     10.14483         0.001832      0.000757     -0.000023
      5.54476     11.87251     10.85411         0.000843      0.001438      0.000585
      6.52769      4.13451      7.52163        -0.000962     -0.002575     -0.001080
      3.57986      5.11665      0.74838         0.001459      0.001535      0.001669
      9.95335     10.33832      9.05841         0.001716      0.000680     -0.001725
     11.45988     11.83623     10.69618         0.000702      0.001034      0.000803
      3.54786      3.93313      7.21115         0.003389      0.003055     -0.001579
      9.03306     10.78004     11.62505        -0.000177      0.002015     -0.000293
      2.49072      6.16656      5.50478        -0.001353      0.001415     -0.000346
      4.49073      4.40083      9.78953         0.001070      0.000299     -0.000225
      9.05501      7.19269      4.40972        -0.001717     -0.001399      0.000085
      6.52752      4.68454      0.36437        -0.000257      0.000910      0.002539
      8.94133      5.24374      6.46777         0.002171      0.001215     -0.001082
      9.96067      7.82399      7.03516        -0.006057      0.000018     -0.000971
      6.61714      7.64289      3.09130         0.000362      0.002385      0.001202
      8.11043      5.55367      9.11122         0.001525     -0.000089      0.001132
      5.50694      6.08117      5.31156        -0.001061      0.001935      0.000314
      6.73721      7.67100      7.11024        -0.000365      0.000266     -0.000969
      3.55384      8.07536      3.36864         0.001990      0.002230     -0.000180
      4.39276      6.55519      7.91887        -0.001571      0.001143     -0.002143
      6.92476      1.42457      1.22567        -0.000143      0.003277      0.001176
      4.36230      8.66481      5.99349         0.000228      0.002039     -0.001029
      4.50898      2.49583      0.15689         0.000324     -0.000654      0.000986
      1.98750      5.39235      8.82255         0.000447     -0.003011     -0.001382
      8.90966      9.04369      2.20437         0.001241     -0.002387     -0.000550
      5.45647      3.05614      2.76578        -0.002752     -0.001398     -0.000425
      2.01291      8.39501     11.49248        -0.000748     -0.001351     -0.001083
      7.57148      9.56033      4.64459         0.001792      0.001886     -0.001094
      6.17876      7.15787      9.89791         0.001428     -0.000042     -0.000739
      0.90307      2.61203      2.40548         0.001518     -0.000861      0.000142
     12.55031      9.26950      4.50463        -0.000416      0.001768      0.001286
      5.32188     10.77002      9.63973        -0.003113     -0.001039      0.000773
      8.15662      4.50891      7.89452        -0.000859     -0.000258      0.001824
      9.86598     11.47062     10.24714        -0.001294     -0.000985      0.001978
      8.17594      4.35772      0.06923         0.002033     -0.002940     -0.000640
      9.85684      6.62991      5.89733         0.001198     -0.002816      0.001328
      8.03991      8.36568      3.59434        -0.000590     -0.001087      0.001647
      5.29342      7.20791      6.50722        -0.002676     -0.000697      0.001673
      3.59229      5.04578      8.41783        -0.001545     -0.001813      0.000043
      5.34645      1.88625      1.61654         0.000040      0.003328      0.000991
      3.62889      8.82179     11.72146        -0.000059      0.000147     -0.001454
      8.32064      9.14146      7.90870         0.000695     -0.001027     -0.000030
     11.66488      9.02805      8.11474        -0.004395     -0.014811      0.007385
      3.39446      2.50705      5.87659         0.010514      0.008109     -0.007132
      6.46585      2.66004      6.15673         0.000168     -0.009903      0.004860
      3.59194      6.59053      2.06848        -0.002014      0.002211     -0.000269
      2.48963      4.70873      4.10943        -0.004107      0.003314      0.000543
      6.53435      6.16189      1.74526         0.001957      0.001899      0.000627
      5.48446      4.56884      4.04207        -0.002988     -0.001043     -0.002512
     11.51345     13.31554     12.05450         0.002730      0.005076      0.001583
      1.94032      6.87344     10.17580        -0.002830     -0.005805     -0.002123
      5.51492      8.42969      0.07081        -0.000819      0.003215     -0.001865
 -----------------------------------------------------------------------------------
    total drift:                                0.001604      0.013270     -0.001061
```

The levels, in eV, are:

```
on the mesh  k = -0.3333 0.3333 0.0000  highest filled 2.5421  lowest empty 3.9824
on the mesh  k = 0.3333 0.0000 0.0000  highest filled 2.5161  lowest empty 3.9659
at an edge   k = -0.3333 0.3333 0.0000  highest filled 2.5421  lowest empty 3.9823
at an edge   k = 0.3333 0.0000 0.0000  highest filled 2.5161  lowest empty 3.9658
```

The gap is 3.9658 − 2.5421 = 1.4237 eV.

The stress that the unstrained cell keeps does work on any strain, which would favour one sign. So the strain energy is the energy less V₀ σ₀:ε, where ε is the whole strain of the relaxed cell. Together, the points are:

| misfit (%) | energy (meV/atom) | strain energy (meV/atom) | from the elastic tensor (meV/atom) | mean tension in the plane (GPa) | strain along the normal (%) | space group | gap (eV) |
| --- | --- | --- | --- | --- | --- | --- | --- |
| -2.0 | 0.54 | 0.52 | 0.55 | -0.282 | 3.01 | P1 | 1.347 |
| 0.0 | 0.00 | 0.00 | 0.00 | 0.000 | 0.00 | P1 | 1.381 |
| 2.0 | 0.51 | 0.53 | 0.55 | 0.282 | -2.94 | P1 | 1.424 |

The elastic tensor gives this plane a biaxial modulus M of 14.3 GPa, an energy of M e² per volume, and a strain along the normal of -1.51 e. The strain energies depart from that as the response stops being linear.

A strain can split a band edge or change which band it is, so the gap's slope is given for each side, from the unstrained point and the nearest other. For each 1% by which the misfit rises it is +17 meV when squeezed and +21 meV when stretched.

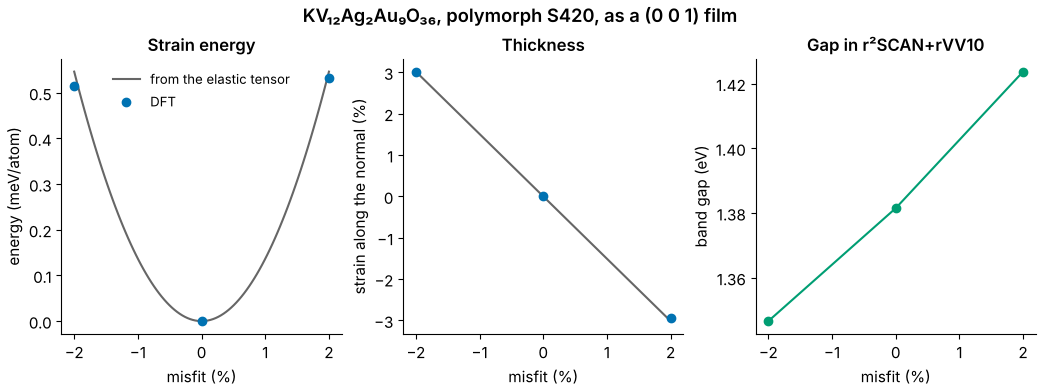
The strain energy of polymorph S420 when its (0 0 1) plane is stretched or squeezed equally in all directions (left), and its strain along the normal (middle) and its gap in DFT (right). The grey lines are what the elastic tensor predicts.

Too few pressures are left for a fit.

### Runs that are left out

The relaxation at 4 GPa is left out, since its atoms were still moving when it stopped, with a force of 366 meV/Å. By then one Ag–O contact had come from 2.95 Å at rest to a bond's 2.58, so the structure was rearranging. Its last point was:

```
DAV:  15    -0.995339027776E+03    0.14484E-05   -0.22294E-05  7328   0.467E-02
   1 F= -.99533903E+03 E0= -.99533903E+03  d E =-.209609E-50
  in kB      34.08546    34.48416    35.06179    -1.33276    -0.50410     0.95647
```

The last point's cell, positions and forces are:

```
  volume of cell :      819.41
      direct lattice vectors                 reciprocal lattice vectors
     7.869351525  0.195263021 -0.107411177     0.128965775 -0.062458884  0.024961141
     4.124561904  8.517612701  0.002935015    -0.003603959  0.119165303 -0.047408882
    -0.010976898  4.936244883 12.408406529     0.001117222 -0.000568851  0.080817811

 POSITION                                       TOTAL-FORCE (eV/Angst)
 -----------------------------------------------------------------------------------
      1.18312      1.39616      1.14858         0.045671     -0.043496     -0.133977
      2.37590      2.96029      2.80527         0.076678     -0.005417      0.054150
      7.05339      8.18395     11.42566        -0.021795     -0.141034     -0.135608
      7.86962      2.14040      3.70876        -0.023764     -0.066413      0.031797
      6.13585      9.96511      9.36378         0.045341     -0.045723     -0.005248
      7.89699      4.08891      1.57954         0.005124      0.056507      0.054698
      3.97864     11.38869      8.47551        -0.006653      0.044058     -0.037169
      9.49886     10.00172      4.82759         0.061419     -0.103329      0.001448
      3.85831      9.50504     10.60077        -0.041944     -0.002797      0.041148
      5.49001     12.08557     10.79118         0.070940      0.290856      0.092705
      5.30894      4.40335      7.56960        -0.005117     -0.034883     -0.020424
      2.85793      5.12102      0.96313        -0.040298      0.020427      0.148856
      9.08575     10.64077      9.33707        -0.053429     -0.056111     -0.136707
     10.43447     12.06478     11.10173         0.042620      0.031251     -0.028804
      2.66158      3.67230      7.64027         0.052473     -0.078542      0.126960
      7.92814     10.97777     11.82132        -0.049016     -0.067531      0.085453
      2.50343      5.71230      5.70535        -0.049795      0.044308      0.053160
      3.94043      4.69061      9.98124         0.030500     -0.003119     -0.019221
      8.11555      7.04544      4.28554         0.055289     -0.221576     -0.029664
      5.56087      4.94427      0.29327        -0.016427     -0.005530      0.028535
      7.80846      5.30198      6.54331         0.001524      0.024903     -0.006357
      9.08204      7.86991      6.78081        -0.042327      0.112536      0.034057
      5.75651      7.87815      3.00079        -0.099601      0.024303     -0.085831
      6.98724      5.62832      9.21740        -0.040688     -0.086158     -0.026351
      5.36216      6.37166      5.31261        -0.008827      0.022409     -0.055596
      6.24095      7.73311      7.41998         0.038575      0.024064      0.030281
     10.82132      8.08413      3.63466         0.037422      0.081230      0.109136
      3.88820      6.61678      7.88945        -0.007324      0.002451      0.004424
      6.34457      1.56642      1.37341         0.003875      0.048194     -0.014979
      4.00274      8.81215      6.18254        -0.021803      0.060194     -0.108476
      3.97987      2.56112      0.24699         0.064532     -0.003801      0.021714
      1.68234      5.68201      8.89105        -0.070140      0.091152     -0.006480
      8.10285      9.19486      2.42513         0.067450      0.049067     -0.013252
      5.09283      3.38341      2.74584        -0.004326     -0.038292     -0.026871
      9.49458      8.73993     11.55539         0.027162      0.002946      0.052332
      6.63330      9.35990      4.93216         0.031737     -0.004946      0.118703
      5.19953      7.18468     10.12176        -0.005206      0.004142      0.002235
      0.83116      2.47761      2.33009        -0.105937      0.036113      0.073135
     11.06322      9.42929      4.54450        -0.052533      0.014457     -0.046024
      4.87648     10.82565      9.91247        -0.054172     -0.321003     -0.166731
      6.98346      4.64167      7.95981         0.055093      0.120469      0.089859
      8.86636     11.70953     10.55098         0.004952      0.008159     -0.018314
      7.19657      4.50926     -0.00360         0.045432      0.156973     -0.007358
      8.82259      6.56364      5.83945         0.149731     -0.091813      0.086387
      7.17839      8.40428      3.69577        -0.066491      0.141449      0.024190
      4.90191      7.29909      6.61482        -0.023303      0.033652      0.069850
      3.16631      5.04876      8.42345        -0.055804     -0.168517     -0.125735
      4.79136      2.09908      1.76612        -0.069334     -0.054442      0.022770
      3.17409      9.00500     12.15828         0.012371     -0.009155     -0.168185
      7.84478      9.03215      8.28086        -0.000324      0.008359      0.029987
     10.60500      9.34307      8.09631         0.003365     -0.002481     -0.014163
      6.69530     10.77855      6.28057        -0.006050      0.149815      0.031212
      5.36461      2.95156      6.17170        -0.040628      0.008606      0.018430
      2.88299      6.47704      2.38292        -0.014914      0.028033     -0.051115
      2.39572      4.32191      4.26583         0.013024      0.018314     -0.023003
      5.69216      6.44354      1.63157        -0.010063     -0.044906     -0.004662
      5.24977      4.88832      4.01884         0.008620     -0.034764      0.007093
     10.43581      8.57061      0.07386         0.004283     -0.012933     -0.043702
      1.60402      7.13452     10.23995         0.035151     -0.014572      0.014359
      1.28462      4.98090     12.14253         0.017677      0.003890      0.000945
 -----------------------------------------------------------------------------------
    total drift:                                0.005372     -0.000597      0.002577
```

The relaxation at 7 GPa is left out, since its atoms were still moving when it stopped, with a force of 129 meV/Å. By then one Ag–O contact had come from 2.95 Å at rest to a bond's 2.51, so the structure was rearranging. Its last point was:

```
DAV:  13    -0.992062243561E+03   -0.20288E-05   -0.19704E-05  6848   0.322E-02
   1 F= -.99206224E+03 E0= -.99206224E+03  d E =-.297261E-60
  in kB      61.91187    62.26858    60.89423    -0.17137    -0.18715     0.13178
```

The last point's cell, positions and forces are:

```
  volume of cell :      731.90
      direct lattice vectors                 reciprocal lattice vectors
     7.318744497 -0.270049780  0.296089506     0.133822773 -0.055851269  0.018584552
     3.376258218  8.165675473  0.228313318     0.006463258  0.121168426 -0.049246695
     0.364945046  4.911349718 12.131966526    -0.003387676 -0.000917196  0.082900079

 POSITION                                       TOTAL-FORCE (eV/Angst)
 -----------------------------------------------------------------------------------
      1.19107      1.30856      1.86086        -0.021644      0.000115      0.005620
      2.37582      3.56327      2.47998        -0.033671     -0.021239     -0.029447
      6.53467      8.05309     11.08252         0.002289      0.003917     -0.014179
      7.44040      2.20042      4.48542         0.002360     -0.012077     -0.014187
      6.08743     10.24647      9.60061         0.026224     -0.049405     -0.006029
      7.10467      3.55545      2.08547        -0.016518      0.002658     -0.026650
      3.78604     11.08288      8.59384         0.023006     -0.035206      0.028077
      8.51505      8.68721      5.75199         0.042853     -0.020943     -0.020712
      3.75796      9.11911     10.70180         0.001588     -0.000662      0.005491
      4.85074     11.61682     11.40429         0.020798     -0.031067     -0.024606
      5.28440      3.59814      8.05010        -0.016791     -0.010511      0.002893
      2.22064      5.39000      0.69384         0.002331     -0.014507     -0.025946
      8.48948      9.45639      9.68322        -0.015295      0.049752     -0.006824
      9.63387     11.47838     10.81336        -0.028154      0.011426     -0.043474
      2.69746      3.80730      7.17463        -0.016789      0.001986      0.015348
      7.46264     10.36801     12.03677        -0.008759     -0.005417      0.013906
      2.39837      6.21944      5.53795        -0.009176     -0.017968      0.004055
      3.81016      4.33218      9.91904        -0.019699      0.021488     -0.042382
      7.45960      6.66394      4.59944         0.023840     -0.001574      0.024066
      4.81536      4.34407      0.88530         0.007478      0.014415     -0.013690
      7.46942      4.82456      6.77862        -0.003375     -0.001469      0.008631
      8.42494      7.18359      7.77932        -0.004112     -0.042016     -0.000575
      4.82713      6.93371      4.03010         0.019265     -0.001178      0.021704
      6.43689      5.64572      9.12134        -0.002616     -0.005113     -0.007806
      4.93269      5.07834      5.78205        -0.016248      0.001286      0.021651
      6.06119      7.19814      6.66757        -0.008448     -0.004194      0.004304
      9.81791      7.99673      3.65186         0.027227     -0.036868     -0.003944
      3.79096      6.33617      7.87377        -0.000924      0.000225     -0.014393
      6.01830      1.50879      0.93315        -0.000253     -0.029335      0.014838
      3.78924      8.35535      6.00646         0.022608     -0.021522      0.013792
      3.42663      2.18741      0.54815         0.013848     -0.011606     -0.008870
      1.47284      5.21981      8.99463        -0.013050     -0.006256      0.011346
      7.07943      8.02191      2.27158        -0.005008     -0.000261      0.014442
      4.76257      2.23795      3.08063         0.024364     -0.019039     -0.003810
      8.87498      7.89973     12.10482         0.009712      0.001424     -0.003154
      6.04473      9.18886      4.61773         0.011398     -0.007766      0.002129
      4.60598      6.77480     10.27892         0.003570      0.003500      0.000837
      0.85038      2.75735      2.58122         0.072491      0.005184      0.039072
     10.09236      8.77019      5.07856        -0.097300      0.081067     -0.022069
      4.53325     10.62579     10.12294        -0.046048      0.082533     -0.014850
      6.86270      4.29493      8.34825         0.009649      0.025760      0.002132
      8.06520     10.84843     10.43272         0.052332     -0.060922      0.025430
      6.42908      3.88665      0.35456         0.006103      0.006745      0.038901
      8.12266      6.42743      6.36232         0.000652      0.037895     -0.017033
      6.35981      7.73959      3.87784        -0.037041      0.006466     -0.013733
      4.54116      6.62045      6.22653        -0.003344      0.017047     -0.012303
      3.04805      4.81255      8.43114         0.025544      0.013364     -0.009098
      4.48216      1.43120      1.67665        -0.036144      0.051290      0.026818
      2.70601      3.88993      0.21407        -0.000826      0.027599      0.028057
      6.44592      8.61028      8.27136         0.009144     -0.002778     -0.002483
      2.92496      8.74634      8.25209        -0.005077     -0.005837     -0.011854
      2.57114      2.39334      5.81680         0.010036      0.011133      0.008207
      8.62717     10.24255      6.99619         0.005221      0.007848      0.008120
      9.61085      6.54529      2.33129         0.000643      0.007279      0.013065
      2.30981      4.85992      4.03642        -0.003930     -0.012493      0.011502
      4.88756      5.65746      2.43418         0.006161      0.007766      0.010756
      4.90432      3.67826      4.41596        -0.002061      0.000885      0.003307
      6.31329      4.84853     11.84505         0.003214     -0.005895     -0.011282
      1.44595      6.70179     10.39364        -0.009480      0.009495     -0.002611
      4.65870      8.07266      0.68259        -0.004169     -0.016428     -0.000500
 -----------------------------------------------------------------------------------
    total drift:                               -0.004680      0.008948     -0.004119
```

### How far to trust it

These runs follow this polymorph alone, in its own cell and symmetry, so they would miss most transitions. These gaps are those of r²SCAN+rVV10, which are usually too small, so their changes mean more than their sizes.

## Ideal strength of KV12Ag2Au9O36, polymorph S420

The ideal strength is the highest stress that a perfect crystal bears before it gives way. A real one fails at its flaws far sooner, but the ideal strength sets the limit, and shows which bonds go first and whether shear or tension is the easier way to fail.

The settings and the unstrained structure are those of the elastic constants: VASP with plane waves up to 600 eV and r²SCAN+rVV10, in a cell of 60 atoms with a 3×3×2 k-mesh. There is no spin polarisation or spin–orbit coupling. A load is applied in steps, each to the last one's relaxed cell. One strain is imposed, and the other five and the atoms relax until those stresses match the unstrained cell's, to forces under 10 meV/Å, or 20 after eight points. A relaxation starts from a guess in the open learned potential PET-OMat, where that stays near the start. That guess could break a bond too soon, so where the stress falls by over 3% straight after its highest, the step is done again without it. A load ends once its stress has fallen by about 2% from its highest, or after twelve steps, or at a step that doesn't settle. So only the first peak is found, which may be a slip or a change of structure rather than a fracture. The first pull is across the most widely spaced planes. The shear slides the most widely spaced planes along their shortest repeat, in one sense only. The cell keeps whatever symmetry the load leaves it, so a weaker way of failing that breaks that symmetry, or needs a larger cell, would be missed. The numbers of k-points and of points in the Fourier grids stay as they were, so along a stretch the k-mesh gets finer and the grids coarser.

For each point the listings have VASP's last cycle, its energy in eV and its stress, and then the largest force. The stress is in kbar, in the order xx, yy, zz, xy, yz, zx, and is positive in compression. In the tables it is multiplied by −0.1 and resolved on the load. It is the true stress, and the strain is the engineering one. Normal stresses first have the finite basis's offset taken off, which is 0.651 GPa, with tension positive, times the unstrained volume over the cell's own. The unstrained cell keeps a stress of 0.001 -0.013 0.001 0.001 -0.002 -0.001 GPa, with tension positive and in the order xx, yy, zz, yz, xz, xy. Indices are the conventional cell's, and Cartesian directions refer to the frame that has x along a and y in the plane of a and b. The unstrained cell's last point was:

```
DAV:  14    -0.996480788708E+03   -0.11816E-07   -0.18226E-07  4264   0.312E-03
   1 F= -.99648079E+03 E0= -.99648079E+03  d E =-.159175E-39
  in kB      -6.52379    -6.38229    -6.51804     0.01475    -0.01130     0.01972
```

Gaps are followed on the k-mesh alone, whose points are in the calculated cell's reciprocal vectors, so the true one may be smaller.

The levels, in eV, are:

```
on the mesh  k = -0.3333 0.3333 0.0000  highest filled 2.6735  lowest empty 4.0764
on the mesh  k = 0.3333 0.0000 0.0000  highest filled 2.6233  lowest empty 4.0551
```

The gap is 4.0551 − 2.6735 = 1.3816 eV.

### The pull across (0 0 1)

In Cartesian axes the pull is along (0.00, 0.00, 1.00). Each step adds a strain of 4% to the last cell.

Step 1:

```
point 1
DAV:  23    -0.995559651267E+03   -0.20021E-05   -0.28412E-05  8808   0.250E-02
   1 F= -.99555965E+03 E0= -.99555965E+03  d E =-.202158E-31
  in kB     -35.75377   -66.07097   -84.24486     0.19327   -22.32787    -1.08714
  largest force 1535.5 meV/Å
point 2
DAV:  13    -0.996203233307E+03   -0.23000E-05   -0.29242E-05  8816   0.499E-02
   1 F= -.99620323E+03 E0= -.99620323E+03  d E =-.124468E-50
  in kB     -17.48460   -29.39752   -44.37132    -0.08258    -4.96427    -0.56233
  largest force 248.0 meV/Å
point 3
DAV:  14    -0.996374873986E+03    0.21870E-05   -0.10276E-05  6304   0.341E-02
   1 F= -.99637487E+03 E0= -.99637487E+03  d E =-.152968E-47
  in kB      -8.94502   -12.59332   -22.30571    -0.16195     0.73155    -0.23774
  largest force 91.7 meV/Å
point 4
DAV:  14    -0.996438463580E+03   -0.88895E-06   -0.22649E-05  7144   0.441E-02
   1 F= -.99643846E+03 E0= -.99643846E+03  d E =-.227002E-32
  in kB      -7.29020    -7.65502   -12.64503    -0.19265     0.27422    -0.10677
  largest force 52.2 meV/Å
point 5
DAV:  14    -0.996443342829E+03   -0.84749E-06   -0.73152E-06  5952   0.327E-02
   1 F= -.99644334E+03 E0= -.99644334E+03  d E =-.729320E-28
  in kB      -6.39049    -6.08877    -9.74280    -0.10573     0.24468     0.03670
  largest force 36.1 meV/Å
point 6
DAV:  12    -0.996443897221E+03   -0.21069E-05   -0.17176E-05  7152   0.336E-02
   1 F= -.99644390E+03 E0= -.99644390E+03  d E =-.112596E-24
  in kB      -6.61422    -6.42284    -9.53155     0.00683     0.07496     0.04551
  largest force 48.5 meV/Å
point 7
DAV:  12    -0.996444100691E+03   -0.19026E-05   -0.21995E-05  7672   0.312E-02
   1 F= -.99644410E+03 E0= -.99644410E+03  d E =-.428100E-23
  in kB      -6.31501    -6.33743    -9.66267    -0.05690    -0.04528    -0.02025
  largest force 47.1 meV/Å
point 8
DAV:  34    -0.996444099028E+03    0.73313E-06   -0.37490E-06  4960   0.172E-02
   1 F= -.99644410E+03 E0= -.99644410E+03  d E =-.122637E-50
  in kB      -6.49723    -6.42563    -9.76736    -0.04832     0.12430    -0.01639
  largest force 13.4 meV/Å
point 9
DAV:  12    -0.996444488601E+03   -0.56712E-06   -0.53242E-06  5984   0.240E-02
   1 F= -.99644449E+03 E0= -.99644449E+03  d E =-.203097E-37
  in kB      -6.29628    -6.38837    -9.62716    -0.05392    -0.17472    -0.01868
  largest force 11.7 meV/Å
point 10
DAV:  10    -0.996444579929E+03   -0.72776E-06   -0.14024E-05  6664   0.346E-02
   1 F= -.99644458E+03 E0= -.99644458E+03  d E =-.101399E-34
  in kB      -6.34059    -6.48718    -9.71108    -0.02607    -0.13422     0.00977
  largest force 14.5 meV/Å
```

The last point's cell, positions and forces are:

```
  volume of cell :      916.27
      direct lattice vectors                 reciprocal lattice vectors
     8.700512646 -0.031588127 -0.020997313     0.114767798 -0.060899995  0.022021643
     4.302598687  8.109490770  0.003095474     0.000339365  0.123149291 -0.044643975
     0.006293048  4.701518573 12.969069520     0.000185732 -0.000127992  0.077152843

 POSITION                                       TOTAL-FORCE (eV/Angst)
 -----------------------------------------------------------------------------------
      1.10621      1.21700      1.53570        -0.000704      0.002322     -0.004331
      2.37179      3.08950      2.94053        -0.004197      0.005592      0.000677
      7.83952      7.60940     12.01419        -0.000730      0.000180     -0.003857
      8.63285      2.04976      3.97558        -0.000265     -0.001111     -0.001206
      6.54153      9.57019      9.90612         0.001286      0.002326     -0.001679
      8.71282      3.75194      1.62968        -0.003908     -0.000769     -0.000036
      4.20663     10.79879      9.03951        -0.001845     -0.000084      0.003833
     10.54873      9.18494      5.18537         0.005526      0.005396      0.000840
      4.22166      8.85018     11.14105         0.004264     -0.002047     -0.000628
      5.46706     11.42411     11.55194        -0.000904      0.001476      0.002530
      6.26317      3.90910      8.03172         0.001025      0.001251      0.001475
      3.34383      4.90638      0.78759        -0.005191      0.000583     -0.001880
      9.66112      9.74746      9.80841        -0.000384      0.002077     -0.000933
     11.08304     11.30379     11.46609        -0.001333      0.005615     -0.000886
      3.32200      3.67104      7.80139         0.000161      0.001122     -0.000465
      8.59972     10.31003     12.33081         0.003626      0.001307      0.000391
      2.42247      5.84441      5.88272        -0.000875      0.002323      0.003652
      4.38730      4.28641     10.33797        -0.003480      0.000279      0.000131
      8.64321      6.71133      4.87316         0.002216      0.001626     -0.001834
      6.25379      4.48386      0.47569        -0.000045      0.001816     -0.000861
      8.76050      4.80614      7.00426         0.001161     -0.000646     -0.001759
      9.69093      7.42639      7.45576        -0.001523      0.002006     -0.001442
      6.32322      7.24858      3.39774         0.003155     -0.000468     -0.001639
      7.83799      5.34466      9.59511         0.004890      0.007209     -0.003436
      5.38440      5.66535      5.77354         0.000834      0.002351     -0.002754
      6.59370      7.32040      7.50463        -0.002140      0.000089      0.002139
     12.00401      7.57417      3.63790        -0.002721      0.000398      0.001007
      4.17118      6.35887      8.34223        -0.000298      0.001523     -0.000205
      6.77187      1.30451      1.35715        -0.003102     -0.002207     -0.001903
      4.34954      8.30217      6.19625         0.001683      0.002191     -0.001681
      4.27412      2.25453      0.34945        -0.000850      0.000542      0.000325
      1.86520      5.18932      9.41156         0.000284      0.003699      0.002487
      8.71919      8.44505      2.52848        -0.002634      0.001803      0.001617
      5.35433      2.93235      2.91644         0.000876     -0.000607     -0.000428
     10.54670      7.95179     12.26623        -0.000954     -0.004677     -0.006234
      7.32635      9.16828      4.90481         0.001131     -0.004818      0.000144
      5.90625      6.76764     10.52907         0.000952      0.000793      0.001153
      9.54307      2.48464      2.49766         0.003708     -0.004038      0.002793
     12.13490      8.78527      4.73979         0.000803     -0.006463      0.001870
      5.14584     10.23369     10.44345        -0.002733     -0.002643     -0.000915
      7.89169      4.22277      8.45198        -0.006183     -0.004744      0.002126
      9.51355     10.90962     10.96318        -0.002948     -0.006709      0.003563
      7.87683      4.13196      0.08513         0.001110     -0.000774      0.009280
      9.55087      6.22843      6.33109        -0.005392     -0.010044     -0.007650
      7.76896      7.90456      3.93168        -0.002921     -0.002095      0.001927
      5.15299      6.86458      6.89436         0.000246     -0.006257      0.000235
      3.44726      4.84329      8.94721         0.004628     -0.005858     -0.000301
      5.20081      1.73903      1.79505         0.002579      0.000183      0.005986
      3.44191      8.38194     12.66971         0.008363      0.006391      0.009975
      8.08677      8.75892      8.44371         0.002917     -0.001046     -0.000168
     11.34857      8.59524      8.64923         0.002635      0.007085     -0.011789
      3.21802      2.41361      6.30019        -0.001755     -0.002104      0.000207
      6.23013      2.50410      6.59556        -0.000054     -0.002004      0.003921
      3.34644      6.25600      2.22677        -0.003993     -0.000481      0.000941
      2.40604      4.47973      4.39366         0.000640     -0.002119      0.001405
      6.27595      5.87788      1.93575        -0.003041      0.001170     -0.002733
      5.37570      4.30509      4.34170         0.004001     -0.000051     -0.001647
     11.12345     12.66817     12.93765         0.000053      0.000798     -0.002476
      1.81683      6.57051     10.86135        -0.000420     -0.002209      0.001311
      5.41576      8.02299      0.05888         0.002770      0.003552     -0.000188
 -----------------------------------------------------------------------------------
    total drift:                               -0.005976     -0.007057     -0.001060
```

The levels, in eV, are:

```
on the mesh  k = -0.3333 0.3333 0.0000  highest filled 2.6967  lowest empty 4.1033
on the mesh  k = 0.3333 0.0000 0.0000  highest filled 2.6318  lowest empty 4.0790
```

The gap is 4.0790 − 2.6967 = 1.3823 eV.

Step 2:

```
point 1
DAV:  17    -0.995423799876E+03   -0.54672E-07   -0.16121E-05  7056   0.295E-02
   1 F= -.99542380E+03 E0= -.99542380E+03  d E =-.736132E-41
  in kB     -36.47104   -65.99340   -89.64564     0.15392   -22.52620    -1.02716
  largest force 1449.2 meV/Å
point 2
DAV:  14    -0.996060845745E+03    0.42423E-06   -0.85708E-06  6120   0.342E-02
   1 F= -.99606085E+03 E0= -.99606085E+03  d E =-.342260E-48
  in kB     -18.40103   -29.94209   -51.22229    -0.01104    -5.55884    -0.58870
  largest force 236.8 meV/Å
point 3
DAV:  14    -0.996235566641E+03    0.21835E-05   -0.93662E-06  6208   0.331E-02
   1 F= -.99623557E+03 E0= -.99623557E+03  d E =-.118335E-38
  in kB      -9.53357   -13.40778   -29.39674    -0.12966     0.35307    -0.32686
  largest force 88.4 meV/Å
point 4
DAV:  14    -0.996303951442E+03    0.18186E-06   -0.25592E-05  7448   0.448E-02
   1 F= -.99630395E+03 E0= -.99630395E+03  d E =-.429654E-27
  in kB      -7.39049    -7.89139   -18.80771    -0.17318     0.40258    -0.22058
  largest force 67.9 meV/Å
point 5
DAV:  13    -0.996309403273E+03   -0.24691E-05   -0.18522E-05  6784   0.334E-02
   1 F= -.99630940E+03 E0= -.99630940E+03  d E =-.208161E-23
  in kB      -6.23004    -5.87631   -15.86241    -0.06448     0.12774     0.09182
  largest force 44.5 meV/Å
point 6
DAV:  13    -0.996310509595E+03   -0.11887E-06   -0.10209E-05  6520   0.274E-02
   1 F= -.99631051E+03 E0= -.99631051E+03  d E =-.104053E-19
  in kB      -6.64705    -6.36722   -15.92304    -0.05439     0.05401     0.00434
  largest force 44.5 meV/Å
point 7
DAV:  12    -0.996311630496E+03    0.12767E-05   -0.20029E-05  7680   0.335E-02
   1 F= -.99631163E+03 E0= -.99631163E+03  d E =-.112992E-18
  in kB      -6.57837    -6.64429   -16.22228    -0.02627    -0.00673     0.01285
  largest force 12.9 meV/Å
point 8
DAV:  17    -0.996311628577E+03    0.96482E-06   -0.90263E-06  6072   0.336E-02
   1 F= -.99631163E+03 E0= -.99631163E+03  d E =-.672177E-67
  in kB      -6.58326    -6.61438   -16.20199    -0.02552     0.04114     0.01588
  largest force 9.8 meV/Å
point 9
DAV:  11    -0.996311350666E+03   -0.23322E-06   -0.16074E-05  7072   0.413E-02
   1 F= -.99631135E+03 E0= -.99631135E+03  d E =-.854233E-55
  in kB      -6.41708    -6.41955   -16.11025    -0.04892    -0.06747     0.05731
  largest force 16.9 meV/Å
point 10
DAV:  11    -0.996311501855E+03   -0.51735E-06   -0.11397E-05  7008   0.349E-02
   1 F= -.99631150E+03 E0= -.99631150E+03  d E =-.299529E-46
  in kB      -6.37899    -6.40943   -16.00116    -0.02992    -0.04803     0.00060
  largest force 11.2 meV/Å
point 11
DAV:  10    -0.996311617496E+03   -0.13900E-05   -0.24442E-05  8520   0.356E-02
   1 F= -.99631162E+03 E0= -.99631162E+03  d E =-.117491E-40
  in kB      -6.24428    -6.22842   -15.85635    -0.01113    -0.05923    -0.01621
  largest force 20.0 meV/Å
point 12
DAV:  11    -0.996311447922E+03   -0.34826E-06   -0.24637E-05  7392   0.388E-02
   1 F= -.99631145E+03 E0= -.99631145E+03  d E =-.231423E-34
  in kB      -6.49157    -6.31532   -15.88677    -0.02634    -0.11896     0.01074
  largest force 18.6 meV/Å
```

The last point's cell, positions and forces are:

```
  volume of cell :      915.67
      direct lattice vectors                 reciprocal lattice vectors
     8.633951021 -0.065501471 -0.049842086     0.115473095 -0.062455616  0.021668119
     4.237131059  7.835760059  0.005195750     0.000716238  0.127261365 -0.043173229
    -0.055950822  4.579136683 13.496954696     0.000426148 -0.000279629  0.074187424

 POSITION                                       TOTAL-FORCE (eV/Angst)
 -----------------------------------------------------------------------------------
      1.05544      1.14876      1.57876         0.001277     -0.000714     -0.000650
      2.33010      2.97247      3.04470         0.001357      0.004167      0.002641
      7.62162      7.34326     12.61522         0.002655     -0.003287     -0.010548
      8.49849      1.97429      3.99862         0.000545      0.001352      0.001413
      6.42196      9.25466     10.31441         0.003373      0.007184     -0.002964
      8.67941      3.67434      1.62740        -0.000022      0.000221     -0.001456
      4.02296     10.38530      9.50520        -0.002825      0.002460     -0.001238
     10.43138      8.85854      5.36596        -0.001606      0.001601      0.002832
      4.22020      8.55534     11.73390        -0.001821      0.001880     -0.002393
      5.39555     11.14245     11.96257         0.000770      0.000255     -0.003785
      6.16017      3.74795      8.31776        -0.001143      0.002757      0.001950
      3.24976      4.78096      0.79359        -0.001427     -0.002226      0.004040
      9.50344      9.37426     10.26287         0.004437     -0.003464     -0.007513
     10.89824     10.98302     11.91388         0.002057     -0.003494     -0.001338
      3.21588      3.51479      8.14776        -0.003716     -0.001662      0.001545
      8.39819     10.02838     12.77622         0.003236      0.001036     -0.005084
      2.35157      5.62097      6.09824        -0.003351      0.002974      0.002191
      4.32866      4.18529     10.66802        -0.000713     -0.000021     -0.003743
      8.46880      6.39373      5.10834        -0.000027      0.000367     -0.000242
      6.16573      4.38794      0.57301        -0.001179      0.001401     -0.001256
      8.69603      4.52633      7.29785        -0.001450      0.000906      0.002627
      9.57533      7.16215      7.66638        -0.003205      0.003037      0.001121
      6.19167      7.04803      3.59923         0.006078     -0.006273     -0.009011
      7.74518      5.21982      9.83816        -0.005217      0.002888     -0.002521
      5.29825      5.41246      6.03411         0.000816      0.001454     -0.000479
      6.53594      7.11189      7.69535         0.000584      0.000371      0.003747
     11.81235      7.22484      3.78210         0.000361      0.001335     -0.002366
      4.09941      6.20922      8.59754        -0.004565      0.003206      0.003905
      6.70000      1.22043      1.43332        -0.002685     -0.000003     -0.001787
      4.33634      8.06002      6.31883         0.002942      0.000319      0.001033
      4.16591      2.12543      0.47792         0.000735      0.001224     -0.001593
      1.81846      5.07917      9.75426         0.003661     -0.001521      0.005320
      8.64691      8.08199      2.70526         0.000554     -0.000026      0.005796
      5.31438      2.84897      3.01812         0.001272      0.002051     -0.002803
     10.40930      7.67296     12.69816         0.000774     -0.007864     -0.003457
      7.32186      8.91916      5.08198        -0.004358     -0.004501     -0.001171
      5.84834      6.54034     10.91248        -0.000341     -0.002198      0.003874
      9.43543      2.37651      2.52431        -0.004651     -0.000527      0.002560
     11.99550      8.45638      4.85485         0.000572     -0.000897     -0.003580
      5.04343      9.91331     10.90294         0.002634     -0.010023      0.004207
      7.78746      4.03767      8.75690         0.012396     -0.006661     -0.005630
      9.34200     10.55619     11.39577        -0.011663      0.001166      0.014272
      7.76727      4.01880      0.11657        -0.001274      0.004171      0.017373
      9.42225      5.95504      6.55569         0.002309     -0.004067     -0.008181
      7.67846      7.61913      4.12828         0.006469      0.015019      0.002398
      5.08464      6.65098      7.11641         0.007929     -0.007207     -0.002962
      3.38635      4.71282      9.26343         0.002833      0.003454     -0.001531
      5.13855      1.64640      1.90830        -0.004377     -0.008437     -0.000242
      3.35065      8.12044     13.22584        -0.001668      0.003521      0.000106
      7.98335      8.48855      8.77357         0.002089     -0.006442      0.009642
     11.17384      8.30972      8.94858        -0.009985     -0.000220      0.015737
      3.18065      2.35280      6.56543         0.001776      0.001752     -0.000569
      6.15957      2.39133      6.83227         0.005691      0.000943      0.000613
      3.23859      6.03619      2.31538        -0.002435      0.001349     -0.004230
      2.34849      4.30889      4.55634        -0.004289     -0.001980     -0.000761
      6.17254      5.73475      2.07619         0.002559      0.001545     -0.004250
      5.31010      4.13972      4.52037         0.001301     -0.001135      0.001479
     10.98447      7.68454     -0.03195        -0.005257      0.000243     -0.005283
      1.77293      6.39513     11.26095         0.000043      0.006654     -0.005821
      5.35237      7.76594      0.02719        -0.000835      0.000586     -0.001983
 -----------------------------------------------------------------------------------
    total drift:                                0.004016     -0.006039      0.007504
```

The levels, in eV, are:

```
on the mesh  k = -0.3333 0.3333 0.0000  highest filled 2.7108  lowest empty 4.1286
on the mesh  k = 0.3333 0.3333 0.5000  highest filled 2.6447  lowest empty 4.0958
```

The gap is 4.0958 − 2.7108 = 1.3850 eV.

Step 3:

```
point 1
DAV:  19    -0.995113160902E+03   -0.10623E-07   -0.41859E-06  5448   0.196E-02
   1 F= -.99511316E+03 E0= -.99511316E+03  d E =-.592338E-25
  in kB     -37.17569   -64.86104   -98.68685     0.21382   -22.03842    -0.67202
  largest force 1327.2 meV/Å
point 2
DAV:  14    -0.995736370304E+03    0.17125E-05   -0.10720E-05  6304   0.344E-02
   1 F= -.99573637E+03 E0= -.99573637E+03  d E =-.688380E-35
  in kB     -19.31462   -29.83467   -61.96320     0.18172    -6.08442    -0.50941
  largest force 227.5 meV/Å
point 3
DAV:  14    -0.995916448833E+03    0.26266E-07   -0.98904E-06  6184   0.294E-02
   1 F= -.99591645E+03 E0= -.99591645E+03  d E =-.318797E-35
  in kB     -10.03485   -13.24545   -39.91959     0.05615     0.07351    -0.32910
  largest force 94.9 meV/Å
point 4
DAV:  14    -0.995978969370E+03   -0.31646E-06   -0.29933E-05  7496   0.513E-02
   1 F= -.99597897E+03 E0= -.99597897E+03  d E =-.503063E-26
  in kB      -7.40163    -7.59727   -28.48740    -0.02400     0.23374    -0.19628
  largest force 83.9 meV/Å
point 5
DAV:  13    -0.995980817514E+03   -0.17572E-05   -0.18068E-05  6944   0.315E-02
   1 F= -.99598082E+03 E0= -.99598082E+03  d E =-.297812E-27
  in kB      -5.91486    -5.53770   -26.12519     0.01004    -0.17121     0.15092
  largest force 77.1 meV/Å
point 6
DAV:  12    -0.995982215742E+03   -0.84387E-06   -0.13378E-05  6728   0.297E-02
   1 F= -.99598222E+03 E0= -.99598222E+03  d E =-.475669E-25
  in kB      -6.33716    -6.16277   -26.72394     0.02327     0.04777     0.07932
  largest force 20.8 meV/Å
point 7
DAV:  11    -0.995982592381E+03    0.74023E-06   -0.10639E-05  6200   0.368E-02
   1 F= -.99598259E+03 E0= -.99598259E+03  d E =-.191153E-24
  in kB      -6.68123    -6.73415   -27.12080    -0.00751     0.03523    -0.01843
  largest force 22.8 meV/Å
point 8
DAV:  10    -0.995982987085E+03    0.57828E-06   -0.24868E-05  7800   0.368E-02
   1 F= -.99598299E+03 E0= -.99598299E+03  d E =-.886701E-25
  in kB      -6.56876    -6.47770   -26.85792     0.01161    -0.06016     0.06579
  largest force 32.3 meV/Å
point 9
DAV:  17    -0.995982591530E+03    0.14799E-05   -0.74076E-06  5632   0.336E-02
   1 F= -.99598259E+03 E0= -.99598259E+03  d E =-.641621E-57
  in kB      -6.73195    -6.73592   -27.13079    -0.01431     0.06369    -0.01434
  largest force 22.5 meV/Å
point 10
DAV:  11    -0.995982574817E+03   -0.13756E-05   -0.25232E-05  7800   0.413E-02
   1 F= -.99598257E+03 E0= -.99598257E+03  d E =-.138708E-43
  in kB      -6.62007    -6.52922   -27.12657    -0.00435    -0.07145     0.06377
  largest force 17.1 meV/Å
```

The last point's cell, positions and forces are:

```
  volume of cell :      914.34
      direct lattice vectors                 reciprocal lattice vectors
     8.539213418 -0.066706071 -0.078031175     0.116798528 -0.064305620  0.021236805
     4.187731367  7.605688904 -0.001521848     0.000644032  0.131117596 -0.041609200
    -0.099492803  4.456115839 14.040431303     0.000649190 -0.000343173  0.071336399

 POSITION                                       TOTAL-FORCE (eV/Angst)
 -----------------------------------------------------------------------------------
      1.02363      1.09128      1.61893         0.002110      0.000402      0.001596
      2.30029      2.85640      3.15514        -0.007993     -0.002285      0.007168
      7.44546      7.12987     13.22851        -0.004362     -0.005664      0.008942
      8.36334      1.90651      4.03568        -0.003488     -0.001807     -0.003972
      6.32091      8.99360     10.76465        -0.006250     -0.002497     -0.004840
      8.61689      3.62347      1.64289         0.003637      0.000094     -0.001902
      3.90572     10.07528      9.96236        -0.003410      0.000229      0.000906
     10.31288      8.60788      5.52297         0.002155     -0.001868      0.004162
      4.19752      8.32651     12.30691         0.002166      0.001434      0.002550
      5.31603     10.91398     12.39174         0.001577     -0.000239     -0.001214
      6.05533      3.60188      8.60136         0.000493     -0.002913     -0.000530
      3.16087      4.67772      0.80343        -0.003445     -0.000471      0.002258
      9.34920      9.05573     10.72736         0.002540     -0.000311      0.002037
     10.71882     10.71962     12.37338        -0.005063      0.003505      0.007055
      3.11058      3.34889      8.51669         0.001067     -0.001275     -0.001586
      8.22565      9.79057     13.24486        -0.002861     -0.007200     -0.003219
      2.29889      5.39869      6.31650        -0.000919      0.003524      0.003098
      4.26385      4.08386     11.01789        -0.000257     -0.002066      0.000099
      8.31707      6.15225      5.32189         0.001637     -0.002641     -0.000748
      6.08054      4.34270      0.64021         0.005479      0.002667      0.004584
      8.60210      4.32485      7.58912        -0.000269     -0.002474      0.002508
      9.46034      6.95912      7.86395        -0.003004      0.000215      0.000708
      6.08872      6.89287      3.77329         0.001789      0.004066     -0.001422
      7.60985      5.16368     10.06476        -0.004398     -0.000496     -0.001804
      5.23585      5.19076      6.27479         0.002493     -0.002257      0.000821
      6.47567      6.93491      7.87922        -0.000891     -0.004914      0.006171
     11.62182      6.93446      3.91935         0.001636     -0.002955      0.003149
      4.04598      6.04255      8.84750         0.001388     -0.000270      0.000844
      6.61054      1.15266      1.50691        -0.001258     -0.004775     -0.003524
      4.30544      7.82490      6.45603         0.003208      0.000608      0.000251
      4.08622      2.04394      0.56955         0.000737     -0.000427      0.002560
      1.78723      4.99337     10.10887         0.001814     -0.002717      0.003820
      8.56409      7.82655      2.88091        -0.001567      0.000718      0.001392
      5.27561      2.81760      3.09611         0.001728     -0.000260      0.001416
      1.73607      7.50513     13.23118         0.006405     -0.001186     -0.007532
      7.28471      8.70979      5.28421         0.002869     -0.002582      0.004008
      5.79441      6.32484     11.41400         0.001496     -0.000794      0.001435
      9.31233      2.29965      2.56228        -0.000083      0.004375     -0.009050
     11.85289      8.18577      4.96341        -0.001281      0.006583     -0.004990
      4.94932      9.65274     11.37144         0.005856      0.005390      0.006791
      7.67299      3.91377      9.05977         0.006335      0.004211      0.002538
      9.17656     10.25507     11.84176         0.003159     -0.005000     -0.006698
      7.66671      3.95398      0.14935         0.000720     -0.000435     -0.017128
      9.28726      5.73989      6.77176        -0.001321     -0.000047     -0.003680
      7.59248      7.40609      4.32058        -0.005438     -0.002109     -0.002482
      5.01977      6.44952      7.33544        -0.007371      0.005281     -0.010603
      3.33559      4.58297      9.58811        -0.002289      0.003605     -0.000789
      5.06485      1.59440      2.01259         0.003414      0.007199      0.002248
      3.28391      7.89916     13.78229        -0.005202      0.007321      0.005895
      7.86262      8.20317      9.15284         0.001126      0.002453      0.003341
     10.96999      8.07371      9.26641         0.000395      0.003538      0.004094
      3.13038      2.27365      6.86541        -0.002553      0.002946     -0.001410
      6.08663      2.30028      7.06321         0.001946      0.000293      0.002062
      3.14842      5.83488      2.40667        -0.000809     -0.000684     -0.000882
      2.30571      4.13336      4.72811        -0.001519     -0.000711     -0.000398
      6.08063      5.63979      2.19070         0.002919     -0.002080     -0.003100
      5.25383      4.01320      4.68063         0.000117     -0.000413      0.000262
     10.84266      7.45557     -0.03414        -0.001489     -0.002739     -0.002204
      1.75238      6.24203     11.67335         0.004671      0.002219     -0.002627
      5.29452      7.56404     -0.00999        -0.000291     -0.001313     -0.002435
 -----------------------------------------------------------------------------------
    total drift:                               -0.005238      0.004455     -0.008517
```

The levels, in eV, are:

```
on the mesh  k = -0.3333 0.3333 0.0000  highest filled 2.7251  lowest empty 4.1473
on the mesh  k = 0.3333 0.3333 0.5000  highest filled 2.6576  lowest empty 4.1082
```

The gap is 4.1082 − 2.7251 = 1.3831 eV.

Step 4:

```
point 1
DAV:  19    -0.994488668973E+03   -0.94392E-06   -0.63770E-06  6016   0.241E-02
   1 F= -.99448867E+03 E0= -.99448867E+03  d E =-.147695E-26
  in kB     -37.60898   -63.67982  -113.14779     0.20650   -20.89719    -0.19233
  largest force 1156.9 meV/Å
point 2
DAV:  14    -0.995103982340E+03    0.17494E-05   -0.10777E-05  6320   0.375E-02
   1 F= -.99510398E+03 E0= -.99510398E+03  d E =-.458653E-39
  in kB     -19.97223   -29.83931   -77.94440     0.24680    -6.39155    -0.25774
  largest force 212.9 meV/Å
point 3
DAV:  14    -0.995297032271E+03    0.10024E-05   -0.10560E-05  6400   0.317E-02
   1 F= -.99529703E+03 E0= -.99529703E+03  d E =-.148669E-34
  in kB     -10.53556   -13.46809   -55.53427     0.15673    -0.35069    -0.21522
  largest force 104.1 meV/Å
point 4
DAV:  15    -0.995365597041E+03   -0.71026E-06   -0.15802E-05  6680   0.345E-02
   1 F= -.99536560E+03 E0= -.99536560E+03  d E =-.161612E-26
  in kB      -7.38451    -7.96704   -42.92468    -0.01358    -0.06162    -0.14274
  largest force 145.1 meV/Å
point 5
DAV:  13    -0.995367663840E+03   -0.18136E-06   -0.16993E-05  7088   0.308E-02
   1 F= -.99536766E+03 E0= -.99536766E+03  d E =-.131084E-24
  in kB      -5.92132    -5.28835   -40.56279     0.02097     0.33994     0.16254
  largest force 113.2 meV/Å
point 6
DAV:  14    -0.995369033143E+03    0.17887E-05   -0.76787E-06  6264   0.211E-02
   1 F= -.99536903E+03 E0= -.99536903E+03  d E =-.609853E-23
  in kB      -6.18704    -6.07144   -41.20108    -0.03433     0.18673     0.07329
  largest force 22.2 meV/Å
point 7
DAV:  12    -0.995369252043E+03   -0.44194E-06   -0.64907E-06  5944   0.273E-02
   1 F= -.99536925E+03 E0= -.99536925E+03  d E =-.502400E-21
  in kB      -6.54748    -6.72711   -41.60761     0.03577    -0.06040     0.07148
  largest force 39.8 meV/Å
point 8
DAV:  10    -0.995369770372E+03   -0.12917E-05   -0.12252E-05  6944   0.304E-02
   1 F= -.99536977E+03 E0= -.99536977E+03  d E =-.312120E-20
  in kB      -6.55366    -6.55278   -41.50791     0.03100     0.01894     0.04003
  largest force 13.8 meV/Å
point 9
DAV:  11    -0.995369437480E+03   -0.51645E-06   -0.11473E-05  6632   0.286E-02
   1 F= -.99536944E+03 E0= -.99536944E+03  d E =-.410258E-19
  in kB      -6.57697    -6.26619   -41.38973     0.00168     0.02253     0.07761
  largest force 21.0 meV/Å
point 10
DAV:   9    -0.995369726837E+03    0.25809E-05   -0.10475E-05  6368   0.374E-02
   1 F= -.99536973E+03 E0= -.99536973E+03  d E =-.284907E-18
  in kB      -6.61448    -6.48796   -41.47317     0.03249     0.00459     0.04045
  largest force 12.0 meV/Å
```

The last point's cell, positions and forces are:

```
  volume of cell :      912.48
      direct lattice vectors                 reciprocal lattice vectors
     8.452420919 -0.056977407 -0.097720242     0.118100006 -0.066436701  0.020633902
     4.151955520  7.377084597 -0.011476529     0.000449468  0.135239745 -0.039976582
    -0.122830141  4.316493081 14.601203472     0.000790751 -0.000338337  0.068594179

 POSITION                                       TOTAL-FORCE (eV/Angst)
 -----------------------------------------------------------------------------------
      1.00479      1.04404      1.67646        -0.001377     -0.001512      0.002679
      2.26629      2.74810      3.29651         0.000307     -0.000269     -0.001004
      7.34001      6.88866     13.87977        -0.000513     -0.001328     -0.000923
      8.22290      1.85886      4.07862        -0.000661      0.000564      0.001290
      6.24927      8.74712     11.24443        -0.000612      0.001867      0.001003
      8.57959      3.59170      1.66268         0.000957     -0.000121      0.000206
      3.82873      9.79632     10.44178         0.000326     -0.000461      0.000167
     10.22436      8.35480      5.69154        -0.001085     -0.000813     -0.000427
      4.20415      8.09086     12.88682        -0.000514     -0.000414     -0.000167
      5.23903     10.67889     12.86457        -0.000333     -0.000299      0.000739
      5.99689      3.45035      8.89901        -0.000303     -0.000179      0.000045
      3.08743      4.57162      0.80967         0.000538      0.001733     -0.001331
      9.23477      8.73272     11.19643        -0.000365     -0.000737     -0.000392
     10.55791     10.44805     12.85943        -0.000758     -0.000400     -0.000496
      3.05159      3.16157      8.89439        -0.000344     -0.000477     -0.001265
      8.07908      9.52873     13.70809         0.000011      0.000288     -0.000504
      2.26537      5.19622      6.55178        -0.000014      0.000173     -0.000610
      4.23135      3.97759     11.37199        -0.000737      0.000070     -0.000419
      8.19113      5.91801      5.54542        -0.000658      0.000278      0.000315
      6.02376      4.28577      0.70208         0.000229      0.000151      0.000631
      8.53997      4.14195      7.90686         0.000741     -0.000306     -0.000957
      9.34634      6.77136      8.08049        -0.000557     -0.000147     -0.000055
      6.01297      6.72381      3.94209         0.000852     -0.000376      0.001214
      7.48987      5.13497     10.29849        -0.000054      0.000019      0.001169
      5.18964      4.95875      6.51368         0.000542     -0.001850     -0.000227
      6.39387      6.74166      8.09083        -0.001453      0.001048      0.000331
     11.46896      6.65707      4.05089         0.000362      0.000413     -0.000609
      3.97163      5.85525      9.07846        -0.001909      0.002332      0.000415
      6.52098      1.08536      1.58875         0.000015     -0.000685     -0.000909
      4.29329      7.58459      6.57814        -0.000881      0.000274     -0.000290
      4.02013      1.96968      0.65947        -0.000319     -0.000836      0.001281
      1.77029      4.86567     10.47873        -0.000593     -0.000395      0.000764
      8.49472      7.58449      3.06350        -0.000025      0.000063      0.000002
      5.23469      2.79024      3.17968         0.001017      0.000527      0.000085
      1.74683      7.25020     13.71391        -0.000241     -0.000868      0.001080
      7.24926      8.48603      5.50139        -0.001177      0.000606     -0.000390
      5.81793      6.09616     11.96754         0.000215      0.000417     -0.003721
      9.20143      2.24713      2.61923        -0.000097      0.002033      0.002380
     11.73655      7.92713      5.06887        -0.001468      0.002851     -0.001338
      4.87730      9.39614     11.86480         0.000751     -0.000654     -0.002208
      7.59443      3.80972      9.38755        -0.001082     -0.003071      0.000269
      9.03857      9.94837     12.29004         0.000278      0.000753     -0.001713
      7.59809      3.89387      0.17902         0.004757     -0.004302     -0.003723
      9.17178      5.53970      7.00543        -0.000187     -0.001362      0.001442
      7.52372      7.18957      4.51761        -0.003200     -0.001856      0.003989
      4.94585      6.23834      7.54650        -0.002171      0.005539      0.001508
      3.30395      4.43491      9.91983        -0.001043      0.001980      0.000696
      4.99288      1.54671      2.12314        -0.004671      0.000068      0.003908
      3.25552      7.66264     14.35031        -0.000055      0.000379     -0.002376
      7.73675      7.87343      9.56018         0.008579      0.006755     -0.004938
     10.79111      7.83370      9.61107         0.010599     -0.004914      0.000032
      3.09998      2.17576      7.17629        -0.001304      0.002098     -0.001574
      6.04497      2.20198      7.31083        -0.001915     -0.001692      0.002262
      3.08734      5.63279      2.48932         0.003304      0.004014     -0.003896
      2.27066      3.96747      4.92533         0.000598      0.001001     -0.004004
      6.01472      5.53168      2.30101         0.001910     -0.002631     -0.000957
      5.20284      3.88397      4.84235         0.001242     -0.001278      0.003980
     10.70756      7.22909     -0.02856        -0.001971      0.000749     -0.001433
      1.76753      6.06408     12.09025        -0.000015     -0.001614      0.004045
      5.11281     11.68536     14.57631        -0.003468     -0.003194      0.004927
 -----------------------------------------------------------------------------------
    total drift:                                0.012523     -0.000750     -0.001706
```

The levels, in eV, are:

```
on the mesh  k = -0.3333 0.3333 0.0000  highest filled 2.7433  lowest empty 4.1602
on the mesh  k = 0.3333 0.0000 0.5000  highest filled 2.6707  lowest empty 4.1223
```

The gap is 4.1223 − 2.7433 = 1.3790 eV.

Step 5:

```
point 1
DAV:  14    -0.993513627088E+03   -0.82451E-06   -0.17938E-05  6624   0.254E-02
   1 F= -.99351363E+03 E0= -.99351363E+03  d E =-.299829E-24
  in kB     -38.02548   -61.87158  -130.44906     0.17475   -19.07718     0.06877
  largest force 958.3 meV/Å
point 2
DAV:  14    -0.994107753012E+03    0.29286E-06   -0.10640E-05  6264   0.339E-02
   1 F= -.99410775E+03 E0= -.99410775E+03  d E =-.121512E-28
  in kB     -20.55379   -29.76461   -97.34835     0.21487    -6.67882    -0.13065
  largest force 185.9 meV/Å
point 3
DAV:  14    -0.994314666116E+03    0.27448E-05   -0.13190E-05  6424   0.413E-02
   1 F= -.99431467E+03 E0= -.99431467E+03  d E =-.353142E-24
  in kB     -11.00571   -13.73866   -74.87549     0.13796    -0.99188    -0.10420
  largest force 100.7 meV/Å
point 4
DAV:  15    -0.994382648890E+03   -0.66197E-06   -0.28512E-05  7960   0.462E-02
   1 F= -.99438265E+03 E0= -.99438265E+03  d E =-.132911E-15
  in kB      -7.05361    -7.53069   -60.50584    -0.05166    -0.00359    -0.12745
  largest force 188.1 meV/Å
point 5
DAV:  15    -0.994383017858E+03   -0.26370E-05   -0.24968E-05  7416   0.342E-02
   1 F= -.99438302E+03 E0= -.99438302E+03  d E =-.424598E-14
  in kB      -5.48184    -5.18683   -57.85906     0.08242     0.44875    -0.03870
  largest force 142.8 meV/Å
point 6
DAV:  13    -0.994392320158E+03   -0.17113E-06   -0.14189E-05  6808   0.295E-02
   1 F= -.99439232E+03 E0= -.99439232E+03  d E =-.643130E-13
  in kB      -6.13967    -6.20204   -59.32470    -0.11237     0.24914    -0.05044
  largest force 33.2 meV/Å
point 7
DAV:  12    -0.994392840731E+03   -0.15987E-05   -0.10989E-05  6664   0.280E-02
   1 F= -.99439284E+03 E0= -.99439284E+03  d E =-.140219E-30
  in kB      -6.59179    -6.79463   -59.47372     0.00346     0.00971     0.07761
  largest force 35.6 meV/Å
point 8
DAV:  12    -0.994393994048E+03   -0.25160E-07   -0.92872E-06  6240   0.261E-02
   1 F= -.99439399E+03 E0= -.99439399E+03  d E =-.220796E-29
  in kB      -6.62750    -6.63013   -58.99835     0.01833    -0.11278     0.12712
  largest force 23.1 meV/Å
point 9
DAV:  13    -0.994394296397E+03   -0.27725E-05   -0.20243E-05  6624   0.312E-02
   1 F= -.99439430E+03 E0= -.99439430E+03  d E =-.214185E-28
  in kB      -6.47556    -6.24296   -58.06446     0.04452    -0.14479     0.25987
  largest force 50.9 meV/Å
point 10
DAV:  14    -0.994394297241E+03    0.10796E-06   -0.12150E-05  6312   0.227E-02
   1 F= -.99439430E+03 E0= -.99439430E+03  d E =-.918836E-60
  in kB      -6.47313    -6.25042   -58.07195     0.02924    -0.15023     0.24455
  largest force 51.5 meV/Å
point 11
DAV:  12    -0.994394772919E+03   -0.17418E-05   -0.15788E-05  7128   0.353E-02
   1 F= -.99439477E+03 E0= -.99439477E+03  d E =-.647172E-32
  in kB      -6.69915    -6.46213   -58.21378    -0.01343    -0.03537     0.07527
  largest force 23.1 meV/Å
point 12
DAV:  12    -0.994394930639E+03    0.89465E-07   -0.18725E-05  7496   0.414E-02
   1 F= -.99439493E+03 E0= -.99439493E+03  d E =-.304298E-19
  in kB      -6.66055    -6.28810   -58.16044     0.04837    -0.01472     0.14130
  largest force 21.0 meV/Å
point 13
DAV:  12    -0.994395046457E+03   -0.70577E-07   -0.23992E-06  4648   0.177E-02
   1 F= -.99439505E+03 E0= -.99439505E+03  d E =-.344461E-16
  in kB      -6.86635    -6.32969   -58.29567     0.04091     0.05406     0.07567
  largest force 50.1 meV/Å
point 14
DAV:  12    -0.994395278996E+03   -0.38398E-06   -0.27965E-06  5392   0.194E-02
   1 F= -.99439528E+03 E0= -.99439528E+03  d E =-.596514E-14
  in kB      -6.68539    -6.35378   -58.23131     0.02946    -0.00859     0.01071
  largest force 22.8 meV/Å
point 15
DAV:  11    -0.994395003084E+03   -0.19293E-05   -0.21048E-05  8056   0.342E-02
   1 F= -.99439500E+03 E0= -.99439500E+03  d E =-.469955E-13
  in kB      -6.46648    -6.40843   -58.30556     0.03865    -0.06251    -0.05971
  largest force 26.0 meV/Å
point 16
DAV:   9    -0.994395189192E+03   -0.17046E-05   -0.95369E-06  6376   0.378E-02
   1 F= -.99439519E+03 E0= -.99439519E+03  d E =-.118743E-12
  in kB      -6.62861    -6.49287   -58.39784    -0.02316    -0.02537    -0.02561
  largest force 14.1 meV/Å
```

The last point's cell, positions and forces are:

```
  volume of cell :      911.32
      direct lattice vectors                 reciprocal lattice vectors
     8.398876788 -0.114979665 -0.166887213     0.118544667 -0.067805285  0.020602416
     4.072696256  7.101891538 -0.060703523     0.001156758  0.139818412 -0.038114420
    -0.269966654  4.139285589 15.176304724     0.001308211 -0.000186367  0.065966295

 POSITION                                       TOTAL-FORCE (eV/Angst)
 -----------------------------------------------------------------------------------
      0.93772      1.00429      1.79322         0.003912      0.001300     -0.000445
      2.17438      2.68748      3.45140         0.000101      0.000719      0.001190
      7.16239      6.55075     14.47972         0.000031     -0.001066     -0.000128
      8.07809      1.75869      4.11321        -0.000509     -0.000814     -0.001175
      6.09410      8.52283     11.75727         0.002556      0.001576      0.000712
      8.50438      3.49911      1.64862         0.000784      0.000284      0.000234
      3.63941      9.43800     10.90583         0.000117      0.000145     -0.001977
     10.06621      7.94488      5.74377        -0.000976     -0.001560     -0.002434
      4.10107      7.76047     13.41808         0.002747      0.000837      0.001024
      4.94419     10.39434     13.36808        -0.004042      0.001717     -0.001989
      5.94434      3.16162      9.14587         0.000158     -0.000698     -0.002291
      2.99931      4.42801      0.72275        -0.002484     -0.002042      0.000663
      8.97577      8.30059     11.64964        -0.000953      0.001600     -0.001767
     10.22606     10.07623     13.30370         0.000600     -0.001164      0.001417
      2.97321      2.86908      9.24456         0.004636      0.002565     -0.000268
      7.79626      9.16931     14.16412        -0.000331      0.000063     -0.001578
      2.18267      4.99593      6.81950         0.001090      0.001783     -0.001005
      4.11108      3.81489     11.70189         0.001689      0.001427      0.000389
      8.02984      5.59287      5.73699        -0.000549      0.001205     -0.000147
      5.92700      4.12155      0.67335        -0.000382     -0.000255      0.001308
      8.44594      3.87133      8.18589         0.001212     -0.000723      0.000179
      9.15910      6.49312      8.25944        -0.000141     -0.001077      0.000660
      5.92076      6.41424      4.04004        -0.000510     -0.000965     -0.000018
      7.31527      4.98314     10.50343        -0.003330      0.001782      0.000597
      5.08878      4.66524      6.74868         0.002011      0.001388     -0.000622
      6.17484      6.52031      8.31525         0.000086      0.000849      0.000345
     11.31117      6.27076      4.04276         0.002650     -0.000027      0.000903
      3.80622      5.56373      9.29010         0.000793      0.000638     -0.000518
      6.41974      1.01264      1.64475         0.000712      0.000100      0.000955
      4.18164      7.26635      6.65357        -0.000398      0.000255      0.001063
      3.93040      1.85327      0.73797        -0.000188     -0.000147     -0.000601
      1.63804      4.62172     10.78679        -0.000545     -0.001475     -0.001829
      8.38156      7.24175      3.17629        -0.000364      0.000208      0.000264
      5.14065      2.71778      3.25987        -0.000935     -0.000222     -0.000101
      1.67766      6.86917     14.13591         0.000993      0.002334     -0.002610
      7.14260      8.16583      5.62643        -0.002960     -0.000359     -0.001150
      5.81522      5.81803     12.41903         0.003925      0.001260      0.002036
      9.06871      2.15384      2.65830        -0.005037     -0.005435     -0.005828
     11.56605      7.53941      5.07590        -0.002790     -0.000236      0.002926
      4.67803      9.08550     12.36227         0.000075     -0.006098      0.000095
      7.50130      3.59632      9.68461         0.007772     -0.001350      0.001925
      8.73292      9.54413     12.70155         0.001540     -0.001167     -0.002605
      7.51619      3.76780      0.15803        -0.002935      0.002283      0.002177
      9.02094      5.24526      7.20136         0.004192     -0.001942      0.002120
      7.42203      6.86232      4.65134        -0.000238      0.001816      0.005113
      4.76100      5.96634      7.73367         0.003298     -0.002312     -0.001527
      3.18256      4.19619     10.22456        -0.000648      0.002407      0.005914
      4.90157      1.45825      2.21533        -0.004692     -0.004279     -0.001126
      3.12033      7.32960     14.87874        -0.002678      0.000586      0.004727
      7.52573      7.47473      9.92468        -0.003589     -0.005589      0.006591
     10.49901      7.48880      9.92850        -0.003092      0.006558     -0.012129
      3.04945      2.02328      7.43217        -0.000908      0.002339     -0.000889
      5.98788      1.99605      7.48242         0.001729     -0.000515      0.001236
      3.00674      5.41447      2.46706        -0.002161     -0.001069      0.000224
      2.17930      3.80684      5.15728        -0.000066      0.000417     -0.001292
      5.91676      5.31790      2.32180        -0.001955     -0.001614      0.002110
      5.09230      3.68708      5.00781         0.001226      0.001035      0.000400
     10.52032      6.94769     -0.08766        -0.000642     -0.000904      0.001321
      1.68515      5.79787     12.42653        -0.001178      0.001348     -0.001099
      1.01176      0.02574      0.04963         0.001572      0.002279     -0.001670
 -----------------------------------------------------------------------------------
    total drift:                               -0.007585     -0.005807      0.014249
```

The levels, in eV, are:

```
on the mesh  k = -0.3333 0.3333 0.0000  highest filled 2.7694  lowest empty 4.1649
on the mesh  k = 0.3333 0.3333 0.5000  highest filled 2.6974  lowest empty 4.1196
```

The gap is 4.1196 − 2.7694 = 1.3502 eV.

Step 6:

```
point 1
DAV:  14    -0.992117183183E+03    0.11343E-05   -0.26569E-05  6896   0.310E-02
   1 F= -.99211718E+03 E0= -.99211718E+03  d E =-.153489E-19
  in kB     -38.26851   -59.51950  -149.72656     0.08602   -16.41039    -0.60081
  largest force 904.8 meV/Å
point 2
DAV:  14    -0.992691022089E+03   -0.12424E-05   -0.10847E-05  6312   0.350E-02
   1 F= -.99269102E+03 E0= -.99269102E+03  d E =-.377745E-26
  in kB     -21.05207   -29.48822  -118.97765     0.10133    -6.47812    -0.76847
  largest force 192.9 meV/Å
point 3
DAV:  14    -0.992922465043E+03    0.23203E-06   -0.15671E-05  6640   0.380E-02
   1 F= -.99292247E+03 E0= -.99292247E+03  d E =-.855384E-23
  in kB     -11.57717   -13.90861   -96.25908    -0.06111    -1.54318    -0.73155
  largest force 92.5 meV/Å
point 4
DAV:  16    -0.993039180896E+03   -0.13212E-06   -0.14074E-05  6504   0.260E-02
   1 F= -.99303918E+03 E0= -.99303918E+03  d E =-.603142E-15
  in kB      -8.07787    -8.60486   -80.14798    -0.36768    -0.34697    -0.73316
  largest force 202.3 meV/Å
point 5
DAV:  15    -0.993104790162E+03   -0.10810E-05   -0.29778E-05  7720   0.499E-02
   1 F= -.99310479E+03 E0= -.99310479E+03  d E =-.351297E-30
  in kB      -6.05848    -5.80638   -72.01486    -0.55383    -0.17735    -0.71644
  largest force 283.4 meV/Å
point 6
DAV:  15    -0.993187723815E+03    0.32884E-06   -0.27830E-05  7968   0.438E-02
   1 F= -.99318772E+03 E0= -.99318772E+03  d E =-.363481E-27
  in kB      -4.01698    -3.30011   -64.67788    -0.98715    -0.17147    -0.75307
  largest force 379.9 meV/Å
point 7
DAV:  19    -0.993187721351E+03    0.20485E-05   -0.64267E-06  5720   0.199E-02
   1 F= -.99318772E+03 E0= -.99318772E+03  d E =-.487127E-30
  in kB      -3.95916    -3.24328   -64.61648    -0.97942    -0.15845    -0.74338
  largest force 381.1 meV/Å
point 8
DAV:  15    -0.993315593607E+03   -0.21796E-05   -0.23713E-05  6824   0.305E-02
   1 F= -.99331559E+03 E0= -.99331559E+03  d E =-.412860E-19
  in kB      -7.58822    -6.20121   -65.31219    -0.96027    -1.05473    -1.83456
  largest force 301.3 meV/Å
point 9
DAV:  16    -0.993436237657E+03   -0.24653E-05   -0.15839E-05  6288   0.252E-02
   1 F= -.99343624E+03 E0= -.99343624E+03  d E =-.193882E-13
  in kB      -8.73407    -9.44506   -63.82051    -0.93299    -2.21156    -2.64069
  largest force 734.6 meV/Å
point 10
DAV:  16    -0.993516674813E+03   -0.24842E-05   -0.25926E-05  6960   0.340E-02
   1 F= -.99351667E+03 E0= -.99351667E+03  d E =-.253273E-87
  in kB     -15.49491   -11.93526   -62.64366    -2.20847    -3.33405    -2.65538
  largest force 730.3 meV/Å
point 11
DAV:  16    -0.993580274119E+03   -0.14396E-05   -0.17689E-05  6432   0.274E-02
   1 F= -.99358027E+03 E0= -.99358027E+03  d E =-.219649E-64
  in kB     -11.84763   -10.50748   -54.29971    -0.84764    -2.45158     0.28078
  largest force 864.2 meV/Å
point 12
DAV:  16    -0.993576300601E+03   -0.90977E-06   -0.14091E-05  6344   0.251E-02
   1 F= -.99357630E+03 E0= -.99357630E+03  d E =-.338291E-68
  in kB      -2.56146    -5.77644   -45.14492     4.13762     1.47242     4.13258
  largest force 1362.6 meV/Å
point 13
DAV:  16    -0.993654679312E+03   -0.17938E-05   -0.86499E-06  6168   0.253E-02
   1 F= -.99365468E+03 E0= -.99365468E+03  d E =-.834888E-59
  in kB      -9.45676    -6.46445   -51.61696    -0.94936     0.72512     0.38317
  largest force 324.9 meV/Å
point 14
DAV:  24    -0.993654679065E+03   -0.16143E-05   -0.13046E-05  7088   0.351E-02
   1 F= -.99365468E+03 E0= -.99365468E+03  d E =-.102523E-13
  in kB      -9.81843    -6.82781   -51.94538    -0.94327     0.80006     0.39644
  largest force 326.5 meV/Å
point 15
DAV:  16    -0.993705440690E+03   -0.32320E-07   -0.17081E-05  6504   0.284E-02
   1 F= -.99370544E+03 E0= -.99370544E+03  d E =-.524164E-88
  in kB      -8.97045    -8.95356   -48.65228     0.47163    -1.65185    -0.27468
  largest force 315.9 meV/Å
point 16
DAV:  16    -0.993725907211E+03   -0.24306E-05   -0.26205E-05  7112   0.363E-02
   1 F= -.99372591E+03 E0= -.99372591E+03  d E =-.516429E-82
  in kB      -8.14064   -11.06253   -48.09947     1.02160    -2.63449    -1.31462
  largest force 635.4 meV/Å
point 17
DAV:  15    -0.993734082645E+03   -0.10536E-06   -0.17863E-05  6464   0.340E-02
   1 F= -.99373408E+03 E0= -.99373408E+03  d E =-.436760E-84
  in kB      -5.56247    -7.34050   -45.09623    -0.24515    -0.12779    -0.27250
  largest force 425.1 meV/Å
point 18
DAV:  17    -0.993735455944E+03   -0.23430E-05   -0.71969E-06  6168   0.262E-02
   1 F= -.99373546E+03 E0= -.99373546E+03  d E =-.561254E-80
  in kB      -5.69438    -4.17772   -44.13008    -0.79736     0.77262     0.59914
  largest force 344.5 meV/Å
point 19
DAV:  15    -0.993757715941E+03   -0.10017E-05   -0.14624E-05  6456   0.281E-02
   1 F= -.99375772E+03 E0= -.99375772E+03  d E =-.480396E-75
  in kB      -8.05340    -8.14506   -43.99883     0.13816    -0.68451     0.25905
  largest force 280.3 meV/Å
point 20
DAV:  30    -0.993757832568E+03   -0.29613E-05   -0.18085E-06  5264   0.132E-02
   1 F= -.99375783E+03 E0= -.99375783E+03  d E =-.551697E-94
  in kB      -7.92991    -8.14809   -44.45365     0.07659    -1.10226     0.19060
  largest force 278.5 meV/Å
point 21
DAV:  15    -0.993743078222E+03   -0.18369E-05   -0.22433E-05  6680   0.351E-02
   1 F= -.99374308E+03 E0= -.99374308E+03  d E =-.910582E-82
  in kB      -8.36213    -8.63989   -45.26259     0.00750    -0.30563    -0.00133
  largest force 238.0 meV/Å
point 22
DAV:  16    -0.993757715232E+03   -0.20367E-05   -0.10099E-05  5984   0.275E-02
   1 F= -.99375772E+03 E0= -.99375772E+03  d E =-.285515E-82
  in kB      -8.02523    -8.07716   -43.96700     0.12801    -0.71597     0.25683
  largest force 281.1 meV/Å
```

The last point's cell, positions and forces are:

```
  volume of cell :      882.83
      direct lattice vectors                 reciprocal lattice vectors
     7.938152500 -0.367095500 -0.530143200     0.124585712 -0.064220127  0.023682853
     3.634231100  6.905147700 -0.393694400     0.004283607  0.140668450 -0.033264271
    -1.055155400  3.748238400 15.714729400     0.004310268  0.001357613  0.063600163

 POSITION                                       TOTAL-FORCE (eV/Angst)
 -----------------------------------------------------------------------------------
      0.90107      0.96249      2.07505        -0.019598      0.009274      0.026539
      1.66847      2.91935      3.65609        -0.028987     -0.021320     -0.006734
      5.99462      5.84201     14.55154        -0.002235     -0.015113      0.018489
      7.41014      1.35247      3.97069         0.002341      0.008410      0.003267
      5.20257      8.47632     12.22504         0.010196      0.024912     -0.005119
      7.79643      3.18998      1.27323         0.007949     -0.000836     -0.020089
      2.68511      9.02593     11.16038        -0.009328      0.011448      0.034735
      8.82204      7.12850      4.94529        -0.018082     -0.008269     -0.015147
      3.04882      7.33126     13.46934        -0.022917      0.017896     -0.010324
      3.46168     10.04663     13.72636         0.015842     -0.011261      0.062913
      5.50480      2.11046      8.92582         0.067776      0.097682      0.032673
      2.39864      4.29719      0.09498         0.087853     -0.044921     -0.020021
      7.72963      7.60525     11.82403        -0.014442     -0.018226      0.029461
      8.29913      9.76367     13.41402        -0.004443     -0.021039      0.018590
      2.35273      2.33483      9.21755        -0.015951     -0.018750     -0.030376
      6.46663      8.43768     14.43221        -0.012767     -0.007225     -0.008473
      1.82185      4.88981      7.20268         0.061479      0.025037     -0.000196
      3.32609      3.25648     11.63506         0.018639     -0.025986      0.020631
      7.15901      5.21123      5.67661         0.006729      0.031479     -0.032259
      5.18397      3.74349      0.02503        -0.037913     -0.009490      0.001885
      7.50891      3.40939      7.95742         0.011370     -0.010776     -0.013238
      8.10320      6.03733      8.21495        -0.027809      0.023776      0.048461
      5.52303      5.63843      3.60943         0.011035     -0.013636      0.001742
      6.07590      4.38178     10.21340         0.093394     -0.095400     -0.026351
      4.68261      4.36272      7.09453        -0.101875      0.096631      0.058265
      4.80252      6.61678      8.51148        -0.176165     -0.181816     -0.122072
      2.40206      5.99883      3.75230        -0.006899      0.005178     -0.031778
      3.04228      5.03533      9.45711        -0.004711      0.030771      0.001137
      6.05449      1.09778      1.64623        -0.021223     -0.031245      0.020015
      3.46563      6.70151      6.25956         0.018518     -0.018971      0.006096
      3.48930      1.94096      0.92931        -0.003758      0.006833     -0.007022
      0.74659      4.03192     10.77085        -0.018981      0.006810      0.038920
      7.53142      6.92302      2.70839        -0.008656      0.029847     -0.034162
      4.66238      2.62485      3.44307         0.027090     -0.015423      0.004742
      1.22097      5.88236     14.28404         0.038373      0.054791      0.071504
      6.08195      7.72085      5.11165         0.015038     -0.035009     -0.004143
      4.83965      5.32623     12.32114        -0.003679      0.003048     -0.006089
      8.24459      1.87605      2.40746         0.033216      0.034312      0.002867
     10.43705      6.83270      4.36324         0.025412     -0.012066     -0.001371
      3.57690      8.75189     12.68061         0.046651     -0.029080     -0.041983
      6.75642      3.03250      9.62995        -0.192875     -0.010418     -0.059195
      7.07628      8.87471     12.63608        -0.043058      0.041299      0.013422
      6.92538      3.44038     -0.28550         0.023478      0.039544     -0.041868
      8.09076      4.80527      7.11900        -0.048415     -0.052547      0.007357
      6.80001      6.43077      4.36172        -0.019792      0.000118      0.054036
      3.76922      5.61489      7.71237         0.228395      0.102808      0.078332
      2.39033      3.65551     10.23664         0.069912     -0.021393     -0.015923
      4.49336      1.42524      2.29836         0.004499      0.048976      0.004417
      2.28327      6.80628     15.23375        -0.087334     -0.017734     -0.102684
      6.58020      6.94209      9.85781        -0.017096     -0.014672     -0.014527
      9.42220      6.73601     10.04186        -0.002262      0.002546     -0.018164
      2.41545      1.65976      7.32399        -0.001461     -0.001635     -0.006360
      8.95912      8.19311      6.70490         0.018516     -0.002330      0.019224
      2.42400      5.21485      1.90484        -0.012391     -0.019701     -0.022499
      1.76189      3.81052      5.45397        -0.001058     -0.001308     -0.003539
      5.28349      4.83707      1.78003         0.005189     -0.000949     -0.002797
      4.64021      3.43293      5.28776         0.017905      0.008989      0.042963
      5.87345     -0.02623     -0.08086         0.010417     -0.002701     -0.012559
      0.98472      5.07026     12.50120        -0.002541      0.020228      0.007501
      0.88763      0.08624      0.28097         0.011491      0.008605      0.006879
 -----------------------------------------------------------------------------------
    total drift:                                0.002811      0.004849      0.004177
```

The levels, in eV, are:

```
on the mesh  k = 0.0000 0.3333 0.5000  highest filled 3.1322  lowest empty 4.2995
```

The gap is 4.2995 − 3.1322 = 1.1673 eV.

The table follows the longest of each kind of bond that the unstrained crystal has, which are the contacts within 1.2 times an atom's nearest distance and under 1 Å longer than the sum of the covalent radii, or else under 1.1 times that sum, counting only a cation's distances to anions. Together, the steps are:

| strain (%) | stress (GPa) | energy (meV/atom) | volume (Å³/atom) | space group | gap on the mesh (eV) | longest Ag–O (Å) | longest Au–O (Å) | longest K–O (Å) | longest V–O (Å) |
| --- | --- | --- | --- | --- | --- | --- | --- | --- | --- |
| 0.00 | 0.001 | 0.00 | 15.286 | P1 | 1.382 | 2.687 | 2.021 | 3.082 | 1.822 |
| 4.00 | 0.319 | 0.60 | 15.271 | P1 | 1.382 | 2.938 | 2.020 | 3.234 | 1.821 |
| 8.16 | 0.936 | 2.82 | 15.261 | P1 | 1.385 | 3.215 | 2.025 | 3.525 | 1.833 |
| 12.49 | 2.059 | 8.30 | 15.239 | P1 | 1.383 | 3.454 | 2.031 | 3.676 | 1.844 |
| 16.99 | 3.493 | 18.52 | 15.208 | P1 | 1.379 | 3.691 | 2.038 | 3.972 | 1.855 |
| 21.68 | 5.184 | 34.76 | 15.189 | P1 | 1.350 | 3.882 | 2.051 | 4.179 | 1.870 |
| 26.72 | 3.720 | 45.38 | 14.714 | P1 | 1.167 | 3.301 | 2.070 | 4.960 | 1.994 |

At step 6 the atoms were still moving when the relaxation stopped, with a force of 281 meV/Å, so that row is no relaxed state. In the relaxed steps the other five stresses stay within 0.019 GPa of the unstrained cell's. The first step's rise in stress over its strain is 8.0 GPa, where the elastic tensor, calculated separately, gives 7.9 for a very small one. The work of a step is the mean of stress times volume at its two ends, times its logarithmic strain, summed over the components. Up to step 5 that comes to 35.1 meV per atom, against a rise in energy of 34.8.

The stress was at its highest in the last relaxed step, and the next step did not settle, so that stress, 5.18 GPa at a strain of 21.7%, is only a lower bound on this path's strength. By the last relaxed step a new bond has formed, Ag–O, from 2.95 Å at rest to 2.53, so the structure is rearranging and not only stretching. A contact that was no bond at rest counts as a new one once it comes from beyond 1.25 to within 1.15 times its atom's nearest distance at rest, or from beyond 1.5 to within 1.2, if it is then under 1 Å longer than the sum of the covalent radii.

### The shear on (0 0 −1) along [1 0 0]

In Cartesian axes the plane's normal is (0.00, 0.00, -1.00), and the side that it faces slides along (1.00, 0.00, 0.00). Each step adds a strain of 5.3% to the last cell.

Step 1:

```
point 1
DAV:  30    -0.996011557755E+03   -0.35547E-06   -0.14545E-05  7232   0.195E-02
   1 F= -.99601156E+03 E0= -.99601156E+03  d E =-.229371E-68
  in kB      -6.63103    -6.42405    -3.66338    -4.72266    -1.65372    30.75005
  largest force 1669.9 meV/Å
point 2
DAV:  16    -0.996384609899E+03   -0.16041E-05   -0.14296E-05  6336   0.262E-02
   1 F= -.99638461E+03 E0= -.99638461E+03  d E =-.125564E-42
  in kB      -6.57286    -7.98589    -6.65183    -0.98753    -2.09233     5.81839
  largest force 279.1 meV/Å
point 3
DAV:  14    -0.996398066772E+03   -0.15513E-05   -0.17999E-05  6888   0.342E-02
   1 F= -.99639807E+03 E0= -.99639807E+03  d E =-.318132E-40
  in kB      -5.17116    -5.54211    -5.23146    -0.27875     0.37821     3.69681
  largest force 337.3 meV/Å
point 4
DAV:  14    -0.996404468216E+03   -0.26225E-05   -0.19456E-05  7040   0.329E-02
   1 F= -.99640447E+03 E0= -.99640447E+03  d E =-.119091E-33
  in kB      -6.71553    -5.92153    -6.50674     0.31439     0.27261     4.30525
  largest force 122.0 meV/Å
point 5
DAV:  13    -0.996406987726E+03   -0.22104E-05   -0.24411E-05  7032   0.309E-02
   1 F= -.99640699E+03 E0= -.99640699E+03  d E =-.480335E-28
  in kB      -7.45351    -7.25928    -7.10401    -0.24708    -0.65001     5.14996
  largest force 206.6 meV/Å
point 6
DAV:  13    -0.996410085243E+03   -0.11976E-05   -0.16438E-05  6792   0.289E-02
   1 F= -.99641009E+03 E0= -.99641009E+03  d E =-.896702E-29
  in kB      -6.67306    -6.66426    -6.41628    -0.32638    -0.06038     4.48091
  largest force 68.9 meV/Å
point 7
DAV:  17    -0.996410086578E+03    0.15808E-06   -0.73249E-06  5760   0.289E-02
   1 F= -.99641009E+03 E0= -.99641009E+03  d E =-.555887E-75
  in kB      -6.72691    -6.68994    -6.44057    -0.33318    -0.03767     4.48124
  largest force 67.3 meV/Å
point 8
DAV:  14    -0.996400663768E+03   -0.17429E-05   -0.18044E-05  7040   0.318E-02
   1 F= -.99640066E+03 E0= -.99640066E+03  d E =-.630173E-55
  in kB      -7.11136    -7.03002    -7.22413     0.07829    -0.45130     4.31879
  largest force 94.6 meV/Å
point 9
DAV:  13    -0.996414045491E+03   -0.24428E-05   -0.20093E-05  6936   0.282E-02
   1 F= -.99641405E+03 E0= -.99641405E+03  d E =-.373579E-54
  in kB      -6.45892    -6.37722    -6.29555     0.07918    -0.00781     4.47763
  largest force 27.3 meV/Å
point 10
DAV:  12    -0.996414336660E+03   -0.69928E-06   -0.97176E-06  6184   0.282E-02
   1 F= -.99641434E+03 E0= -.99641434E+03  d E =-.397743E-49
  in kB      -6.54969    -6.32958    -6.45923     0.00794    -0.02511     4.25274
  largest force 43.8 meV/Å
point 11
DAV:  11    -0.996414638417E+03   -0.33468E-06   -0.23475E-05  7712   0.485E-02
   1 F= -.99641464E+03 E0= -.99641464E+03  d E =-.111551E-47
  in kB      -6.61427    -6.44465    -6.40311     0.00301    -0.00281     4.32398
  largest force 14.0 meV/Å
point 12
DAV:  12    -0.996415079269E+03   -0.63737E-07   -0.32655E-06  5040   0.224E-02
   1 F= -.99641508E+03 E0= -.99641508E+03  d E =-.785012E-45
  in kB      -6.64166    -6.42768    -6.44642    -0.00438    -0.01891     4.26371
  largest force 21.3 meV/Å
point 13
DAV:  12    -0.996414736626E+03   -0.75046E-06   -0.68759E-06  6184   0.295E-02
   1 F= -.99641474E+03 E0= -.99641474E+03  d E =-.816567E-43
  in kB      -6.58652    -6.42834    -6.46544     0.00102    -0.02082     4.27742
  largest force 33.4 meV/Å
point 14
DAV:  11    -0.996415018108E+03   -0.66202E-06   -0.26060E-05  7704   0.349E-02
   1 F= -.99641502E+03 E0= -.99641502E+03  d E =-.147036E-41
  in kB      -6.56814    -6.46156    -6.48161     0.00882    -0.01582     4.28230
  largest force 14.4 meV/Å
```

The last point's cell, positions and forces are:

```
  volume of cell :      916.54
      direct lattice vectors                 reciprocal lattice vectors
     8.748508983 -0.063665732  0.001294664     0.113873724 -0.058711176  0.028431080
     4.295733523  8.332363765  0.001114923     0.000876941  0.119568012 -0.045992401
    -0.640829004  4.823091473 12.526536447    -0.000011847 -0.000004574  0.079831682

 POSITION                                       TOTAL-FORCE (eV/Angst)
 -----------------------------------------------------------------------------------
      1.01274      1.31814      1.42821        -0.000634     -0.000244     -0.000545
      2.24567      3.12931      2.93130         0.000592     -0.000918     -0.000199
      7.34081      7.85265     11.55321        -0.001460     -0.001079      0.001057
      8.55787      1.96637      3.92286        -0.000893     -0.000144     -0.001677
      6.02678      9.82185      9.56272        -0.000741     -0.000567     -0.001482
      8.64390      3.80278      1.67008        -0.000174      0.000508     -0.000512
      3.78978     11.20162      8.66099        -0.001111      0.000093      0.001282
     10.33039      9.43033      4.95151        -0.000273      0.000672      0.000875
      3.59070      9.15262     10.64270        -0.000053      0.000451      0.000909
      4.96428     11.70062     11.18061         0.002393      0.000212     -0.001404
      5.86828      3.99990      7.72749        -0.001174      0.000508      0.000776
      3.40830      4.96045      0.81216        -0.000650      0.000581     -0.000557
      9.17423     10.06137      9.46353         0.000008     -0.000437      0.000198
     10.58252     11.57354     11.15987        -0.000899      0.000772      0.000824
      2.87875      3.71733      7.55235        -0.002798     -0.000591     -0.000120
      8.10100     10.53757     11.99220        -0.000105     -0.000744     -0.000607
      2.09389      5.97282      5.77983        -0.000673     -0.000606     -0.001132
      3.86767      4.35422     10.08197        -0.000327      0.000239     -0.000846
      8.50537      6.87161      4.58531        -0.000273     -0.001118      0.000172
      6.28363      4.57810      0.35353        -0.000433      0.001205      0.001170
      8.32646      5.02991      6.74566         0.000070     -0.001014     -0.000412
      9.34065      7.62614      7.21358        -0.000279      0.000866      0.000385
      6.17307      7.44891      3.16978        -0.000049      0.001227     -0.000773
      7.36699      5.44092      9.36487        -0.000004      0.001578     -0.000505
      5.03864      5.90889      5.49556         0.001246     -0.000042      0.000636
      6.19164      7.43848      7.37449         0.001352      0.000889     -0.000098
     11.83611      7.72079      3.55709        -0.001217     -0.000252      0.000521
      3.79025      6.39146      8.10177        -0.000805      0.000856     -0.000773
      6.74861      1.33169      1.38123         0.001463      0.000234      0.000109
      3.95072      8.49420      6.12990         0.000978      0.000236     -0.001171
      4.35740      2.34365      0.21543         0.000188      0.000799      0.000709
      1.38116      5.32014      9.06111        -0.000012      0.001154      0.000628
      8.55124      8.75796      2.37154         0.001772      0.000050      0.000815
      5.25910      3.01833      2.80940         0.000084      0.000152      0.000023
     10.00718      8.15084     11.83360        -0.000401     -0.001012      0.000454
      7.13476      9.28502      4.79592         0.001592     -0.000650      0.000020
      5.36755      6.92167     10.25119        -0.001999      0.000068     -0.001519
      0.72543      2.55633      2.47706        -0.002482     -0.004180     -0.003465
     11.92806      8.96971      4.62303        -0.003322     -0.001400     -0.004177
      4.63695     10.52164     10.05947        -0.000373      0.001818      0.001374
      7.47758      4.36930      8.17507        -0.004264     -0.001762     -0.001339
      9.01267     11.19179     10.64718         0.002761      0.000373     -0.002805
      7.93602      4.23769      0.08422         0.001979      0.005259      0.005860
      9.25449      6.38755      6.12591         0.001591     -0.005712     -0.003080
      7.60553      8.11054      3.73248         0.001334     -0.001096      0.005395
      4.76786      7.00419      6.70995        -0.000272     -0.001533     -0.004212
      2.97509      4.91898      8.66682        -0.000285     -0.001723     -0.001318
      5.15794      1.79489      1.71697        -0.000190      0.001331      0.004935
      2.85490      8.62296     12.18001         0.001219      0.001117      0.005157
      7.66122      8.86757      8.26936         0.008256      0.006593     -0.009824
     10.91915      8.85888      8.39297        -0.001157     -0.009400      0.007053
      2.91048      2.37014      6.13566        -0.004570      0.000041      0.002426
      5.92394      2.56528      6.31837        -0.005232      0.001200      0.001945
      3.26988      6.35435      2.20899        -0.006230      0.000879      0.000701
      2.17860      4.56720      4.33592         0.001765     -0.005171     -0.004006
      6.21829      6.01603      1.77062         0.000512      0.005328      0.003238
      5.15717      4.47533      4.14248         0.007360      0.000972      0.001109
     11.18204      8.16315      0.05949         0.000541      0.000789      0.000348
      1.27172      6.75544     10.45210         0.003586      0.002094      0.001670
      5.42807      8.27762      0.02304         0.003176      0.000248     -0.004217
 -----------------------------------------------------------------------------------
    total drift:                                0.006787     -0.002338      0.002223
```

The levels, in eV, are:

```
on the mesh  k = -0.3333 0.3333 0.0000  highest filled 2.6777  lowest empty 4.0934
on the mesh  k = 0.3333 0.0000 0.0000  highest filled 2.5950  lowest empty 4.0668
```

The gap is 4.0668 − 2.6777 = 1.3891 eV.

Step 2:

```
point 1
DAV:  16    -0.995810540961E+03   -0.65054E-06   -0.19215E-05  7584   0.353E-02
   1 F= -.99581054E+03 E0= -.99581054E+03  d E =-.141109E-88
  in kB      -6.30816    -8.56603    -4.23921    -4.11718    -3.25539    35.33563
  largest force 1709.2 meV/Å
point 2
DAV:  16    -0.996180786064E+03   -0.16865E-05   -0.13321E-05  6256   0.246E-02
   1 F= -.99618079E+03 E0= -.99618079E+03  d E =-.188792E-57
  in kB      -7.17335    -8.59972    -7.13807    -0.85778    -1.88724    10.27506
  largest force 303.9 meV/Å
point 3
DAV:  14    -0.996199916525E+03   -0.16677E-05   -0.27423E-05  7688   0.385E-02
   1 F= -.99619992E+03 E0= -.99619992E+03  d E =-.133166E-55
  in kB      -5.38848    -5.26428    -4.90583    -0.42208     0.62305     7.67168
  largest force 375.5 meV/Å
point 4
DAV:  14    -0.996210976012E+03   -0.26342E-05   -0.21569E-05  6984   0.419E-02
   1 F= -.99621098E+03 E0= -.99621098E+03  d E =-.150348E-45
  in kB      -7.04778    -5.81529    -6.28699     0.42976     0.36565     8.48390
  largest force 166.7 meV/Å
point 5
DAV:  17    -0.996210975745E+03    0.65812E-06   -0.67093E-06  5728   0.268E-02
   1 F= -.99621098E+03 E0= -.99621098E+03  d E =-.506546E-80
  in kB      -7.08848    -5.83120    -6.27878     0.38023     0.44452     8.48213
  largest force 165.7 meV/Å
point 6
DAV:  15    -0.996191318065E+03   -0.15782E-05   -0.22042E-05  6856   0.343E-02
   1 F= -.99619132E+03 E0= -.99619132E+03  d E =-.692252E-47
  in kB      -8.78989    -8.73634    -8.12403    -0.13042    -0.80864     7.40708
  largest force 352.9 meV/Å
point 7
DAV:  14    -0.996224592918E+03   -0.24060E-05   -0.29078E-05  7160   0.377E-02
   1 F= -.99622459E+03 E0= -.99622459E+03  d E =-.267726E-44
  in kB      -6.36599    -5.88235    -5.79334    -0.20055     0.15282     8.39759
  largest force 62.3 meV/Å
point 8
DAV:  13    -0.996225836336E+03   -0.13398E-05   -0.12473E-05  6240   0.246E-02
   1 F= -.99622584E+03 E0= -.99622584E+03  d E =-.265923E-35
  in kB      -6.76117    -6.67619    -6.47708     0.02887    -0.14350     8.41334
  largest force 53.4 meV/Å
point 9
DAV:  12    -0.996227606037E+03   -0.32602E-06   -0.10998E-05  6384   0.295E-02
   1 F= -.99622761E+03 E0= -.99622761E+03  d E =-.473534E-31
  in kB      -6.93849    -6.81272    -6.58128     0.12122    -0.07443     8.28115
  largest force 32.1 meV/Å
point 10
DAV:  11    -0.996228158452E+03   -0.21755E-06   -0.11499E-05  6512   0.310E-02
   1 F= -.99622816E+03 E0= -.99622816E+03  d E =-.582144E-30
  in kB      -6.76811    -6.46931    -6.43315    -0.09902     0.01719     8.20881
  largest force 19.8 meV/Å
```

The last point's cell, positions and forces are:

```
  volume of cell :      913.92
      direct lattice vectors                 reciprocal lattice vectors
     8.680672976 -0.135200364  0.001267243     0.114289654 -0.058028885  0.034217345
     4.194004690  8.263181488  0.005022786     0.001877099  0.120093743 -0.045582877
    -1.338136914  4.819929357 12.643597428    -0.000012201 -0.000041892  0.079106093

 POSITION                                       TOTAL-FORCE (eV/Angst)
 -----------------------------------------------------------------------------------
      0.88098      1.35332      1.35793        -0.003433      0.000593     -0.003644
      2.08503      3.03876      3.01128         0.001473     -0.004163     -0.003491
      6.54527      7.80820     11.77847        -0.002467     -0.015072      0.000438
      8.32976      1.78710      3.90874        -0.002790     -0.001325      0.003399
      5.36717      9.71698      9.68889         0.000237     -0.010386      0.009047
      8.48294      3.77085      1.74847        -0.000136      0.001846      0.003048
      3.16237     11.13189      8.77180        -0.000103      0.002370     -0.001545
      9.93970      9.32948      4.91529         0.003256     -0.003385      0.001828
      2.92034      9.15573     10.79249         0.003587      0.002193      0.002368
      4.40076     11.69752     11.24483        -0.003935     -0.002857      0.000273
      5.34115      3.90689      7.72711        -0.002361      0.000602     -0.001347
      3.29257      4.87913      0.84406         0.002475     -0.000392      0.003965
      8.49821      9.97965      9.62915        -0.002833      0.002183     -0.004118
      9.84223     11.51726     11.34343        -0.002298     -0.002344     -0.001333
      2.29011      3.58704      7.67471        -0.001784     -0.005481      0.003991
      7.35382     10.47080     12.15026         0.003704     -0.001273     -0.002198
      1.70013      5.85181      5.87410        -0.002780     -0.008579     -0.002747
      3.26497      4.32417     10.17835         0.004534     -0.003659      0.002935
      8.13282      6.69979      4.56269        -0.004438      0.004326      0.002867
      6.16166      4.59117      0.37139        -0.003542      0.004437      0.003128
      7.79631      4.94362      6.79208        -0.003855      0.000764      0.004002
      8.86615      7.52442      7.18745         0.001612     -0.004327      0.005641
      5.84119      7.45835      3.17819         0.003423      0.002960      0.004887
      6.75800      5.38247      9.40397        -0.003553     -0.002329      0.003562
      4.63830      5.86022      5.52416         0.004088     -0.004386      0.002393
      5.71892      7.34868      7.47014        -0.007336     -0.002942      0.003706
     11.37780      7.50074      3.61396         0.009546      0.007932      0.000838
      3.31701      6.26281      8.13483        -0.001281      0.003445     -0.003988
      6.62802      1.28417      1.49105         0.003052     -0.001476     -0.001812
      3.53795      8.40742      6.17358         0.000533     -0.000532     -0.001230
      4.30332      2.29343      0.21509        -0.001486     -0.001092      0.002078
      0.83547      5.32567      9.06074        -0.000553     -0.001933      0.002050
      8.27237      8.68958      2.41245         0.002147     -0.003346      0.001727
      5.10972      3.02612      2.80923        -0.003371     -0.001243      0.002420
      9.24539      8.03755     11.85600        -0.000200      0.007725      0.000462
      6.89847      9.15691      4.88749         0.000882      0.002208     -0.000636
      4.71358      6.84554     10.35481        -0.002347     -0.001310     -0.000150
      0.57174      2.51224      2.48842         0.002340      0.003024      0.001947
     11.51929      8.79110      4.62829        -0.012440     -0.005023      0.002168
      4.00993     10.47235     10.18568        -0.001724      0.011829     -0.015554
      6.92800      4.30385      8.22434         0.009730     -0.001098      0.003675
      8.28808     11.10729     10.80938        -0.002769      0.003903     -0.000283
      7.81865      4.22366      0.15379         0.001904      0.010631      0.001502
      8.79346      6.24497      6.15249         0.008898      0.017195     -0.004157
      7.30942      8.02797      3.76050        -0.005123     -0.008557      0.001621
      4.31444      6.90667      6.76875         0.008793      0.005437     -0.012785
      2.42284      4.85020      8.71672         0.004974      0.008285     -0.002051
      5.02776      1.76465      1.75900         0.001795      0.002329     -0.007641
      2.13567      8.58726     12.28983        -0.009124     -0.007151      0.000486
      7.12241      8.71252      8.44622        -0.002905     -0.006912      0.003930
     10.25348      8.84418      8.45452         0.004007      0.005565     -0.003921
      6.72884     10.53008      6.26238         0.003577     -0.001696      0.000054
      5.52137      2.50440      6.29122         0.003590      0.003705     -0.001483
      3.01599      6.23060      2.26325        -0.000955      0.001138      0.000520
      1.89940      4.46295      4.42653         0.001111     -0.000738     -0.003411
      6.00170      6.02691      1.78040        -0.003295      0.003154      0.002716
      4.88456      4.46378      4.14770         0.000649     -0.000234     -0.004107
     11.04749      8.07707      0.15336         0.000354     -0.001764     -0.005224
      0.65974      6.74937     10.45070         0.002351     -0.001912      0.000344
     -0.16349      4.82070     12.59330        -0.003405     -0.000860     -0.001159
 -----------------------------------------------------------------------------------
    total drift:                               -0.001331      0.000214     -0.012987
```

The levels, in eV, are:

```
on the mesh  k = -0.3333 0.3333 0.0000  highest filled 2.7183  lowest empty 4.1283
on the mesh  k = 0.3333 0.0000 0.0000  highest filled 2.6075  lowest empty 4.0940
```

The gap is 4.0940 − 2.7183 = 1.3757 eV.

Step 3:

```
point 1
DAV:  17    -0.995494553027E+03    0.20956E-05   -0.83442E-06  5672   0.290E-02
   1 F= -.99549455E+03 E0= -.99549455E+03  d E =-.136523E-77
  in kB      -6.66330   -10.68982    -5.47050    -3.30364    -4.46016    40.10817
  largest force 1780.6 meV/Å
point 2
DAV:  16    -0.995868281217E+03   -0.15327E-05   -0.13035E-05  6280   0.242E-02
   1 F= -.99586828E+03 E0= -.99586828E+03  d E =-.572150E-48
  in kB      -7.30255    -8.64570    -7.46472    -0.89119    -1.55566    14.59105
  largest force 314.2 meV/Å
point 3
DAV:  14    -0.995890546232E+03   -0.11779E-05   -0.24823E-05  7088   0.420E-02
   1 F= -.99589055E+03 E0= -.99589055E+03  d E =-.186262E-41
  in kB      -5.44379    -4.71411    -4.36358    -0.36255     1.09181    12.06442
  largest force 370.8 meV/Å
point 4
DAV:  14    -0.995896309574E+03   -0.18106E-05   -0.20130E-05  6800   0.362E-02
   1 F= -.99589631E+03 E0= -.99589631E+03  d E =-.132337E-35
  in kB      -7.16427    -5.73879    -6.23282     0.53259     0.51710    12.88060
  largest force 188.1 meV/Å
point 5
DAV:  14    -0.995895168282E+03   -0.14018E-05   -0.18137E-05  6760   0.341E-02
   1 F= -.99589517E+03 E0= -.99589517E+03  d E =-.645426E-27
  in kB      -8.53913    -8.56419    -8.21649     0.35912    -0.80167    13.93693
  largest force 286.0 meV/Å
point 6
DAV:  14    -0.995909279765E+03   -0.14958E-05   -0.13704E-05  6600   0.308E-02
   1 F= -.99590928E+03 E0= -.99590928E+03  d E =-.126299E-30
  in kB      -6.77967    -6.05237    -6.05710     0.00863    -0.09539    13.08831
  largest force 38.6 meV/Å
point 7
DAV:  12    -0.995913754119E+03   -0.16992E-05   -0.28157E-05  8032   0.448E-02
   1 F= -.99591375E+03 E0= -.99591375E+03  d E =-.358386E-26
  in kB      -6.53471    -6.25511    -6.37589     0.15079    -0.27239    12.79693
  largest force 47.1 meV/Å
point 8
DAV:  12    -0.995914135990E+03   -0.12166E-05   -0.11476E-05  6256   0.285E-02
   1 F= -.99591414E+03 E0= -.99591414E+03  d E =-.239972E-24
  in kB      -6.96368    -6.79288    -6.54388    -0.06106    -0.07789    12.71839
  largest force 54.4 meV/Å
point 9
DAV:  11    -0.995914987034E+03   -0.10103E-05   -0.21548E-05  7320   0.434E-02
   1 F= -.99591499E+03 E0= -.99591499E+03  d E =-.317795E-24
  in kB      -6.72125    -6.31961    -6.42725     0.03707    -0.07661    12.77964
  largest force 20.2 meV/Å
point 10
DAV:  11    -0.995915401193E+03   -0.25293E-05   -0.24471E-05  7688   0.358E-02
   1 F= -.99591540E+03 E0= -.99591540E+03  d E =-.466148E-23
  in kB      -6.77453    -6.46173    -6.50379    -0.04147     0.05385    12.73570
  largest force 29.3 meV/Å
point 11
DAV:  11    -0.995915632502E+03   -0.94330E-06   -0.25323E-05  7688   0.386E-02
   1 F= -.99591563E+03 E0= -.99591563E+03  d E =-.301432E-22
  in kB      -6.85213    -6.55669    -6.56862    -0.03688    -0.05546    12.76587
  largest force 42.4 meV/Å
point 12
DAV:  12    -0.995915588241E+03   -0.18315E-05   -0.21357E-05  7536   0.314E-02
   1 F= -.99591559E+03 E0= -.99591559E+03  d E =-.112202E-21
  in kB      -6.71668    -6.49670    -6.54633     0.01639    -0.08741    12.75796
  largest force 20.0 meV/Å
point 13
DAV:  23    -0.995915590937E+03    0.25643E-05   -0.55866E-06  5800   0.241E-02
   1 F= -.99591559E+03 E0= -.99591559E+03  d E =-.898193E-55
  in kB      -6.62568    -6.36902    -6.42009     0.00285    -0.02211    12.74964
  largest force 11.6 meV/Å
```

The last point's cell, positions and forces are:

```
  volume of cell :      910.74
      direct lattice vectors                 reciprocal lattice vectors
     8.612789300 -0.210395600  0.001204100     0.114703302 -0.057208452  0.040046997
     4.088360100  8.203758800  0.009387500     0.002949372  0.120477253 -0.045211508
    -2.038486200  4.830591600 12.739326400    -0.000013015 -0.000083371  0.078526617

 POSITION                                       TOTAL-FORCE (eV/Angst)
 -----------------------------------------------------------------------------------
      0.75794      1.39957      1.31044         0.000050      0.001000      0.000727
      1.92209      2.98098      3.07134        -0.000109      0.000344      0.001035
      5.72799      7.77491     12.00040        -0.000334      0.000390      0.001425
      8.12217      1.61896      3.91467        -0.000087     -0.001116      0.000800
      4.71422      9.65672      9.88207        -0.000946      0.003565     -0.001354
      8.29120      3.73030      1.84006        -0.000151      0.001973      0.000498
      2.57476     11.07580      8.84493         0.000422     -0.000676     -0.001077
      9.56838      9.21866      4.85718         0.002377     -0.001578      0.000033
      2.20789      9.18556     10.90651         0.001731     -0.000145     -0.001145
      3.73996     11.72473     11.32683        -0.000372     -0.002373     -0.001148
      4.84920      3.78695      7.69688        -0.000851     -0.000699     -0.000441
      3.13723      4.80123      0.84766         0.000927     -0.002596     -0.003942
      7.81121      9.92001      9.78361         0.001813     -0.000504      0.000185
      9.07563     11.48591     11.51196         0.000834      0.002848      0.003499
      1.73642      3.45839      7.76511        -0.001200     -0.001108     -0.000841
      6.60028     10.41083     12.30460        -0.000239      0.000197      0.001357
      1.31045      5.74529      5.94301         0.002601     -0.000212     -0.001088
      2.64894      4.29771     10.25781        -0.002348     -0.000224      0.000324
      7.76551      6.58764      4.54935        -0.001532      0.000599      0.000815
      6.02744      4.61730      0.39060        -0.000643      0.001098      0.002419
      7.27177      4.87901      6.80617        -0.001161     -0.001080     -0.000309
      8.42518      7.41873      7.17068         0.001463      0.003109      0.001853
      5.51653      7.46714      3.19234         0.003458     -0.002395     -0.001600
      6.15772      5.29733      9.42241        -0.001752      0.000028     -0.000877
      4.26447      5.80176      5.56021        -0.001160      0.002570      0.004521
      5.24335      7.27487      7.56558        -0.001688      0.000564     -0.000575
     10.96646      7.30304      3.62786         0.002742     -0.000535      0.001906
      2.85518      6.13130      8.15724        -0.000628     -0.000958      0.000384
      6.48731      1.24213      1.58990         0.000720      0.000697     -0.000494
      3.13103      8.31258      6.19518         0.000337     -0.000700      0.002001
      4.24103      2.25937      0.21091        -0.000262     -0.000974      0.001207
      0.30006      5.30709      9.03789        -0.002172     -0.000243      0.001776
      7.96958      8.64733      2.43824         0.001805      0.000648      0.000004
      4.94886      3.03985      2.80918        -0.001556     -0.002033     -0.002492
      8.46647      7.90828     11.84216        -0.000477     -0.001315     -0.004379
      6.62409      9.06925      4.95995         0.001001     -0.003011     -0.001526
      4.08047      6.77621     10.42745        -0.000066      0.001216     -0.001474
      0.41608      2.48332      2.50691         0.002716     -0.001415     -0.000783
     11.13079      8.61553      4.61539        -0.007705      0.000961     -0.003839
      3.35859     10.45186     10.31452         0.001487     -0.002272      0.004405
      6.40580      4.22971      8.24350         0.000131     -0.001126      0.000195
      7.54110     11.04017     10.96080         0.001711     -0.003556     -0.005945
      7.68623      4.21156      0.23384        -0.000282     -0.001504      0.000713
      8.34377      6.12241      6.16749         0.003189     -0.002827     -0.001461
      7.00304      7.97778      3.78711        -0.008323      0.005581      0.005796
      3.86920      6.81025      6.81559         0.002394     -0.000896     -0.005770
      1.88166      4.77749      8.73988         0.005280     -0.001844      0.001911
      4.88308      1.74815      1.79375        -0.001483      0.002031      0.003275
      1.38688      8.56607     12.36448        -0.003202      0.001832      0.010588
      6.54462      8.60987      8.61453         0.002991      0.001778      0.000050
      9.55351      8.82715      8.52421         0.001691      0.001197     -0.005141
      6.25772     10.38429      6.35876        -0.003137     -0.003052     -0.003641
      5.14807      2.42046      6.24108        -0.002289      0.001172     -0.003989
      2.76843      6.12431      2.27972        -0.004105     -0.000130     -0.000247
      1.62281      4.38250      4.49498         0.004514     -0.000894     -0.003051
      5.77395      6.04289      1.79404        -0.003575      0.001246      0.001712
      4.61626      4.44892      4.15831         0.003905      0.001845     -0.002217
     10.88265      8.00402      0.24308         0.003087      0.000982      0.001194
      0.04733      6.72433     10.42428        -0.002834      0.002308      0.001041
     -0.84923      4.89423     12.65097         0.001290      0.002213      0.003196
 -----------------------------------------------------------------------------------
    total drift:                               -0.004350      0.002251     -0.009806
```

The levels, in eV, are:

```
on the mesh  k = -0.3333 0.3333 0.0000  highest filled 2.7529  lowest empty 4.1532
on the mesh  k = 0.0000 0.3333 0.0000  highest filled 2.6874  lowest empty 4.1188
```

The gap is 4.1188 − 2.7529 = 1.3659 eV.

Step 4:

```
point 1
DAV:  18    -0.995033070151E+03   -0.12349E-05   -0.26346E-05  8464   0.496E-02
   1 F= -.99503307E+03 E0= -.99503307E+03  d E =-.772582E-85
  in kB      -7.19448   -12.25816    -6.53508    -2.05132    -5.58513    45.58415
  largest force 1873.2 meV/Å
point 2
DAV:  17    -0.995384178855E+03   -0.12502E-05   -0.10819E-05  6040   0.269E-02
   1 F= -.99538418E+03 E0= -.99538418E+03  d E =-.209429E-48
  in kB      -8.00519    -9.29685    -8.90267    -0.83918    -1.33451    18.51998
  largest force 324.9 meV/Å
point 3
DAV:  15    -0.995426253535E+03   -0.17840E-05   -0.14637E-05  6600   0.268E-02
   1 F= -.99542625E+03 E0= -.99542625E+03  d E =-.141862E-44
  in kB      -4.35982    -2.73876    -3.53744    -0.49210     1.99521    15.80364
  largest force 457.6 meV/Å
point 4
DAV:  14    -0.995436663516E+03   -0.15242E-05   -0.17384E-05  6600   0.321E-02
   1 F= -.99543666E+03 E0= -.99543666E+03  d E =-.236544E-36
  in kB      -6.63363    -5.16221    -6.11836     0.16634     0.78395    18.30387
  largest force 148.0 meV/Å
point 5
DAV:  15    -0.995423921063E+03   -0.11301E-05   -0.14520E-05  6512   0.314E-02
   1 F= -.99542392E+03 E0= -.99542392E+03  d E =-.123750E-27
  in kB      -9.29953    -9.44374    -9.22839     0.89072    -1.20466    20.36427
  largest force 345.0 meV/Å
point 6
DAV:  14    -0.995453902657E+03   -0.19142E-05   -0.17640E-05  6600   0.294E-02
   1 F= -.99545390E+03 E0= -.99545390E+03  d E =-.261128E-31
  in kB      -6.61065    -5.98872    -6.32328    -0.22855    -0.01489    18.39388
  largest force 46.8 meV/Å
point 7
DAV:  13    -0.995455470546E+03   -0.24074E-05   -0.24552E-05  7064   0.316E-02
   1 F= -.99545547E+03 E0= -.99545547E+03  d E =-.196061E-30
  in kB      -6.52179    -5.87349    -6.62628     0.27214    -0.37813    17.91850
  largest force 84.4 meV/Å
point 8
DAV:  24    -0.995455502920E+03   -0.16687E-05   -0.35093E-06  5416   0.180E-02
   1 F= -.99545550E+03 E0= -.99545550E+03  d E =-.544325E-73
  in kB      -6.78818    -6.04471    -6.80550     0.22905    -0.23136    17.88022
  largest force 83.5 meV/Å
point 9
DAV:  14    -0.995441798748E+03   -0.25711E-05   -0.20289E-05  6608   0.300E-02
   1 F= -.99544180E+03 E0= -.99544180E+03  d E =-.208662E-44
  in kB      -7.38897    -7.68699    -7.14068    -0.25514    -0.54967    17.65988
  largest force 126.6 meV/Å
point 10
DAV:  14    -0.995460724144E+03   -0.14516E-05   -0.10675E-05  6248   0.237E-02
   1 F= -.99546072E+03 E0= -.99546072E+03  d E =-.612670E-42
  in kB      -6.43581    -5.98887    -6.30456     0.01799     0.04447    17.86160
  largest force 22.3 meV/Å
point 11
DAV:  13    -0.995459925313E+03    0.12136E-05   -0.11959E-05  6456   0.260E-02
   1 F= -.99545993E+03 E0= -.99545993E+03  d E =-.223061E-36
  in kB      -6.60389    -6.31866    -6.66916    -0.01579     0.10054    17.72053
  largest force 36.7 meV/Å
point 12
DAV:  12    -0.995461454840E+03   -0.20887E-05   -0.21073E-05  7664   0.409E-02
   1 F= -.99546145E+03 E0= -.99546145E+03  d E =-.203607E-34
  in kB      -6.62740    -6.31546    -6.61710    -0.00144     0.00510    17.80824
  largest force 36.8 meV/Å
point 13
DAV:  11    -0.995461664905E+03    0.35469E-06   -0.24577E-05  8288   0.358E-02
   1 F= -.99546166E+03 E0= -.99546166E+03  d E =-.575711E-32
  in kB      -6.80877    -6.54569    -6.86013    -0.05102    -0.03205    17.74603
  largest force 29.1 meV/Å
point 14
DAV:  11    -0.995461818017E+03   -0.15704E-05   -0.21136E-05  7448   0.476E-02
   1 F= -.99546182E+03 E0= -.99546182E+03  d E =-.142483E-30
  in kB      -6.62994    -6.59105    -6.76800     0.00089    -0.01167    17.69353
  largest force 32.7 meV/Å
point 15
DAV:  21    -0.995461663275E+03    0.64608E-06   -0.51778E-06  5464   0.241E-02
   1 F= -.99546166E+03 E0= -.99546166E+03  d E =-.178305E-67
  in kB      -6.74732    -6.51309    -6.81356    -0.04679    -0.02792    17.74441
  largest force 25.0 meV/Å
point 16
DAV:  10    -0.995462007875E+03   -0.22439E-05   -0.24216E-05  7584   0.431E-02
   1 F= -.99546201E+03 E0= -.99546201E+03  d E =-.756007E-57
  in kB      -6.73021    -6.39220    -6.65604     0.00494    -0.01336    17.70586
  largest force 23.9 meV/Å
point 17
DAV:  10    -0.995461992096E+03   -0.13454E-05   -0.13475E-05  6608   0.327E-02
   1 F= -.99546199E+03 E0= -.99546199E+03  d E =-.223598E-48
  in kB      -6.61490    -6.37385    -6.64814    -0.01315     0.00184    17.72518
  largest force 13.1 meV/Å
point 18
DAV:   8    -0.995462099795E+03    0.56636E-06   -0.26994E-05  8960   0.510E-02
   1 F= -.99546210E+03 E0= -.99546210E+03  d E =-.404549E-44
  in kB      -6.50508    -6.21131    -6.48583     0.01834     0.02787    17.68203
  largest force 24.4 meV/Å
point 19
DAV:  11    -0.995461975178E+03   -0.85641E-06   -0.85638E-06  6480   0.320E-02
   1 F= -.99546198E+03 E0= -.99546198E+03  d E =-.544445E-40
  in kB      -6.41062    -6.18887    -6.38403     0.02657     0.04544    17.63199
  largest force 25.7 meV/Å
point 20
DAV:  11    -0.995462268156E+03   -0.19146E-06   -0.66859E-06  5880   0.262E-02
   1 F= -.99546227E+03 E0= -.99546227E+03  d E =-.116608E-37
  in kB      -6.58140    -6.33345    -6.62476    -0.00634     0.02285    17.66418
  largest force 20.9 meV/Å
```

The last point's cell, positions and forces are:

```
  volume of cell :      907.95
      direct lattice vectors                 reciprocal lattice vectors
     8.519950360 -0.295194017  0.001017957     0.115428254 -0.055929922  0.046005575
     3.962967361  8.192855591  0.017114648     0.004167753  0.120135500 -0.044959857
    -2.735025017  4.886032384 12.802243504    -0.000014750 -0.000156156  0.078167756

 POSITION                                       TOTAL-FORCE (eV/Angst)
 -----------------------------------------------------------------------------------
      0.64121      1.45503      1.29451        -0.000402      0.000161     -0.000643
      1.74151      2.96660      3.12763         0.000946      0.001137      0.000378
      4.87680      7.81024     12.17523        -0.000064      0.000499     -0.000996
     -0.62249      1.75489      3.93787        -0.000131      0.000808      0.000343
      4.05757      9.71613     10.10513         0.002143      0.000470      0.001359
      8.04312      3.68416      1.92944         0.000223      0.000992     -0.000598
      2.01987     11.09617      8.89210         0.003855      0.000502     -0.000849
      9.15783      9.13019      4.77223        -0.002856     -0.000235     -0.001722
      1.44977      9.29469     10.97199        -0.001036     -0.000192     -0.002084
      2.98882     11.83736     11.41735        -0.002495      0.000253      0.001504
      4.39796      3.65303      7.61962        -0.000256     -0.003182     -0.001442
      2.93156      4.75113      0.81557        -0.000950      0.000964     -0.000849
      7.10959      9.93550      9.94120         0.001093     -0.001526      0.001494
      8.24949     11.56362     11.67790        -0.001609      0.003138      0.000945
      1.22051      3.37487      7.79953        -0.000858     -0.000616     -0.000740
      5.81619     10.41358     12.45980        -0.000867      0.000236      0.000663
      0.95252      5.70904      5.97150         0.002424      0.001077      0.000057
      2.00295      4.28321     10.31927        -0.000236     -0.000152     -0.000699
      7.39427      6.55546      4.52642         0.001920     -0.000851     -0.001828
      5.85725      4.65954      0.40137        -0.001102      0.001402      0.000576
      6.76143      4.84625      6.76864         0.000640     -0.000549     -0.003654
      8.00137      7.33888      7.14888        -0.001224     -0.001092      0.001121
      5.17785      7.48706      3.19432        -0.002512      0.000431     -0.000914
      5.55653      5.21279      9.38463        -0.001082      0.000060     -0.000450
      3.90839      5.78291      5.60504         0.002656      0.000229      0.000967
      4.72252      7.27158      7.66197        -0.001035      0.000205      0.003093
     10.55380      7.15422      3.59919         0.001706     -0.001144     -0.001644
      2.39376      6.01941      8.17950        -0.001256     -0.000791      0.000751
      6.30980      1.22188      1.69829         0.001172      0.000653      0.002080
      2.69090      8.24848      6.19258         0.000865     -0.000352     -0.000523
      4.16533      2.26375      0.22128         0.000455      0.002055     -0.001568
     -0.23535      5.29764      8.98995        -0.001516      0.000544      0.000012
      7.60216      8.68749      2.45058        -0.002009     -0.000269     -0.001032
      4.75928      3.08020      2.82774        -0.001461      0.000887      0.001065
      7.65749      7.79015     11.78820        -0.002240     -0.002361     -0.001588
      6.26261      9.03524      5.01723         0.000526     -0.000380      0.001986
      3.51452      6.69214     10.45296         0.002877     -0.002634     -0.000765
      0.24684      2.47609      2.53285        -0.000301      0.002821      0.001437
     10.70876      8.47629      4.58096         0.003297     -0.001372     -0.004923
      2.67411     10.51709     10.43915        -0.001470      0.002717     -0.001171
      5.91402      4.16331      8.21632         0.003129     -0.005186     -0.006100
      6.75014     11.04651     11.10663        -0.001794      0.002117      0.003217
      7.51506      4.21067      0.31368        -0.001222      0.002726      0.000261
      7.89728      6.04630      6.15572         0.000066     -0.000050     -0.007255
      6.65955      7.98677      3.80860         0.001425      0.002145     -0.003401
      3.40052      6.75342      6.84943        -0.000274      0.003557      0.001945
      1.34306      4.72469      8.74269         0.001055      0.000697     -0.003119
      4.70623      1.76464      1.83976        -0.004373      0.005957      0.001477
      0.61448      8.60892     12.39575         0.001307      0.002136     -0.004584
      5.85332      8.67042      8.75714         0.005997     -0.000061      0.012637
      8.75777      8.84697      8.58548         0.001175     -0.018967      0.008656
      5.75628     10.32179      6.40974        -0.000999     -0.001160     -0.000988
      4.79291      2.31377      6.16377         0.000669     -0.004089     -0.001774
      2.51192      6.06180      2.25807         0.001836     -0.000914     -0.003419
      1.34986      4.35579      4.54105         0.000719      0.001629      0.002054
      5.51869      6.07238      1.79874         0.000405      0.001263      0.003685
      4.34315      4.46492      4.18521         0.000504      0.001277      0.004450
     10.64375      7.99350      0.35337        -0.003892      0.004938      0.002426
     -0.55549      6.71407     10.37310        -0.001570     -0.002405     -0.001687
     -1.55405      5.01406     12.71454        -0.001993     -0.000155      0.002366
 -----------------------------------------------------------------------------------
    total drift:                               -0.000339     -0.020018      0.015450
```

The levels, in eV, are:

```
on the mesh  k = -0.3333 0.3333 0.0000  highest filled 2.7725  lowest empty 4.1622
on the mesh  k = 0.0000 0.3333 0.0000  highest filled 2.7162  lowest empty 4.1290
```

The gap is 4.1290 − 2.7725 = 1.3565 eV.

Step 5:

```
point 1
DAV:  15    -0.994424853429E+03   -0.72809E-06   -0.74551E-06  6048   0.248E-02
   1 F= -.99442485E+03 E0= -.99442485E+03  d E =-.319021E-11
  in kB      -7.99724   -13.31197    -7.26388    -0.77180    -6.17702    51.03173
  largest force 1948.4 meV/Å
point 2
DAV:  16    -0.994775697931E+03   -0.98608E-06   -0.21673E-05  6624   0.288E-02
   1 F= -.99477570E+03 E0= -.99477570E+03  d E =-.138586E-54
  in kB      -7.29699    -8.39988    -8.90253    -1.27851    -1.27825    24.03257
  largest force 278.2 meV/Å
point 3
DAV:  16    -0.994811914335E+03   -0.10722E-05   -0.94740E-06  6176   0.243E-02
   1 F= -.99481191E+03 E0= -.99481191E+03  d E =-.560072E-46
  in kB      -4.01722    -2.16122    -3.57559    -0.67129     2.58525    20.94328
  largest force 509.4 meV/Å
point 4
DAV:  15    -0.994843527173E+03   -0.13193E-05   -0.17103E-05  6968   0.338E-02
   1 F= -.99484353E+03 E0= -.99484353E+03  d E =-.909157E-44
  in kB      -6.01731    -4.64010    -6.49522     0.11823     0.72556    23.22656
  largest force 182.9 meV/Å
point 5
DAV:  16    -0.994803561735E+03   -0.24216E-05   -0.15175E-05  6808   0.276E-02
   1 F= -.99480356E+03 E0= -.99480356E+03  d E =-.160780E-38
  in kB      -9.81247   -11.01222   -10.61098     0.74734    -2.20483    24.66060
  largest force 477.2 meV/Å
point 6
DAV:  15    -0.994871453549E+03   -0.10693E-05   -0.18976E-05  6744   0.352E-02
   1 F= -.99487145E+03 E0= -.99487145E+03  d E =-.335146E-40
  in kB      -6.45469    -6.08346    -7.06029    -0.45132    -0.17614    23.36695
  largest force 94.5 meV/Å
point 7
DAV:  13    -0.994882604770E+03   -0.49754E-06   -0.21655E-05  6936   0.317E-02
   1 F= -.99488260E+03 E0= -.99488260E+03  d E =-.660032E-41
  in kB      -6.63958    -6.14224    -7.15766    -0.15381    -0.33795    22.23726
  largest force 64.5 meV/Å
point 8
DAV:  15    -0.994891266922E+03   -0.19494E-06   -0.22750E-05  7304   0.345E-02
   1 F= -.99489127E+03 E0= -.99489127E+03  d E =-.964006E-42
  in kB      -7.12970    -7.06756    -7.78344     0.05508    -0.43226    20.83310
  largest force 218.6 meV/Å
point 9
DAV:  16    -0.994901540835E+03    0.46457E-06   -0.66697E-06  6032   0.265E-02
   1 F= -.99490154E+03 E0= -.99490154E+03  d E =-.398939E-45
  in kB      -7.84235    -8.49577    -8.52499    -0.15804    -0.37785    19.56484
  largest force 216.6 meV/Å
point 10
DAV:  25    -0.994901581589E+03    0.75494E-06   -0.39070E-06  5296   0.195E-02
   1 F= -.99490158E+03 E0= -.99490158E+03  d E =-.303095E-79
  in kB      -7.70773    -8.25387    -8.31675    -0.19989    -0.25063    19.55309
  largest force 211.9 meV/Å
point 11
DAV:  15    -0.994911320667E+03   -0.17857E-05   -0.17540E-05  6672   0.302E-02
   1 F= -.99491132E+03 E0= -.99491132E+03  d E =-.432498E-66
  in kB      -7.48231    -7.00404    -8.45655    -0.39866    -0.63325    19.49723
  largest force 107.1 meV/Å
point 12
DAV:  16    -0.994937449224E+03    0.17974E-05   -0.29750E-05  8016   0.397E-02
   1 F= -.99493745E+03 E0= -.99493745E+03  d E =-.272150E-66
  in kB      -5.86788    -5.49259    -6.35236    -0.28297     0.24535    18.65790
  largest force 141.3 meV/Å
point 13
DAV:  17    -0.994961801879E+03   -0.25076E-05   -0.38005E-06  5872   0.190E-02
   1 F= -.99496180E+03 E0= -.99496180E+03  d E =-.824270E-68
  in kB      -4.85634    -5.46403    -5.26510    -0.15483     0.24231    17.87255
  largest force 219.6 meV/Å
point 14
DAV:  17    -0.994985442512E+03   -0.15424E-06   -0.14291E-05  7376   0.214E-02
   1 F= -.99498544E+03 E0= -.99498544E+03  d E =-.877254E-67
  in kB      -6.19987    -7.44810    -6.38460    -0.08235    -0.58617    17.43001
  largest force 268.0 meV/Å
point 15
DAV:  14    -0.994985443327E+03   -0.35258E-06   -0.89485E-06  6200   0.257E-02
   1 F= -.99498544E+03 E0= -.99498544E+03  d E =-.346910E-19
  in kB      -6.20357    -7.44163    -6.38541    -0.08142    -0.59387    17.43503
  largest force 268.4 meV/Å
point 16
DAV:  16    -0.995009775458E+03   -0.16771E-05   -0.22173E-05  7984   0.303E-02
   1 F= -.99500978E+03 E0= -.99500978E+03  d E =-.114156E-84
  in kB      -6.98319    -6.71904    -6.81585    -0.51706    -0.48716    17.02913
  largest force 119.1 meV/Å
point 17
DAV:  16    -0.995005946099E+03   -0.85840E-06   -0.17309E-05  7400   0.280E-02
   1 F= -.99500595E+03 E0= -.99500595E+03  d E =-.115670E-70
  in kB      -7.03727    -5.96651    -6.94544    -0.26566    -0.14827    16.36317
  largest force 178.8 meV/Å
point 18
DAV:  15    -0.995019729120E+03   -0.68417E-06   -0.90364E-06  6400   0.291E-02
   1 F= -.99501973E+03 E0= -.99501973E+03  d E =-.174778E-65
  in kB      -6.57207    -5.95510    -5.94346    -0.18327     0.16128    16.71864
  largest force 54.2 meV/Å
point 19
DAV:  13    -0.995019161143E+03   -0.15059E-05   -0.19305E-05  7256   0.350E-02
   1 F= -.99501916E+03 E0= -.99501916E+03  d E =-.913936E-59
  in kB      -6.64911    -6.66919    -6.65394     0.17060    -0.32913    16.26787
  largest force 102.8 meV/Å
point 20
DAV:  13    -0.995022002804E+03    0.16870E-06   -0.26468E-05  7520   0.372E-02
   1 F= -.99502200E+03 E0= -.99502200E+03  d E =-.944649E-57
  in kB      -6.62409    -6.14102    -6.31611    -0.11920    -0.02207    16.62737
  largest force 16.9 meV/Å
```

The last point's cell, positions and forces are:

```
  volume of cell :      919.82
      direct lattice vectors                 reciprocal lattice vectors
     8.516839821 -0.494543679 -0.000091956     0.114376296 -0.052331594  0.052748066
     3.771935438  8.288938538  0.044615180     0.006838341  0.117775712 -0.045487167
    -3.524788488  5.117314579 12.719887857    -0.000023159 -0.000413478  0.078776974

 POSITION                                       TOTAL-FORCE (eV/Angst)
 -----------------------------------------------------------------------------------
      0.42845      1.56738      1.31451         0.002708     -0.000594      0.000153
      1.49323      3.07268      3.16976         0.002392     -0.001502      0.001578
      3.70983      8.06574     12.10701        -0.004267      0.001772     -0.000012
     -0.79631      1.75045      3.95803         0.000021      0.002253     -0.004688
      3.41831     10.35092     10.40907         0.012164      0.006419      0.001099
      7.72372      3.53835      1.99740         0.002049     -0.002375     -0.000316
      1.51692     11.37504      8.81093         0.003355     -0.000517     -0.002148
      8.76652      8.95669      4.68852        -0.004170     -0.003985      0.001316
      0.65285      9.67786     10.93036         0.006623      0.000362     -0.001105
      1.82798     12.28818     11.42099        -0.008642      0.001776     -0.001158
      4.06356      3.45020      7.39065        -0.001658     -0.001151     -0.000310
      2.72068      4.75215      0.75708        -0.002090      0.001837     -0.001946
      6.18686     10.03799      9.99439        -0.001195     -0.002878     -0.000405
      7.17714     11.74771     11.74832        -0.004040     -0.001451      0.000626
      0.77111      3.46351      7.67772        -0.003014      0.000680      0.001136
      4.92314     10.52473     12.60259        -0.002814     -0.001489      0.001492
      0.63624      5.88460      5.92423         0.002633      0.001799     -0.000493
      1.34830      4.34335     10.25419         0.000585      0.001948     -0.001382
      7.06125      6.61582      4.45867        -0.001176     -0.002031     -0.000856
      5.64679      4.78955      0.49449        -0.002584      0.000107      0.003144
      6.42183      4.73714      6.51977         0.001236     -0.001947     -0.001431
      7.59539      7.26741      7.08011        -0.002536      0.003200      0.000668
      4.79372      7.58529      3.26068        -0.004454      0.001207     -0.000161
      5.17658      5.13335      9.05329         0.006282      0.001265     -0.001757
      3.60078      5.81405      5.62087        -0.000316     -0.009126     -0.002969
      4.36413      7.41610      7.59660         0.012315     -0.000647     -0.002822
     10.25219      7.00115      3.51428         0.000536     -0.004983     -0.004148
      2.11501      6.01534      8.17125         0.002635     -0.001053      0.000518
      6.07128      1.08053      1.80274         0.000087     -0.002440     -0.001272
      2.30071      8.27648      6.11956         0.003711      0.000888     -0.000038
      4.09785      2.33701      0.27556        -0.001982      0.001586      0.001731
     -0.63391      5.51427      8.79782        -0.000561      0.000983     -0.000479
      7.10206      8.86322      2.45576        -0.004439      0.000807      0.001523
      4.60092      3.06388      2.91127         0.004624      0.001942      0.003161
      6.90467      7.74759     11.56736         0.000855     -0.000274     -0.001425
      5.88177      9.10952      5.08999        -0.003842     -0.001391      0.003198
      3.43313      6.22011     10.46788         0.003083     -0.001237     -0.000007
      0.00775      2.55813      2.56947        -0.001121      0.002223     -0.003600
     10.33275      8.31979      4.51376        -0.006379     -0.000950      0.002180
      1.84941     10.92541     10.47514        -0.000697      0.003528     -0.000248
      5.56519      4.03582      7.94951        -0.001757     -0.002826     -0.005983
      5.72873     11.13372     11.13280        -0.008334     -0.002931     -0.001612
      7.25487      4.18319      0.40368        -0.002772     -0.002176     -0.000891
      7.55524      6.00508      6.04755         0.000519     -0.004514     -0.000930
      6.28167      8.08803      3.84834         0.001444      0.000028      0.002581
      3.04156      6.81140      6.81846         0.006634      0.014367      0.006002
      0.89807      4.82428      8.63443         0.009256      0.004492     -0.004385
      4.51656      1.76900      1.89082        -0.004496     -0.000314      0.003623
     -0.22431      8.88802     12.27838         0.005998      0.000629      0.003340
      4.13531      9.18353      8.75110         0.000581      0.006278      0.002591
      7.04916      8.86648      8.38299        -0.003831     -0.002975     -0.000629
      5.24656     10.44667      6.40432        -0.001667     -0.001696      0.002039
      4.55091      2.06847      6.01664        -0.000193     -0.002513      0.002274
      2.26611      6.07046      2.20597        -0.003654     -0.001350      0.000271
      1.06229      4.48278      4.54704         0.002176      0.001012      0.000898
      5.22389      6.18001      1.87430        -0.003225      0.001160      0.003122
      4.08309      4.47354      4.22028         0.004073     -0.000382      0.002113
     10.24808      7.91822      0.52273        -0.003614     -0.000959     -0.000608
     -1.10552      6.90575     10.17651         0.001338     -0.000288     -0.001596
     -2.50182      5.34492     12.70686        -0.004395      0.000398     -0.000570
 -----------------------------------------------------------------------------------
    total drift:                                0.031778      0.015010      0.008361
```

The levels, in eV, are:

```
on the mesh  k = 0.3333 0.3333 0.0000  highest filled 2.5840  lowest empty 4.0562
on the mesh  k = 0.0000 0.3333 0.5000  highest filled 2.5240  lowest empty 3.9905
```

The gap is 3.9905 − 2.5840 = 1.4065 eV.

The table follows the longest of each kind of bond that the unstrained crystal has, which are the contacts within 1.2 times an atom's nearest distance and under 1 Å longer than the sum of the covalent radii, or else under 1.1 times that sum, counting only a cation's distances to anions. Together, the steps are:

| strain (%) | stress (GPa) | energy (meV/atom) | volume (Å³/atom) | space group | gap on the mesh (eV) | longest Ag–O (Å) | longest Au–O (Å) | longest K–O (Å) | longest V–O (Å) |
| --- | --- | --- | --- | --- | --- | --- | --- | --- | --- |
| 0.00 | 0.002 | 0.00 | 15.286 | P1 | 1.382 | 2.687 | 2.021 | 3.082 | 1.822 |
| 5.32 | 0.428 | 1.10 | 15.276 | P1 | 1.389 | 2.671 | 2.020 | 3.053 | 1.819 |
| 10.60 | 0.821 | 4.21 | 15.232 | P1 | 1.376 | 2.705 | 2.018 | 3.096 | 1.814 |
| 15.88 | 1.275 | 9.42 | 15.179 | P1 | 1.366 | 2.703 | 2.020 | 3.161 | 1.814 |
| 21.10 | 1.766 | 16.98 | 15.133 | P1 | 1.357 | 2.996 | 2.020 | 3.362 | 1.822 |
| 26.56 | 1.663 | 24.31 | 15.330 | P1 | 1.407 | 4.294 | 2.024 | 4.461 | 1.823 |

In the relaxed steps the other five stresses stay within 0.022 GPa of the unstrained cell's. The first step's rise in stress over its strain is 8.0 GPa, where the elastic tensor, calculated separately, gives 8.3 for a very small one. The work of a step is the mean of stress times volume at its two ends, times its logarithmic strain, summed over the components. Up to step 4 that comes to 17.0 meV per atom, against a rise in energy of 17.0.

The highest stress is 1.77 GPa, at step 4, so the peak lies at a strain between 15.9 and 26.6%. The curve doesn't bend steadily downwards before it, so the steps set no upper limit, and the strength is at least that. At step 5 the bond that has stretched most in proportion, which need not be the longest, is Ag–O, from 2.28 Å at rest to 4.29. By the last relaxed step a new bond has formed, K–O, from 3.94 Å at rest to 3.03, so the structure is rearranging and not only stretching. A contact that was no bond at rest counts as a new one once it comes from beyond 1.25 to within 1.15 times its atom's nearest distance at rest, or from beyond 1.5 to within 1.2, if it is then under 1 Å longer than the sum of the covalent radii.

### All the loads

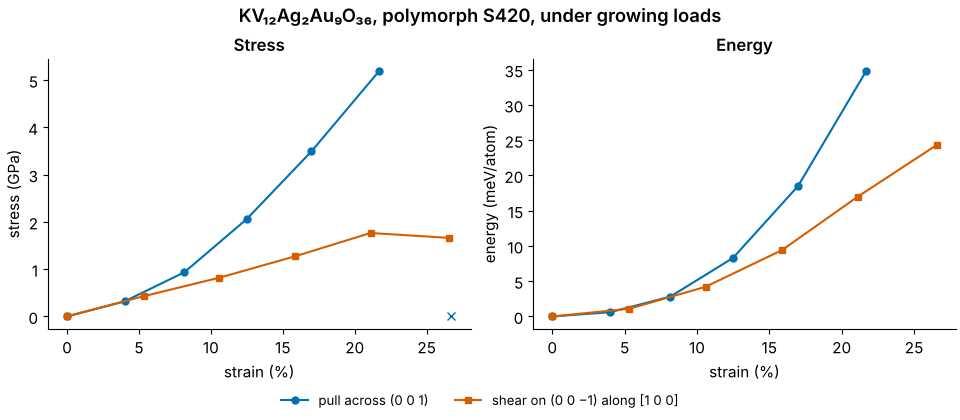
The stress (left) and the energy (right) of polymorph S420 along each load, with the other strains and the atoms relaxed at every step. A curve's peak, which lies near its highest point, is its ideal strength. A curve that ends without a peak gives only a lower bound on its strength. A cross at zero stress marks the strain of a further step, which isn't drawn since its atoms didn't settle.

In the pull across (0 0 1), the atoms were still moving when the last step stopped, with a force of 281 meV/Å. By then the volume had changed by -3.1% in that step and one Ag–O contact had come from 2.95 Å at rest to a bond's 2.34, so the structure may have been changing into another. In the shear on (0 0 −1) along [1 0 0], step 4 stopped short of the limits, with a force of 21 meV/Å. In the shear on (0 0 −1) along [1 0 0], step 5 stopped short of the limits, with a force of 17 meV/Å. These strengths are for a perfect crystal at 0 K, with its symmetry kept, and along these loads alone. The weakest direction may be another, and vibrations and flaws would lower them all. Their ranges come from the steps' size alone, and leave out the k-mesh and the functional's error.

## Vibrations at the zone centre, in DFT: polymorph S420 of KV12Ag2Au9O36

### The relaxed cell

Frequencies are curvatures of the energy at its minimum, and a low one moves a lot with a small error in the structure. So the cell and the atoms were relaxed again with the settings that give the forces: r²SCAN+rVV10 in our DFT code, with projector-augmented waves up to 500 eV and a mesh of 4×4×3 k-points through Γ. All the runs here are without spin polarisation or spin–orbit coupling. Our DFT code's steps follow, between which the energy can also shift slightly as the basis follows the cell. The aim was forces under 0.004 eV/Å and stresses under 0.01 GPa.

| Step | Energy above the lowest (meV/atom) | Largest force component (eV/Å) | Pressure (GPa) |
| --- | --- | --- | --- |
| 1 | 0.056 | 0.0577 | -0.148 |
| 2 | 0.017 | 0.0217 | 0.044 |
| 3 | 0.007 | 0.0342 | -0.017 |
| 4 | 0.004 | 0.0177 | 0.000 |
| 5 | 0.000 | 0.0069 | -0.001 |
| 6 | 0.000 | 0.0023 | -0.001 |

The volume went from 15.274 to 15.269 Å³ per atom. The total energy at rest is -3177.6237 eV per atom, which compares only with runs of the same build and settings. The space group is P1 and the point group 1. The gap on this mesh is 1.32 eV. The primitive cell that it returned, averaged over that symmetry, has these vectors, as rows in Å. They fix the Cartesian axes x, y and z of every tensor below:

```
 8.7572   0.0021   0.0036
 4.3630   8.3973  -0.0024
 0.0615   4.8303  12.4576
```

| Atom | Fractional coordinates in the primitive cell |
| --- | --- |
| O1 | 0.08600 0.08688 0.11657 |
| O2 | 0.15093 0.24716 0.22737 |
| O3 | 0.70257 0.41657 0.91877 |
| O4 | 0.96647 0.06605 0.31583 |
| O5 | 0.38362 0.74382 0.76255 |
| O6 | 0.80708 0.38022 0.13189 |
| O7 | 0.02670 0.94504 0.68964 |
| O8 | 0.76502 0.90362 0.40103 |
| O9 | 0.17583 0.60507 0.84789 |
| O10 | 0.18465 0.88135 0.89547 |
| O11 | 0.65920 0.12410 0.62200 |
| O12 | 0.10836 0.56641 0.06198 |
| O13 | 0.72647 0.77311 0.75332 |
| O14 | 0.83861 0.88015 0.88497 |
| O15 | 0.32862 0.11086 0.59927 |
| O16 | 0.64224 0.71367 0.95755 |
| O17 | 0.05174 0.45748 0.45396 |
| O18 | 0.46942 0.05734 0.80461 |
| O19 | 0.69314 0.62373 0.36954 |
| O20 | 0.45828 0.53237 0.03354 |
| O21 | 0.85192 0.29659 0.53716 |
| O22 | 0.82415 0.58119 0.57877 |
| O23 | 0.36083 0.74601 0.25824 |
| O24 | 0.78740 0.22355 0.74810 |
| O25 | 0.39679 0.45100 0.44207 |
| O26 | 0.47462 0.56139 0.58594 |
| O27 | 0.99804 0.78030 0.28027 |
| O28 | 0.28402 0.39838 0.64913 |
| O29 | 0.72522 0.10595 0.10267 |
| O30 | 0.12577 0.73494 0.48785 |
| O31 | 0.36167 0.27743 0.01898 |
| O32 | 0.10523 0.21617 0.72841 |
| O33 | 0.52840 0.94467 0.18871 |
| O34 | 0.50052 0.22923 0.22730 |
| O35 | 0.99659 0.43581 0.94944 |
| O36 | 0.39099 0.90213 0.38268 |
| K1 | 0.49601 0.36627 0.81612 |
| V1 | 0.00276 0.19350 0.19699 |
| V2 | 0.96378 0.87088 0.37037 |
| V3 | 0.19425 0.79908 0.80189 |
| V4 | 0.83197 0.14979 0.65309 |
| V5 | 0.67043 0.85573 0.84726 |
| V6 | 0.65827 0.50640 0.00654 |
| V7 | 0.85443 0.49145 0.48786 |
| V8 | 0.49406 0.80500 0.30035 |
| V9 | 0.32527 0.53467 0.53542 |
| V10 | 0.29856 0.19297 0.69350 |
| V11 | 0.52780 0.14172 0.13590 |
| V12 | 0.16101 0.47313 0.97328 |
| Ag1 | 0.58181 0.69920 0.65200 |
| Ag2 | 0.97120 0.66832 0.67143 |
| Au1 | 0.36182 0.01444 0.48646 |
| Au2 | 0.70779 0.01586 0.51058 |
| Au3 | 0.05586 0.67253 0.17176 |
| Au4 | 0.10203 0.35462 0.33914 |
| Au5 | 0.40694 0.63911 0.14670 |
| Au6 | 0.44932 0.34023 0.33480 |
| Au7 | 0.79057 0.98609 0.99739 |
| Au8 | 0.04702 0.32289 0.84025 |
| Au9 | 0.13303 0.98478 0.00556 |

### Displaced cells and force constants

Each atom that symmetry doesn't relate to an earlier one was moved by 0.015 Å, in as many directions as its site's symmetry needs, and in both senses unless symmetry turns one into the other. That takes 360 cells, where there would be 360 without symmetry. Our DFT code returned these energies in eV (at zero smearing) and forces along x, y and z in eV/Å, with the shifts in Å:

```
at rest; energy -190657.420458
O1 0.00037 -0.00020 0.00024
O2 0.00001 0.00054 0.00032
O3 -0.00089 0.00030 0.00017
O4 0.00011 -0.00009 -0.00043
O5 -0.00080 -0.00003 -0.00049
O6 -0.00049 0.00061 -0.00073
O7 0.00055 -0.00070 0.00025
O8 0.00007 -0.00010 -0.00021
O9 -0.00086 -0.00083 -0.00020
O10 -0.00011 0.00017 0.00075
O11 0.00082 -0.00004 -0.00011
O12 -0.00036 -0.00033 -0.00050
O13 0.00018 -0.00010 0.00006
O14 -0.00048 -0.00037 -0.00020
O15 0.00028 -0.00062 -0.00018
O16 -0.00014 -0.00088 0.00045
O17 -0.00013 0.00000 0.00015
O18 0.00015 -0.00042 0.00045
O19 -0.00038 0.00046 -0.00014
O20 0.00037 -0.00020 0.00007
O21 0.00068 0.00053 -0.00089
O22 0.00003 0.00011 -0.00020
O23 0.00036 0.00008 -0.00010
O24 -0.00015 -0.00019 0.00039
O25 0.00038 0.00007 -0.00035
O26 0.00080 -0.00028 0.00010
O27 0.00016 0.00022 -0.00027
O28 0.00072 0.00010 0.00041
O29 -0.00021 0.00011 -0.00008
O30 0.00015 -0.00085 0.00010
O31 0.00016 0.00038 -0.00016
O32 0.00035 0.00007 -0.00012
O33 0.00012 0.00029 0.00022
O34 -0.00057 -0.00053 -0.00009
O35 0.00049 0.00023 0.00005
O36 -0.00010 0.00045 -0.00010
K1 -0.00099 -0.00020 -0.00061
V1 0.00003 -0.00049 0.00021
V2 -0.00036 0.00027 0.00054
V3 0.00227 0.00078 -0.00068
V4 -0.00159 0.00073 0.00028
V5 0.00014 0.00031 -0.00061
V6 0.00056 0.00060 0.00036
V7 -0.00019 -0.00021 0.00097
V8 -0.00013 -0.00096 0.00000
V9 -0.00071 0.00074 -0.00019
V10 -0.00046 0.00053 -0.00074
V11 0.00035 -0.00028 0.00058
V12 0.00059 -0.00009 0.00024
Ag1 -0.00003 0.00032 0.00043
Ag2 -0.00081 0.00011 -0.00025
Au1 -0.00002 -0.00022 -0.00005
Au2 0.00001 0.00022 0.00049
Au3 -0.00009 -0.00009 -0.00005
Au4 0.00001 -0.00028 -0.00027
Au5 0.00004 -0.00031 0.00001
Au6 0.00005 0.00013 0.00016
Au7 0.00024 0.00006 0.00038
Au8 -0.00025 0.00040 0.00033
Au9 -0.00029 -0.00006 -0.00013

O1 moved by 0.01500 0.00000 0.00001; energy -190657.420004
O1 -0.06112 0.05272 0.03981
O2 -0.01628 0.01925 0.01763
O3 -0.00109 0.00061 0.00090
O4 0.00199 -0.00203 -0.00795
O5 0.00060 -0.00035 -0.00052
O6 0.00236 -0.01041 -0.00067
O7 -0.00004 -0.00011 -0.00033
O8 0.00096 -0.00027 -0.00041
O9 -0.00075 -0.00068 -0.00020
O10 -0.00919 -0.00260 -0.00148
O11 0.00060 -0.00018 -0.00026
O12 -0.00032 0.00038 0.00029
O13 0.00009 0.00023 0.00030
O14 -0.00051 -0.00010 0.00006
O15 0.00036 -0.00066 -0.00032
O16 -0.00096 -0.00202 0.00154
O17 -0.00007 0.00044 0.00062
O18 0.00060 -0.00080 0.00078
O19 0.00036 -0.00013 0.00064
O20 0.00171 -0.00074 -0.00020
O21 0.00066 0.00049 -0.00097
O22 -0.00006 0.00018 -0.00031
O23 0.00206 -0.00282 0.00228
O24 -0.00024 -0.00018 0.00040
O25 0.00030 0.00012 -0.00033
O26 0.00054 -0.00036 -0.00003
O27 0.00047 0.00132 -0.00045
O28 0.00102 0.00041 0.00003
O29 0.00906 -0.00028 0.00025
O30 -0.00070 0.00016 -0.00108
O31 0.00197 -0.00005 0.00112
O32 0.00083 -0.00004 -0.00048
O33 0.00322 0.00171 -0.00040
O34 -0.00145 -0.00094 -0.00046
O35 0.00207 0.00207 -0.00178
O36 -0.00016 0.00114 0.00059
K1 -0.00118 -0.00012 -0.00074
V1 0.06309 -0.06235 -0.05203
V2 -0.00220 -0.00338 0.00356
V3 0.00067 0.00144 0.00012
V4 -0.00106 0.00043 0.00055
V5 0.00004 0.00048 -0.00177
V6 -0.00159 0.00328 -0.00432
V7 -0.00040 0.00009 0.00078
V8 -0.00364 -0.00026 -0.00287
V9 -0.00025 0.00001 0.00044
V10 -0.00129 0.00059 -0.00052
V11 -0.00615 -0.00064 0.00103
V12 -0.00194 -0.00198 -0.00061
Ag1 -0.00010 0.00037 0.00048
Ag2 -0.00082 -0.00002 0.00001
Au1 -0.00009 -0.00042 0.00001
Au2 -0.00005 0.00043 0.00061
Au3 -0.00005 -0.00074 -0.00029
Au4 -0.00047 -0.00117 -0.00210
Au5 -0.00013 0.00031 0.00056
Au6 0.00032 0.00043 0.00038
Au7 0.00204 -0.00068 -0.00026
Au8 -0.00029 0.00064 0.00095
Au9 0.01667 0.00776 0.00743

O1 moved by -0.01500 0.00000 -0.00001; energy -190657.420001
O1 0.06036 -0.05282 -0.03922
O2 0.01583 -0.01795 -0.01681
O3 -0.00070 0.00003 -0.00053
O4 -0.00158 0.00213 0.00694
O5 -0.00212 0.00026 -0.00048
O6 -0.00316 0.01162 -0.00043
O7 0.00108 -0.00123 0.00076
O8 -0.00080 0.00006 -0.00002
O9 -0.00101 -0.00104 -0.00017
O10 0.00899 0.00260 0.00265
O11 0.00102 0.00011 0.00003
O12 -0.00040 -0.00103 -0.00125
O13 0.00028 -0.00044 -0.00019
O14 -0.00046 -0.00065 -0.00045
O15 0.00020 -0.00060 -0.00007
O16 0.00068 0.00024 -0.00061
O17 -0.00021 -0.00043 -0.00032
O18 -0.00030 -0.00005 0.00010
O19 -0.00111 0.00104 -0.00090
O20 -0.00093 0.00034 0.00035
O21 0.00072 0.00058 -0.00083
O22 0.00012 0.00003 -0.00009
O23 -0.00134 0.00293 -0.00246
O24 -0.00006 -0.00021 0.00038
O25 0.00045 0.00002 -0.00038
O26 0.00105 -0.00020 0.00023
O27 -0.00015 -0.00084 -0.00007
O28 0.00043 -0.00020 0.00078
O29 -0.00972 0.00052 -0.00042
O30 0.00099 -0.00183 0.00125
O31 -0.00164 0.00084 -0.00144
O32 -0.00010 0.00019 0.00023
O33 -0.00292 -0.00115 0.00089
O34 0.00030 -0.00007 0.00032
O35 -0.00112 -0.00160 0.00188
O36 -0.00004 -0.00021 -0.00076
K1 -0.00081 -0.00028 -0.00048
V1 -0.06126 0.05952 0.05087
V2 0.00140 0.00383 -0.00242
V3 0.00389 0.00023 -0.00136
V4 -0.00209 0.00100 0.00005
V5 0.00025 0.00017 0.00055
V6 0.00264 -0.00208 0.00492
V7 -0.00003 -0.00051 0.00119
V8 0.00336 -0.00164 0.00277
V9 -0.00115 0.00146 -0.00079
V10 0.00036 0.00048 -0.00093
V11 0.00684 -0.00002 0.00003
V12 0.00314 0.00177 0.00103
Ag1 0.00004 0.00028 0.00038
Ag2 -0.00080 0.00024 -0.00049
Au1 0.00005 -0.00002 -0.00010
Au2 0.00007 0.00002 0.00039
Au3 -0.00014 0.00056 0.00018
Au4 0.00063 0.00063 0.00158
Au5 0.00019 -0.00087 -0.00057
Au6 -0.00022 -0.00017 -0.00007
Au7 -0.00154 0.00080 0.00101
Au8 -0.00023 0.00014 -0.00025
Au9 -0.01726 -0.00654 -0.00639

O1 moved by 0.00692 0.01331 0.00000; energy -190657.418063
O1 0.02131 -0.37139 -0.27258
O2 0.02435 0.02356 0.01895
O3 -0.00080 -0.00254 -0.00205
O4 -0.01648 -0.02573 0.01689
O5 -0.00279 0.00124 0.00026
O6 -0.02280 0.02423 -0.02298
O7 0.00177 -0.00206 0.00185
O8 -0.00093 0.00022 0.00027
O9 0.00041 0.00087 -0.00191
O10 -0.00201 -0.00014 0.00870
O11 0.00126 0.00016 0.00037
O12 0.00006 -0.00021 -0.00237
O13 0.00012 0.00026 0.00065
O14 0.00139 0.00098 0.00088
O15 0.00031 0.00045 0.00139
O16 0.00233 0.00309 -0.00266
O17 -0.00108 0.00122 0.00121
O18 0.00043 -0.00050 0.00115
O19 -0.00241 0.00241 -0.00218
O20 -0.00359 0.00142 0.00086
O21 -0.00002 -0.00012 0.00031
O22 0.00018 0.00060 0.00078
O23 -0.00582 0.00259 -0.00567
O24 -0.00002 0.00004 0.00115
O25 0.00059 0.00067 -0.00016
O26 0.00102 -0.00022 0.00040
O27 0.00083 -0.00144 -0.00375
O28 -0.00002 -0.00060 0.00161
O29 0.00701 -0.00242 -0.00146
O30 0.00135 -0.00214 0.00171
O31 0.00144 -0.00121 0.00031
O32 -0.00096 0.00038 0.00114
O33 0.00027 0.00034 -0.00055
O34 -0.00013 -0.00304 -0.00250
O35 0.00251 0.00113 -0.00445
O36 0.00095 -0.00225 -0.00157
K1 -0.00066 0.00005 -0.00077
V1 -0.02491 0.25706 0.18089
V2 0.00376 0.00899 -0.00074
V3 0.00090 -0.00439 -0.00506
V4 -0.00229 0.00143 -0.00181
V5 -0.00245 -0.00239 -0.00034
V6 0.00920 -0.00414 0.01429
V7 0.00321 -0.00168 0.00010
V8 0.00479 0.00124 0.00495
V9 -0.00127 0.00153 -0.00159
V10 0.00081 0.00011 -0.00277
V11 -0.00399 0.00559 0.00446
V12 -0.00237 -0.00022 0.00341
Ag1 0.00006 0.00032 0.00008
Ag2 -0.00084 0.00029 -0.00104
Au1 -0.00019 0.00002 -0.00069
Au2 0.00004 0.00015 0.00033
Au3 -0.00013 -0.00122 -0.00018
Au4 -0.00314 -0.00311 -0.00253
Au5 -0.00025 0.00054 -0.00127
Au6 0.00002 -0.00062 0.00030
Au7 0.00113 -0.00019 0.00054
Au8 -0.00033 0.00150 0.00074
Au9 0.00882 0.08926 0.07473

O1 moved by -0.00692 -0.01331 0.00000; energy -190657.418076
O1 -0.01687 0.36616 0.26856
O2 -0.02391 -0.02171 -0.01769
O3 -0.00097 0.00306 0.00236
O4 0.01633 0.02485 -0.01732
O5 0.00128 -0.00134 -0.00126
O6 0.02144 -0.02261 0.02117
O7 -0.00073 0.00073 -0.00142
O8 0.00100 -0.00040 -0.00067
O9 -0.00223 -0.00266 0.00159
O10 0.00190 0.00009 -0.00790
O11 0.00037 -0.00023 -0.00059
O12 -0.00079 -0.00047 0.00138
O13 0.00025 -0.00046 -0.00052
O14 -0.00234 -0.00171 -0.00126
O15 0.00026 -0.00169 -0.00174
O16 -0.00258 -0.00482 0.00355
O17 0.00078 -0.00118 -0.00088
O18 -0.00013 -0.00034 -0.00024
O19 0.00162 -0.00146 0.00187
O20 0.00427 -0.00179 -0.00069
O21 0.00139 0.00119 -0.00209
O22 -0.00012 -0.00038 -0.00115
O23 0.00654 -0.00243 0.00548
O24 -0.00028 -0.00041 -0.00035
O25 0.00016 -0.00052 -0.00055
O26 0.00058 -0.00034 -0.00020
O27 -0.00052 0.00184 0.00316
O28 0.00144 0.00079 -0.00076
O29 -0.00740 0.00265 0.00129
O30 -0.00102 0.00041 -0.00147
O31 -0.00115 0.00194 -0.00062
O32 0.00166 -0.00023 -0.00138
O33 -0.00006 0.00026 0.00097
O34 -0.00101 0.00196 0.00229
O35 -0.00158 -0.00068 0.00454
O36 -0.00115 0.00313 0.00134
K1 -0.00131 -0.00044 -0.00047
V1 0.02070 -0.24901 -0.17067
V2 -0.00439 -0.00826 0.00185
V3 0.00368 0.00606 0.00376
V4 -0.00086 -0.00003 0.00236
V5 0.00269 0.00300 -0.00089
V6 -0.00795 0.00535 -0.01339
V7 -0.00356 0.00123 0.00186
V8 -0.00496 -0.00323 -0.00482
V9 -0.00015 -0.00001 0.00120
V10 -0.00170 0.00093 0.00126
V11 0.00470 -0.00609 -0.00327
V12 0.00366 0.00019 -0.00302
Ag1 -0.00012 0.00033 0.00078
Ag2 -0.00078 -0.00007 0.00054
Au1 0.00015 -0.00044 0.00059
Au2 -0.00002 0.00029 0.00065
Au3 -0.00007 0.00104 0.00009
Au4 0.00317 0.00242 0.00194
Au5 0.00032 -0.00113 0.00125
Au6 0.00007 0.00087 0.00002
Au7 -0.00062 0.00031 0.00022
Au8 -0.00020 -0.00075 -0.00008
Au9 -0.00889 -0.09375 -0.08056

O1 moved by 0.00007 0.00542 0.01399; energy -190657.416223
O1 0.05934 -0.47041 -0.42529
O2 0.03933 0.01777 0.01218
O3 -0.00027 -0.00405 -0.00288
O4 -0.02408 -0.01642 0.03266
O5 -0.00410 0.00172 0.00073
O6 -0.02715 0.02385 -0.04211
O7 0.00313 -0.00355 0.00372
O8 -0.00313 0.00085 0.00076
O9 -0.00080 -0.00056 -0.00076
O10 0.00311 0.00992 0.00296
O11 0.00182 0.00050 0.00098
O12 0.00012 -0.00214 -0.00463
O13 0.00030 -0.00004 0.00101
O14 0.00191 0.00097 0.00112
O15 0.00021 0.00145 0.00261
O16 0.00300 0.00384 -0.00351
O17 -0.00152 0.00075 0.00176
O18 0.00038 -0.00045 0.00139
O19 -0.00180 0.00180 -0.00133
O20 -0.00365 0.00154 0.00022
O21 -0.00056 -0.00081 0.00140
O22 0.00048 0.00114 0.00205
O23 -0.00190 -0.00212 -0.00322
O24 0.00016 0.00039 0.00185
O25 0.00068 0.00084 0.00034
O26 0.00139 -0.00015 0.00095
O27 -0.00033 -0.00333 -0.00346
O28 -0.00123 -0.00165 0.00339
O29 0.00420 -0.00269 -0.00310
O30 0.00286 -0.00405 0.00426
O31 -0.00126 0.00062 -0.00222
O32 -0.00271 0.00114 0.00270
O33 0.00099 0.00136 -0.00272
O34 0.00050 -0.00361 -0.00375
O35 -0.00472 -0.00564 0.00077
O36 0.00145 -0.00265 -0.00137
K1 -0.00041 -0.00006 -0.00097
V1 -0.06682 0.32970 0.29497
V2 0.01049 0.01639 -0.00751
V3 0.00152 -0.00445 -0.00823
V4 -0.00338 0.00210 -0.00397
V5 -0.00290 -0.00258 -0.00039
V6 0.00780 -0.00296 0.01831
V7 0.00380 -0.00169 -0.00208
V8 0.00114 0.00109 0.00577
V9 -0.00169 0.00312 -0.00419
V10 0.00313 -0.00051 -0.00502
V11 -0.00180 0.00489 0.00902
V12 0.00574 0.00318 0.00580
Ag1 -0.00001 0.00027 -0.00049
Ag2 -0.00083 0.00059 -0.00217
Au1 -0.00027 -0.00036 -0.00142
Au2 0.00011 -0.00034 0.00000
Au3 0.00032 0.00015 0.00053
Au4 -0.00327 -0.00179 -0.00321
Au5 0.00038 0.00084 0.00018
Au6 -0.00020 -0.00082 0.00030
Au7 0.00077 0.00054 0.00125
Au8 -0.00100 -0.00040 0.00095
Au9 0.00122 0.10697 0.12312

O1 moved by -0.00007 -0.00542 -0.01399; energy -190657.416263
O1 -0.05266 0.45736 0.42118
O2 -0.03781 -0.01628 -0.01126
O3 -0.00148 0.00449 0.00311
O4 0.02354 0.01566 -0.03254
O5 0.00260 -0.00181 -0.00174
O6 0.02513 -0.02181 0.03898
O7 -0.00209 0.00223 -0.00331
O8 0.00315 -0.00102 -0.00115
O9 -0.00103 -0.00124 0.00045
O10 -0.00335 -0.01045 -0.00205
O11 -0.00019 -0.00057 -0.00120
O12 -0.00084 0.00143 0.00357
O13 0.00008 -0.00017 -0.00088
O14 -0.00284 -0.00170 -0.00149
O15 0.00035 -0.00267 -0.00294
O16 -0.00316 -0.00545 0.00430
O17 0.00119 -0.00071 -0.00140
O18 -0.00009 -0.00037 -0.00050
O19 0.00095 -0.00080 0.00096
O20 0.00422 -0.00187 -0.00004
O21 0.00194 0.00187 -0.00317
O22 -0.00041 -0.00090 -0.00241
O23 0.00245 0.00238 0.00291
O24 -0.00045 -0.00074 -0.00104
O25 0.00008 -0.00069 -0.00107
O26 0.00022 -0.00041 -0.00075
O27 0.00068 0.00367 0.00273
O28 0.00263 0.00183 -0.00252
O29 -0.00443 0.00288 0.00294
O30 -0.00250 0.00228 -0.00397
O31 0.00157 0.00008 0.00190
O32 0.00338 -0.00097 -0.00291
O33 -0.00081 -0.00078 0.00313
O34 -0.00162 0.00249 0.00349
O35 0.00560 0.00602 -0.00063
O36 -0.00162 0.00346 0.00110
K1 -0.00155 -0.00032 -0.00027
V1 0.06110 -0.30613 -0.27829
V2 -0.01095 -0.01530 0.00858
V3 0.00305 0.00606 0.00688
V4 0.00022 -0.00070 0.00451
V5 0.00308 0.00312 -0.00079
V6 -0.00641 0.00409 -0.01707
V7 -0.00409 0.00120 0.00404
V8 -0.00115 -0.00303 -0.00547
V9 0.00026 -0.00157 0.00378
V10 -0.00398 0.00153 0.00348
V11 0.00246 -0.00525 -0.00775
V12 -0.00439 -0.00316 -0.00534
Ag1 -0.00006 0.00038 0.00135
Ag2 -0.00079 -0.00036 0.00165
Au1 0.00022 -0.00006 0.00130
Au2 -0.00008 0.00078 0.00098
Au3 -0.00054 -0.00038 -0.00061
Au4 0.00327 0.00110 0.00244
Au5 -0.00031 -0.00149 -0.00024
Au6 0.00028 0.00105 0.00001
Au7 -0.00025 -0.00043 -0.00050
Au8 0.00046 0.00117 -0.00030
Au9 -0.00220 -0.11909 -0.13419

O2 moved by 0.01500 0.00000 0.00001; energy -190657.417584
O1 -0.01534 0.03476 0.02744
O2 -0.37909 -0.11675 -0.07372
O3 -0.00109 0.00232 0.00312
O4 0.02241 0.02074 -0.03421
O5 -0.00216 0.00057 0.00074
O6 0.02503 -0.02778 0.02916
O7 0.00186 -0.00237 0.00195
O8 0.00366 -0.00089 -0.00144
O9 0.00095 0.00090 -0.00260
O10 0.00127 0.00321 0.00391
O11 0.00092 -0.00022 0.00016
O12 0.00198 0.00113 -0.00946
O13 -0.00003 0.00074 0.00138
O14 -0.00103 -0.00039 -0.00029
O15 0.00072 0.00098 0.00282
O16 -0.00372 -0.00593 0.00535
O17 -0.01193 0.00347 0.00298
O18 0.00142 -0.00199 0.00229
O19 -0.00082 0.00105 -0.00093
O20 0.00483 -0.00117 -0.00069
O21 -0.00124 -0.00198 0.00167
O22 0.00035 0.00129 0.00116
O23 -0.00370 -0.00092 -0.00243
O24 -0.00017 0.00030 0.00133
O25 0.00055 0.00214 0.00142
O26 0.00049 -0.00029 0.00041
O27 0.00127 0.00541 0.00161
O28 0.00061 0.00039 0.00104
O29 0.00608 -0.00128 -0.00187
O30 -0.00245 0.00303 -0.00381
O31 0.00223 0.00081 -0.00512
O32 -0.00074 0.00024 0.00087
O33 0.00181 -0.00270 -0.00016
O34 0.01128 -0.00483 -0.00423
O35 -0.00429 -0.00099 -0.00055
O36 0.00120 -0.00697 0.00047
K1 -0.00153 -0.00046 -0.00101
V1 0.35027 0.11834 0.07623
V2 -0.01108 -0.01710 0.01036
V3 0.00067 -0.00300 -0.00479
V4 -0.00110 0.00232 -0.00269
V5 0.00251 0.00214 -0.00524
V6 -0.00738 0.00814 -0.01841
V7 0.00515 -0.00086 -0.00134
V8 0.00283 0.00551 0.00384
V9 0.00116 -0.00319 -0.00107
V10 -0.00046 -0.00065 -0.00449
V11 -0.01359 0.01067 0.01219
V12 0.00222 0.00067 0.01251
Ag1 -0.00004 0.00059 -0.00095
Ag2 -0.00098 -0.00015 -0.00063
Au1 -0.00033 0.00024 -0.00186
Au2 -0.00048 0.00051 0.00039
Au3 -0.00086 -0.00254 0.00030
Au4 0.01118 -0.02358 -0.02122
Au5 -0.00032 -0.00059 0.00079
Au6 0.00060 -0.00112 -0.00057
Au7 -0.00075 -0.00035 0.00042
Au8 0.00026 0.00072 -0.00079
Au9 -0.00108 -0.00232 -0.00174

O2 moved by -0.01500 0.00000 -0.00001; energy -190657.417461
O1 0.01680 -0.03636 -0.02791
O2 0.40363 0.13080 0.08298
O3 -0.00068 -0.00176 -0.00284
O4 -0.02253 -0.02133 0.03414
O5 0.00061 -0.00064 -0.00174
O6 -0.02644 0.02969 -0.03125
O7 -0.00080 0.00102 -0.00151
O8 -0.00359 0.00070 0.00105
O9 -0.00269 -0.00259 0.00221
O10 -0.00153 -0.00294 -0.00250
O11 0.00071 0.00015 -0.00039
O12 -0.00275 -0.00177 0.00852
O13 0.00040 -0.00097 -0.00130
O14 0.00006 -0.00037 -0.00011
O15 -0.00016 -0.00227 -0.00324
O16 0.00351 0.00425 -0.00453
O17 0.01149 -0.00344 -0.00260
O18 -0.00115 0.00117 -0.00144
O19 0.00010 -0.00017 0.00069
O20 -0.00414 0.00080 0.00085
O21 0.00265 0.00308 -0.00351
O22 -0.00029 -0.00112 -0.00159
O23 0.00449 0.00109 0.00226
O24 -0.00012 -0.00069 -0.00057
O25 0.00020 -0.00201 -0.00215
O26 0.00112 -0.00027 -0.00021
O27 -0.00097 -0.00507 -0.00219
O28 0.00082 -0.00019 -0.00024
O29 -0.00657 0.00148 0.00170
O30 0.00279 -0.00479 0.00408
O31 -0.00195 -0.00003 0.00475
O32 0.00147 -0.00010 -0.00113
O33 -0.00161 0.00320 0.00068
O34 -0.01211 0.00377 0.00407
O35 0.00531 0.00146 0.00068
O36 -0.00148 0.00800 -0.00067
K1 -0.00044 0.00006 -0.00020
V1 -0.37629 -0.13124 -0.08336
V2 0.01052 0.01793 -0.00943
V3 0.00388 0.00462 0.00351
V4 -0.00209 -0.00089 0.00331
V5 -0.00226 -0.00153 0.00411
V6 0.00860 -0.00707 0.01941
V7 -0.00577 0.00053 0.00340
V8 -0.00309 -0.00755 -0.00398
V9 -0.00258 0.00473 0.00071
V10 -0.00045 0.00173 0.00310
V11 0.01439 -0.01117 -0.01101
V12 -0.00098 -0.00088 -0.01220
Ag1 -0.00002 0.00005 0.00183
Ag2 -0.00065 0.00038 0.00015
Au1 0.00030 -0.00065 0.00177
Au2 0.00051 -0.00007 0.00059
Au3 0.00068 0.00237 -0.00038
Au4 -0.00984 0.02255 0.02014
Au5 0.00040 -0.00002 -0.00079
Au6 -0.00053 0.00136 0.00086
Au7 0.00126 0.00051 0.00035
Au8 -0.00078 0.00007 0.00148
Au9 0.00062 0.00233 0.00160

O2 moved by 0.00692 0.01331 0.00000; energy -190657.417983
O1 0.00929 0.02974 0.02320
O2 -0.28135 -0.22477 -0.13875
O3 -0.00107 0.00188 0.00246
O4 0.02200 0.01903 -0.03211
O5 -0.00189 0.00041 0.00058
O6 0.00916 -0.03350 0.02170
O7 0.00165 -0.00215 0.00168
O8 0.00289 -0.00054 -0.00177
O9 0.00067 0.00043 -0.00223
O10 0.00094 0.00272 0.00341
O11 0.00081 -0.00024 0.00004
O12 0.00296 0.00023 -0.01192
O13 0.00002 0.00063 0.00118
O14 -0.00082 -0.00019 -0.00020
O15 0.00071 0.00065 0.00263
O16 -0.00274 -0.00461 0.00437
O17 -0.00806 0.00095 0.00788
O18 0.00121 -0.00171 0.00201
O19 -0.00315 0.00339 -0.00347
O20 0.00357 -0.00077 -0.00028
O21 -0.00137 -0.00182 0.00153
O22 -0.00027 0.00165 0.00106
O23 -0.00195 0.00032 -0.00170
O24 -0.00019 0.00025 0.00129
O25 0.00082 0.00238 0.00143
O26 0.00082 -0.00002 0.00025
O27 0.00125 0.00585 0.00210
O28 0.00085 0.00036 0.00120
O29 0.00435 -0.00047 -0.00083
O30 -0.00196 0.00315 -0.00379
O31 0.00174 -0.00095 -0.00099
O32 -0.00044 0.00018 0.00082
O33 -0.00067 -0.00024 -0.00010
O34 0.00485 -0.00485 -0.00363
O35 -0.00365 -0.00070 -0.00017
O36 -0.00206 0.00070 -0.00425
K1 -0.00139 -0.00043 -0.00109
V1 0.24819 0.13713 0.06994
V2 -0.01083 -0.01778 0.00999
V3 0.00092 -0.00218 -0.00414
V4 -0.00094 0.00228 -0.00242
V5 0.00184 0.00168 -0.00435
V6 -0.00563 0.00544 -0.01441
V7 0.01098 -0.00302 0.00013
V8 0.00469 -0.00344 0.00354
V9 -0.00003 -0.00349 -0.00087
V10 -0.00065 -0.00009 -0.00410
V11 -0.00449 0.00690 0.00556
V12 0.00119 0.00477 0.00983
Ag1 0.00000 0.00054 -0.00072
Ag2 -0.00100 -0.00025 -0.00060
Au1 0.00030 0.00106 0.00063
Au2 -0.00038 0.00055 0.00059
Au3 0.00015 -0.00019 -0.00087
Au4 -0.00263 0.07738 0.06095
Au5 -0.00061 -0.00101 0.00036
Au6 0.00227 0.00002 0.00054
Au7 -0.00045 -0.00076 0.00028
Au8 0.00018 0.00063 -0.00075
Au9 -0.00059 -0.00315 -0.00263

O2 moved by -0.00692 -0.01331 0.00000; energy -190657.417930
O1 -0.00889 -0.03116 -0.02365
O2 0.29867 0.22553 0.13942
O3 -0.00069 -0.00134 -0.00218
O4 -0.02222 -0.01959 0.03186
O5 0.00032 -0.00048 -0.00158
O6 -0.01026 0.03574 -0.02374
O7 -0.00057 0.00077 -0.00121
O8 -0.00283 0.00037 0.00139
O9 -0.00241 -0.00213 0.00184
O10 -0.00117 -0.00242 -0.00197
O11 0.00082 0.00017 -0.00027
O12 -0.00365 -0.00085 0.01081
O13 0.00035 -0.00085 -0.00108
O14 -0.00013 -0.00056 -0.00018
O15 -0.00015 -0.00193 -0.00302
O16 0.00253 0.00293 -0.00355
O17 0.00750 -0.00070 -0.00701
O18 -0.00093 0.00088 -0.00114
O19 0.00235 -0.00243 0.00311
O20 -0.00291 0.00040 0.00044
O21 0.00273 0.00285 -0.00330
O22 0.00032 -0.00142 -0.00145
O23 0.00272 -0.00014 0.00151
O24 -0.00011 -0.00064 -0.00051
O25 -0.00006 -0.00225 -0.00215
O26 0.00079 -0.00053 -0.00005
O27 -0.00094 -0.00547 -0.00271
O28 0.00059 -0.00017 -0.00038
O29 -0.00486 0.00070 0.00068
O30 0.00232 -0.00491 0.00408
O31 -0.00149 0.00170 0.00074
O32 0.00117 -0.00004 -0.00107
O33 0.00086 0.00085 0.00056
O34 -0.00600 0.00379 0.00347
O35 0.00466 0.00117 0.00032
O36 0.00184 0.00030 0.00408
K1 -0.00058 0.00004 -0.00014
V1 -0.26469 -0.14225 -0.07400
V2 0.01026 0.01861 -0.00906
V3 0.00363 0.00378 0.00282
V4 -0.00222 -0.00082 0.00298
V5 -0.00160 -0.00108 0.00321
V6 0.00687 -0.00434 0.01545
V7 -0.01130 0.00261 0.00193
V8 -0.00491 0.00130 -0.00356
V9 -0.00142 0.00504 0.00049
V10 -0.00027 0.00119 0.00266
V11 0.00545 -0.00755 -0.00450
V12 0.00005 -0.00484 -0.00953
Ag1 -0.00005 0.00009 0.00159
Ag2 -0.00062 0.00046 0.00011
Au1 -0.00034 -0.00144 -0.00073
Au2 0.00041 -0.00010 0.00039
Au3 -0.00036 0.00002 0.00079
Au4 0.00273 -0.07374 -0.05684
Au5 0.00069 0.00040 -0.00035
Au6 -0.00221 0.00023 -0.00023
Au7 0.00095 0.00090 0.00048
Au8 -0.00071 0.00016 0.00142
Au9 -0.00002 0.00314 0.00249

O2 moved by 0.00007 0.00542 0.01399; energy -190657.418658
O1 0.02273 0.01624 0.01198
O2 -0.11866 -0.18180 -0.18917
O3 -0.00077 0.00127 0.00132
O4 0.00247 0.00615 -0.02565
O5 -0.00193 0.00034 0.00062
O6 0.01335 -0.01408 0.01347
O7 0.00162 -0.00227 0.00180
O8 0.00162 -0.00011 -0.00103
O9 -0.00162 -0.00165 0.00123
O10 0.00042 0.00129 0.00227
O11 0.00093 -0.00015 0.00018
O12 -0.00179 -0.00518 -0.00034
O13 0.00021 0.00046 0.00133
O14 -0.00023 -0.00034 0.00024
O15 0.00071 0.00108 0.00311
O16 -0.00194 -0.00401 0.00360
O17 -0.00327 0.00758 0.00075
O18 0.00134 -0.00174 0.00216
O19 -0.00201 0.00202 -0.00213
O20 0.00244 -0.00123 -0.00013
O21 -0.00132 -0.00190 0.00156
O22 -0.00047 0.00114 0.00143
O23 -0.00167 -0.00033 -0.00123
O24 -0.00022 0.00034 0.00140
O25 0.00084 0.00168 0.00092
O26 0.00074 -0.00023 0.00044
O27 0.00067 0.00302 0.00046
O28 0.00062 0.00010 0.00161
O29 0.00220 0.00042 -0.00035
O30 -0.00062 0.00129 -0.00161
O31 -0.00295 0.00137 0.00086
O32 -0.00074 0.00058 0.00100
O33 0.00092 0.00317 -0.00256
O34 -0.00057 -0.00320 -0.00351
O35 -0.00139 -0.00030 0.00317
O36 0.00116 -0.00576 -0.00194
K1 -0.00102 -0.00049 -0.00138
V1 0.08501 0.06416 0.06877
V2 -0.00586 -0.00878 0.00527
V3 0.00250 0.00062 -0.00393
V4 -0.00112 0.00217 -0.00265
V5 0.00066 0.00174 -0.00429
V6 -0.00464 0.00483 -0.01025
V7 0.01091 -0.00133 -0.00148
V8 0.00074 -0.00089 0.00693
V9 -0.00069 -0.00140 -0.00140
V10 -0.00014 -0.00031 -0.00473
V11 0.00286 -0.00107 0.00460
V12 0.00491 0.00285 -0.00538
Ag1 -0.00003 0.00054 -0.00086
Ag2 -0.00105 -0.00024 -0.00111
Au1 0.00088 -0.00096 0.00246
Au2 -0.00034 0.00039 0.00040
Au3 0.00050 0.00198 0.00028
Au4 -0.00882 0.11363 0.12259
Au5 -0.00018 -0.00028 0.00057
Au6 0.00312 0.00099 0.00135
Au7 -0.00002 -0.00064 0.00024
Au8 -0.00035 -0.00049 -0.00099
Au9 -0.00070 -0.00234 -0.00228

O2 moved by -0.00007 -0.00542 -0.01399; energy -190657.418706
O1 -0.02268 -0.01735 -0.01179
O2 0.11998 0.17310 0.18008
O3 -0.00100 -0.00068 -0.00098
O4 -0.00239 -0.00655 0.02531
O5 0.00035 -0.00040 -0.00160
O6 -0.01443 0.01532 -0.01494
O7 -0.00053 0.00087 -0.00130
O8 -0.00152 -0.00007 0.00063
O9 -0.00011 -0.00003 -0.00163
O10 -0.00064 -0.00096 -0.00079
O11 0.00069 0.00008 -0.00040
O12 0.00109 0.00457 -0.00065
O13 0.00016 -0.00066 -0.00122
O14 -0.00073 -0.00041 -0.00063
O15 -0.00014 -0.00234 -0.00347
O16 0.00168 0.00226 -0.00270
O17 0.00283 -0.00694 -0.00003
O18 -0.00104 0.00089 -0.00127
O19 0.00121 -0.00107 0.00180
O20 -0.00172 0.00085 0.00028
O21 0.00266 0.00289 -0.00330
O22 0.00050 -0.00090 -0.00179
O23 0.00240 0.00049 0.00103
O24 -0.00008 -0.00072 -0.00061
O25 -0.00007 -0.00153 -0.00163
O26 0.00087 -0.00032 -0.00024
O27 -0.00035 -0.00261 -0.00104
O28 0.00081 0.00009 -0.00078
O29 -0.00264 -0.00020 0.00020
O30 0.00096 -0.00303 0.00187
O31 0.00331 -0.00063 -0.00123
O32 0.00146 -0.00044 -0.00124
O33 -0.00069 -0.00260 0.00301
O34 -0.00060 0.00216 0.00333
O35 0.00239 0.00077 -0.00311
O36 -0.00138 0.00668 0.00172
K1 -0.00095 0.00009 0.00015
V1 -0.08581 -0.06492 -0.06769
V2 0.00522 0.00950 -0.00424
V3 0.00203 0.00095 0.00257
V4 -0.00204 -0.00070 0.00318
V5 -0.00039 -0.00112 0.00308
V6 0.00577 -0.00364 0.01096
V7 -0.01108 0.00096 0.00343
V8 -0.00096 -0.00112 -0.00693
V9 -0.00076 0.00292 0.00101
V10 -0.00079 0.00140 0.00325
V11 -0.00214 0.00048 -0.00351
V12 -0.00378 -0.00308 0.00586
Ag1 -0.00002 0.00009 0.00172
Ag2 -0.00058 0.00044 0.00061
Au1 -0.00091 0.00052 -0.00251
Au2 0.00037 0.00006 0.00058
Au3 -0.00071 -0.00217 -0.00036
Au4 0.00922 -0.10454 -0.11468
Au5 0.00026 -0.00033 -0.00056
Au6 -0.00302 -0.00073 -0.00105
Au7 0.00051 0.00077 0.00053
Au8 -0.00016 0.00129 0.00166
Au9 0.00013 0.00227 0.00208

O3 moved by 0.01500 0.00000 0.00001; energy -190657.419831
O1 0.00017 0.00001 0.00082
O2 -0.00021 0.00042 0.00048
O3 -0.08263 -0.00730 -0.01129
O4 -0.00029 -0.00047 -0.00005
O5 0.00217 -0.00350 0.00119
O6 -0.00445 0.00756 -0.00111
O7 0.00071 -0.00078 0.00049
O8 -0.00009 -0.00005 -0.00021
O9 0.00163 0.00077 -0.00357
O10 -0.00032 -0.00036 0.00010
O11 0.00112 0.00012 -0.00004
O12 -0.00092 0.00199 0.00165
O13 -0.00007 0.00083 0.00040
O14 -0.00019 0.00015 -0.00006
O15 0.00035 -0.00117 -0.00077
O16 -0.00373 0.00063 0.00684
O17 -0.00012 0.00003 0.00016
O18 0.00067 -0.00037 0.00057
O19 -0.00051 0.00055 -0.00026
O20 -0.00872 -0.02327 -0.02183
O21 0.00034 0.00023 -0.00061
O22 -0.00005 -0.00012 -0.00051
O23 0.00013 -0.00071 -0.00079
O24 -0.00099 0.00052 0.00099
O25 0.00040 0.00014 -0.00031
O26 0.00120 -0.00017 0.00079
O27 0.00013 0.00026 -0.00028
O28 0.00223 0.00116 0.00041
O29 0.00228 0.00158 -0.00263
O30 0.00034 -0.00107 0.00029
O31 0.00297 -0.00298 0.00186
O32 0.00149 -0.00117 -0.00127
O33 0.00044 0.00062 0.00000
O34 -0.00061 -0.00081 -0.00014
O35 0.02755 0.00459 0.00467
O36 -0.00010 0.00031 -0.00025
K1 0.01592 0.00753 0.00987
V1 0.00106 0.00006 -0.00115
V2 -0.00013 0.00043 0.00026
V3 -0.00136 0.00196 0.00086
V4 -0.00136 0.00034 -0.00050
V5 0.00039 -0.00117 -0.00007
V6 0.06017 0.01137 0.01128
V7 0.00010 0.00008 0.00122
V8 0.00031 -0.00088 0.00037
V9 -0.00149 0.00060 -0.00066
V10 -0.00305 0.00136 0.00109
V11 -0.00325 0.00083 0.00050
V12 -0.00796 -0.00206 -0.00115
Ag1 0.00079 0.00047 0.00029
Ag2 -0.00102 -0.00005 0.00013
Au1 -0.00007 -0.00018 0.00007
Au2 0.00000 0.00015 0.00049
Au3 -0.00013 -0.00045 -0.00032
Au4 0.00000 -0.00034 -0.00038
Au5 -0.00101 0.00137 0.00177
Au6 0.00001 0.00012 0.00014
Au7 0.00030 -0.00083 0.00014
Au8 -0.00024 0.00070 0.00001
Au9 -0.00029 0.00038 0.00002

O3 moved by -0.01500 0.00000 -0.00001; energy -190657.419856
O1 0.00056 -0.00037 -0.00032
O2 0.00019 0.00064 0.00015
O3 0.08120 0.01170 0.01539
O4 0.00054 0.00033 -0.00086
O5 -0.00376 0.00349 -0.00219
O6 0.00315 -0.00607 -0.00066
O7 0.00038 -0.00061 0.00000
O8 0.00023 -0.00015 -0.00021
O9 -0.00333 -0.00239 0.00313
O10 0.00012 0.00072 0.00141
O11 0.00050 -0.00020 -0.00019
O12 0.00019 -0.00258 -0.00259
O13 0.00044 -0.00099 -0.00023
O14 -0.00081 -0.00091 -0.00033
O15 0.00022 -0.00010 0.00039
O16 0.00314 -0.00269 -0.00563
O17 -0.00015 -0.00004 0.00013
O18 -0.00033 -0.00056 0.00036
O19 -0.00026 0.00038 -0.00002
O20 0.00937 0.02328 0.02236
O21 0.00103 0.00083 -0.00118
O22 0.00011 0.00033 0.00012
O23 0.00059 0.00089 0.00060
O24 0.00071 -0.00093 -0.00021
O25 0.00035 -0.00001 -0.00041
O26 0.00039 -0.00039 -0.00060
O27 0.00019 0.00019 -0.00026
O28 -0.00080 -0.00096 0.00036
O29 -0.00269 -0.00137 0.00250
O30 -0.00006 -0.00061 -0.00011
O31 -0.00261 0.00371 -0.00212
O32 -0.00076 0.00129 0.00101
O33 -0.00021 -0.00006 0.00046
O34 -0.00053 -0.00022 -0.00002
O35 -0.02570 -0.00396 -0.00437
O36 -0.00009 0.00059 0.00004
K1 -0.01877 -0.00846 -0.01182
V1 -0.00088 -0.00118 0.00166
V2 -0.00060 0.00008 0.00085
V3 0.00588 -0.00047 -0.00225
V4 -0.00181 0.00113 0.00107
V5 -0.00002 0.00190 -0.00133
V6 -0.05890 -0.01383 -0.01397
V7 -0.00049 -0.00051 0.00075
V8 -0.00055 -0.00104 -0.00035
V9 0.00008 0.00087 0.00034
V10 0.00211 -0.00022 -0.00254
V11 0.00393 -0.00139 0.00059
V12 0.00908 0.00180 0.00155
Ag1 -0.00085 0.00016 0.00057
Ag2 -0.00060 0.00025 -0.00062
Au1 0.00003 -0.00026 -0.00016
Au2 0.00003 0.00030 0.00050
Au3 -0.00006 0.00027 0.00021
Au4 0.00003 -0.00021 -0.00015
Au5 0.00113 -0.00207 -0.00185
Au6 0.00009 0.00013 0.00017
Au7 0.00018 0.00097 0.00062
Au8 -0.00023 0.00003 0.00057
Au9 -0.00029 -0.00052 -0.00029

O3 moved by 0.00692 0.01331 0.00000; energy -190657.418057
O1 0.00054 -0.00305 -0.00243
O2 0.00173 0.00116 0.00106
O3 -0.04520 -0.33866 -0.28663
O4 -0.00188 -0.00216 0.00196
O5 -0.00094 -0.00160 -0.00148
O6 0.01669 -0.02094 0.02441
O7 -0.00022 0.00079 -0.00063
O8 -0.00050 0.00006 0.00001
O9 -0.00058 -0.00215 -0.00189
O10 -0.00079 0.00004 -0.00102
O11 0.00259 0.00077 0.00045
O12 -0.00174 -0.00159 -0.00170
O13 0.00005 -0.00256 -0.00212
O14 0.00316 0.00124 0.00083
O15 0.00029 0.00007 0.00055
O16 0.01483 0.02752 -0.00912
O17 -0.00061 0.00024 0.00066
O18 -0.00188 0.00378 -0.00206
O19 0.00022 -0.00008 0.00091
O20 -0.03678 -0.00542 -0.00364
O21 -0.00065 -0.00091 0.00098
O22 -0.00007 0.00020 0.00031
O23 0.00135 0.00057 -0.00009
O24 -0.00089 0.00585 0.00587
O25 0.00025 0.00098 0.00097
O26 0.00186 -0.00018 0.00164
O27 -0.00021 0.00048 -0.00030
O28 0.00146 0.00070 0.00267
O29 0.00703 0.00237 -0.00660
O30 0.00091 -0.00184 0.00131
O31 0.00125 -0.00210 -0.00036
O32 -0.00073 0.00061 0.00020
O33 0.00208 0.00251 -0.00165
O34 -0.00116 -0.00332 -0.00165
O35 0.00906 -0.00225 -0.00028
O36 -0.00019 0.00077 0.00043
K1 0.00994 0.00492 0.00605
V1 -0.00522 0.00997 -0.00372
V2 0.00092 0.00179 -0.00108
V3 0.00250 0.00221 0.00255
V4 -0.00180 -0.00349 -0.00425
V5 -0.00911 -0.00679 0.01285
V6 0.03645 0.33062 0.26397
V7 0.00070 0.00046 -0.00094
V8 -0.00263 -0.00247 -0.00032
V9 -0.00171 0.00094 -0.00326
V10 0.00067 -0.00282 -0.00077
V11 -0.00658 0.00267 0.00479
V12 0.00103 0.00450 0.00338
Ag1 0.00069 0.00158 -0.00088
Ag2 -0.00111 0.00061 -0.00036
Au1 0.00002 -0.00027 -0.00049
Au2 -0.00006 -0.00005 0.00010
Au3 0.00008 -0.00063 0.00018
Au4 -0.00009 -0.00050 -0.00062
Au5 -0.00016 -0.00136 0.00107
Au6 0.00005 0.00017 -0.00003
Au7 -0.00051 -0.00260 0.00031
Au8 0.00527 -0.00034 -0.00020
Au9 0.00037 -0.00104 0.00012

O3 moved by -0.00692 -0.01331 0.00000; energy -190657.418104
O1 0.00020 0.00264 0.00289
O2 -0.00170 -0.00008 -0.00041
O3 0.04668 0.32802 0.27149
O4 0.00209 0.00197 -0.00281
O5 -0.00056 0.00148 0.00052
O6 -0.01749 0.02187 -0.02573
O7 0.00134 -0.00221 0.00115
O8 0.00063 -0.00026 -0.00043
O9 -0.00116 0.00049 0.00148
O10 0.00057 0.00029 0.00249
O11 -0.00096 -0.00085 -0.00067
O12 0.00102 0.00090 0.00068
O13 0.00029 0.00227 0.00222
O14 -0.00413 -0.00201 -0.00122
O15 0.00027 -0.00133 -0.00092
O16 -0.01501 -0.02882 0.01020
O17 0.00034 -0.00025 -0.00036
O18 0.00216 -0.00463 0.00295
O19 -0.00097 0.00099 -0.00117
O20 0.03695 0.00482 0.00341
O21 0.00202 0.00197 -0.00276
O22 0.00012 0.00002 -0.00069
O23 -0.00063 -0.00039 -0.00011
O24 0.00059 -0.00628 -0.00515
O25 0.00050 -0.00083 -0.00168
O26 -0.00026 -0.00038 -0.00144
O27 0.00053 -0.00004 -0.00024
O28 -0.00004 -0.00051 -0.00187
O29 -0.00750 -0.00215 0.00656
O30 -0.00061 0.00014 -0.00111
O31 -0.00099 0.00291 0.00000
O32 0.00142 -0.00046 -0.00044
O33 -0.00185 -0.00194 0.00212
O34 0.00002 0.00228 0.00148
O35 -0.00812 0.00264 0.00038
O36 -0.00001 0.00014 -0.00062
K1 -0.01264 -0.00552 -0.00780
V1 0.00529 -0.01092 0.00415
V2 -0.00163 -0.00124 0.00216
V3 0.00196 -0.00060 -0.00388
V4 -0.00138 0.00500 0.00483
V5 0.00938 0.00753 -0.01391
V6 -0.03759 -0.31774 -0.24732
V7 -0.00109 -0.00089 0.00288
V8 0.00238 0.00055 0.00032
V9 0.00030 0.00054 0.00290
V10 -0.00155 0.00389 -0.00071
V11 0.00732 -0.00326 -0.00362
V12 0.00029 -0.00466 -0.00285
Ag1 -0.00074 -0.00095 0.00168
Ag2 -0.00051 -0.00040 -0.00014
Au1 -0.00005 -0.00017 0.00039
Au2 0.00008 0.00050 0.00088
Au3 -0.00026 0.00046 -0.00029
Au4 0.00011 -0.00006 0.00008
Au5 0.00023 0.00065 -0.00111
Au6 0.00005 0.00009 0.00034
Au7 0.00101 0.00277 0.00041
Au8 -0.00578 0.00108 0.00084
Au9 -0.00096 0.00091 -0.00038

O3 moved by 0.00007 0.00542 0.01399; energy -190657.416331
O1 0.00114 -0.00410 -0.00296
O2 0.00355 0.00181 0.00135
O3 -0.01660 -0.43720 -0.42721
O4 -0.00299 -0.00352 0.00371
O5 0.00680 -0.00779 0.00059
O6 0.02221 -0.01701 0.03588
O7 0.00076 -0.00010 0.00045
O8 -0.00092 0.00021 0.00057
O9 -0.00006 -0.00173 -0.00248
O10 -0.00137 -0.00228 -0.00403
O11 0.00336 0.00107 0.00089
O12 -0.00198 -0.00362 -0.00408
O13 -0.00035 -0.00609 -0.00441
O14 0.00246 0.00086 -0.00002
O15 0.00022 0.00053 0.00142
O16 0.02631 0.03359 -0.03462
O17 -0.00126 0.00048 0.00123
O18 -0.00279 0.00509 -0.00281
O19 0.00122 -0.00105 0.00249
O20 -0.04580 0.00876 0.00796
O21 -0.00130 -0.00170 0.00214
O22 -0.00036 0.00103 0.00156
O23 0.00205 0.00080 0.00103
O24 -0.00075 0.00805 0.00709
O25 0.00009 0.00165 0.00199
O26 0.00287 0.00013 0.00267
O27 -0.00028 0.00069 0.00023
O28 0.00091 0.00011 0.00368
O29 0.00013 -0.00180 -0.00109
O30 0.00163 -0.00274 0.00257
O31 -0.00200 0.00063 -0.00415
O32 -0.00183 0.00139 0.00093
O33 0.00096 0.00119 -0.00048
O34 -0.00110 -0.00279 -0.00081
O35 -0.00409 -0.00389 -0.00567
O36 -0.00038 0.00142 0.00151
K1 0.00669 0.00328 0.00401
V1 -0.01124 0.01543 -0.00793
V2 0.00154 0.00283 -0.00331
V3 -0.00272 0.00652 0.00566
V4 -0.00255 -0.00381 -0.00629
V5 -0.00869 -0.00535 0.01753
V6 0.01458 0.40895 0.41158
V7 0.00115 0.00040 -0.00353
V8 -0.00350 -0.00245 -0.00290
V9 -0.00250 0.00098 -0.00551
V10 0.00244 -0.00403 -0.00240
V11 0.00046 0.00184 0.00443
V12 0.00705 0.00534 0.00880
Ag1 0.00079 0.00244 -0.00508
Ag2 -0.00085 0.00061 -0.00090
Au1 0.00000 -0.00025 -0.00125
Au2 -0.00005 -0.00027 -0.00037
Au3 0.00008 -0.00040 0.00033
Au4 -0.00012 -0.00077 -0.00102
Au5 0.00036 -0.00093 -0.00155
Au6 0.00017 -0.00004 -0.00064
Au7 -0.00071 -0.00131 0.00158
Au8 0.00730 -0.00123 0.00077
Au9 -0.00013 0.00011 0.00089

O3 moved by -0.00007 -0.00542 -0.01399; energy -190657.416497
O1 -0.00040 0.00362 0.00334
O2 -0.00347 -0.00072 -0.00070
O3 0.01537 0.40538 0.40285
O4 0.00318 0.00332 -0.00455
O5 -0.00833 0.00770 -0.00150
O6 -0.02282 0.01795 -0.03667
O7 0.00037 -0.00134 0.00008
O8 0.00105 -0.00041 -0.00100
O9 -0.00169 0.00004 0.00210
O10 0.00115 0.00261 0.00551
O11 -0.00173 -0.00115 -0.00112
O12 0.00125 0.00291 0.00303
O13 0.00072 0.00583 0.00448
O14 -0.00334 -0.00157 -0.00033
O15 0.00034 -0.00179 -0.00180
O16 -0.02606 -0.03486 0.03464
O17 0.00100 -0.00048 -0.00093
O18 0.00306 -0.00591 0.00368
O19 -0.00199 0.00198 -0.00278
O20 0.04550 -0.00924 -0.00784
O21 0.00267 0.00275 -0.00393
O22 0.00043 -0.00083 -0.00197
O23 -0.00131 -0.00063 -0.00121
O24 0.00044 -0.00853 -0.00636
O25 0.00066 -0.00151 -0.00271
O26 -0.00129 -0.00069 -0.00247
O27 0.00059 -0.00025 -0.00078
O28 0.00053 0.00010 -0.00287
O29 -0.00041 0.00207 0.00084
O30 -0.00134 0.00105 -0.00238
O31 0.00232 0.00011 0.00383
O32 0.00254 -0.00125 -0.00117
O33 -0.00067 -0.00055 0.00087
O34 -0.00005 0.00171 0.00060
O35 0.00469 0.00434 0.00578
O36 0.00018 -0.00052 -0.00171
K1 -0.00936 -0.00397 -0.00557
V1 0.01117 -0.01615 0.00837
V2 -0.00224 -0.00227 0.00441
V3 0.00717 -0.00485 -0.00703
V4 -0.00064 0.00532 0.00686
V5 0.00884 0.00599 -0.01860
V6 -0.01257 -0.37524 -0.38555
V7 -0.00154 -0.00083 0.00550
V8 0.00321 0.00050 0.00295
V9 0.00110 0.00051 0.00515
V10 -0.00332 0.00510 0.00095
V11 0.00007 -0.00238 -0.00317
V12 -0.00573 -0.00540 -0.00827
Ag1 -0.00084 -0.00186 0.00601
Ag2 -0.00078 -0.00040 0.00040
Au1 -0.00003 -0.00020 0.00116
Au2 0.00008 0.00072 0.00136
Au3 -0.00025 0.00021 -0.00043
Au4 0.00015 0.00021 0.00048
Au5 -0.00034 0.00026 0.00143
Au6 -0.00007 0.00030 0.00094
Au7 0.00119 0.00140 -0.00086
Au8 -0.00796 0.00201 -0.00019
Au9 -0.00044 -0.00027 -0.00116

O4 moved by 0.01500 0.00000 0.00001; energy -190657.419210
O1 0.00216 -0.01981 -0.01791
O2 0.02266 0.01394 -0.00252
O3 -0.00130 -0.00173 -0.00236
O4 -0.16641 -0.12684 0.13818
O5 0.00007 -0.00056 -0.00153
O6 -0.02640 0.02005 -0.01637
O7 -0.00166 0.00139 -0.00261
O8 0.02248 0.00328 -0.01220
O9 -0.00095 -0.00079 -0.00130
O10 -0.00092 -0.00162 -0.00183
O11 -0.00124 -0.00166 -0.00224
O12 -0.00015 0.00082 -0.00132
O13 0.00067 -0.00101 -0.00205
O14 -0.00036 -0.00004 -0.00042
O15 0.00081 -0.00111 -0.00069
O16 0.00289 0.00353 -0.00373
O17 -0.00005 0.00269 0.00065
O18 -0.00055 0.00074 -0.00108
O19 0.00240 -0.00054 0.00240
O20 -0.00310 0.00039 0.00025
O21 -0.00020 -0.00005 -0.00009
O22 0.00065 0.00249 0.00002
O23 0.00099 -0.00086 0.00147
O24 -0.00035 -0.00102 -0.00103
O25 -0.00008 0.00304 0.00239
O26 -0.00161 -0.00042 -0.00137
O27 -0.00082 0.02473 0.01973
O28 0.00346 0.00371 -0.00334
O29 0.00095 -0.00068 0.00278
O30 -0.02375 0.01133 -0.02241
O31 0.00180 -0.00070 0.00045
O32 0.00139 -0.00029 -0.00119
O33 0.00240 0.00056 0.00047
O34 0.00140 -0.00096 0.00194
O35 0.00299 0.00098 -0.00134
O36 0.00426 -0.00190 0.00156
K1 -0.00074 0.00029 0.00051
V1 0.07395 0.02006 -0.06741
V2 0.08471 0.06868 -0.03575
V3 0.00366 0.00192 0.00461
V4 0.00289 0.00099 0.00259
V5 -0.00180 -0.00117 0.00446
V6 0.00762 -0.00488 0.01519
V7 -0.00011 -0.00359 -0.00142
V8 -0.00696 0.00264 -0.00215
V9 0.00622 -0.01337 0.00527
V10 -0.00283 -0.00169 0.00224
V11 -0.00552 0.00071 -0.00336
V12 -0.00217 -0.00152 0.00203
Ag1 -0.00036 0.00081 0.00101
Ag2 -0.00144 -0.00024 0.00238
Au1 -0.00125 -0.00060 -0.00175
Au2 0.00002 0.00325 0.00180
Au3 -0.00009 -0.00313 -0.00144
Au4 -0.00042 -0.00325 -0.00278
Au5 0.00030 0.00035 -0.00025
Au6 -0.00054 0.00063 -0.00076
Au7 0.00099 -0.00020 -0.00005
Au8 -0.00045 0.00065 0.00172
Au9 -0.00019 0.00156 0.00198

O4 moved by -0.01500 0.00000 -0.00001; energy -190657.419206
O1 -0.00143 0.01903 0.01810
O2 -0.02225 -0.01254 0.00277
O3 -0.00048 0.00231 0.00268
O4 0.16684 0.12931 -0.13759
O5 -0.00165 0.00050 0.00054
O6 0.02502 -0.01856 0.01487
O7 0.00275 -0.00277 0.00308
O8 -0.02276 -0.00391 0.01217
O9 -0.00077 -0.00088 0.00089
O10 0.00071 0.00196 0.00331
O11 0.00287 0.00159 0.00201
O12 -0.00057 -0.00150 0.00030
O13 -0.00030 0.00080 0.00216
O14 -0.00059 -0.00070 0.00003
O15 -0.00024 -0.00014 0.00031
O16 -0.00314 -0.00527 0.00461
O17 -0.00022 -0.00269 -0.00034
O18 0.00084 -0.00159 0.00197
O19 -0.00318 0.00145 -0.00267
O20 0.00381 -0.00077 -0.00010
O21 0.00156 0.00108 -0.00169
O22 -0.00060 -0.00228 -0.00040
O23 -0.00029 0.00102 -0.00167
O24 0.00006 0.00063 0.00181
O25 0.00084 -0.00292 -0.00313
O26 0.00324 -0.00015 0.00158
O27 0.00122 -0.02463 -0.02069
O28 -0.00203 -0.00351 0.00417
O29 -0.00134 0.00090 -0.00293
O30 0.02436 -0.01299 0.02283
O31 -0.00146 0.00145 -0.00076
O32 -0.00068 0.00043 0.00095
O33 -0.00216 0.00002 -0.00001
O34 -0.00254 -0.00009 -0.00211
O35 -0.00201 -0.00052 0.00143
O36 -0.00443 0.00280 -0.00173
K1 -0.00123 -0.00069 -0.00173
V1 -0.07265 -0.01978 0.06476
V2 -0.08688 -0.07153 0.03889
V3 0.00087 -0.00036 -0.00596
V4 -0.00606 0.00047 -0.00201
V5 0.00206 0.00179 -0.00565
V6 -0.00645 0.00606 -0.01438
V7 -0.00025 0.00321 0.00336
V8 0.00674 -0.00455 0.00215
V9 -0.00766 0.01493 -0.00564
V10 0.00192 0.00277 -0.00371
V11 0.00616 -0.00127 0.00452
V12 0.00332 0.00134 -0.00153
Ag1 0.00030 -0.00018 -0.00015
Ag2 -0.00019 0.00044 -0.00288
Au1 0.00123 0.00016 0.00164
Au2 -0.00001 -0.00287 -0.00089
Au3 -0.00009 0.00303 0.00140
Au4 0.00045 0.00261 0.00215
Au5 -0.00023 -0.00097 0.00025
Au6 0.00062 -0.00038 0.00108
Au7 -0.00051 0.00032 0.00082
Au8 -0.00006 0.00016 -0.00105
Au9 -0.00039 -0.00163 -0.00218

O4 moved by 0.00692 0.01331 0.00000; energy -190657.418055
O1 -0.00070 -0.03392 -0.01393
O2 0.02916 0.01632 0.00115
O3 -0.00144 -0.00252 -0.00351
O4 -0.18620 -0.26106 0.16043
O5 0.00043 -0.00080 -0.00203
O6 -0.02231 0.02616 -0.03411
O7 -0.00227 0.00186 -0.00342
O8 0.03809 -0.01628 -0.01345
O9 -0.00093 -0.00060 -0.00168
O10 -0.00123 -0.00241 -0.00277
O11 -0.00222 -0.00206 -0.00314
O12 0.00000 0.00155 -0.00161
O13 0.00081 -0.00140 -0.00269
O14 -0.00029 -0.00008 -0.00060
O15 0.00090 -0.00116 -0.00070
O16 0.00421 0.00563 -0.00561
O17 0.00020 0.00381 0.00056
O18 -0.00107 0.00147 -0.00192
O19 0.00228 0.00058 0.00202
O20 -0.00515 0.00142 0.00077
O21 -0.00012 0.00065 0.00056
O22 0.00094 0.00358 0.00019
O23 0.00002 -0.00026 0.00240
O24 -0.00042 -0.00115 -0.00140
O25 -0.00035 0.00502 0.00385
O26 -0.00273 -0.00047 -0.00242
O27 0.00675 0.04144 0.02398
O28 0.00482 0.00582 -0.00542
O29 -0.00037 -0.00167 0.00224
O30 -0.02741 0.02334 -0.03577
O31 0.00166 -0.00038 -0.00014
O32 0.00188 -0.00042 -0.00159
O33 0.00136 -0.00127 0.00250
O34 0.00107 -0.00184 0.00198
O35 0.00403 0.00099 -0.00189
O36 0.00185 -0.00071 0.00213
K1 -0.00058 0.00045 0.00109
V1 0.03821 0.04323 -0.03991
V2 0.10876 0.18736 -0.07304
V3 0.00404 0.00240 0.00631
V4 0.00460 0.00109 0.00264
V5 -0.00240 -0.00198 0.00661
V6 0.01207 -0.00856 0.02190
V7 -0.00043 -0.00640 -0.00167
V8 -0.00508 0.00101 -0.00497
V9 0.01006 -0.02185 0.00915
V10 -0.00384 -0.00317 0.00370
V11 -0.00382 0.00309 -0.00353
V12 -0.00287 -0.00284 0.00268
Ag1 -0.00033 0.00107 0.00143
Ag2 -0.00189 -0.00016 0.00359
Au1 -0.00106 0.00036 -0.00144
Au2 -0.00054 0.00377 0.00391
Au3 -0.00080 -0.00598 -0.00199
Au4 -0.00014 -0.00373 -0.00295
Au5 0.00014 -0.00066 -0.00080
Au6 0.00032 -0.00045 -0.00153
Au7 0.00093 0.00021 0.00006
Au8 -0.00055 0.00074 0.00221
Au9 -0.00004 0.00174 0.00156

O4 moved by -0.00692 -0.01331 0.00000; energy -190657.417968
O1 0.00131 0.03267 0.01434
O2 -0.02888 -0.01513 -0.00086
O3 -0.00035 0.00311 0.00386
O4 0.19505 0.27621 -0.16696
O5 -0.00202 0.00075 0.00105
O6 0.02127 -0.02489 0.03257
O7 0.00339 -0.00327 0.00393
O8 -0.03920 0.01682 0.01344
O9 -0.00078 -0.00106 0.00127
O10 0.00103 0.00278 0.00428
O11 0.00390 0.00203 0.00297
O12 -0.00072 -0.00226 0.00059
O13 -0.00045 0.00120 0.00281
O14 -0.00067 -0.00066 0.00022
O15 -0.00034 -0.00011 0.00031
O16 -0.00450 -0.00742 0.00654
O17 -0.00049 -0.00386 -0.00025
O18 0.00138 -0.00234 0.00283
O19 -0.00312 0.00036 -0.00236
O20 0.00586 -0.00179 -0.00061
O21 0.00149 0.00038 -0.00236
O22 -0.00090 -0.00342 -0.00058
O23 0.00070 0.00044 -0.00261
O24 0.00013 0.00077 0.00220
O25 0.00113 -0.00496 -0.00464
O26 0.00445 -0.00007 0.00268
O27 -0.00672 -0.04262 -0.02556
O28 -0.00346 -0.00570 0.00634
O29 0.00006 0.00192 -0.00236
O30 0.02854 -0.02540 0.03679
O31 -0.00131 0.00110 -0.00014
O32 -0.00118 0.00056 0.00136
O33 -0.00114 0.00186 -0.00206
O34 -0.00219 0.00079 -0.00218
O35 -0.00309 -0.00054 0.00200
O36 -0.00217 0.00169 -0.00234
K1 -0.00140 -0.00085 -0.00234
V1 -0.03595 -0.04236 0.03693
V2 -0.11958 -0.20255 0.08356
V3 0.00048 -0.00087 -0.00773
V4 -0.00785 0.00038 -0.00209
V5 0.00267 0.00262 -0.00787
V6 -0.01089 0.00978 -0.02127
V7 0.00010 0.00607 0.00365
V8 0.00500 -0.00304 0.00499
V9 -0.01169 0.02373 -0.00966
V10 0.00297 0.00431 -0.00521
V11 0.00441 -0.00366 0.00469
V12 0.00404 0.00271 -0.00219
Ag1 0.00026 -0.00045 -0.00058
Ag2 0.00028 0.00036 -0.00414
Au1 0.00106 -0.00077 0.00137
Au2 0.00055 -0.00346 -0.00313
Au3 0.00062 0.00605 0.00207
Au4 0.00024 0.00317 0.00232
Au5 -0.00009 0.00003 0.00081
Au6 -0.00026 0.00073 0.00188
Au7 -0.00044 -0.00011 0.00070
Au8 0.00004 0.00006 -0.00156
Au9 -0.00056 -0.00182 -0.00174

O4 moved by 0.00007 0.00542 0.01399; energy -190657.419161
O1 -0.00714 0.01121 0.02165
O2 -0.02383 -0.01240 -0.01720
O3 -0.00066 0.00182 0.00235
O4 0.07866 0.01646 -0.19094
O5 -0.00156 0.00041 0.00053
O6 0.01498 -0.01748 0.01723
O7 0.00265 -0.00285 0.00356
O8 -0.01098 -0.00148 0.00468
O9 -0.00125 -0.00115 0.00149
O10 0.00055 0.00171 0.00337
O11 0.00236 0.00103 0.00155
O12 -0.00047 -0.00117 -0.00028
O13 -0.00021 0.00091 0.00233
O14 -0.00024 -0.00023 0.00047
O15 -0.00015 0.00045 0.00082
O16 -0.00282 -0.00492 0.00435
O17 0.00033 -0.00199 -0.00049
O18 0.00121 -0.00186 0.00239
O19 -0.00201 0.00110 -0.00191
O20 0.00327 -0.00120 -0.00014
O21 0.00147 0.00207 -0.00087
O22 -0.00027 -0.00104 -0.00003
O23 -0.00126 -0.00001 -0.00193
O24 -0.00007 0.00083 0.00209
O25 0.00076 -0.00194 -0.00232
O26 0.00279 0.00020 0.00161
O27 0.00724 -0.00316 -0.02417
O28 -0.00150 -0.00286 0.00371
O29 0.00410 0.00122 0.00071
O30 0.00438 -0.01920 0.01456
O31 -0.00028 0.00039 0.00025
O32 -0.00085 0.00054 0.00103
O33 0.00047 0.00216 -0.00202
O34 -0.00169 -0.00106 -0.00209
O35 -0.00150 -0.00036 0.00134
O36 0.00051 -0.00048 -0.00278
K1 -0.00116 -0.00061 -0.00187
V1 -0.06525 -0.02405 0.15887
V2 0.01009 0.03684 0.02833
V3 0.00114 0.00020 -0.00634
V4 -0.00454 0.00024 -0.00330
V5 0.00117 0.00158 -0.00588
V6 -0.00563 0.00621 -0.01298
V7 -0.00143 0.00060 0.00276
V8 0.00280 -0.00101 0.00575
V9 -0.00652 0.01100 -0.00547
V10 0.00158 0.00183 -0.00443
V11 -0.00079 -0.00075 0.00380
V12 0.00250 0.00145 -0.00193
Ag1 0.00009 -0.00001 -0.00038
Ag2 -0.00028 0.00042 -0.00260
Au1 -0.00046 -0.00063 0.00012
Au2 -0.00091 -0.00071 0.00079
Au3 -0.00050 -0.00014 0.00097
Au4 0.00084 0.00406 0.00131
Au5 0.00002 -0.00021 0.00053
Au6 0.00019 0.00015 0.00153
Au7 0.00002 -0.00077 -0.00014
Au8 -0.00011 0.00001 -0.00095
Au9 0.00013 -0.00141 -0.00339

O4 moved by -0.00007 -0.00542 -0.01399; energy -190657.419151
O1 0.00825 -0.01196 -0.02197
O2 0.02446 0.01378 0.01843
O3 -0.00112 -0.00125 -0.00204
O4 -0.08451 -0.02172 0.19708
O5 -0.00001 -0.00047 -0.00153
O6 -0.01633 0.01906 -0.01900
O7 -0.00158 0.00148 -0.00309
O8 0.01136 0.00105 -0.00524
O9 -0.00047 -0.00052 -0.00191
O10 -0.00077 -0.00138 -0.00191
O11 -0.00076 -0.00112 -0.00181
O12 -0.00025 0.00053 -0.00071
O13 0.00059 -0.00112 -0.00223
O14 -0.00071 -0.00051 -0.00086
O15 0.00072 -0.00170 -0.00119
O16 0.00259 0.00322 -0.00350
O17 -0.00061 0.00204 0.00081
O18 -0.00092 0.00102 -0.00151
O19 0.00125 -0.00017 0.00163
O20 -0.00259 0.00084 0.00029
O21 -0.00012 -0.00102 -0.00089
O22 0.00034 0.00128 -0.00036
O23 0.00195 0.00016 0.00175
O24 -0.00023 -0.00122 -0.00131
O25 -0.00001 0.00211 0.00163
O26 -0.00121 -0.00075 -0.00143
O27 -0.00691 0.00355 0.02354
O28 0.00297 0.00311 -0.00293
O29 -0.00455 -0.00103 -0.00087
O30 -0.00433 0.01750 -0.01458
O31 0.00061 0.00036 -0.00057
O32 0.00157 -0.00041 -0.00129
O33 -0.00021 -0.00159 0.00249
O34 0.00058 0.00001 0.00195
O35 0.00252 0.00084 -0.00126
O36 -0.00072 0.00136 0.00259
K1 -0.00081 0.00021 0.00065
V1 0.07004 0.02661 -0.16519
V2 -0.01012 -0.03462 -0.02687
V3 0.00341 0.00138 0.00503
V4 0.00142 0.00122 0.00387
V5 -0.00093 -0.00097 0.00473
V6 0.00687 -0.00510 0.01391
V7 0.00106 -0.00108 -0.00083
V8 -0.00305 -0.00092 -0.00579
V9 0.00515 -0.00969 0.00517
V10 -0.00252 -0.00079 0.00298
V11 0.00142 0.00019 -0.00271
V12 -0.00138 -0.00165 0.00241
Ag1 -0.00015 0.00066 0.00124
Ag2 -0.00135 -0.00021 0.00213
Au1 0.00042 0.00022 -0.00022
Au2 0.00091 0.00119 0.00025
Au3 0.00032 -0.00003 -0.00108
Au4 -0.00081 -0.00475 -0.00191
Au5 0.00005 -0.00041 -0.00053
Au6 -0.00011 0.00010 -0.00122
Au7 0.00047 0.00090 0.00090
Au8 -0.00040 0.00080 0.00163
Au9 -0.00072 0.00135 0.00322

O5 moved by 0.01500 0.00000 0.00001; energy -190657.417039
O1 0.00172 -0.00319 -0.00218
O2 -0.00135 0.00001 -0.00068
O3 0.00205 -0.00148 0.00892
O4 0.00096 0.00083 -0.00161
O5 -0.45078 0.18244 0.14494
O6 0.00218 -0.00201 0.00300
O7 0.02286 -0.02595 0.03145
O8 0.00012 0.00004 -0.00017
O9 0.02364 0.02359 -0.02246
O10 -0.02482 -0.03272 -0.03435
O11 0.00474 0.00041 0.00078
O12 -0.00018 -0.00177 -0.00290
O13 0.01585 0.00712 0.00722
O14 0.00781 0.00153 0.00178
O15 0.00139 0.00551 -0.00043
O16 0.00314 -0.00131 0.00616
O17 -0.00124 0.00033 -0.00012
O18 0.00074 0.00436 -0.00072
O19 -0.00004 0.00036 0.00027
O20 -0.00426 0.00118 0.00231
O21 -0.00217 -0.00383 0.00311
O22 -0.00450 0.00482 0.00173
O23 -0.00073 -0.00030 -0.00097
O24 0.00047 -0.00351 -0.00144
O25 0.00058 -0.00202 -0.00259
O26 -0.00570 -0.00693 -0.00564
O27 0.00010 -0.00007 -0.00095
O28 0.00003 0.00050 0.00117
O29 -0.00032 -0.00014 -0.00001
O30 -0.00203 0.00222 -0.00208
O31 -0.00272 0.00337 -0.00294
O32 -0.00446 0.00113 0.00180
O33 0.00095 0.00135 -0.00106
O34 -0.00079 -0.00110 -0.00076
O35 0.00355 0.00082 0.00048
O36 0.00050 -0.00116 -0.00232
K1 0.00204 0.00229 -0.00184
V1 -0.00130 0.00429 0.00224
V2 0.00032 -0.00060 0.00313
V3 0.42976 -0.14962 -0.11876
V4 -0.00999 0.01798 -0.00619
V5 -0.01496 -0.01159 -0.01036
V6 0.00028 0.00167 -0.01523
V7 0.00143 0.00167 -0.00094
V8 -0.00059 0.00030 0.00220
V9 0.00436 0.00130 0.00330
V10 0.00353 -0.00843 -0.00144
V11 0.00186 -0.00074 0.00338
V12 -0.00502 -0.00629 0.01516
Ag1 0.00814 -0.00932 -0.00756
Ag2 -0.00344 -0.00029 -0.00111
Au1 0.00015 0.00042 0.00025
Au2 -0.00048 0.00012 0.00039
Au3 -0.00028 -0.00017 0.00065
Au4 0.00040 -0.00010 0.00060
Au5 0.00073 -0.00114 0.00042
Au6 0.00001 0.00031 0.00074
Au7 -0.00117 0.00009 0.00031
Au8 -0.00039 0.00095 -0.00043
Au9 -0.00270 0.00243 0.00238

O5 moved by -0.01500 0.00000 -0.00001; energy -190657.416928
O1 -0.00101 0.00283 0.00269
O2 0.00141 0.00107 0.00133
O3 -0.00388 0.00203 -0.00863
O4 -0.00076 -0.00103 0.00078
O5 0.47617 -0.19751 -0.15683
O6 -0.00319 0.00325 -0.00447
O7 -0.02207 0.02497 -0.03168
O8 0.00001 -0.00024 -0.00025
O9 -0.02570 -0.02579 0.02238
O10 0.02573 0.03402 0.03692
O11 -0.00316 -0.00049 -0.00104
O12 -0.00053 0.00113 0.00194
O13 -0.01526 -0.00741 -0.00720
O14 -0.00879 -0.00226 -0.00217
O15 -0.00085 -0.00675 0.00005
O16 -0.00339 -0.00048 -0.00514
O17 0.00095 -0.00033 0.00043
O18 -0.00045 -0.00511 0.00159
O19 -0.00070 0.00054 -0.00051
O20 0.00498 -0.00159 -0.00222
O21 0.00361 0.00497 -0.00498
O22 0.00447 -0.00448 -0.00207
O23 0.00146 0.00045 0.00078
O24 -0.00078 0.00320 0.00227
O25 0.00017 0.00222 0.00193
O26 0.00744 0.00651 0.00599
O27 0.00021 0.00052 0.00042
O28 0.00144 -0.00023 -0.00038
O29 -0.00011 0.00036 -0.00015
O30 0.00237 -0.00395 0.00234
O31 0.00308 -0.00265 0.00263
O32 0.00519 -0.00100 -0.00206
O33 -0.00072 -0.00078 0.00154
O34 -0.00034 0.00006 0.00059
O35 -0.00260 -0.00037 -0.00038
O36 -0.00071 0.00208 0.00213
K1 -0.00401 -0.00289 0.00065
V1 0.00137 -0.00530 -0.00187
V2 -0.00105 0.00116 -0.00210
V3 -0.45398 0.16649 0.12878
V4 0.00688 -0.01677 0.00686
V5 0.01512 0.01218 0.00913
V6 0.00095 -0.00041 0.01599
V7 -0.00184 -0.00222 0.00281
V8 0.00033 -0.00223 -0.00226
V9 -0.00596 0.00006 -0.00380
V10 -0.00443 0.00949 0.00005
V11 -0.00118 0.00017 -0.00227
V12 0.00619 0.00618 -0.01483
Ag1 -0.00710 0.00914 0.00737
Ag2 0.00181 0.00053 0.00064
Au1 -0.00018 -0.00088 -0.00033
Au2 0.00052 0.00034 0.00061
Au3 0.00009 -0.00001 -0.00076
Au4 -0.00036 -0.00047 -0.00114
Au5 -0.00067 0.00055 -0.00042
Au6 0.00008 -0.00006 -0.00044
Au7 0.00166 0.00003 0.00044
Au8 -0.00012 -0.00016 0.00110
Au9 0.00221 -0.00271 -0.00278

O5 moved by 0.00692 0.01331 0.00000; energy -190657.420099
O1 0.00073 -0.00017 0.00022
O2 -0.00009 0.00045 0.00014
O3 -0.00261 -0.00043 -0.00314
O4 0.00004 -0.00019 -0.00036
O5 -0.04768 -0.02875 0.00419
O6 -0.00079 0.00075 -0.00114
O7 -0.00478 0.00004 0.00161
O8 0.00039 -0.00023 -0.00038
O9 0.01753 -0.00925 -0.01063
O10 -0.02254 -0.00131 -0.00038
O11 0.00084 0.00023 -0.00070
O12 -0.00023 -0.00093 -0.00123
O13 0.00439 -0.00012 0.00102
O14 0.00001 -0.00011 0.00043
O15 0.00174 0.00332 -0.00183
O16 0.00020 -0.00320 0.00394
O17 -0.00013 0.00019 -0.00008
O18 0.00222 0.00203 0.00053
O19 -0.00051 0.00057 -0.00026
O20 -0.00029 -0.00022 -0.00062
O21 0.00081 0.00120 -0.00149
O22 -0.00058 0.00027 0.00005
O23 0.00003 -0.00013 -0.00025
O24 -0.00057 0.00055 0.00111
O25 0.00043 0.00101 0.00036
O26 0.00371 0.00324 0.00447
O27 0.00018 0.00030 -0.00019
O28 0.00292 0.00321 -0.00108
O29 -0.00046 0.00032 0.00003
O30 0.00080 -0.00151 0.00105
O31 -0.00086 0.00169 -0.00131
O32 -0.00005 0.00193 -0.00005
O33 0.00039 0.00068 -0.00010
O34 -0.00059 -0.00057 -0.00026
O35 0.00156 0.00083 0.00045
O36 0.00003 -0.00003 -0.00058
K1 -0.00002 -0.00360 -0.00030
V1 0.00030 -0.00056 0.00036
V2 -0.00095 0.00076 0.00003
V3 0.06379 0.03982 0.00133
V4 -0.00061 -0.00184 0.00056
V5 -0.00591 -0.00124 -0.00445
V6 0.00250 0.00522 0.00082
V7 -0.00011 -0.00109 0.00120
V8 -0.00004 -0.00065 0.00053
V9 -0.00464 -0.00162 -0.00193
V10 -0.00307 -0.00839 0.00044
V11 0.00099 -0.00105 0.00162
V12 -0.00122 -0.00283 0.00446
Ag1 -0.00314 0.00134 0.00175
Ag2 -0.00190 0.00047 -0.00030
Au1 -0.00020 0.00066 0.00069
Au2 -0.00004 0.00033 0.00068
Au3 -0.00016 -0.00005 0.00001
Au4 0.00001 -0.00024 -0.00008
Au5 0.00002 -0.00007 0.00013
Au6 -0.00001 0.00002 0.00016
Au7 0.00013 -0.00015 0.00004
Au8 0.00002 -0.00027 -0.00035
Au9 -0.00195 -0.00068 -0.00092

O5 moved by -0.00692 -0.01331 0.00000; energy -190657.420114
O1 0.00002 -0.00026 0.00023
O2 0.00010 0.00061 0.00050
O3 0.00086 0.00105 0.00353
O4 0.00019 0.00002 -0.00051
O5 0.04272 0.02986 -0.00444
O6 -0.00019 0.00045 -0.00029
O7 0.00604 -0.00175 -0.00073
O8 -0.00026 0.00004 -0.00004
O9 -0.01961 0.00771 0.01046
O10 0.02198 0.00145 0.00191
O11 0.00084 -0.00030 0.00049
O12 -0.00048 0.00028 0.00024
O13 -0.00398 -0.00014 -0.00095
O14 -0.00091 -0.00063 -0.00082
O15 -0.00113 -0.00448 0.00140
O16 -0.00044 0.00143 -0.00299
O17 -0.00015 -0.00019 0.00039
O18 -0.00185 -0.00283 0.00038
O19 -0.00025 0.00034 -0.00002
O20 0.00100 -0.00015 0.00075
O21 0.00051 -0.00021 -0.00022
O22 0.00066 -0.00011 -0.00049
O23 0.00067 0.00029 0.00004
O24 0.00028 -0.00099 -0.00035
O25 0.00032 -0.00089 -0.00110
O26 -0.00212 -0.00385 -0.00435
O27 0.00013 0.00015 -0.00035
O28 -0.00149 -0.00301 0.00190
O29 0.00005 -0.00010 -0.00019
O30 -0.00052 -0.00016 -0.00087
O31 0.00120 -0.00096 0.00101
O32 0.00071 -0.00176 -0.00018
O33 -0.00015 -0.00010 0.00055
O34 -0.00055 -0.00048 0.00008
O35 -0.00058 -0.00038 -0.00036
O36 -0.00022 0.00093 0.00037
K1 -0.00201 0.00305 -0.00090
V1 -0.00024 -0.00038 0.00007
V2 0.00024 -0.00023 0.00108
V3 -0.05496 -0.03926 -0.00433
V4 -0.00264 0.00352 -0.00007
V5 0.00598 0.00184 0.00316
V6 -0.00136 -0.00405 -0.00017
V7 -0.00024 0.00072 0.00075
V8 -0.00021 -0.00127 -0.00051
V9 0.00328 0.00313 0.00162
V10 0.00215 0.00932 -0.00191
V11 -0.00032 0.00050 -0.00048
V12 0.00236 0.00267 -0.00400
Ag1 0.00274 -0.00041 -0.00052
Ag2 0.00027 -0.00028 -0.00020
Au1 0.00017 -0.00110 -0.00074
Au2 0.00006 0.00011 0.00031
Au3 -0.00003 -0.00013 -0.00011
Au4 0.00002 -0.00032 -0.00045
Au5 0.00006 -0.00054 -0.00011
Au6 0.00010 0.00023 0.00015
Au7 0.00034 0.00028 0.00073
Au8 -0.00052 0.00108 0.00100
Au9 0.00136 0.00055 0.00067

O5 moved by 0.00007 0.00542 0.01399; energy -190657.419244
O1 0.00025 0.00117 0.00160
O2 0.00138 0.00114 0.00132
O3 -0.00056 -0.00155 -0.00104
O4 -0.00104 -0.00141 0.00128
O5 0.20823 -0.11575 -0.12892
O6 -0.00012 0.00027 -0.00006
O7 0.00087 0.00636 -0.02890
O8 0.00008 -0.00024 -0.00019
O9 -0.01128 -0.01705 0.00607
O10 -0.01775 0.01787 0.01656
O11 -0.00086 0.00018 -0.00075
O12 -0.00058 0.00035 0.00058
O13 -0.00575 -0.00539 -0.00595
O14 -0.00472 -0.00094 -0.00131
O15 -0.00047 -0.00498 -0.00160
O16 0.00321 0.00089 -0.00047
O17 0.00074 -0.00023 0.00036
O18 -0.00031 0.00042 -0.00105
O19 -0.00054 0.00032 -0.00017
O20 0.00265 -0.00106 0.00303
O21 0.00150 0.00258 -0.00255
O22 0.00380 -0.00504 -0.00327
O23 0.00139 0.00073 0.00084
O24 -0.00048 0.00124 0.00108
O25 0.00027 0.00261 0.00238
O26 0.00903 0.00976 0.00856
O27 0.00021 0.00073 0.00070
O28 0.00264 0.00197 -0.00163
O29 -0.00075 0.00017 0.00028
O30 0.00278 -0.00384 0.00327
O31 0.00135 -0.00131 0.00149
O32 0.00311 -0.00024 -0.00119
O33 -0.00075 -0.00073 0.00152
O34 -0.00053 -0.00013 0.00079
O35 -0.00060 -0.00039 0.00001
O36 -0.00071 0.00199 0.00203
K1 -0.00138 -0.00190 0.00204
V1 -0.00044 -0.00159 -0.00275
V2 -0.00131 0.00166 -0.00306
V3 -0.16727 0.10475 0.11907
V4 0.00293 -0.00805 0.00242
V5 0.00038 0.00255 0.00618
V6 -0.00321 0.00252 -0.00036
V7 -0.00057 -0.00017 0.00244
V8 0.00007 -0.00207 -0.00256
V9 -0.00849 -0.00226 -0.00493
V10 -0.00279 0.00203 0.00401
V11 0.00040 0.00028 -0.00186
V12 0.00391 0.00286 -0.00739
Ag1 -0.01639 0.01271 0.01501
Ag2 -0.00073 0.00057 0.00070
Au1 -0.00015 -0.00093 0.00098
Au2 0.00036 0.00021 0.00049
Au3 0.00009 -0.00009 -0.00079
Au4 -0.00028 -0.00049 -0.00103
Au5 -0.00012 -0.00082 -0.00113
Au6 0.00007 -0.00019 -0.00060
Au7 0.00099 -0.00006 0.00019
Au8 -0.00029 0.00017 0.00083
Au9 -0.00147 -0.00224 -0.00258

O5 moved by -0.00007 -0.00542 -0.01399; energy -190657.419251
O1 0.00050 -0.00158 -0.00114
O2 -0.00136 -0.00007 -0.00069
O3 -0.00122 0.00214 0.00137
O4 0.00127 0.00124 -0.00215
O5 -0.20598 0.11477 0.12990
O6 -0.00088 0.00097 -0.00141
O7 0.00021 -0.00757 0.02909
O8 0.00004 0.00004 -0.00023
O9 0.00964 0.01540 -0.00653
O10 0.01681 -0.01710 -0.01484
O11 0.00248 -0.00026 0.00053
O12 -0.00013 -0.00101 -0.00159
O13 0.00611 0.00516 0.00606
O14 0.00375 0.00019 0.00092
O15 0.00104 0.00380 0.00127
O16 -0.00347 -0.00264 0.00140
O17 -0.00103 0.00023 -0.00005
O18 0.00060 -0.00128 0.00197
O19 -0.00020 0.00058 -0.00008
O20 -0.00191 0.00067 -0.00286
O21 -0.00011 -0.00150 0.00075
O22 -0.00381 0.00540 0.00298
O23 -0.00069 -0.00058 -0.00105
O24 0.00019 -0.00161 -0.00027
O25 0.00049 -0.00248 -0.00312
O26 -0.00748 -0.01049 -0.00848
O27 0.00011 -0.00030 -0.00125
O28 -0.00123 -0.00179 0.00248
O29 0.00034 0.00005 -0.00044
O30 -0.00251 0.00217 -0.00311
O31 -0.00105 0.00208 -0.00183
O32 -0.00243 0.00037 0.00096
O33 0.00100 0.00132 -0.00109
O34 -0.00061 -0.00093 -0.00098
O35 0.00157 0.00084 0.00009
O36 0.00052 -0.00111 -0.00226
K1 -0.00059 0.00146 -0.00329
V1 0.00050 0.00061 0.00319
V2 0.00061 -0.00113 0.00419
V3 0.16732 -0.10204 -0.12137
V4 -0.00609 0.00946 -0.00187
V5 -0.00005 -0.00187 -0.00736
V6 0.00434 -0.00133 0.00112
V7 0.00016 -0.00032 -0.00056
V8 -0.00033 0.00016 0.00258
V9 0.00713 0.00378 0.00460
V10 0.00192 -0.00094 -0.00556
V11 0.00029 -0.00086 0.00303
V12 -0.00275 -0.00306 0.00791
Ag1 0.01770 -0.01282 -0.01507
Ag2 -0.00087 -0.00035 -0.00120
Au1 0.00011 0.00048 -0.00108
Au2 -0.00034 0.00024 0.00050
Au3 -0.00028 -0.00009 0.00069
Au4 0.00031 -0.00007 0.00050
Au5 0.00019 0.00020 0.00115
Au6 0.00002 0.00045 0.00091
Au7 -0.00051 0.00019 0.00057
Au8 -0.00022 0.00063 -0.00017
Au9 0.00082 0.00207 0.00227

O6 moved by 0.01500 0.00000 0.00001; energy -190657.419128
O1 0.00313 -0.02678 -0.01777
O2 0.02604 -0.00207 0.01631
O3 -0.00465 0.02140 0.01604
O4 -0.02579 -0.01128 0.02095
O5 0.00189 -0.00176 0.00057
O6 -0.17703 0.13812 -0.15147
O7 0.00095 -0.00133 0.00138
O8 -0.00294 0.00050 0.00087
O9 0.00113 0.00004 -0.00047
O10 -0.00003 -0.00226 0.00108
O11 0.00116 0.00016 0.00077
O12 0.00145 0.00050 -0.00180
O13 -0.00080 0.00248 0.00376
O14 -0.00402 -0.00161 -0.00071
O15 0.00050 0.00029 0.00158
O16 -0.02134 -0.02447 0.01438
O17 -0.00180 0.00103 0.00165
O18 0.00313 -0.00426 0.00416
O19 -0.00123 0.00107 -0.00110
O20 0.02591 -0.01142 0.00715
O21 -0.00047 -0.00071 0.00084
O22 -0.00017 0.00089 0.00102
O23 -0.00057 -0.00280 -0.00108
O24 -0.00047 0.00121 0.00222
O25 0.00068 0.00014 -0.00028
O26 0.00131 -0.00027 0.00095
O27 -0.00028 -0.00234 -0.00242
O28 0.00018 -0.00095 0.00208
O29 0.00478 0.00492 -0.00138
O30 0.00246 -0.00374 0.00364
O31 0.00299 0.00040 -0.00038
O32 0.00057 -0.00028 -0.00008
O33 0.00265 0.00170 -0.00170
O34 0.00127 -0.00025 -0.00209
O35 0.00445 0.00064 -0.00655
O36 0.00106 -0.00239 -0.00085
K1 -0.00308 -0.00143 -0.00265
V1 0.10201 -0.08395 0.06252
V2 0.00807 0.01332 -0.00622
V3 -0.00083 0.00349 -0.00241
V4 -0.00152 0.00078 -0.00313
V5 0.00915 0.00767 -0.01513
V6 0.05832 -0.01652 0.05424
V7 0.00320 -0.00087 -0.00083
V8 0.00009 0.00247 0.00326
V9 -0.00215 0.00301 -0.00275
V10 -0.00226 0.00159 -0.00530
V11 -0.00876 -0.00273 0.00472
V12 -0.00760 -0.00207 0.00311
Ag1 0.00003 0.00026 -0.00133
Ag2 -0.00047 -0.00042 -0.00135
Au1 -0.00049 -0.00014 -0.00133
Au2 0.00013 -0.00033 0.00023
Au3 -0.00091 -0.00055 0.00051
Au4 -0.00105 -0.00320 -0.00313
Au5 0.00093 0.00107 0.00263
Au6 -0.00070 0.00012 0.00111
Au7 0.00112 -0.00078 0.00014
Au8 0.00158 0.00056 0.00093
Au9 -0.00091 0.00405 0.00091

O6 moved by -0.01500 0.00000 -0.00001; energy -190657.419149
O1 -0.00241 0.02596 0.01789
O2 -0.02543 0.00279 -0.01514
O3 0.00296 -0.02110 -0.01584
O4 0.02564 0.01112 -0.02157
O5 -0.00348 0.00171 -0.00156
O6 0.17475 -0.13311 0.14934
O7 0.00014 -0.00006 -0.00089
O8 0.00305 -0.00070 -0.00129
O9 -0.00287 -0.00173 0.00008
O10 -0.00019 0.00259 0.00040
O11 0.00047 -0.00023 -0.00099
O12 -0.00217 -0.00117 0.00079
O13 0.00118 -0.00269 -0.00366
O14 0.00308 0.00086 0.00032
O15 0.00007 -0.00154 -0.00195
O16 0.02125 0.02285 -0.01342
O17 0.00153 -0.00103 -0.00134
O18 -0.00284 0.00342 -0.00326
O19 0.00046 -0.00016 0.00082
O20 -0.02564 0.01140 -0.00748
O21 0.00184 0.00177 -0.00261
O22 0.00023 -0.00068 -0.00142
O23 0.00129 0.00295 0.00088
O24 0.00018 -0.00160 -0.00143
O25 0.00007 0.00000 -0.00044
O26 0.00029 -0.00029 -0.00075
O27 0.00059 0.00276 0.00186
O28 0.00126 0.00115 -0.00126
O29 -0.00517 -0.00472 0.00122
O30 -0.00215 0.00203 -0.00343
O31 -0.00268 0.00036 0.00005
O32 0.00014 0.00043 -0.00015
O33 -0.00239 -0.00113 0.00214
O34 -0.00241 -0.00080 0.00191
O35 -0.00352 -0.00020 0.00662
O36 -0.00125 0.00328 0.00065
K1 0.00111 0.00104 0.00143
V1 -0.10029 0.07894 -0.05916
V2 -0.00875 -0.01269 0.00730
V3 0.00539 -0.00193 0.00107
V4 -0.00165 0.00067 0.00368
V5 -0.00889 -0.00703 0.01394
V6 -0.05757 0.01850 -0.05553
V7 -0.00357 0.00044 0.00278
V8 -0.00036 -0.00436 -0.00324
V9 0.00073 -0.00152 0.00237
V10 0.00135 -0.00053 0.00382
V11 0.00940 0.00218 -0.00356
V12 0.00885 0.00191 -0.00263
Ag1 -0.00009 0.00038 0.00219
Ag2 -0.00116 0.00064 0.00085
Au1 0.00045 -0.00030 0.00123
Au2 -0.00010 0.00078 0.00076
Au3 0.00074 0.00037 -0.00061
Au4 0.00108 0.00256 0.00250
Au5 -0.00088 -0.00175 -0.00271
Au6 0.00078 0.00013 -0.00080
Au7 -0.00064 0.00091 0.00061
Au8 -0.00211 0.00023 -0.00028
Au9 0.00033 -0.00410 -0.00112

O6 moved by 0.00692 0.01331 0.00000; energy -190657.419698
O1 -0.00800 0.01601 0.00278
O2 -0.01352 -0.02181 0.00199
O3 0.00341 -0.01443 0.00038
O4 0.00542 0.01132 -0.01449
O5 -0.00189 0.00053 -0.00085
O6 0.03713 -0.13386 0.04779
O7 0.00029 -0.00027 -0.00033
O8 0.00163 -0.00050 -0.00121
O9 -0.00063 -0.00031 -0.00118
O10 -0.00009 0.00149 0.00095
O11 0.00061 -0.00016 -0.00062
O12 -0.00065 -0.00076 0.00027
O13 0.00060 -0.00115 -0.00166
O14 0.00194 0.00129 0.00096
O15 0.00022 -0.00113 -0.00105
O16 -0.00030 0.00849 -0.01679
O17 0.00083 -0.00034 -0.00072
O18 -0.00130 0.00169 -0.00143
O19 -0.00021 0.00072 0.00048
O20 -0.00733 -0.00041 0.00475
O21 0.00113 0.00100 -0.00157
O22 0.00011 -0.00013 -0.00072
O23 0.00097 0.00170 0.00031
O24 -0.00004 -0.00074 -0.00031
O25 0.00034 0.00012 -0.00037
O26 0.00046 -0.00028 -0.00034
O27 0.00027 0.00180 0.00079
O28 0.00120 0.00085 -0.00060
O29 0.00676 0.00406 0.00124
O30 -0.00122 0.00107 -0.00224
O31 0.00138 -0.00202 0.00239
O32 0.00029 -0.00012 -0.00037
O33 0.00064 0.00179 -0.00065
O34 -0.00109 -0.00121 0.00003
O35 0.00489 -0.00172 -0.00201
O36 -0.00053 0.00172 0.00025
K1 -0.00039 0.00027 -0.00007
V1 -0.03502 0.11828 -0.05274
V2 -0.00517 -0.00793 0.00567
V3 0.00299 -0.00112 -0.00010
V4 -0.00141 0.00064 0.00173
V5 -0.00609 -0.00512 0.00668
V6 0.02021 0.02539 0.01751
V7 -0.00192 0.00003 0.00143
V8 -0.00051 -0.00406 -0.00031
V9 0.00004 -0.00073 0.00140
V10 0.00002 -0.00006 0.00174
V11 -0.00355 0.00110 -0.00044
V12 -0.00220 0.00166 -0.00070
Ag1 0.00001 0.00042 0.00116
Ag2 -0.00100 0.00031 0.00045
Au1 0.00016 -0.00020 0.00048
Au2 -0.00007 0.00057 0.00089
Au3 -0.00044 -0.00087 -0.00068
Au4 0.00045 0.00003 0.00113
Au5 -0.00062 -0.00020 -0.00006
Au6 -0.00003 0.00061 0.00019
Au7 0.00042 -0.00140 -0.00081
Au8 -0.00024 0.00139 0.00057
Au9 0.00065 -0.00333 -0.00096

O6 moved by -0.00692 -0.01331 0.00000; energy -190657.419693
O1 0.00902 -0.01671 -0.00225
O2 0.01376 0.02319 -0.00134
O3 -0.00519 0.01510 -0.00001
O4 -0.00515 -0.01161 0.01376
O5 0.00030 -0.00060 -0.00013
O6 -0.04143 0.13584 -0.05222
O7 0.00081 -0.00113 0.00083
O8 -0.00152 0.00031 0.00080
O9 -0.00108 -0.00136 0.00078
O10 -0.00012 -0.00117 0.00054
O11 0.00102 0.00009 0.00040
O12 -0.00004 0.00007 -0.00132
O13 -0.00024 0.00095 0.00179
O14 -0.00290 -0.00205 -0.00135
O15 0.00035 -0.00011 0.00069
O16 -0.00012 -0.01027 0.01751
O17 -0.00111 0.00034 0.00103
O18 0.00160 -0.00254 0.00233
O19 -0.00056 0.00021 -0.00075
O20 0.00826 -0.00004 -0.00466
O21 0.00023 0.00005 -0.00019
O22 -0.00005 0.00035 0.00034
O23 -0.00027 -0.00156 -0.00053
O24 -0.00025 0.00036 0.00111
O25 0.00041 0.00003 -0.00034
O26 0.00114 -0.00028 0.00055
O27 0.00005 -0.00135 -0.00133
O28 0.00023 -0.00066 0.00143
O29 -0.00728 -0.00394 -0.00144
O30 0.00153 -0.00279 0.00247
O31 -0.00107 0.00280 -0.00274
O32 0.00041 0.00027 0.00014
O33 -0.00039 -0.00120 0.00110
O34 -0.00004 0.00017 -0.00021
O35 -0.00400 0.00216 0.00214
O36 0.00034 -0.00082 -0.00044
K1 -0.00160 -0.00068 -0.00117
V1 0.03690 -0.11977 0.05432
V2 0.00449 0.00851 -0.00463
V3 0.00153 0.00270 -0.00129
V4 -0.00177 0.00082 -0.00120
V5 0.00637 0.00576 -0.00793
V6 -0.01805 -0.02427 -0.01492
V7 0.00154 -0.00046 0.00049
V8 0.00028 0.00214 0.00032
V9 -0.00146 0.00223 -0.00179
V10 -0.00093 0.00112 -0.00324
V11 0.00423 -0.00172 0.00161
V12 0.00339 -0.00180 0.00122
Ag1 -0.00006 0.00023 -0.00032
Ag2 -0.00063 -0.00009 -0.00095
Au1 -0.00020 -0.00024 -0.00058
Au2 0.00009 -0.00013 0.00009
Au3 0.00025 0.00069 0.00058
Au4 -0.00042 -0.00061 -0.00171
Au5 0.00072 -0.00040 0.00010
Au6 0.00012 -0.00035 0.00013
Au7 0.00006 0.00154 0.00158
Au8 -0.00026 -0.00060 0.00008
Au9 -0.00125 0.00325 0.00072

O6 moved by 0.00007 0.00542 0.01399; energy -190657.419067
O1 -0.00371 -0.01192 -0.02712
O2 0.01781 0.00093 0.00856
O3 0.00123 0.01665 0.02290
O4 -0.00745 -0.02084 0.01866
O5 0.00172 -0.00172 0.00069
O6 -0.08966 0.04391 -0.21382
O7 0.00147 -0.00194 0.00208
O8 -0.00319 0.00100 0.00142
O9 -0.00068 -0.00153 0.00125
O10 -0.00008 -0.00209 0.00051
O11 0.00134 0.00019 0.00106
O12 0.00139 -0.00197 -0.00367
O13 -0.00065 0.00226 0.00393
O14 -0.00421 -0.00227 -0.00096
O15 0.00046 0.00068 0.00214
O16 -0.01907 -0.02748 0.01828
O17 -0.00185 0.00075 0.00173
O18 0.00325 -0.00456 0.00452
O19 -0.00091 0.00137 -0.00018
O20 0.03038 -0.00955 -0.01372
O21 -0.00072 -0.00108 0.00163
O22 -0.00002 0.00133 0.00169
O23 -0.00045 -0.00189 -0.00085
O24 -0.00039 0.00145 0.00261
O25 0.00055 0.00067 0.00038
O26 0.00159 -0.00017 0.00126
O27 -0.00040 -0.00193 -0.00206
O28 -0.00041 -0.00149 0.00297
O29 0.00283 0.00233 -0.00262
O30 0.00254 -0.00403 0.00418
O31 0.00018 0.00310 -0.00298
O32 0.00010 0.00043 0.00062
O33 0.00215 0.00161 -0.00164
O34 0.00000 -0.00121 -0.00310
O35 -0.01036 0.00159 0.00391
O36 0.00075 -0.00130 -0.00025
K1 -0.00289 -0.00147 -0.00265
V1 0.00366 0.01455 0.04265
V2 0.00875 0.01242 -0.00758
V3 -0.00020 0.00449 -0.00316
V4 -0.00181 0.00124 -0.00427
V5 0.01000 0.00909 -0.01655
V6 0.05994 -0.02515 0.15749
V7 0.00263 -0.00099 -0.00250
V8 0.00039 0.00048 0.00265
V9 -0.00200 0.00287 -0.00414
V10 -0.00130 0.00143 -0.00660
V11 -0.00419 -0.00185 0.00787
V12 0.00232 0.00070 0.00451
Ag1 -0.00003 0.00021 -0.00167
Ag2 -0.00049 -0.00037 -0.00187
Au1 -0.00041 -0.00021 -0.00146
Au2 0.00015 -0.00039 -0.00038
Au3 -0.00023 -0.00009 0.00121
Au4 -0.00035 -0.00158 -0.00190
Au5 -0.00106 0.00422 0.00309
Au6 0.00022 -0.00032 0.00005
Au7 0.00058 -0.00005 0.00090
Au8 0.00096 -0.00133 -0.00073
Au9 -0.00017 0.00080 0.00104

O6 moved by -0.00007 -0.00542 -0.01399; energy -190657.419047
O1 0.00442 0.01141 0.02743
O2 -0.01796 -0.00012 -0.00802
O3 -0.00322 -0.01646 -0.02346
O4 0.00797 0.02063 -0.01971
O5 -0.00336 0.00170 -0.00169
O6 0.09427 -0.04716 0.22129
O7 -0.00039 0.00056 -0.00161
O8 0.00334 -0.00119 -0.00186
O9 -0.00108 -0.00015 -0.00164
O10 -0.00014 0.00246 0.00099
O11 0.00029 -0.00026 -0.00130
O12 -0.00215 0.00132 0.00272
O13 0.00103 -0.00251 -0.00388
O14 0.00333 0.00157 0.00060
O15 0.00010 -0.00195 -0.00253
O16 0.01924 0.02626 -0.01764
O17 0.00161 -0.00076 -0.00146
O18 -0.00301 0.00377 -0.00369
O19 0.00015 -0.00046 -0.00009
O20 -0.03038 0.00937 0.01441
O21 0.00210 0.00215 -0.00343
O22 0.00008 -0.00113 -0.00210
O23 0.00119 0.00211 0.00067
O24 0.00010 -0.00186 -0.00185
O25 0.00020 -0.00052 -0.00110
O26 0.00000 -0.00038 -0.00107
O27 0.00072 0.00239 0.00153
O28 0.00186 0.00171 -0.00217
O29 -0.00317 -0.00209 0.00250
O30 -0.00228 0.00238 -0.00404
O31 0.00011 -0.00237 0.00269
O32 0.00060 -0.00028 -0.00086
O33 -0.00191 -0.00102 0.00208
O34 -0.00115 0.00013 0.00294
O35 0.01146 -0.00115 -0.00383
O36 -0.00096 0.00224 0.00006
K1 0.00096 0.00110 0.00145
V1 -0.00413 -0.01446 -0.04220
V2 -0.00952 -0.01205 0.00878
V3 0.00480 -0.00298 0.00182
V4 -0.00136 0.00023 0.00487
V5 -0.00991 -0.00859 0.01560
V6 -0.06347 0.03003 -0.16490
V7 -0.00307 0.00057 0.00448
V8 -0.00067 -0.00246 -0.00266
V9 0.00061 -0.00142 0.00380
V10 0.00042 -0.00038 0.00519
V11 0.00485 0.00134 -0.00676
V12 -0.00104 -0.00086 -0.00412
Ag1 -0.00003 0.00044 0.00256
Ag2 -0.00114 0.00059 0.00140
Au1 0.00038 -0.00023 0.00138
Au2 -0.00013 0.00084 0.00138
Au3 0.00004 -0.00008 -0.00132
Au4 0.00041 0.00104 0.00140
Au5 0.00113 -0.00497 -0.00318
Au6 -0.00013 0.00058 0.00026
Au7 -0.00009 0.00016 -0.00017
Au8 -0.00152 0.00214 0.00140
Au9 -0.00042 -0.00090 -0.00132

O7 moved by 0.01500 0.00000 0.00001; energy -190657.419275
O1 -0.00019 0.00150 0.00239
O2 0.00134 0.00110 0.00125
O3 -0.00072 -0.00066 0.00076
O4 -0.00210 -0.00214 0.00265
O5 0.02189 -0.01803 0.00686
O6 -0.00009 0.00011 0.00047
O7 -0.15821 0.13829 -0.12698
O8 -0.00260 0.00162 0.00199
O9 -0.02276 -0.01733 0.00766
O10 0.00152 0.02046 0.02457
O11 0.02258 -0.00548 0.00933
O12 -0.00086 0.00148 0.00182
O13 0.00331 0.00044 -0.00207
O14 0.00394 0.00044 -0.00574
O15 0.00235 -0.00036 -0.00195
O16 0.00277 0.00145 -0.00148
O17 -0.00342 0.00087 0.00140
O18 0.00270 -0.00044 -0.00019
O19 0.00258 -0.00266 0.00429
O20 0.00203 -0.00106 0.00171
O21 -0.02120 -0.01342 0.02022
O22 -0.00117 -0.00217 -0.00267
O23 0.00163 0.00065 0.00119
O24 -0.00270 -0.01580 -0.02139
O25 0.00085 -0.00180 -0.00024
O26 0.00086 -0.00295 -0.00048
O27 -0.00005 0.00136 0.00138
O28 0.00307 0.00098 -0.00174
O29 -0.00060 -0.00021 0.00023
O30 -0.00072 -0.00065 -0.00015
O31 0.00257 -0.00265 0.00274
O32 0.00403 0.00435 -0.00157
O33 -0.00060 -0.00081 0.00176
O34 -0.00038 0.00028 0.00165
O35 -0.00129 -0.00014 0.00017
O36 0.00023 0.00073 0.00039
K1 -0.00310 0.00386 0.00092
V1 0.00034 -0.00184 -0.00476
V2 0.00450 -0.00049 -0.00279
V3 0.08286 -0.04144 0.06735
V4 0.06728 -0.06190 0.02478
V5 -0.00834 -0.00222 0.00446
V6 -0.00228 0.00016 -0.00201
V7 0.00858 0.01304 -0.00543
V8 -0.00272 0.00090 -0.00376
V9 -0.00167 0.00359 0.00163
V10 -0.00920 -0.00137 0.00305
V11 -0.00069 0.00068 -0.00347
V12 0.00521 0.00396 -0.01146
Ag1 -0.00304 0.00242 0.00274
Ag2 -0.00026 -0.00180 0.00204
Au1 -0.00077 0.00006 0.00093
Au2 0.00145 -0.00259 0.00115
Au3 0.00011 -0.00039 -0.00101
Au4 -0.00001 -0.00079 -0.00081
Au5 -0.00020 -0.00040 -0.00138
Au6 -0.00015 0.00021 -0.00107
Au7 0.00111 0.00080 0.00139
Au8 0.00090 -0.00021 0.00072
Au9 -0.00050 -0.00166 -0.00348

O7 moved by -0.01500 0.00000 -0.00001; energy -190657.419260
O1 0.00093 -0.00189 -0.00190
O2 -0.00131 -0.00003 -0.00061
O3 -0.00105 0.00126 -0.00040
O4 0.00231 0.00195 -0.00350
O5 -0.02306 0.01752 -0.00739
O6 -0.00090 0.00112 -0.00191
O7 0.15912 -0.14077 0.12496
O8 0.00274 -0.00183 -0.00242
O9 0.02079 0.01553 -0.00816
O10 -0.00175 -0.01978 -0.02274
O11 -0.02136 0.00581 -0.00990
O12 0.00014 -0.00214 -0.00281
O13 -0.00296 -0.00064 0.00220
O14 -0.00486 -0.00119 0.00538
O15 -0.00178 -0.00089 0.00159
O16 -0.00303 -0.00320 0.00238
O17 0.00316 -0.00087 -0.00110
O18 -0.00241 -0.00041 0.00108
O19 -0.00335 0.00358 -0.00457
O20 -0.00128 0.00067 -0.00156
O21 0.02276 0.01443 -0.02215
O22 0.00124 0.00241 0.00231
O23 -0.00092 -0.00050 -0.00140
O24 0.00247 0.01555 0.02249
O25 -0.00010 0.00196 -0.00048
O26 0.00074 0.00240 0.00068
O27 0.00037 -0.00091 -0.00192
O28 -0.00165 -0.00078 0.00256
O29 0.00018 0.00043 -0.00039
O30 0.00101 -0.00103 0.00036
O31 -0.00225 0.00340 -0.00307
O32 -0.00336 -0.00420 0.00132
O33 0.00085 0.00139 -0.00131
O34 -0.00076 -0.00132 -0.00182
O35 0.00225 0.00060 -0.00007
O36 -0.00043 0.00018 -0.00059
K1 0.00113 -0.00426 -0.00215
V1 -0.00028 0.00087 0.00515
V2 -0.00522 0.00103 0.00385
V3 -0.07743 0.04120 -0.06576
V4 -0.07104 0.06597 -0.02521
V5 0.00857 0.00285 -0.00569
V6 0.00338 0.00102 0.00268
V7 -0.00898 -0.01352 0.00736
V8 0.00247 -0.00284 0.00376
V9 0.00028 -0.00215 -0.00199
V10 0.00834 0.00242 -0.00453
V11 0.00138 -0.00125 0.00461
V12 -0.00403 -0.00413 0.01188
Ag1 0.00294 -0.00176 -0.00184
Ag2 -0.00138 0.00201 -0.00252
Au1 0.00075 -0.00050 -0.00102
Au2 -0.00148 0.00312 -0.00012
Au3 -0.00030 0.00021 0.00091
Au4 0.00003 0.00024 0.00027
Au5 0.00027 -0.00021 0.00138
Au6 0.00025 0.00004 0.00139
Au7 -0.00062 -0.00066 -0.00063
Au8 -0.00143 0.00101 -0.00006
Au9 -0.00008 0.00147 0.00313

O7 moved by 0.00692 0.01331 0.00000; energy -190657.419545
O1 0.00061 -0.00108 -0.00089
O2 -0.00089 0.00011 -0.00048
O3 -0.00089 0.00140 0.00043
O4 0.00095 0.00059 -0.00172
O5 -0.01315 0.00449 0.00472
O6 -0.00087 0.00111 -0.00166
O7 0.05328 -0.16482 0.05202
O8 0.00181 -0.00110 -0.00185
O9 0.00064 0.01318 -0.02349
O10 0.00168 -0.01951 -0.00327
O11 -0.02278 -0.01760 -0.00695
O12 -0.00012 -0.00190 -0.00239
O13 0.00127 -0.00285 -0.00041
O14 0.00103 -0.00261 -0.00080
O15 -0.00035 -0.00119 -0.00011
O16 -0.00070 -0.00108 0.00032
O17 0.00296 -0.00074 -0.00161
O18 0.00144 -0.00333 0.00382
O19 -0.00305 0.00360 -0.00449
O20 -0.00060 -0.00006 -0.00080
O21 0.01250 0.02195 -0.02214
O22 0.00038 0.00270 0.00181
O23 -0.00074 -0.00043 -0.00104
O24 -0.00316 0.01723 0.01562
O25 0.00003 0.00121 -0.00066
O26 0.00004 0.00170 0.00030
O27 0.00033 0.00010 -0.00079
O28 0.00108 0.00307 -0.00013
O29 -0.00014 0.00008 -0.00038
O30 -0.00018 0.00051 0.00234
O31 -0.00187 0.00320 -0.00268
O32 0.00886 0.00523 0.00225
O33 0.00107 0.00157 -0.00127
O34 -0.00065 -0.00097 -0.00091
O35 0.00293 0.00199 0.00096
O36 -0.00015 0.00035 -0.00049
K1 0.00096 -0.00324 -0.00185
V1 0.00043 0.00025 0.00290
V2 -0.00361 0.00115 0.00074
V3 0.01046 0.03928 -0.00680
V4 -0.03419 0.12280 -0.02811
V5 -0.00008 0.00518 -0.00247
V6 0.00159 -0.00030 0.00184
V7 -0.00933 -0.01472 0.00820
V8 0.00189 -0.00303 0.00346
V9 0.00083 -0.00370 0.00005
V10 -0.00475 0.00052 -0.00239
V11 0.00089 -0.00146 0.00366
V12 -0.00588 -0.00554 0.01071
Ag1 0.00086 -0.00093 -0.00124
Ag2 -0.00452 -0.00349 -0.00099
Au1 -0.00028 0.00037 0.00055
Au2 0.00249 0.00102 0.00692
Au3 -0.00022 0.00013 0.00053
Au4 -0.00008 0.00010 0.00061
Au5 0.00024 -0.00010 0.00069
Au6 0.00015 0.00026 0.00091
Au7 0.00052 0.00058 0.00021
Au8 -0.00057 -0.00156 -0.00156
Au9 -0.00039 0.00030 0.00026

O7 moved by -0.00692 -0.01331 0.00000; energy -190657.419566
O1 0.00013 0.00066 0.00135
O2 0.00090 0.00095 0.00111
O3 -0.00089 -0.00079 -0.00010
O4 -0.00071 -0.00074 0.00082
O5 0.01134 -0.00440 -0.00555
O6 -0.00013 0.00013 0.00019
O7 -0.04814 0.15909 -0.04892
O8 -0.00164 0.00087 0.00140
O9 -0.00212 -0.01488 0.02342
O10 -0.00194 0.01981 0.00471
O11 0.02403 0.01709 0.00660
O12 -0.00060 0.00124 0.00138
O13 -0.00100 0.00268 0.00060
O14 -0.00189 0.00187 0.00039
O15 0.00089 -0.00008 -0.00026
O16 0.00042 -0.00068 0.00058
O17 -0.00319 0.00072 0.00188
O18 -0.00115 0.00246 -0.00289
O19 0.00225 -0.00264 0.00416
O20 0.00134 -0.00032 0.00093
O21 -0.01106 -0.02061 0.02008
O22 -0.00030 -0.00245 -0.00215
O23 0.00144 0.00057 0.00082
O24 0.00269 -0.01722 -0.01460
O25 0.00072 -0.00105 -0.00006
O26 0.00158 -0.00223 -0.00009
O27 -0.00002 0.00033 0.00023
O28 0.00035 -0.00289 0.00097
O29 -0.00026 0.00013 0.00021
O30 0.00049 -0.00222 -0.00218
O31 0.00218 -0.00244 0.00235
O32 -0.00805 -0.00500 -0.00244
O33 -0.00082 -0.00098 0.00171
O34 -0.00049 -0.00009 0.00071
O35 -0.00197 -0.00153 -0.00088
O36 -0.00005 0.00055 0.00029
K1 -0.00293 0.00281 0.00060
V1 -0.00038 -0.00121 -0.00243
V2 0.00285 -0.00061 0.00039
V3 -0.00657 -0.03733 0.00397
V4 0.02803 -0.11780 0.02723
V5 0.00033 -0.00457 0.00116
V6 -0.00044 0.00148 -0.00109
V7 0.00884 0.01415 -0.00617
V8 -0.00212 0.00108 -0.00341
V9 -0.00226 0.00519 -0.00043
V10 0.00388 0.00060 0.00088
V11 -0.00020 0.00090 -0.00248
V12 0.00708 0.00536 -0.01020
Ag1 -0.00089 0.00156 0.00207
Ag2 0.00292 0.00377 0.00042
Au1 0.00026 -0.00081 -0.00065
Au2 -0.00248 -0.00053 -0.00585
Au3 0.00003 -0.00030 -0.00062
Au4 0.00011 -0.00065 -0.00113
Au5 -0.00016 -0.00051 -0.00066
Au6 -0.00006 -0.00001 -0.00058
Au7 -0.00004 -0.00044 0.00055
Au8 0.00006 0.00237 0.00221
Au9 -0.00019 -0.00041 -0.00052

O7 moved by 0.00007 0.00542 0.01399; energy -190657.419197
O1 0.00006 0.00112 0.00215
O2 0.00103 0.00094 0.00111
O3 -0.00069 -0.00013 0.00076
O4 -0.00181 -0.00193 0.00280
O5 0.01980 -0.00910 -0.02369
O6 0.00033 -0.00025 0.00097
O7 -0.06963 0.02457 -0.18985
O8 -0.00172 0.00088 0.00113
O9 -0.01312 -0.01515 0.00678
O10 0.00758 0.00603 0.02356
O11 0.00636 -0.00455 0.00063
O12 -0.00060 0.00068 0.00119
O13 0.00286 -0.00123 -0.00231
O14 -0.00689 0.00053 0.00212
O15 0.00043 -0.00182 -0.00252
O16 0.00046 -0.00081 0.00061
O17 -0.00206 0.00081 0.00113
O18 -0.00049 0.00168 -0.00188
O19 0.00135 -0.00129 0.00254
O20 0.00122 -0.00078 0.00135
O21 -0.00148 -0.01421 0.00688
O22 -0.00079 -0.00090 -0.00163
O23 0.00145 0.00061 0.00098
O24 -0.00614 0.00119 -0.01791
O25 0.00050 -0.00066 -0.00021
O26 -0.00016 -0.00178 -0.00093
O27 0.00012 0.00162 0.00167
O28 0.00192 0.00111 -0.00111
O29 -0.00090 0.00044 0.00071
O30 -0.00006 0.00133 0.00181
O31 0.00185 -0.00183 0.00214
O32 0.00266 0.00144 -0.00186
O33 -0.00083 -0.00091 0.00195
O34 -0.00045 0.00037 0.00165
O35 -0.00058 -0.00045 0.00006
O36 -0.00016 0.00138 0.00092
K1 -0.00169 0.00180 0.00047
V1 0.00020 -0.00096 -0.00455
V2 0.00162 -0.00041 -0.00423
V3 0.07261 -0.04770 0.17119
V4 -0.01690 0.05245 0.02403
V5 0.00161 0.00036 0.00385
V6 -0.00084 0.00117 -0.00242
V7 0.00506 0.00656 -0.00334
V8 -0.00147 -0.00050 -0.00355
V9 0.00020 -0.00041 0.00135
V10 -0.00313 0.00041 0.00470
V11 0.00045 0.00015 -0.00327
V12 0.00370 0.00338 -0.00849
Ag1 -0.00130 0.00130 0.00266
Ag2 -0.00335 -0.00299 0.00256
Au1 0.00045 -0.00025 -0.00049
Au2 0.00225 -0.00036 0.00294
Au3 0.00002 -0.00030 -0.00105
Au4 0.00003 -0.00058 -0.00103
Au5 -0.00017 -0.00047 -0.00114
Au6 0.00000 0.00026 -0.00074
Au7 0.00036 -0.00076 -0.00024
Au8 -0.00008 0.00028 0.00103
Au9 -0.00104 -0.00137 -0.00396

O7 moved by -0.00007 -0.00542 -0.01399; energy -190657.419210
O1 0.00068 -0.00151 -0.00165
O2 -0.00098 0.00014 -0.00046
O3 -0.00108 0.00072 -0.00042
O4 0.00201 0.00174 -0.00364
O5 -0.02088 0.00892 0.02213
O6 -0.00132 0.00148 -0.00242
O7 0.06574 -0.02034 0.18554
O8 0.00182 -0.00106 -0.00152
O9 0.01122 0.01332 -0.00713
O10 -0.00747 -0.00561 -0.02134
O11 -0.00446 0.00463 -0.00068
O12 -0.00012 -0.00133 -0.00218
O13 -0.00246 0.00105 0.00242
O14 0.00590 -0.00125 -0.00250
O15 0.00014 0.00061 0.00216
O16 -0.00071 -0.00093 0.00027
O17 0.00175 -0.00081 -0.00080
O18 0.00079 -0.00250 0.00275
O19 -0.00207 0.00216 -0.00275
O20 -0.00045 0.00037 -0.00119
O21 0.00263 0.01512 -0.00837
O22 0.00084 0.00110 0.00123
O23 -0.00072 -0.00045 -0.00117
O24 0.00581 -0.00157 0.01861
O25 0.00026 0.00079 -0.00049
O26 0.00177 0.00119 0.00113
O27 0.00019 -0.00118 -0.00221
O28 -0.00049 -0.00094 0.00194
O29 0.00048 -0.00023 -0.00087
O30 0.00036 -0.00306 -0.00165
O31 -0.00152 0.00257 -0.00245
O32 -0.00204 -0.00132 0.00160
O33 0.00107 0.00149 -0.00149
O34 -0.00069 -0.00141 -0.00182
O35 0.00154 0.00090 0.00004
O36 -0.00003 -0.00049 -0.00113
K1 -0.00031 -0.00215 -0.00168
V1 -0.00015 -0.00003 0.00493
V2 -0.00227 0.00095 0.00532
V3 -0.06418 0.04494 -0.16736
V4 0.01418 -0.05228 -0.02424
V5 -0.00142 0.00023 -0.00500
V6 0.00192 0.00002 0.00312
V7 -0.00535 -0.00681 0.00518
V8 0.00118 -0.00139 0.00352
V9 -0.00163 0.00196 -0.00173
V10 0.00226 0.00063 -0.00618
V11 0.00023 -0.00071 0.00440
V12 -0.00248 -0.00351 0.00887
Ag1 0.00119 -0.00062 -0.00177
Ag2 0.00179 0.00326 -0.00305
Au1 -0.00049 -0.00019 0.00040
Au2 -0.00224 0.00078 -0.00202
Au3 -0.00021 0.00012 0.00094
Au4 0.00000 0.00002 0.00049
Au5 0.00024 -0.00014 0.00114
Au6 0.00009 -0.00001 0.00104
Au7 0.00013 0.00089 0.00101
Au8 -0.00043 0.00053 -0.00035
Au9 0.00044 0.00120 0.00360

O8 moved by 0.01500 0.00000 0.00001; energy -190657.417319
O1 0.00126 -0.00176 -0.00257
O2 0.00367 0.00189 0.00148
O3 -0.00105 -0.00026 -0.00069
O4 0.02291 0.03210 -0.02513
O5 -0.00074 0.00032 -0.00060
O6 -0.00352 0.00397 -0.00555
O7 -0.00216 0.00267 -0.00298
O8 -0.42335 0.08724 0.07800
O9 0.00025 0.00053 -0.00218
O10 -0.00040 -0.00068 -0.00069
O11 -0.01276 -0.00451 -0.00307
O12 0.00026 -0.00224 -0.00223
O13 0.00114 -0.00170 -0.00308
O14 -0.00148 -0.00053 -0.00128
O15 0.00085 -0.00315 -0.00252
O16 0.00105 0.00078 -0.00144
O17 -0.00501 0.00111 0.00211
O18 -0.00005 -0.00025 -0.00031
O19 0.00406 0.00547 0.00125
O20 -0.00023 -0.00028 0.00014
O21 -0.00012 -0.00035 0.00035
O22 0.00239 0.00722 -0.00298
O23 0.00589 0.00202 0.00196
O24 -0.00030 -0.00176 -0.00151
O25 0.00129 -0.00499 -0.00259
O26 0.00381 -0.00008 0.00178
O27 -0.00891 -0.03497 -0.03270
O28 -0.00175 -0.00412 0.00377
O29 -0.00436 0.00138 0.00053
O30 0.02055 -0.02271 0.03613
O31 0.00225 -0.00188 0.00217
O32 0.00033 -0.00020 -0.00070
O33 0.00151 -0.00038 0.00512
O34 0.00129 -0.00110 0.00771
O35 -0.00045 -0.00001 -0.00067
O36 0.00564 0.00338 0.00286
K1 -0.00122 0.00009 -0.00033
V1 -0.00997 -0.00828 0.01750
V2 0.39433 -0.09511 -0.08682
V3 0.00334 -0.00058 0.00326
V4 0.00562 0.00115 0.00247
V5 0.00008 0.00098 0.00333
V6 0.00233 -0.00084 0.00447
V7 0.00300 -0.01040 -0.00034
V8 -0.01398 -0.00971 -0.01064
V9 -0.00963 0.01843 -0.00774
V10 0.00053 0.00482 0.00078
V11 0.00232 -0.00066 -0.00984
V12 -0.00028 0.00351 0.00373
Ag1 -0.00114 0.00050 0.00140
Ag2 0.00093 -0.00138 0.00202
Au1 0.00060 0.00035 0.00007
Au2 0.01216 0.02986 0.02408
Au3 -0.00188 0.00200 0.00135
Au4 -0.00020 -0.00010 -0.00123
Au5 -0.00044 0.00002 -0.00035
Au6 -0.00026 0.00209 -0.00001
Au7 0.00063 -0.00003 0.00117
Au8 -0.00012 0.00089 0.00115
Au9 -0.00049 0.00020 0.00064

O8 moved by -0.01500 0.00000 -0.00001; energy -190657.417456
O1 -0.00050 0.00132 0.00298
O2 -0.00358 -0.00079 -0.00081
O3 -0.00073 0.00085 0.00101
O4 -0.02232 -0.03146 0.02370
O5 -0.00085 -0.00036 -0.00038
O6 0.00247 -0.00268 0.00400
O7 0.00317 -0.00398 0.00338
O8 0.39570 -0.07737 -0.06936
O9 -0.00194 -0.00216 0.00171
O10 0.00018 0.00100 0.00214
O11 0.01453 0.00439 0.00282
O12 -0.00095 0.00151 0.00117
O13 -0.00074 0.00145 0.00312
O14 0.00050 -0.00022 0.00085
O15 -0.00027 0.00187 0.00213
O16 -0.00129 -0.00250 0.00229
O17 0.00467 -0.00107 -0.00177
O18 0.00036 -0.00060 0.00118
O19 -0.00475 -0.00463 -0.00146
O20 0.00097 -0.00012 -0.00001
O21 0.00142 0.00132 -0.00206
O22 -0.00227 -0.00695 0.00260
O23 -0.00511 -0.00186 -0.00216
O24 -0.00001 0.00133 0.00225
O25 -0.00052 0.00503 0.00183
O26 -0.00216 -0.00048 -0.00154
O27 0.00879 0.03408 0.03091
O28 0.00315 0.00425 -0.00288
O29 0.00389 -0.00114 -0.00068
O30 -0.01997 0.02057 -0.03504
O31 -0.00190 0.00261 -0.00247
O32 0.00037 0.00034 0.00045
O33 -0.00123 0.00097 -0.00470
O34 -0.00238 0.00007 -0.00781
O35 0.00140 0.00046 0.00076
O36 -0.00597 -0.00248 -0.00305
K1 -0.00076 -0.00048 -0.00088
V1 0.00987 0.00717 -0.01677
V2 -0.36603 0.08676 0.07991
V3 0.00123 0.00210 -0.00453
V4 -0.00846 0.00040 -0.00181
V5 0.00019 -0.00034 -0.00443
V6 -0.00119 0.00200 -0.00367
V7 -0.00339 0.00986 0.00221
V8 0.01363 0.00787 0.01066
V9 0.00808 -0.01664 0.00724
V10 -0.00146 -0.00369 -0.00224
V11 -0.00166 0.00006 0.01082
V12 0.00146 -0.00362 -0.00315
Ag1 0.00107 0.00014 -0.00055
Ag2 -0.00252 0.00157 -0.00248
Au1 -0.00062 -0.00080 -0.00019
Au2 -0.01355 -0.02979 -0.02354
Au3 0.00156 -0.00203 -0.00131
Au4 0.00023 -0.00046 0.00066
Au5 0.00050 -0.00061 0.00037
Au6 0.00035 -0.00182 0.00034
Au7 -0.00014 0.00015 -0.00038
Au8 -0.00038 -0.00008 -0.00047
Au9 -0.00009 -0.00031 -0.00088

O8 moved by 0.00692 0.01331 0.00000; energy -190657.419312
O1 0.00063 -0.00053 -0.00031
O2 0.00098 0.00107 0.00086
O3 -0.00092 0.00018 0.00002
O4 0.01389 -0.00366 -0.00594
O5 -0.00065 -0.00007 -0.00060
O6 -0.00136 0.00148 -0.00164
O7 0.00084 -0.00095 0.00038
O8 -0.11423 -0.11285 -0.06621
O9 -0.00074 -0.00068 -0.00048
O10 -0.00011 0.00012 0.00070
O11 -0.00251 -0.00147 0.00662
O12 -0.00022 -0.00071 -0.00081
O13 0.00001 -0.00049 -0.00020
O14 -0.00076 -0.00048 -0.00017
O15 0.00000 -0.00048 -0.00021
O16 -0.00002 -0.00068 0.00027
O17 -0.00127 0.00283 0.00026
O18 -0.00043 -0.00030 0.00044
O19 0.00544 0.00500 0.00137
O20 0.00025 -0.00003 0.00012
O21 0.00326 0.00391 -0.00395
O22 0.00260 0.00560 -0.00500
O23 0.00212 0.00103 0.00103
O24 0.00064 0.00036 0.00035
O25 0.00040 0.00031 -0.00007
O26 0.00172 0.00021 -0.00012
O27 -0.02151 -0.00745 -0.00730
O28 0.00019 0.00040 0.00023
O29 -0.00093 0.00048 0.00014
O30 0.00011 -0.00368 0.00517
O31 0.00048 -0.00014 0.00026
O32 0.00020 0.00027 -0.00039
O33 0.00017 -0.00147 0.00414
O34 -0.00139 -0.00108 -0.00206
O35 0.00025 0.00012 -0.00005
O36 0.00258 -0.00010 -0.00017
K1 -0.00094 -0.00039 -0.00063
V1 -0.00179 -0.00304 0.00333
V2 0.11788 0.01609 -0.01279
V3 0.00202 0.00092 -0.00054
V4 -0.00862 -0.00148 0.00221
V5 0.00054 0.00082 -0.00052
V6 0.00104 0.00035 0.00110
V7 -0.00357 -0.01234 0.00376
V8 -0.00914 -0.00202 -0.00622
V9 -0.00095 0.00079 -0.00064
V10 0.00075 0.00019 -0.00010
V11 0.00175 0.00318 -0.00178
V12 0.00049 0.00076 0.00076
Ag1 -0.00073 0.00078 0.00120
Ag2 -0.00022 0.00030 0.00201
Au1 -0.00161 0.00064 0.00066
Au2 0.01481 0.10794 0.08408
Au3 -0.00044 -0.00075 -0.00085
Au4 0.00037 -0.00093 -0.00109
Au5 -0.00024 -0.00068 -0.00025
Au6 -0.00078 0.00234 -0.00112
Au7 0.00029 0.00000 0.00036
Au8 -0.00026 0.00049 0.00046
Au9 -0.00039 -0.00005 -0.00008

O8 moved by -0.00692 -0.01331 0.00000; energy -190657.419319
O1 0.00011 0.00011 0.00078
O2 -0.00095 0.00001 -0.00023
O3 -0.00086 0.00042 0.00032
O4 -0.01336 0.00342 0.00491
O5 -0.00094 0.00001 -0.00039
O6 0.00035 -0.00023 0.00016
O7 0.00024 -0.00046 0.00010
O8 0.11713 0.11022 0.06086
O9 -0.00098 -0.00098 0.00007
O10 -0.00011 0.00022 0.00079
O11 0.00414 0.00155 -0.00649
O12 -0.00048 0.00003 -0.00020
O13 0.00036 0.00029 0.00031
O14 -0.00020 -0.00027 -0.00022
O15 0.00057 -0.00075 -0.00014
O16 -0.00025 -0.00107 0.00063
O17 0.00103 -0.00290 0.00005
O18 0.00072 -0.00055 0.00046
O19 -0.00639 -0.00426 -0.00169
O20 0.00049 -0.00037 0.00002
O21 -0.00193 -0.00290 0.00220
O22 -0.00260 -0.00549 0.00477
O23 -0.00143 -0.00089 -0.00125
O24 -0.00092 -0.00073 0.00045
O25 0.00035 -0.00013 -0.00062
O26 -0.00014 -0.00076 0.00030
O27 0.02205 0.00787 0.00654
O28 0.00127 -0.00015 0.00056
O29 0.00052 -0.00027 -0.00029
O30 0.00010 0.00220 -0.00532
O31 -0.00017 0.00091 -0.00059
O32 0.00051 -0.00014 0.00015
O33 0.00007 0.00208 -0.00375
O34 0.00024 0.00003 0.00186
O35 0.00073 0.00034 0.00015
O36 -0.00283 0.00101 -0.00002
K1 -0.00104 -0.00001 -0.00059
V1 0.00186 0.00203 -0.00287
V2 -0.12071 -0.01681 0.01462
V3 0.00252 0.00064 -0.00082
V4 0.00541 0.00297 -0.00164
V5 -0.00026 -0.00018 -0.00068
V6 0.00008 0.00084 -0.00037
V7 0.00326 0.01211 -0.00191
V8 0.00902 0.00009 0.00632
V9 -0.00039 0.00052 0.00032
V10 -0.00169 0.00085 -0.00138
V11 -0.00108 -0.00378 0.00294
V12 0.00068 -0.00094 -0.00028
Ag1 0.00068 -0.00015 -0.00035
Ag2 -0.00143 -0.00010 -0.00252
Au1 0.00159 -0.00110 -0.00077
Au2 -0.01564 -0.10381 -0.07863
Au3 0.00018 0.00060 0.00076
Au4 -0.00035 0.00037 0.00056
Au5 0.00032 0.00008 0.00026
Au6 0.00085 -0.00203 0.00141
Au7 0.00019 0.00013 0.00041
Au8 -0.00025 0.00031 0.00020
Au9 -0.00019 -0.00007 -0.00018

O8 moved by 0.00007 0.00542 0.01399; energy -190657.418742
O1 0.00013 0.00053 0.00125
O2 -0.00140 -0.00054 -0.00007
O3 -0.00088 0.00059 0.00096
O4 -0.00981 -0.01557 0.01002
O5 -0.00071 -0.00031 -0.00042
O6 0.00071 -0.00122 0.00202
O7 0.00321 -0.00420 0.00328
O8 0.09636 -0.16821 -0.18258
O9 -0.00173 -0.00196 0.00168
O10 0.00014 0.00098 0.00216
O11 0.00536 0.01027 0.00218
O12 -0.00047 0.00024 0.00020
O13 -0.00088 0.00110 0.00272
O14 0.00030 -0.00008 0.00094
O15 -0.00040 0.00104 0.00136
O16 -0.00122 -0.00230 0.00214
O17 0.00197 0.00031 -0.00089
O18 0.00000 -0.00081 0.00152
O19 -0.00004 0.00382 -0.00299
O20 0.00031 -0.00020 0.00048
O21 0.00332 0.00363 -0.00446
O22 -0.00175 -0.00487 -0.00004
O23 -0.00114 0.00010 -0.00039
O24 0.00086 0.00120 0.00261
O25 0.00012 0.00222 0.00003
O26 -0.00018 0.00023 -0.00077
O27 -0.02436 0.01173 0.00909
O28 0.00112 0.00238 -0.00096
O29 0.00076 -0.00011 0.00163
O30 0.00109 0.00496 -0.02256
O31 0.00094 -0.00047 0.00110
O32 0.00034 0.00035 0.00030
O33 0.00290 0.00107 0.00140
O34 0.00084 -0.00418 0.00102
O35 0.00110 0.00042 0.00067
O36 0.00023 -0.00191 -0.00283
K1 -0.00076 -0.00069 -0.00134
V1 0.00547 0.00320 -0.00876
V2 -0.07098 0.04814 0.06484
V3 0.00101 0.00210 -0.00438
V4 -0.01537 0.00012 -0.00118
V5 0.00015 0.00025 -0.00458
V6 0.00045 0.00184 -0.00259
V7 -0.00230 -0.00070 0.00826
V8 -0.00368 -0.00143 0.00324
V9 0.00323 -0.00661 0.00282
V10 0.00040 -0.00162 -0.00191
V11 -0.00249 0.00159 -0.00425
V12 0.00004 0.00002 -0.00269
Ag1 0.00019 0.00004 0.00050
Ag2 -0.00113 0.00038 0.00044
Au1 -0.00272 0.00090 0.00097
Au2 0.01137 0.11434 0.12186
Au3 0.00047 -0.00231 -0.00180
Au4 0.00024 -0.00033 0.00013
Au5 -0.00002 -0.00082 -0.00006
Au6 -0.00049 0.00225 0.00047
Au7 0.00035 -0.00064 -0.00062
Au8 -0.00035 0.00008 -0.00032
Au9 -0.00023 -0.00036 -0.00085

O8 moved by -0.00007 -0.00542 -0.01399; energy -190657.418810
O1 0.00061 -0.00095 -0.00078
O2 0.00145 0.00163 0.00073
O3 -0.00090 0.00002 -0.00062
O4 0.01010 0.01540 -0.01091
O5 -0.00088 0.00025 -0.00057
O6 -0.00171 0.00246 -0.00349
O7 -0.00212 0.00276 -0.00278
O8 -0.09666 0.15791 0.17304
O9 0.00001 0.00029 -0.00209
O10 -0.00036 -0.00064 -0.00067
O11 -0.00357 -0.00975 -0.00207
O12 -0.00024 -0.00093 -0.00122
O13 0.00125 -0.00132 -0.00260
O14 -0.00127 -0.00067 -0.00133
O15 0.00096 -0.00229 -0.00173
O16 0.00095 0.00054 -0.00124
O17 -0.00223 -0.00029 0.00118
O18 0.00029 -0.00005 -0.00061
O19 -0.00071 -0.00290 0.00274
O20 0.00043 -0.00019 -0.00033
O21 -0.00192 -0.00255 0.00263
O22 0.00180 0.00507 -0.00035
O23 0.00188 0.00006 0.00019
O24 -0.00113 -0.00158 -0.00179
O25 0.00063 -0.00211 -0.00079
O26 0.00180 -0.00078 0.00098
O27 0.02548 -0.01186 -0.00995
O28 0.00028 -0.00221 0.00183
O29 -0.00119 0.00033 -0.00181
O30 -0.00073 -0.00685 0.02318
O31 -0.00062 0.00123 -0.00142
O32 0.00036 -0.00020 -0.00054
O33 -0.00271 -0.00051 -0.00099
O34 -0.00200 0.00318 -0.00120
O35 -0.00012 0.00003 -0.00057
O36 -0.00042 0.00282 0.00264
K1 -0.00122 0.00029 0.00010
V1 -0.00544 -0.00419 0.00919
V2 0.07002 -0.04707 -0.06312
V3 0.00351 -0.00054 0.00300
V4 0.01204 0.00142 0.00176
V5 0.00013 0.00040 0.00337
V6 0.00068 -0.00066 0.00330
V7 0.00187 0.00018 -0.00628
V8 0.00340 -0.00050 -0.00329
V9 -0.00469 0.00824 -0.00321
V10 -0.00129 0.00272 0.00042
V11 0.00321 -0.00220 0.00539
V12 0.00114 -0.00018 0.00317
Ag1 -0.00027 0.00059 0.00037
Ag2 -0.00047 -0.00018 -0.00092
Au1 0.00268 -0.00134 -0.00109
Au2 -0.01149 -0.10427 -0.11284
Au3 -0.00069 0.00220 0.00176
Au4 -0.00022 -0.00023 -0.00067
Au5 0.00009 0.00021 0.00007
Au6 0.00059 -0.00200 -0.00014
Au7 0.00013 0.00077 0.00139
Au8 -0.00016 0.00072 0.00098
Au9 -0.00036 0.00024 0.00059

O9 moved by 0.01500 0.00000 0.00001; energy -190657.419180
O1 0.00050 0.00122 -0.00019
O2 0.00184 0.00133 -0.00080
O3 0.00159 -0.00066 0.00140
O4 0.00002 -0.00013 -0.00083
O5 0.02425 0.00827 -0.01524
O6 0.00150 -0.00017 -0.00022
O7 -0.02144 0.01219 -0.01783
O8 0.00116 -0.00053 -0.00099
O9 -0.16984 -0.11636 0.12422
O10 0.00146 0.02139 0.02176
O11 -0.00258 -0.00058 -0.00127
O12 -0.00291 -0.01890 -0.01535
O13 0.00407 -0.00168 0.00091
O14 0.00322 -0.00503 0.00128
O15 0.00043 0.00137 0.00057
O16 0.00233 -0.00062 0.00050
O17 0.00093 -0.00030 -0.00067
O18 0.00146 -0.00097 0.00152
O19 -0.00119 0.00149 -0.00165
O20 0.00592 -0.00125 0.00575
O21 0.00333 0.00404 -0.00447
O22 -0.00037 0.00022 -0.00002
O23 0.00024 0.00032 -0.00012
O24 0.00027 0.00120 0.00210
O25 0.00038 -0.00059 -0.00149
O26 -0.00145 -0.00171 -0.00221
O27 -0.00005 -0.00070 -0.00178
O28 -0.00067 0.00012 0.00078
O29 -0.00211 0.00063 0.00002
O30 -0.00126 0.00043 -0.00152
O31 -0.02068 0.01686 -0.00707
O32 -0.00003 0.00292 0.00080
O33 0.00229 0.00314 -0.00268
O34 -0.00121 -0.00214 -0.00227
O35 0.01844 0.01024 -0.00945
O36 0.00016 -0.00017 -0.00121
K1 0.00275 0.00014 -0.00247
V1 -0.00204 -0.00200 0.00148
V2 -0.00046 0.00156 0.00409
V3 0.08908 0.05688 -0.03533
V4 0.00529 -0.01152 0.00486
V5 -0.00658 0.00239 -0.00301
V6 -0.00841 0.00321 -0.00156
V7 -0.00243 -0.00264 0.00336
V8 -0.00141 -0.00206 0.00336
V9 0.00242 0.00128 0.00230
V10 0.00105 -0.00279 -0.00287
V11 0.00635 -0.00486 0.01126
V12 0.06512 0.02378 -0.05779
Ag1 -0.00275 0.00100 0.00221
Ag2 0.00008 0.00139 -0.00156
Au1 -0.00006 -0.00015 0.00062
Au2 -0.00008 0.00083 0.00094
Au3 -0.00001 0.00049 0.00146
Au4 -0.00017 -0.00002 0.00062
Au5 0.00064 -0.00090 -0.00103
Au6 0.00025 0.00050 0.00086
Au7 0.00103 0.00071 0.00052
Au8 0.00104 0.00142 -0.00240
Au9 -0.00071 -0.00352 -0.00223

O9 moved by -0.01500 0.00000 -0.00001; energy -190657.419215
O1 0.00024 -0.00161 0.00068
O2 -0.00180 -0.00025 0.00145
O3 -0.00336 0.00126 -0.00106
O4 0.00020 -0.00005 -0.00003
O5 -0.02510 -0.00794 0.01374
O6 -0.00250 0.00140 -0.00124
O7 0.02211 -0.01352 0.01803
O8 -0.00102 0.00033 0.00056
O9 0.16624 0.11158 -0.12476
O10 -0.00165 -0.02062 -0.01982
O11 0.00417 0.00050 0.00103
O12 0.00222 0.01848 0.01448
O13 -0.00373 0.00151 -0.00077
O14 -0.00413 0.00429 -0.00166
O15 0.00014 -0.00259 -0.00093
O16 -0.00260 -0.00115 0.00041
O17 -0.00120 0.00030 0.00097
O18 -0.00115 0.00013 -0.00062
O19 0.00042 -0.00056 0.00137
O20 -0.00521 0.00086 -0.00558
O21 -0.00194 -0.00295 0.00266
O22 0.00043 0.00002 -0.00035
O23 0.00047 -0.00017 -0.00009
O24 -0.00057 -0.00156 -0.00128
O25 0.00037 0.00073 0.00078
O26 0.00304 0.00115 0.00240
O27 0.00037 0.00114 0.00124
O28 0.00210 0.00011 0.00006
O29 0.00169 -0.00042 -0.00018
O30 0.00155 -0.00212 0.00173
O31 0.02114 -0.01617 0.00660
O32 0.00074 -0.00276 -0.00105
O33 -0.00205 -0.00255 0.00312
O34 0.00007 0.00110 0.00208
O35 -0.01772 -0.01013 0.01010
O36 -0.00035 0.00107 0.00100
K1 -0.00453 -0.00079 0.00117
V1 0.00211 0.00101 -0.00109
V2 -0.00026 -0.00101 -0.00300
V3 -0.08266 -0.05176 0.03225
V4 -0.00839 0.01283 -0.00427
V5 0.00678 -0.00178 0.00176
V6 0.00957 -0.00202 0.00224
V7 0.00202 0.00218 -0.00141
V8 0.00116 0.00014 -0.00334
V9 -0.00381 0.00020 -0.00268
V10 -0.00198 0.00379 0.00137
V11 -0.00564 0.00428 -0.01010
V12 -0.06429 -0.02473 0.06006
Ag1 0.00265 -0.00032 -0.00131
Ag2 -0.00177 -0.00119 0.00096
Au1 0.00002 -0.00028 -0.00071
Au2 0.00010 -0.00038 0.00006
Au3 -0.00016 -0.00071 -0.00161
Au4 0.00020 -0.00053 -0.00115
Au5 -0.00057 0.00030 0.00104
Au6 -0.00016 -0.00024 -0.00055
Au7 -0.00054 -0.00058 0.00025
Au8 -0.00158 -0.00057 0.00312
Au9 0.00012 0.00331 0.00188

O9 moved by 0.00692 0.01331 0.00000; energy -190657.418207
O1 0.00059 0.00217 -0.00028
O2 0.00242 0.00139 -0.00117
O3 0.00167 -0.00219 0.00070
O4 0.00010 0.00010 -0.00100
O5 0.03315 -0.01664 -0.01527
O6 0.00119 0.00039 -0.00122
O7 -0.02452 0.02713 -0.03033
O8 0.00177 -0.00077 -0.00147
O9 -0.18377 -0.24414 0.15195
O10 0.00666 0.03427 0.02898
O11 -0.00412 -0.00068 -0.00243
O12 -0.00596 -0.03212 -0.01362
O13 0.00383 -0.00116 0.00140
O14 -0.00538 0.00147 0.00281
O15 0.00048 0.00248 0.00103
O16 0.00063 -0.00353 0.00354
O17 0.00161 -0.00045 -0.00102
O18 0.00026 0.00184 0.00017
O19 -0.00177 0.00215 -0.00259
O20 0.00286 -0.00289 0.00387
O21 0.00472 0.00617 -0.00651
O22 -0.00005 0.00063 0.00033
O23 0.00013 0.00013 -0.00030
O24 -0.00075 0.00438 0.00471
O25 0.00034 -0.00051 -0.00160
O26 -0.00227 -0.00223 -0.00221
O27 -0.00017 -0.00121 -0.00237
O28 0.00001 0.00173 0.00228
O29 -0.00370 0.00200 0.00099
O30 -0.00141 0.00045 -0.00188
O31 -0.01837 0.02414 -0.02473
O32 -0.00002 0.00431 0.00095
O33 0.00342 0.00486 -0.00433
O34 -0.00147 -0.00280 -0.00321
O35 0.02415 0.00960 -0.00495
O36 0.00028 -0.00060 -0.00183
K1 0.00124 0.00444 -0.00377
V1 -0.00225 -0.00346 0.00213
V2 -0.00088 0.00217 0.00529
V3 0.11294 0.15340 -0.06083
V4 0.00976 -0.02151 0.00746
V5 -0.00102 0.00210 -0.00374
V6 -0.00671 0.00626 -0.00211
V7 -0.00353 -0.00413 0.00466
V8 -0.00172 -0.00258 0.00531
V9 0.00321 0.00150 0.00122
V10 0.00121 -0.00665 -0.00274
V11 0.01122 -0.00888 0.01678
V12 0.04215 0.05627 -0.04845
Ag1 -0.00312 0.00156 0.00314
Ag2 -0.00136 0.00264 -0.00260
Au1 -0.00008 -0.00010 0.00092
Au2 -0.00012 0.00112 0.00160
Au3 0.00020 0.00045 0.00096
Au4 -0.00027 0.00007 0.00097
Au5 0.00042 -0.00014 -0.00071
Au6 0.00034 0.00065 0.00109
Au7 0.00062 -0.00084 -0.00109
Au8 0.00261 0.00216 -0.00173
Au9 -0.00145 -0.00637 -0.00314

O9 moved by -0.00692 -0.01331 0.00000; energy -190657.418314
O1 0.00015 -0.00250 0.00078
O2 -0.00235 -0.00029 0.00179
O3 -0.00342 0.00278 -0.00032
O4 0.00011 -0.00028 0.00014
O5 -0.03346 0.01565 0.01379
O6 -0.00222 0.00088 -0.00028
O7 0.02473 -0.02794 0.02992
O8 -0.00162 0.00056 0.00103
O9 0.17370 0.23039 -0.14936
O10 -0.00654 -0.03256 -0.02641
O11 0.00561 0.00059 0.00215
O12 0.00532 0.03207 0.01273
O13 -0.00335 0.00091 -0.00127
O14 0.00447 -0.00231 -0.00317
O15 0.00010 -0.00367 -0.00139
O16 -0.00088 0.00174 -0.00261
O17 -0.00186 0.00044 0.00130
O18 0.00010 -0.00269 0.00076
O19 0.00099 -0.00120 0.00229
O20 -0.00227 0.00245 -0.00378
O21 -0.00326 -0.00499 0.00461
O22 0.00010 -0.00038 -0.00069
O23 0.00057 0.00001 0.00008
O24 0.00042 -0.00467 -0.00381
O25 0.00041 0.00065 0.00087
O26 0.00381 0.00164 0.00237
O27 0.00047 0.00163 0.00182
O28 0.00142 -0.00146 -0.00142
O29 0.00328 -0.00178 -0.00117
O30 0.00168 -0.00213 0.00207
O31 0.01855 -0.02322 0.02439
O32 0.00074 -0.00409 -0.00119
O33 -0.00314 -0.00423 0.00473
O34 0.00033 0.00175 0.00301
O35 -0.02325 -0.00917 0.00542
O36 -0.00047 0.00149 0.00160
K1 -0.00303 -0.00494 0.00247
V1 0.00231 0.00241 -0.00171
V2 0.00015 -0.00159 -0.00416
V3 -0.09921 -0.13926 0.05328
V4 -0.01265 0.02246 -0.00676
V5 0.00110 -0.00140 0.00246
V6 0.00788 -0.00506 0.00277
V7 0.00308 0.00359 -0.00267
V8 0.00146 0.00065 -0.00523
V9 -0.00455 -0.00002 -0.00159
V10 -0.00215 0.00757 0.00122
V11 -0.01049 0.00823 -0.01545
V12 -0.04244 -0.05785 0.05223
Ag1 0.00294 -0.00086 -0.00217
Ag2 -0.00038 -0.00239 0.00189
Au1 0.00004 -0.00033 -0.00099
Au2 0.00014 -0.00065 -0.00059
Au3 -0.00035 -0.00066 -0.00115
Au4 0.00029 -0.00063 -0.00149
Au5 -0.00036 -0.00043 0.00073
Au6 -0.00025 -0.00039 -0.00078
Au7 -0.00010 0.00099 0.00186
Au8 -0.00324 -0.00147 0.00241
Au9 0.00084 0.00597 0.00267

O9 moved by 0.00007 0.00542 0.01399; energy -190657.419042
O1 0.00042 -0.00135 0.00020
O2 -0.00161 -0.00025 0.00175
O3 -0.00346 -0.00067 -0.00207
O4 -0.00090 -0.00102 0.00151
O5 -0.01274 -0.00818 0.00283
O6 -0.00044 -0.00023 0.00077
O7 0.00202 -0.02033 0.00935
O8 -0.00127 0.00037 0.00107
O9 0.07613 0.02402 -0.21271
O10 0.00389 -0.00441 -0.01951
O11 0.00336 0.00074 0.00132
O12 -0.00400 0.01200 0.02320
O13 0.00298 -0.00432 -0.00477
O14 -0.00465 0.00155 -0.00299
O15 0.00028 -0.00068 0.00054
O16 0.00087 0.00264 -0.00316
O17 -0.00146 0.00062 0.00147
O18 -0.00097 0.00046 -0.00091
O19 0.00121 -0.00126 0.00259
O20 0.00741 0.00092 0.00211
O21 -0.00169 -0.00265 0.00254
O22 -0.00083 -0.00031 -0.00013
O23 0.00095 0.00052 0.00069
O24 -0.00044 -0.00105 -0.00082
O25 0.00012 0.00138 0.00181
O26 0.00193 0.00064 0.00212
O27 0.00040 0.00167 0.00228
O28 0.00102 0.00471 0.00182
O29 0.00174 -0.00091 -0.00024
O30 0.00146 -0.00229 0.00478
O31 0.01829 -0.02107 0.01253
O32 0.00073 -0.00194 -0.00133
O33 -0.00227 -0.00311 0.00379
O34 0.00002 0.00099 0.00254
O35 -0.02730 -0.00992 -0.01420
O36 -0.00048 0.00133 0.00148
K1 -0.00122 -0.00065 0.00314
V1 0.00148 0.00195 -0.00273
V2 -0.00025 -0.00015 -0.00605
V3 0.01290 0.04435 0.02942
V4 -0.00756 0.00997 -0.00445
V5 0.00380 0.00118 0.00809
V6 0.00033 -0.00088 0.00350
V7 0.00163 0.00119 -0.00313
V8 0.00030 0.00014 -0.00501
V9 -0.00104 -0.00062 -0.00598
V10 -0.00276 -0.00116 0.00128
V11 -0.00672 0.00585 -0.01239
V12 -0.05945 -0.03450 0.18272
Ag1 0.00125 -0.00009 -0.00081
Ag2 -0.00587 0.00080 -0.00405
Au1 0.00000 -0.00044 -0.00098
Au2 0.00005 -0.00026 -0.00078
Au3 0.00019 -0.00101 -0.00361
Au4 0.00016 -0.00083 -0.00145
Au5 -0.00016 -0.00153 -0.00084
Au6 -0.00015 -0.00028 -0.00099
Au7 0.00004 -0.00017 0.00089
Au8 0.00297 0.00813 0.00083
Au9 -0.00066 0.00035 0.00112

O9 moved by -0.00007 -0.00542 -0.01399; energy -190657.419087
O1 0.00032 0.00093 0.00026
O2 0.00160 0.00130 -0.00109
O3 0.00163 0.00129 0.00240
O4 0.00112 0.00086 -0.00237
O5 0.01099 0.00836 -0.00361
O6 -0.00058 0.00147 -0.00224
O7 -0.00065 0.01889 -0.00859
O8 0.00138 -0.00056 -0.00147
O9 -0.07230 -0.02020 0.20362
O10 -0.00410 0.00473 0.02095
O11 -0.00169 -0.00082 -0.00152
O12 0.00306 -0.01233 -0.02330
O13 -0.00268 0.00416 0.00489
O14 0.00381 -0.00234 0.00257
O15 0.00028 -0.00060 -0.00093
O16 -0.00115 -0.00437 0.00403
O17 0.00117 -0.00062 -0.00116
O18 0.00128 -0.00135 0.00183
O19 -0.00197 0.00217 -0.00285
O20 -0.00666 -0.00129 -0.00200
O21 0.00301 0.00365 -0.00426
O22 0.00091 0.00055 -0.00026
O23 -0.00024 -0.00037 -0.00090
O24 0.00014 0.00065 0.00160
O25 0.00064 -0.00124 -0.00252
O26 -0.00029 -0.00118 -0.00189
O27 -0.00008 -0.00122 -0.00279
O28 0.00044 -0.00460 -0.00103
O29 -0.00211 0.00110 0.00006
O30 -0.00115 0.00058 -0.00459
O31 -0.01755 0.02144 -0.01272
O32 -0.00001 0.00202 0.00106
O33 0.00248 0.00364 -0.00330
O34 -0.00115 -0.00201 -0.00268
O35 0.02760 0.01018 0.01375
O36 0.00029 -0.00042 -0.00166
K1 -0.00067 0.00011 -0.00438
V1 -0.00138 -0.00291 0.00314
V2 -0.00045 0.00066 0.00710
V3 -0.00894 -0.04381 -0.03143
V4 0.00431 -0.00833 0.00492
V5 -0.00360 -0.00059 -0.00931
V6 0.00092 0.00201 -0.00276
V7 -0.00199 -0.00158 0.00504
V8 -0.00053 -0.00205 0.00497
V9 -0.00043 0.00211 0.00563
V10 0.00184 0.00231 -0.00278
V11 0.00729 -0.00632 0.01334
V12 0.05599 0.03003 -0.17340
Ag1 -0.00128 0.00072 0.00165
Ag2 0.00418 -0.00070 0.00348
Au1 -0.00003 0.00000 0.00088
Au2 -0.00003 0.00070 0.00176
Au3 -0.00037 0.00077 0.00338
Au4 -0.00012 0.00026 0.00090
Au5 0.00022 0.00093 0.00086
Au6 0.00023 0.00052 0.00129
Au7 0.00045 0.00031 -0.00010
Au8 -0.00343 -0.00715 -0.00010
Au9 0.00007 -0.00048 -0.00136

O10 moved by 0.01500 0.00000 0.00001; energy -190657.420033
O1 -0.00869 0.00246 0.00290
O2 0.00144 0.00101 0.00071
O3 -0.00111 -0.00036 -0.00095
O4 -0.00073 -0.00096 0.00064
O5 -0.02625 -0.01198 -0.01426
O6 -0.00043 0.00061 -0.00071
O7 0.00230 0.00031 0.00794
O8 -0.00024 0.00006 0.00001
O9 0.00082 0.00588 0.00131
O10 -0.05657 -0.05398 -0.05757
O11 0.00179 0.00010 0.00018
O12 0.00001 0.00030 -0.00163
O13 -0.00055 0.00011 0.00018
O14 0.01041 -0.00047 0.00010
O15 0.00025 -0.00138 -0.00088
O16 0.00223 -0.00001 -0.00160
O17 -0.00051 0.00012 0.00025
O18 0.00255 -0.00159 0.00070
O19 0.00003 0.00004 0.00045
O20 0.00241 -0.00303 0.00194
O21 -0.00033 -0.00058 0.00025
O22 -0.00004 0.00009 -0.00021
O23 0.00095 0.00034 0.00041
O24 -0.00015 -0.00070 0.00066
O25 0.00036 0.00011 -0.00019
O26 0.00108 -0.00027 0.00032
O27 0.00008 0.00028 -0.00023
O28 0.00138 0.00094 -0.00014
O29 -0.00018 -0.00024 -0.00032
O30 0.00020 -0.00085 0.00038
O31 -0.00050 0.00116 -0.00091
O32 0.00215 0.00265 -0.00260
O33 0.00046 0.00054 -0.00003
O34 -0.00069 -0.00076 -0.00021
O35 0.00163 0.00076 0.00016
O36 -0.00008 0.00066 0.00015
K1 -0.00102 -0.00036 -0.00053
V1 -0.00096 -0.00141 -0.00144
V2 0.00031 0.00081 -0.00009
V3 0.07112 0.06064 0.06290
V4 -0.00268 0.00394 -0.00216
V5 -0.00695 0.00012 -0.00021
V6 -0.00208 0.00177 0.00158
V7 0.00054 0.00045 0.00021
V8 -0.00106 -0.00115 -0.00051
V9 -0.00116 0.00044 -0.00011
V10 -0.00368 0.00015 0.00156
V11 0.00017 -0.00020 0.00142
V12 -0.00122 -0.00342 0.00367
Ag1 0.00008 0.00042 0.00001
Ag2 -0.00108 -0.00052 -0.00063
Au1 -0.00009 -0.00019 -0.00002
Au2 -0.00002 0.00007 0.00032
Au3 0.00005 0.00011 0.00056
Au4 -0.00001 -0.00040 -0.00050
Au5 -0.00011 -0.00057 -0.00016
Au6 0.00016 0.00015 0.00001
Au7 0.00215 0.00091 0.00124
Au8 -0.00026 -0.00021 0.00003
Au9 0.01230 -0.00299 -0.00435

O10 moved by -0.01500 0.00000 -0.00001; energy -190657.420041
O1 0.00950 -0.00259 -0.00217
O2 -0.00137 0.00009 -0.00006
O3 -0.00067 0.00096 0.00125
O4 0.00091 0.00074 -0.00145
O5 0.02432 0.01192 0.01325
O6 -0.00059 0.00066 -0.00079
O7 -0.00099 -0.00205 -0.00729
O8 0.00035 -0.00025 -0.00041
O9 -0.00232 -0.00741 -0.00207
O10 0.05549 0.05451 0.05916
O11 -0.00012 -0.00016 -0.00039
O12 -0.00073 -0.00101 0.00059
O13 0.00092 -0.00037 -0.00011
O14 -0.01164 -0.00030 -0.00053
O15 0.00031 0.00011 0.00050
O16 -0.00247 -0.00179 0.00249
O17 0.00023 -0.00012 0.00006
O18 -0.00223 0.00076 0.00015
O19 -0.00078 0.00086 -0.00070
O20 -0.00169 0.00262 -0.00181
O21 0.00166 0.00159 -0.00198
O22 0.00010 0.00012 -0.00018
O23 -0.00022 -0.00018 -0.00061
O24 -0.00016 0.00029 0.00008
O25 0.00039 0.00005 -0.00050
O26 0.00054 -0.00027 -0.00009
O27 0.00023 0.00016 -0.00030
O28 0.00007 -0.00072 0.00096
O29 -0.00027 0.00047 0.00017
O30 0.00011 -0.00086 -0.00016
O31 0.00078 -0.00036 0.00055
O32 -0.00147 -0.00250 0.00233
O33 -0.00022 0.00004 0.00049
O34 -0.00045 -0.00028 0.00004
O35 -0.00062 -0.00029 -0.00006
O36 -0.00012 0.00025 -0.00033
K1 -0.00096 -0.00007 -0.00069
V1 0.00105 0.00034 0.00177
V2 -0.00100 -0.00025 0.00113
V3 -0.06511 -0.05786 -0.06299
V4 -0.00058 -0.00234 0.00267
V5 0.00725 0.00060 -0.00090
V6 0.00324 -0.00056 -0.00080
V7 -0.00089 -0.00086 0.00170
V8 0.00079 -0.00077 0.00048
V9 -0.00029 0.00103 -0.00030
V10 0.00277 0.00090 -0.00297
V11 0.00056 -0.00040 -0.00026
V12 0.00231 0.00320 -0.00304
Ag1 -0.00011 0.00021 0.00081
Ag2 -0.00056 0.00072 0.00014
Au1 0.00005 -0.00025 -0.00008
Au2 0.00004 0.00037 0.00066
Au3 -0.00024 -0.00028 -0.00066
Au4 0.00004 -0.00017 -0.00005
Au5 0.00017 0.00000 0.00013
Au6 -0.00007 0.00010 0.00030
Au7 -0.00168 -0.00076 -0.00046
Au8 -0.00025 0.00097 0.00066
Au9 -0.01324 0.00142 0.00269

O10 moved by 0.00692 0.01331 0.00000; energy -190657.417821
O1 -0.00619 0.00227 0.01103
O2 0.00344 0.00192 0.00112
O3 -0.00146 0.00013 -0.00269
O4 -0.00189 -0.00228 0.00225
O5 -0.04143 0.00846 0.00458
O6 -0.00267 0.00311 -0.00388
O7 0.01893 -0.02871 0.02022
O8 -0.00082 0.00031 0.00053
O9 0.01837 0.02573 -0.01314
O10 -0.07244 -0.35748 -0.31623
O11 0.00337 0.00026 0.00078
O12 0.00047 -0.00133 -0.00363
O13 -0.00137 -0.00231 -0.00254
O14 0.00192 -0.00318 -0.00232
O15 0.00014 -0.00357 -0.00202
O16 0.00029 -0.00185 -0.00093
O17 -0.00106 0.00037 0.00062
O18 0.00244 -0.00205 0.00065
O19 0.00094 -0.00094 0.00184
O20 -0.00214 0.00054 -0.00457
O21 -0.00191 -0.00263 0.00218
O22 -0.00024 -0.00024 -0.00070
O23 0.00198 0.00080 0.00154
O24 -0.00107 -0.00235 -0.00360
O25 0.00034 0.00065 0.00078
O26 0.00306 0.00135 0.00219
O27 0.00009 0.00094 0.00056
O28 0.00291 0.00270 -0.00137
O29 -0.00201 0.00119 0.00076
O30 0.00088 -0.00149 0.00169
O31 -0.00240 0.00399 -0.00320
O32 0.00714 0.00402 -0.00794
O33 -0.00010 0.00014 0.00099
O34 -0.00068 -0.00003 0.00055
O35 0.00471 0.00276 0.00055
O36 -0.00022 0.00149 0.00123
K1 -0.00100 -0.00265 0.00009
V1 0.00062 -0.00768 -0.00431
V2 0.00101 0.00133 -0.00230
V3 0.08242 0.24743 0.22111
V4 -0.00610 0.01401 -0.00129
V5 -0.00114 0.00568 0.00344
V6 0.00260 0.00073 0.00522
V7 0.00174 0.00172 -0.00135
V8 -0.00182 -0.00109 -0.00254
V9 -0.00366 -0.00069 -0.00132
V10 -0.00824 0.00233 0.00375
V11 0.00238 -0.00296 0.00111
V12 -0.00837 -0.00834 0.01514
Ag1 0.00234 -0.00057 -0.00212
Ag2 -0.00241 -0.00184 -0.00117
Au1 -0.00012 -0.00023 -0.00041
Au2 0.00004 0.00003 0.00002
Au3 -0.00055 -0.00018 0.00106
Au4 -0.00021 -0.00066 -0.00089
Au5 -0.00050 0.00062 0.00098
Au6 0.00036 0.00023 -0.00063
Au7 0.00099 0.00129 0.00141
Au8 0.00046 0.00073 -0.00042
Au9 0.00781 0.09802 0.07753

O10 moved by -0.00692 -0.01331 0.00000; energy -190657.417786
O1 0.00682 -0.00223 -0.00987
O2 -0.00330 -0.00081 -0.00046
O3 -0.00031 0.00049 0.00306
O4 0.00205 0.00204 -0.00304
O5 0.04108 -0.00852 -0.00542
O6 0.00156 -0.00176 0.00228
O7 -0.01828 0.02805 -0.02011
O8 0.00095 -0.00051 -0.00095
O9 -0.02033 -0.02781 0.01256
O10 0.07500 0.36370 0.32687
O11 -0.00179 -0.00034 -0.00102
O12 -0.00115 0.00074 0.00261
O13 0.00176 0.00214 0.00272
O14 -0.00276 0.00244 0.00195
O15 0.00042 0.00235 0.00168
O16 -0.00057 0.00011 0.00184
O17 0.00079 -0.00036 -0.00032
O18 -0.00211 0.00119 0.00027
O19 -0.00173 0.00188 -0.00214
O20 0.00278 -0.00088 0.00470
O21 0.00332 0.00373 -0.00400
O22 0.00030 0.00047 0.00033
O23 -0.00129 -0.00067 -0.00176
O24 0.00078 0.00202 0.00448
O25 0.00041 -0.00051 -0.00151
O26 -0.00148 -0.00193 -0.00200
O27 0.00022 -0.00051 -0.00112
O28 -0.00150 -0.00252 0.00222
O29 0.00158 -0.00097 -0.00092
O30 -0.00058 -0.00021 -0.00149
O31 0.00273 -0.00324 0.00288
O32 -0.00646 -0.00381 0.00763
O33 0.00035 0.00044 -0.00055
O34 -0.00045 -0.00102 -0.00074
O35 -0.00377 -0.00232 -0.00046
O36 0.00003 -0.00061 -0.00145
K1 -0.00097 0.00227 -0.00134
V1 -0.00053 0.00655 0.00469
V2 -0.00169 -0.00073 0.00338
V3 -0.08047 -0.25695 -0.23734
V4 0.00299 -0.01276 0.00180
V5 0.00134 -0.00509 -0.00476
V6 -0.00132 0.00035 -0.00449
V7 -0.00214 -0.00220 0.00330
V8 0.00159 -0.00081 0.00259
V9 0.00226 0.00220 0.00096
V10 0.00739 -0.00127 -0.00531
V11 -0.00171 0.00241 0.00006
V12 0.00961 0.00809 -0.01486
Ag1 -0.00247 0.00123 0.00303
Ag2 0.00080 0.00206 0.00068
Au1 0.00008 -0.00020 0.00032
Au2 -0.00002 0.00042 0.00098
Au3 0.00035 0.00001 -0.00111
Au4 0.00023 0.00009 0.00034
Au5 0.00057 -0.00115 -0.00097
Au6 -0.00027 0.00002 0.00095
Au7 -0.00045 -0.00114 -0.00063
Au8 -0.00099 0.00005 0.00111
Au9 -0.00923 -0.09375 -0.07211

O10 moved by 0.00007 0.00542 0.01399; energy -190657.415948
O1 -0.00254 0.01043 0.00307
O2 0.00419 0.00231 0.00161
O3 -0.00169 -0.00116 -0.00493
O4 -0.00297 -0.00331 0.00411
O5 -0.04525 0.02134 0.01350
O6 -0.00113 0.00174 -0.00234
O7 0.02944 -0.02770 0.03498
O8 -0.00156 0.00067 0.00123
O9 0.02568 0.02745 -0.03284
O10 -0.07083 -0.44069 -0.47207
O11 0.00552 0.00092 0.00144
O12 -0.00108 -0.00470 -0.00345
O13 -0.00156 -0.00388 -0.00465
O14 -0.00436 -0.00358 -0.00450
O15 0.00007 -0.00322 -0.00088
O16 0.00148 0.00050 -0.00323
O17 -0.00162 0.00059 0.00141
O18 -0.00075 -0.00002 -0.00191
O19 0.00227 -0.00225 0.00384
O20 0.00583 -0.00636 -0.00103
O21 -0.00363 -0.00495 0.00478
O22 -0.00006 -0.00031 -0.00030
O23 0.00380 0.00186 0.00329
O24 -0.00049 -0.00359 -0.00444
O25 0.00022 0.00138 0.00232
O26 0.00401 0.00184 0.00326
O27 -0.00003 0.00154 0.00166
O28 0.00169 0.00104 -0.00009
O29 -0.00276 0.00145 0.00127
O30 0.00164 -0.00227 0.00327
O31 -0.00320 0.00458 -0.00419
O32 0.00092 -0.00359 -0.00239
O33 -0.00043 -0.00014 0.00148
O34 -0.00070 -0.00026 0.00105
O35 0.00411 0.00247 -0.00036
O36 -0.00055 0.00255 0.00250
K1 -0.00099 -0.00293 0.00113
V1 0.00021 -0.00727 -0.00683
V2 0.00183 0.00154 -0.00517
V3 0.07433 0.28722 0.31171
V4 -0.01205 0.02082 -0.00553
V5 0.00309 0.00515 0.00937
V6 -0.00387 0.00129 0.00858
V7 0.00260 0.00335 -0.00433
V8 -0.00369 -0.00190 -0.00510
V9 -0.00419 -0.00051 -0.00428
V10 -0.00112 0.00315 0.00223
V11 0.00347 -0.00330 0.00060
V12 -0.00615 -0.00413 0.02010
Ag1 0.00345 -0.00105 -0.00295
Ag2 -0.00297 -0.00240 -0.00102
Au1 0.00005 -0.00057 -0.00130
Au2 0.00007 -0.00039 -0.00051
Au3 -0.00056 -0.00078 -0.00009
Au4 -0.00024 -0.00102 -0.00125
Au5 0.00025 -0.00123 0.00247
Au6 0.00041 0.00041 -0.00145
Au7 0.00015 0.00139 0.00153
Au8 -0.00002 0.00155 0.00196
Au9 0.00223 0.12890 0.13365

O10 moved by -0.00007 -0.00542 -0.01399; energy -190657.415852
O1 0.00328 -0.00992 -0.00200
O2 -0.00402 -0.00119 -0.00094
O3 -0.00008 0.00180 0.00536
O4 0.00312 0.00307 -0.00488
O5 0.04558 -0.02209 -0.01489
O6 -0.00001 -0.00035 0.00070
O7 -0.02923 0.02715 -0.03548
O8 0.00169 -0.00088 -0.00165
O9 -0.02831 -0.02996 0.03366
O10 0.07737 0.45343 0.48443
O11 -0.00401 -0.00101 -0.00170
O12 0.00039 0.00421 0.00254
O13 0.00196 0.00379 0.00490
O14 0.00368 0.00286 0.00415
O15 0.00050 0.00206 0.00058
O16 -0.00177 -0.00222 0.00415
O17 0.00137 -0.00059 -0.00111
O18 0.00100 -0.00084 0.00287
O19 -0.00308 0.00322 -0.00418
O20 -0.00528 0.00610 0.00109
O21 0.00507 0.00610 -0.00664
O22 0.00011 0.00056 -0.00006
O23 -0.00314 -0.00175 -0.00352
O24 0.00024 0.00331 0.00548
O25 0.00054 -0.00126 -0.00308
O26 -0.00247 -0.00245 -0.00312
O27 0.00034 -0.00113 -0.00224
O28 -0.00034 -0.00093 0.00099
O29 0.00235 -0.00124 -0.00145
O30 -0.00135 0.00057 -0.00309
O31 0.00361 -0.00393 0.00395
O32 -0.00038 0.00364 0.00228
O33 0.00069 0.00072 -0.00105
O34 -0.00043 -0.00078 -0.00125
O35 -0.00327 -0.00207 0.00043
O36 0.00037 -0.00169 -0.00274
K1 -0.00099 0.00261 -0.00240
V1 -0.00014 0.00617 0.00728
V2 -0.00251 -0.00093 0.00627
V3 -0.07713 -0.31039 -0.33513
V4 0.00910 -0.01995 0.00598
V5 -0.00290 -0.00471 -0.01081
V6 0.00525 -0.00030 -0.00788
V7 -0.00302 -0.00386 0.00632
V8 0.00350 0.00002 0.00520
V9 0.00285 0.00207 0.00392
V10 0.00044 -0.00209 -0.00396
V11 -0.00287 0.00280 0.00054
V12 0.00749 0.00392 -0.02011
Ag1 -0.00365 0.00174 0.00394
Ag2 0.00141 0.00266 0.00054
Au1 -0.00009 0.00014 0.00121
Au2 -0.00004 0.00084 0.00151
Au3 0.00035 0.00059 0.00002
Au4 0.00025 0.00044 0.00071
Au5 -0.00017 0.00067 -0.00243
Au6 -0.00032 -0.00016 0.00178
Au7 0.00038 -0.00124 -0.00075
Au8 -0.00051 -0.00072 -0.00124
Au9 -0.00276 -0.11668 -0.12301

O11 moved by 0.01500 0.00000 0.00001; energy -190657.417386
O1 0.00015 0.00042 0.00110
O2 0.00012 0.00047 0.00047
O3 -0.00058 0.00217 0.00222
O4 -0.00199 -0.00249 0.00222
O5 0.00319 -0.00210 -0.00152
O6 -0.00014 0.00019 0.00001
O7 0.02267 -0.03895 0.02079
O8 -0.01353 0.00327 0.00337
O9 -0.00427 -0.00460 0.00401
O10 0.00085 0.00260 0.00496
O11 -0.41498 -0.07345 -0.07835
O12 -0.00048 0.00033 0.00029
O13 0.00320 0.00417 -0.00727
O14 -0.00548 -0.00164 -0.00140
O15 0.01299 -0.00298 -0.00295
O16 0.00160 0.00123 -0.00183
O17 0.00482 -0.00103 -0.00174
O18 0.00663 -0.00027 -0.00798
O19 -0.00427 0.00551 -0.00624
O20 0.00052 -0.00016 0.00081
O21 0.02741 0.02961 -0.03858
O22 0.00148 0.00576 0.00322
O23 -0.00022 -0.00014 -0.00004
O24 -0.01188 0.03464 0.03816
O25 0.00218 -0.00654 0.00180
O26 -0.00430 -0.00199 -0.00241
O27 -0.00001 0.00180 0.00103
O28 0.00526 -0.00582 -0.00035
O29 -0.00083 0.00026 0.00043
O30 -0.00002 -0.00038 -0.00080
O31 0.00120 -0.00084 0.00152
O32 0.00903 -0.00186 -0.00213
O33 0.00041 0.00073 0.00013
O34 -0.00022 0.00066 0.00195
O35 -0.00011 0.00027 0.00000
O36 -0.00044 0.00237 0.00149
K1 0.00203 -0.00088 -0.00067
V1 0.00125 -0.00012 -0.00251
V2 0.00562 -0.00072 -0.00130
V3 -0.00723 0.01054 -0.01911
V4 0.37513 0.07300 0.07968
V5 0.00144 -0.00210 0.01448
V6 -0.00050 -0.00202 -0.00124
V7 -0.01312 -0.02220 0.01137
V8 0.00290 -0.00547 0.00117
V9 0.00107 0.01028 0.00106
V10 -0.02362 0.01209 0.01027
V11 -0.00009 -0.00131 -0.00206
V12 0.00198 0.00064 -0.00388
Ag1 -0.00084 -0.00137 0.00074
Ag2 -0.00014 -0.00130 0.00101
Au1 0.00056 -0.00108 -0.00079
Au2 0.01579 -0.01841 -0.02082
Au3 -0.00010 -0.00013 -0.00055
Au4 -0.00071 -0.00012 -0.00011
Au5 0.00005 -0.00038 -0.00058
Au6 0.00009 0.00006 -0.00088
Au7 0.00087 0.00023 -0.00042
Au8 -0.00177 -0.00021 -0.00001
Au9 -0.00064 -0.00027 -0.00126

O11 moved by -0.01500 0.00000 -0.00001; energy -190657.417496
O1 0.00058 -0.00080 -0.00059
O2 -0.00009 0.00060 0.00017
O3 -0.00119 -0.00151 -0.00182
O4 0.00213 0.00226 -0.00299
O5 -0.00471 0.00200 0.00052
O6 -0.00083 0.00101 -0.00143
O7 -0.02127 0.03665 -0.01991
O8 0.01377 -0.00343 -0.00375
O9 0.00248 0.00287 -0.00433
O10 -0.00105 -0.00222 -0.00338
O11 0.38965 0.06512 0.06935
O12 -0.00024 -0.00097 -0.00126
O13 -0.00276 -0.00440 0.00729
O14 0.00447 0.00088 0.00096
O15 -0.01279 0.00165 0.00250
O16 -0.00186 -0.00298 0.00272
O17 -0.00500 0.00101 0.00199
O18 -0.00631 -0.00061 0.00901
O19 0.00344 -0.00450 0.00586
O20 0.00022 -0.00023 -0.00065
O21 -0.02563 -0.02796 0.03592
O22 -0.00140 -0.00541 -0.00354
O23 0.00092 0.00029 -0.00016
O24 0.01090 -0.03373 -0.03593
O25 -0.00137 0.00662 -0.00254
O26 0.00585 0.00139 0.00257
O27 0.00031 -0.00130 -0.00152
O28 -0.00378 0.00616 0.00110
O29 0.00039 -0.00003 -0.00057
O30 0.00027 -0.00125 0.00095
O31 -0.00086 0.00157 -0.00179
O32 -0.00821 0.00202 0.00190
O33 -0.00016 -0.00014 0.00033
O34 -0.00091 -0.00167 -0.00207
O35 0.00110 0.00020 0.00011
O36 0.00024 -0.00143 -0.00166
K1 -0.00394 0.00045 -0.00056
V1 -0.00116 -0.00084 0.00283
V2 -0.00600 0.00111 0.00225
V3 0.01162 -0.00884 0.01745
V4 -0.34992 -0.06442 -0.07163
V5 -0.00125 0.00276 -0.01552
V6 0.00162 0.00316 0.00188
V7 0.01254 0.02139 -0.00925
V8 -0.00313 0.00347 -0.00116
V9 -0.00252 -0.00872 -0.00133
V10 0.02265 -0.01115 -0.01185
V11 0.00078 0.00072 0.00312
V12 -0.00081 -0.00082 0.00426
Ag1 0.00077 0.00198 0.00013
Ag2 -0.00146 0.00148 -0.00148
Au1 -0.00057 0.00067 0.00073
Au2 -0.01705 0.01936 0.02224
Au3 -0.00010 -0.00005 0.00043
Au4 0.00072 -0.00043 -0.00042
Au5 0.00003 -0.00023 0.00058
Au6 0.00000 0.00019 0.00119
Au7 -0.00037 -0.00009 0.00115
Au8 0.00121 0.00097 0.00062
Au9 0.00005 0.00014 0.00096

O11 moved by 0.00692 0.01331 0.00000; energy -190657.418458
O1 0.00014 0.00034 0.00104
O2 -0.00010 0.00039 0.00033
O3 -0.00060 0.00190 0.00188
O4 -0.00228 -0.00248 0.00230
O5 0.00145 -0.00092 -0.00079
O6 -0.00016 0.00021 -0.00010
O7 0.00567 -0.03323 0.01109
O8 -0.01007 0.00190 0.01054
O9 -0.00291 -0.00297 0.00264
O10 0.00045 0.00154 0.00352
O11 -0.25154 -0.17049 -0.12995
O12 -0.00044 0.00025 0.00014
O13 0.00474 0.00447 -0.01025
O14 -0.00390 -0.00116 -0.00171
O15 0.00679 -0.00445 -0.00334
O16 0.00144 0.00063 -0.00152
O17 0.00356 -0.00062 -0.00191
O18 0.00391 -0.00340 -0.00125
O19 -0.00328 0.00502 -0.00556
O20 0.00044 -0.00015 0.00061
O21 0.02617 0.02336 -0.02844
O22 0.00159 0.00495 0.00262
O23 0.00012 0.00016 -0.00019
O24 0.01389 0.02194 0.02583
O25 -0.00046 -0.00113 -0.00374
O26 -0.00364 0.00141 -0.00277
O27 -0.00060 0.00257 0.00113
O28 -0.00125 -0.00038 0.00065
O29 -0.00049 0.00012 0.00038
O30 -0.00280 0.00295 -0.00376
O31 0.00089 -0.00044 0.00117
O32 0.00686 -0.00092 -0.00087
O33 0.00056 0.00068 0.00026
O34 -0.00027 0.00027 0.00156
O35 0.00029 0.00053 0.00012
O36 -0.00012 0.00237 0.00117
K1 0.00120 -0.00220 -0.00240
V1 0.00145 0.00017 -0.00231
V2 0.01269 -0.00366 0.00042
V3 -0.00360 0.00606 -0.01237
V4 0.20564 0.07863 0.05932
V5 -0.00149 0.00368 0.01221
V6 -0.00029 -0.00156 -0.00092
V7 -0.01138 -0.01935 0.01027
V8 0.00144 -0.00533 0.00115
V9 0.00621 -0.00248 0.00461
V10 -0.00860 0.00986 0.00349
V11 -0.00027 -0.00075 -0.00164
V12 0.00131 0.00000 -0.00264
Ag1 -0.00114 -0.00139 0.00021
Ag2 -0.00017 -0.00136 0.00043
Au1 0.00166 -0.00008 0.00050
Au2 0.00256 0.08447 0.05795
Au3 -0.00007 -0.00022 -0.00048
Au4 -0.00050 -0.00008 0.00002
Au5 0.00013 -0.00031 -0.00053
Au6 0.00033 0.00094 0.00138
Au7 0.00078 0.00034 -0.00023
Au8 -0.00142 -0.00047 -0.00026
Au9 -0.00049 -0.00018 -0.00101

O11 moved by -0.00692 -0.01331 0.00000; energy -190657.418455
O1 0.00060 -0.00074 -0.00056
O2 0.00014 0.00068 0.00032
O3 -0.00117 -0.00127 -0.00152
O4 0.00249 0.00231 -0.00316
O5 -0.00299 0.00084 -0.00021
O6 -0.00083 0.00101 -0.00135
O7 -0.00458 0.03109 -0.01042
O8 0.01043 -0.00227 -0.01140
O9 0.00115 0.00125 -0.00299
O10 -0.00066 -0.00116 -0.00197
O11 0.24180 0.17467 0.13131
O12 -0.00028 -0.00091 -0.00113
O13 -0.00442 -0.00482 0.01052
O14 0.00294 0.00042 0.00126
O15 -0.00626 0.00320 0.00295
O16 -0.00170 -0.00237 0.00242
O17 -0.00375 0.00059 0.00217
O18 -0.00352 0.00258 0.00208
O19 0.00245 -0.00404 0.00520
O20 0.00030 -0.00024 -0.00046
O21 -0.02432 -0.02194 0.02623
O22 -0.00153 -0.00466 -0.00295
O23 0.00059 -0.00002 -0.00002
O24 -0.01368 -0.02183 -0.02425
O25 0.00123 0.00121 0.00302
O26 0.00520 -0.00197 0.00296
O27 0.00092 -0.00214 -0.00168
O28 0.00273 0.00055 0.00017
O29 0.00006 0.00010 -0.00054
O30 0.00310 -0.00467 0.00401
O31 -0.00056 0.00118 -0.00147
O32 -0.00605 0.00106 0.00063
O33 -0.00031 -0.00009 0.00018
O34 -0.00087 -0.00131 -0.00172
O35 0.00069 -0.00007 -0.00001
O36 -0.00009 -0.00145 -0.00135
K1 -0.00314 0.00181 0.00117
V1 -0.00139 -0.00116 0.00271
V2 -0.01340 0.00417 0.00054
V3 0.00803 -0.00442 0.01079
V4 -0.19836 -0.07685 -0.05576
V5 0.00171 -0.00320 -0.01337
V6 0.00141 0.00273 0.00161
V7 0.01086 0.01866 -0.00819
V8 -0.00166 0.00335 -0.00112
V9 -0.00765 0.00413 -0.00497
V10 0.00742 -0.00874 -0.00495
V11 0.00096 0.00016 0.00276
V12 -0.00012 -0.00017 0.00307
Ag1 0.00107 0.00200 0.00066
Ag2 -0.00144 0.00158 -0.00092
Au1 -0.00169 -0.00036 -0.00060
Au2 -0.00251 -0.08817 -0.06160
Au3 -0.00012 0.00004 0.00038
Au4 0.00052 -0.00048 -0.00055
Au5 -0.00006 -0.00030 0.00054
Au6 -0.00022 -0.00070 -0.00107
Au7 -0.00029 -0.00020 0.00098
Au8 0.00088 0.00126 0.00091
Au9 -0.00010 0.00005 0.00073

O11 moved by 0.00007 0.00542 0.01399; energy -190657.418740
O1 0.00018 0.00048 0.00127
O2 0.00020 0.00052 0.00057
O3 -0.00076 0.00116 0.00128
O4 -0.00245 -0.00278 0.00272
O5 0.00024 -0.00108 -0.00065
O6 0.00040 -0.00043 0.00094
O7 0.00756 -0.01863 0.00606
O8 -0.00428 0.00813 0.00234
O9 -0.00215 -0.00285 0.00231
O10 0.00021 0.00109 0.00235
O11 -0.09479 -0.15432 -0.18312
O12 -0.00028 0.00012 0.00044
O13 0.00011 -0.00397 -0.00198
O14 -0.00218 -0.00135 0.00362
O15 0.00177 -0.00408 -0.00434
O16 -0.00127 -0.00240 0.00208
O17 0.00152 0.00003 -0.00079
O18 -0.00686 0.00008 0.00413
O19 -0.00114 0.00262 -0.00225
O20 -0.00027 -0.00001 0.00092
O21 0.00229 0.01003 -0.02225
O22 0.00090 0.00235 0.00051
O23 0.00031 0.00015 0.00025
O24 0.02869 0.00929 0.01076
O25 0.00178 -0.00543 -0.00141
O26 -0.00187 0.00003 -0.00173
O27 -0.00063 0.00207 0.00165
O28 0.00062 0.00356 -0.00244
O29 -0.00104 0.00053 0.00079
O30 -0.00177 0.00150 -0.00270
O31 0.00114 -0.00070 0.00147
O32 0.00398 0.00026 -0.00069
O33 0.00009 0.00009 0.00100
O34 -0.00028 0.00078 0.00220
O35 0.00086 0.00027 0.00046
O36 0.00009 0.00161 0.00072
K1 0.00010 -0.00257 -0.00213
V1 0.00093 0.00046 -0.00322
V2 0.01287 -0.00202 -0.00199
V3 -0.00199 0.00484 -0.00867
V4 0.06015 0.04465 0.06666
V5 0.00515 0.00668 -0.00607
V6 0.00131 0.00122 -0.00239
V7 -0.00553 -0.00899 0.00502
V8 0.00006 -0.00290 -0.00057
V9 0.00107 0.00064 0.00736
V10 0.00283 0.00093 0.00589
V11 0.00053 -0.00081 -0.00277
V12 0.00038 0.00057 -0.00281
Ag1 -0.00017 -0.00002 0.00112
Ag2 -0.00063 0.00073 0.00111
Au1 0.00189 0.00066 0.00124
Au2 -0.00901 0.10974 0.11772
Au3 -0.00021 -0.00029 -0.00077
Au4 -0.00043 -0.00026 -0.00033
Au5 0.00010 -0.00038 -0.00073
Au6 0.00079 -0.00028 0.00201
Au7 0.00024 -0.00083 -0.00088
Au8 -0.00093 -0.00024 -0.00022
Au9 -0.00043 -0.00027 -0.00104

O11 moved by -0.00007 -0.00542 -0.01399; energy -190657.418681
O1 0.00056 -0.00089 -0.00080
O2 -0.00017 0.00056 0.00007
O3 -0.00102 -0.00056 -0.00094
O4 0.00270 0.00266 -0.00362
O5 -0.00182 0.00102 -0.00033
O6 -0.00139 0.00167 -0.00241
O7 -0.00649 0.01727 -0.00560
O8 0.00457 -0.00898 -0.00313
O9 0.00043 0.00119 -0.00274
O10 -0.00043 -0.00074 -0.00086
O11 0.09618 0.16436 0.19221
O12 -0.00043 -0.00079 -0.00145
O13 0.00027 0.00375 0.00205
O14 0.00121 0.00059 -0.00396
O15 -0.00117 0.00284 0.00400
O16 0.00100 0.00064 -0.00119
O17 -0.00176 -0.00005 0.00108
O18 0.00702 -0.00093 -0.00314
O19 0.00034 -0.00168 0.00194
O20 0.00101 -0.00039 -0.00078
O21 -0.00091 -0.00880 0.02024
O22 -0.00086 -0.00211 -0.00086
O23 0.00039 0.00000 -0.00045
O24 -0.02815 -0.00924 -0.00973
O25 -0.00103 0.00561 0.00071
O26 0.00349 -0.00061 0.00195
O27 0.00097 -0.00166 -0.00224
O28 0.00083 -0.00336 0.00326
O29 0.00062 -0.00031 -0.00096
O30 0.00210 -0.00323 0.00297
O31 -0.00083 0.00146 -0.00180
O32 -0.00324 -0.00012 0.00044
O33 0.00016 0.00050 -0.00056
O34 -0.00086 -0.00183 -0.00239
O35 0.00012 0.00019 -0.00036
O36 -0.00030 -0.00072 -0.00092
K1 -0.00208 0.00217 0.00091
V1 -0.00089 -0.00145 0.00367
V2 -0.01382 0.00252 0.00307
V3 0.00654 -0.00330 0.00735
V4 -0.06335 -0.04359 -0.06672
V5 -0.00484 -0.00597 0.00488
V6 -0.00019 -0.00003 0.00312
V7 0.00513 0.00850 -0.00306
V8 -0.00028 0.00096 0.00059
V9 -0.00256 0.00093 -0.00779
V10 -0.00382 0.00016 -0.00729
V11 0.00016 0.00022 0.00393
V12 0.00079 -0.00074 0.00330
Ag1 0.00011 0.00065 -0.00027
Ag2 -0.00100 -0.00053 -0.00161
Au1 -0.00195 -0.00111 -0.00135
Au2 0.00868 -0.11897 -0.12519
Au3 0.00002 0.00012 0.00067
Au4 0.00046 -0.00030 -0.00020
Au5 -0.00003 -0.00023 0.00075
Au6 -0.00069 0.00053 -0.00172
Au7 0.00024 0.00095 0.00164
Au8 0.00041 0.00103 0.00088
Au9 -0.00015 0.00014 0.00077

O12 moved by 0.01500 0.00000 0.00001; energy -190657.420053
O1 0.00041 0.00025 0.00055
O2 0.00239 0.00302 -0.00219
O3 -0.00143 -0.00098 -0.00108
O4 0.00034 0.00025 -0.00069
O5 -0.00063 0.00003 -0.00075
O6 0.00132 -0.00068 0.00165
O7 0.00006 -0.00019 -0.00019
O8 0.00063 -0.00025 -0.00026
O9 -0.00354 -0.00601 -0.00190
O10 0.00027 0.00087 -0.00035
O11 0.00071 -0.00006 -0.00001
O12 -0.05349 0.00787 0.00661
O13 0.00009 0.00022 0.00033
O14 0.00190 -0.00250 0.00242
O15 0.00016 -0.00049 -0.00004
O16 0.00186 0.00151 -0.00122
O17 0.00015 -0.00019 -0.00007
O18 0.00041 -0.00074 0.00063
O19 0.00020 -0.00004 0.00063
O20 0.01422 -0.00199 -0.00134
O21 0.00076 0.00057 -0.00092
O22 0.00011 0.00019 0.00000
O23 0.00135 0.00100 0.00071
O24 -0.00016 -0.00015 0.00058
O25 0.00031 0.00014 -0.00007
O26 0.00078 -0.00031 0.00012
O27 -0.00881 -0.00086 -0.00139
O28 0.00046 -0.00016 0.00064
O29 0.00046 -0.00038 -0.00029
O30 -0.00004 -0.00063 0.00000
O31 -0.00253 -0.00319 -0.00620
O32 0.00004 0.00096 0.00061
O33 0.00011 0.00028 0.00034
O34 -0.00034 -0.00130 0.00031
O35 -0.00444 0.02106 0.01972
O36 -0.00035 0.00101 0.00045
K1 -0.00096 0.00014 -0.00036
V1 -0.00312 -0.00129 -0.00068
V2 -0.00130 0.00010 0.00082
V3 0.00280 0.00044 0.00163
V4 -0.00136 0.00033 0.00022
V5 -0.00299 -0.00054 -0.00088
V6 -0.00593 0.00129 0.00141
V7 -0.00080 -0.00002 0.00054
V8 -0.00121 -0.00178 -0.00138
V9 -0.00040 0.00055 -0.00060
V10 0.00030 0.00062 -0.00116
V11 -0.00056 0.00188 -0.00036
V12 0.04542 -0.01975 -0.01755
Ag1 -0.00015 0.00029 0.00048
Ag2 -0.00062 0.00010 -0.00039
Au1 0.00006 -0.00028 -0.00015
Au2 0.00005 0.00024 0.00051
Au3 0.01509 0.00193 0.00228
Au4 0.00002 0.00027 -0.00025
Au5 0.00324 -0.00063 -0.00019
Au6 0.00016 0.00001 -0.00043
Au7 0.00033 0.00025 0.00107
Au8 -0.00157 -0.00158 -0.00149
Au9 -0.00023 -0.00075 -0.00041

O12 moved by -0.01500 0.00000 -0.00001; energy -190657.420061
O1 0.00033 -0.00067 -0.00011
O2 -0.00234 -0.00196 0.00285
O3 -0.00033 0.00155 0.00139
O4 -0.00007 -0.00036 -0.00023
O5 -0.00098 -0.00008 -0.00022
O6 -0.00230 0.00189 -0.00312
O7 0.00106 -0.00124 0.00072
O8 -0.00058 0.00008 -0.00014
O9 0.00161 0.00407 0.00170
O10 -0.00048 -0.00056 0.00179
O11 0.00094 0.00000 -0.00020
O12 0.05329 -0.00998 -0.00898
O13 0.00029 -0.00045 -0.00021
O14 -0.00284 0.00175 -0.00284
O15 0.00041 -0.00075 -0.00032
O16 -0.00211 -0.00326 0.00209
O17 -0.00043 0.00018 0.00038
O18 -0.00012 -0.00011 0.00026
O19 -0.00097 0.00095 -0.00090
O20 -0.01309 0.00151 0.00141
O21 0.00059 0.00047 -0.00084
O22 -0.00005 0.00002 -0.00038
O23 -0.00062 -0.00084 -0.00092
O24 -0.00014 -0.00023 0.00021
O25 0.00044 0.00000 -0.00064
O26 0.00083 -0.00025 0.00009
O27 0.00913 0.00166 0.00118
O28 0.00096 0.00035 0.00021
O29 -0.00091 0.00061 0.00013
O30 0.00038 -0.00112 0.00028
O31 0.00259 0.00410 0.00555
O32 0.00068 -0.00082 -0.00085
O33 0.00015 0.00034 0.00007
O34 -0.00080 0.00021 -0.00053
O35 0.00586 -0.02111 -0.02011
O36 0.00016 -0.00011 -0.00064
K1 -0.00100 -0.00055 -0.00088
V1 0.00315 0.00031 0.00117
V2 0.00059 0.00031 0.00014
V3 0.00181 0.00125 -0.00302
V4 -0.00184 0.00116 0.00030
V5 0.00326 0.00119 -0.00031
V6 0.00696 -0.00003 -0.00062
V7 0.00043 -0.00040 0.00138
V8 0.00094 -0.00017 0.00140
V9 -0.00103 0.00097 0.00017
V10 -0.00119 0.00043 -0.00036
V11 0.00135 -0.00249 0.00165
V12 -0.04516 0.02269 0.02097
Ag1 0.00010 0.00035 0.00036
Ag2 -0.00101 0.00011 -0.00013
Au1 -0.00009 -0.00016 0.00005
Au2 -0.00002 0.00020 0.00047
Au3 -0.01534 -0.00339 -0.00359
Au4 0.00003 -0.00081 -0.00034
Au5 -0.00315 0.00007 0.00026
Au6 -0.00007 0.00025 0.00075
Au7 0.00017 -0.00017 -0.00026
Au8 0.00093 0.00236 0.00216
Au9 -0.00035 0.00063 0.00016

O12 moved by 0.00692 0.01331 0.00000; energy -190657.417991
O1 0.00102 -0.00017 -0.00123
O2 0.00244 0.00157 -0.00542
O3 0.00088 -0.00256 -0.00260
O4 0.00129 0.00150 -0.00195
O5 -0.00197 0.00005 0.00001
O6 0.00109 -0.00076 -0.00089
O7 0.00191 -0.00283 0.00190
O8 -0.00136 0.00033 0.00014
O9 -0.01839 -0.02625 0.01939
O10 0.00066 -0.00080 -0.00344
O11 0.00134 0.00023 0.00026
O12 -0.01766 -0.36022 -0.29189
O13 0.00101 -0.00294 -0.00140
O14 -0.00604 -0.00006 -0.00571
O15 0.00015 0.00031 0.00120
O16 0.00050 -0.00151 0.00001
O17 -0.00126 0.00033 0.00133
O18 -0.00178 0.00173 -0.00109
O19 0.00022 -0.00001 0.00094
O20 0.00821 -0.00367 -0.00251
O21 0.00007 -0.00040 0.00032
O22 0.00041 0.00098 0.00132
O23 0.00272 0.00207 0.00145
O24 0.00029 0.00042 0.00057
O25 0.00026 0.00071 0.00054
O26 0.00109 -0.00015 0.00065
O27 -0.00212 -0.00259 0.00543
O28 -0.00030 -0.00031 0.00207
O29 -0.00415 0.00242 0.00112
O30 0.00096 -0.00189 0.00167
O31 -0.02116 0.02587 -0.01669
O32 -0.00141 0.00210 0.00127
O33 0.00242 0.00343 -0.00245
O34 -0.00121 -0.00210 -0.00208
O35 0.02980 0.01798 0.01507
O36 -0.00029 0.00127 0.00076
K1 0.00038 -0.00120 -0.00091
V1 -0.00272 -0.00092 0.00297
V2 -0.00092 -0.00350 -0.00272
V3 0.00693 0.01076 0.00073
V4 -0.00306 0.00180 -0.00126
V5 0.00491 0.00284 0.00240
V6 -0.00697 0.00691 0.00522
V7 0.00072 -0.00051 -0.00141
V8 -0.00269 -0.00403 -0.00045
V9 -0.00058 0.00115 -0.00258
V10 0.00383 -0.00149 -0.00235
V11 0.01064 -0.00670 0.01285
V12 0.00787 0.25273 0.19900
Ag1 -0.00004 0.00042 -0.00007
Ag2 -0.00151 0.00069 -0.00235
Au1 -0.00018 -0.00012 -0.00071
Au2 0.00013 0.00001 0.00015
Au3 0.00228 0.08969 0.07329
Au4 0.00042 0.00056 0.00077
Au5 0.00318 -0.00010 0.00041
Au6 0.00075 -0.00015 0.00049
Au7 -0.00062 0.00159 -0.00049
Au8 -0.00249 -0.00359 -0.00028
Au9 0.00013 -0.00095 -0.00079

O12 moved by -0.00692 -0.01331 0.00000; energy -190657.417986
O1 -0.00027 -0.00021 0.00171
O2 -0.00233 -0.00048 0.00609
O3 -0.00266 0.00321 0.00299
O4 -0.00096 -0.00153 0.00096
O5 0.00045 -0.00013 -0.00101
O6 -0.00207 0.00202 -0.00057
O7 -0.00085 0.00149 -0.00144
O8 0.00141 -0.00051 -0.00055
O9 0.01714 0.02533 -0.02045
O10 -0.00085 0.00122 0.00500
O11 0.00029 -0.00030 -0.00048
O12 0.01518 0.36488 0.29825
O13 -0.00065 0.00278 0.00155
O14 0.00512 -0.00073 0.00536
O15 0.00042 -0.00157 -0.00159
O16 -0.00077 -0.00027 0.00093
O17 0.00101 -0.00035 -0.00104
O18 0.00211 -0.00262 0.00202
O19 -0.00099 0.00093 -0.00122
O20 -0.00757 0.00326 0.00266
O21 0.00131 0.00147 -0.00212
O22 -0.00036 -0.00079 -0.00173
O23 -0.00201 -0.00193 -0.00166
O24 -0.00059 -0.00080 0.00022
O25 0.00050 -0.00058 -0.00127
O26 0.00052 -0.00041 -0.00045
O27 0.00230 0.00348 -0.00526
O28 0.00173 0.00049 -0.00125
O29 0.00380 -0.00223 -0.00131
O30 -0.00061 0.00014 -0.00141
O31 0.02186 -0.02555 0.01665
O32 0.00217 -0.00201 -0.00154
O33 -0.00220 -0.00289 0.00293
O34 0.00005 0.00113 0.00193
O35 -0.02934 -0.01815 -0.01552
O36 0.00009 -0.00037 -0.00097
K1 -0.00239 0.00083 -0.00032
V1 0.00262 -0.00022 -0.00249
V2 0.00018 0.00391 0.00374
V3 -0.00253 -0.00944 -0.00212
V4 -0.00010 -0.00039 0.00183
V5 -0.00471 -0.00220 -0.00374
V6 0.00813 -0.00580 -0.00459
V7 -0.00114 0.00011 0.00339
V8 0.00249 0.00213 0.00045
V9 -0.00086 0.00039 0.00221
V10 -0.00480 0.00259 0.00086
V11 -0.01011 0.00614 -0.01192
V12 -0.00427 -0.26260 -0.21072
Ag1 -0.00002 0.00022 0.00093
Ag2 -0.00009 -0.00048 0.00188
Au1 0.00015 -0.00032 0.00062
Au2 -0.00010 0.00043 0.00083
Au3 -0.00304 -0.08555 -0.06818
Au4 -0.00037 -0.00105 -0.00131
Au5 -0.00313 -0.00049 -0.00037
Au6 -0.00066 0.00041 -0.00015
Au7 0.00110 -0.00147 0.00130
Au8 0.00196 0.00455 0.00098
Au9 -0.00071 0.00083 0.00050

O12 moved by 0.00007 0.00542 0.01399; energy -190657.416019
O1 0.00134 -0.00260 -0.00358
O2 -0.00775 -0.00706 0.00154
O3 0.00188 -0.00287 -0.00337
O4 -0.00016 -0.00022 -0.00054
O5 -0.00353 0.00040 0.00069
O6 -0.00140 0.00177 -0.00498
O7 0.00333 -0.00473 0.00386
O8 -0.00225 0.00062 0.00047
O9 -0.02120 -0.01674 0.03356
O10 -0.00091 -0.00307 -0.00260
O11 0.00177 0.00037 0.00085
O12 0.00954 -0.45615 -0.45465
O13 0.00100 -0.00283 -0.00065
O14 -0.00118 -0.00442 -0.00191
O15 0.00026 0.00108 0.00265
O16 0.00133 -0.00124 -0.00155
O17 -0.00272 0.00113 0.00276
O18 -0.00101 0.00087 -0.00009
O19 0.00013 0.00005 0.00100
O20 0.00233 -0.00311 -0.00379
O21 -0.00094 -0.00157 0.00186
O22 0.00055 0.00173 0.00235
O23 0.00282 0.00202 0.00142
O24 0.00033 0.00073 0.00123
O25 0.00033 0.00106 0.00124
O26 0.00139 -0.00002 0.00121
O27 0.00267 0.00461 -0.00201
O28 -0.00090 -0.00072 0.00334
O29 -0.00381 0.00246 0.00048
O30 0.00172 -0.00270 0.00328
O31 -0.02813 0.02983 -0.03241
O32 -0.00186 0.00159 0.00181
O33 0.00326 0.00438 -0.00367
O34 -0.00062 -0.00367 -0.00277
O35 0.04297 0.01075 0.00660
O36 -0.00019 0.00074 0.00073
K1 0.00088 -0.00180 -0.00116
V1 0.00613 0.00269 0.00671
V2 0.00007 -0.00281 -0.00493
V3 0.01152 0.01576 -0.00530
V4 -0.00378 0.00321 -0.00369
V5 0.00127 0.00289 0.00184
V6 -0.00579 0.00636 0.00984
V7 0.00275 -0.00106 -0.00328
V8 -0.00285 -0.00400 0.00034
V9 -0.00084 0.00142 -0.00474
V10 0.00434 -0.00187 -0.00492
V11 0.00980 -0.00590 0.01762
V12 -0.01756 0.31865 0.32034
Ag1 0.00006 0.00042 -0.00085
Ag2 -0.00201 0.00053 -0.00372
Au1 -0.00031 0.00006 -0.00133
Au2 0.00011 -0.00039 -0.00014
Au3 -0.00565 0.11418 0.12006
Au4 -0.00019 -0.00157 0.00151
Au5 0.00263 0.00051 0.00091
Au6 0.00066 -0.00068 0.00006
Au7 -0.00004 0.00162 0.00101
Au8 -0.00246 -0.00172 -0.00050
Au9 0.00090 0.00097 -0.00001

O12 moved by -0.00007 -0.00542 -0.01399; energy -190657.415957
O1 -0.00061 0.00224 0.00413
O2 0.00793 0.00820 -0.00096
O3 -0.00372 0.00358 0.00381
O4 0.00051 0.00019 -0.00047
O5 0.00204 -0.00046 -0.00170
O6 0.00039 -0.00049 0.00354
O7 -0.00229 0.00343 -0.00343
O8 0.00227 -0.00079 -0.00087
O9 0.02017 0.01565 -0.03510
O10 0.00067 0.00350 0.00431
O11 -0.00015 -0.00044 -0.00107
O12 -0.01160 0.47131 0.46461
O13 -0.00066 0.00272 0.00083
O14 0.00040 0.00362 0.00165
O15 0.00031 -0.00237 -0.00307
O16 -0.00161 -0.00050 0.00250
O17 0.00250 -0.00117 -0.00249
O18 0.00138 -0.00180 0.00106
O19 -0.00090 0.00086 -0.00129
O20 -0.00187 0.00278 0.00399
O21 0.00233 0.00266 -0.00368
O22 -0.00050 -0.00155 -0.00278
O23 -0.00212 -0.00187 -0.00162
O24 -0.00064 -0.00112 -0.00042
O25 0.00043 -0.00095 -0.00198
O26 0.00022 -0.00054 -0.00101
O27 -0.00236 -0.00322 0.00209
O28 0.00234 0.00090 -0.00253
O29 0.00355 -0.00231 -0.00070
O30 -0.00136 0.00094 -0.00298
O31 0.02956 -0.03009 0.03350
O32 0.00265 -0.00151 -0.00212
O33 -0.00313 -0.00394 0.00423
O34 -0.00052 0.00276 0.00270
O35 -0.04367 -0.01047 -0.00660
O36 -0.00001 0.00016 -0.00094
K1 -0.00292 0.00145 -0.00006
V1 -0.00628 -0.00388 -0.00628
V2 -0.00081 0.00325 0.00600
V3 -0.00726 -0.01475 0.00383
V4 0.00064 -0.00181 0.00428
V5 -0.00120 -0.00232 -0.00326
V6 0.00714 -0.00540 -0.00933
V7 -0.00320 0.00068 0.00530
V8 0.00270 0.00216 -0.00036
V9 -0.00061 0.00013 0.00438
V10 -0.00537 0.00302 0.00345
V11 -0.00944 0.00544 -0.01700
V12 0.02051 -0.34619 -0.34150
Ag1 -0.00012 0.00022 0.00172
Ag2 0.00043 -0.00033 0.00328
Au1 0.00027 -0.00049 0.00125
Au2 -0.00008 0.00082 0.00112
Au3 0.00558 -0.10295 -0.11017
Au4 0.00024 0.00107 -0.00207
Au5 -0.00261 -0.00109 -0.00087
Au6 -0.00056 0.00092 0.00027
Au7 0.00055 -0.00149 -0.00016
Au8 0.00196 0.00265 0.00135
Au9 -0.00147 -0.00104 -0.00027

O13 moved by 0.01500 0.00000 0.00001; energy -190657.419864
O1 0.00028 -0.00023 0.00037
O2 -0.00021 0.00046 0.00038
O3 -0.00114 0.00030 -0.00039
O4 0.00060 0.00036 -0.00104
O5 0.01460 -0.00338 -0.00558
O6 -0.00149 0.00161 -0.00202
O7 0.00369 -0.00101 0.00321
O8 0.00102 -0.00079 -0.00110
O9 0.00306 0.00118 0.00209
O10 -0.00083 -0.00119 -0.00058
O11 0.00379 0.00359 -0.00162
O12 -0.00046 0.00066 0.00002
O13 -0.07956 0.02458 0.02788
O14 -0.01461 0.01721 0.01716
O15 0.00051 -0.00178 -0.00020
O16 -0.00118 -0.00529 -0.00723
O17 0.00004 -0.00019 0.00017
O18 -0.00081 -0.00447 -0.00304
O19 -0.00034 0.00051 0.00004
O20 0.00141 -0.00030 -0.00031
O21 0.00169 0.00156 -0.00187
O22 -0.00503 0.00069 -0.00037
O23 0.00055 0.00018 -0.00007
O24 -0.00031 0.00051 0.00147
O25 0.00026 0.00050 -0.00021
O26 -0.00312 -0.00309 -0.00124
O27 0.00023 -0.00019 -0.00063
O28 -0.00058 -0.00038 0.00145
O29 0.00000 0.00087 0.00038
O30 -0.00004 -0.00093 0.00083
O31 0.00079 -0.00033 0.00036
O32 0.00201 -0.00076 -0.00082
O33 -0.00019 -0.00009 0.00047
O34 -0.00070 -0.00069 -0.00046
O35 0.00213 -0.00065 0.00155
O36 -0.00013 0.00098 0.00047
K1 -0.00125 -0.00039 -0.00063
V1 0.00045 -0.00121 0.00095
V2 -0.00190 0.00076 0.00095
V3 -0.00627 0.00234 -0.00040
V4 -0.00529 -0.00055 -0.00067
V5 0.06449 -0.03299 -0.03381
V6 0.00009 -0.00249 0.00302
V7 -0.00119 -0.00067 0.00128
V8 0.00007 -0.00126 -0.00043
V9 0.00080 0.00102 -0.00059
V10 -0.00265 0.00361 -0.00272
V11 0.00040 0.00032 0.00045
V12 -0.00127 -0.00020 -0.00174
Ag1 0.01620 0.01127 0.01178
Ag2 0.01330 -0.00881 -0.00729
Au1 0.00018 -0.00081 0.00010
Au2 -0.00048 0.00155 -0.00101
Au3 -0.00010 -0.00007 0.00005
Au4 0.00014 -0.00023 -0.00030
Au5 -0.00012 -0.00025 0.00025
Au6 0.00011 0.00001 0.00023
Au7 -0.00090 -0.00125 -0.00049
Au8 -0.00036 -0.00015 0.00124
Au9 -0.00035 0.00036 0.00025

O13 moved by -0.01500 0.00000 -0.00001; energy -190657.419862
O1 0.00046 -0.00018 0.00011
O2 0.00023 0.00061 0.00026
O3 -0.00063 0.00032 0.00076
O4 -0.00038 -0.00054 0.00017
O5 -0.01652 0.00336 0.00470
O6 0.00048 -0.00036 0.00053
O7 -0.00258 -0.00031 -0.00274
O8 -0.00086 0.00059 0.00066
O9 -0.00473 -0.00288 -0.00237
O10 0.00064 0.00158 0.00213
O11 -0.00217 -0.00363 0.00139
O12 -0.00026 -0.00130 -0.00100
O13 0.07912 -0.02098 -0.02402
O14 0.01379 -0.01773 -0.01729
O15 0.00005 0.00057 -0.00015
O16 0.00119 0.00384 0.00801
O17 -0.00028 0.00018 0.00013
O18 0.00134 0.00347 0.00420
O19 -0.00044 0.00042 -0.00034
O20 -0.00062 -0.00010 0.00045
O21 -0.00033 -0.00051 0.00009
O22 0.00509 -0.00058 -0.00010
O23 0.00015 -0.00002 -0.00014
O24 0.00001 -0.00088 -0.00065
O25 0.00049 -0.00034 -0.00049
O26 0.00480 0.00258 0.00146
O27 0.00009 0.00063 0.00008
O28 0.00201 0.00061 -0.00062
O29 -0.00041 -0.00063 -0.00053
O30 0.00033 -0.00078 -0.00060
O31 -0.00046 0.00107 -0.00067
O32 -0.00126 0.00088 0.00056
O33 0.00044 0.00068 -0.00003
O34 -0.00044 -0.00036 0.00027
O35 -0.00115 0.00110 -0.00144
O36 -0.00007 -0.00009 -0.00068
K1 -0.00073 0.00001 -0.00060
V1 -0.00037 0.00022 -0.00052
V2 0.00115 -0.00020 0.00013
V3 0.01081 -0.00085 -0.00105
V4 0.00214 0.00195 0.00122
V5 -0.06370 0.03085 0.02976
V6 0.00096 0.00356 -0.00225
V7 0.00079 0.00024 0.00069
V8 -0.00031 -0.00067 0.00046
V9 -0.00221 0.00045 0.00018
V10 0.00164 -0.00254 0.00117
V11 0.00027 -0.00088 0.00071
V12 0.00246 0.00005 0.00214
Ag1 -0.01691 -0.01132 -0.01167
Ag2 -0.01428 0.00833 0.00622
Au1 -0.00021 0.00038 -0.00020
Au2 0.00049 -0.00110 0.00200
Au3 -0.00010 -0.00011 -0.00016
Au4 -0.00011 -0.00033 -0.00023
Au5 0.00020 -0.00036 -0.00024
Au6 -0.00001 0.00024 0.00008
Au7 0.00134 0.00130 0.00119
Au8 -0.00016 0.00095 -0.00058
Au9 -0.00024 -0.00049 -0.00052

O13 moved by 0.00692 0.01331 0.00000; energy -190657.418764
O1 0.00063 -0.00001 0.00028
O2 0.00068 0.00085 0.00074
O3 -0.00021 -0.00255 -0.00466
O4 -0.00048 -0.00077 0.00061
O5 0.01283 -0.00491 -0.00662
O6 0.00136 -0.00119 0.00184
O7 0.00246 -0.00388 0.00170
O8 -0.00090 -0.00008 0.00042
O9 -0.00049 -0.00019 -0.00310
O10 -0.00023 -0.00281 -0.00263
O11 0.00600 0.00433 -0.00557
O12 -0.00011 -0.00290 -0.00174
O13 -0.01394 -0.24794 -0.21254
O14 0.02518 0.01446 0.01649
O15 -0.00037 -0.00299 -0.00306
O16 -0.02045 -0.03393 0.01720
O17 -0.00303 0.00088 0.00103
O18 -0.01807 0.02304 -0.01304
O19 0.00190 -0.00153 0.00324
O20 -0.00153 0.00011 0.00027
O21 0.00329 0.00372 -0.00377
O22 -0.00216 0.01056 0.00895
O23 0.00132 0.00060 0.00052
O24 0.00025 0.00003 -0.00141
O25 0.00019 0.00014 -0.00017
O26 -0.00317 -0.00410 -0.00150
O27 0.00016 0.00101 0.00098
O28 0.00168 0.00235 -0.00121
O29 -0.00168 0.00173 0.00143
O30 0.00012 -0.00073 0.00043
O31 -0.00159 0.00220 -0.00161
O32 -0.00274 0.00161 0.00067
O33 -0.00114 -0.00088 0.00202
O34 -0.00070 0.00026 0.00103
O35 -0.00266 0.00013 -0.00295
O36 -0.00007 0.00120 0.00094
K1 -0.00133 -0.00181 0.00013
V1 -0.00163 0.00071 -0.00164
V2 0.00081 0.00014 -0.00138
V3 -0.00334 0.00731 0.00355
V4 -0.00716 0.00092 0.00346
V5 0.00047 0.23195 0.19191
V6 0.00467 0.01159 -0.00094
V7 -0.00068 -0.00636 -0.00437
V8 -0.00135 -0.00004 -0.00337
V9 -0.00008 -0.00024 0.00096
V10 0.00958 -0.00476 0.01070
V11 0.00443 -0.00173 -0.00089
V12 0.00369 0.00154 0.00429
Ag1 0.01207 0.00861 0.00658
Ag2 -0.00066 -0.00329 -0.00246
Au1 0.00037 -0.00057 0.00073
Au2 0.00044 0.00097 0.00035
Au3 -0.00010 0.00000 -0.00041
Au4 0.00020 -0.00050 -0.00083
Au5 0.00007 -0.00044 -0.00006
Au6 0.00004 0.00016 -0.00028
Au7 -0.00258 -0.00258 -0.00120
Au8 -0.00008 0.00071 -0.00007
Au9 -0.00020 -0.00013 0.00001

O13 moved by -0.00692 -0.01331 0.00000; energy -190657.418782
O1 0.00012 -0.00039 0.00020
O2 -0.00063 0.00023 -0.00010
O3 -0.00159 0.00313 0.00501
O4 0.00068 0.00057 -0.00145
O5 -0.01440 0.00487 0.00563
O6 -0.00231 0.00237 -0.00323
O7 -0.00140 0.00248 -0.00121
O8 0.00103 -0.00012 -0.00083
O9 -0.00124 -0.00146 0.00266
O10 0.00002 0.00313 0.00410
O11 -0.00437 -0.00434 0.00527
O12 -0.00061 0.00223 0.00073
O13 0.01842 0.24162 0.20275
O14 -0.02579 -0.01484 -0.01644
O15 0.00096 0.00167 0.00267
O16 0.01983 0.03150 -0.01605
O17 0.00278 -0.00089 -0.00073
O18 0.01819 -0.02368 0.01382
O19 -0.00266 0.00245 -0.00352
O20 0.00221 -0.00048 -0.00010
O21 -0.00195 -0.00269 0.00201
O22 0.00223 -0.01038 -0.00938
O23 -0.00060 -0.00044 -0.00072
O24 -0.00055 -0.00043 0.00218
O25 0.00056 0.00002 -0.00052
O26 0.00488 0.00365 0.00173
O27 0.00016 -0.00056 -0.00151
O28 -0.00021 -0.00210 0.00199
O29 0.00125 -0.00148 -0.00158
O30 0.00019 -0.00099 -0.00020
O31 0.00190 -0.00144 0.00128
O32 0.00342 -0.00147 -0.00090
O33 0.00138 0.00145 -0.00156
O34 -0.00044 -0.00130 -0.00120
O35 0.00366 0.00036 0.00306
O36 -0.00014 -0.00029 -0.00113
K1 -0.00064 0.00141 -0.00135
V1 0.00167 -0.00165 0.00201
V2 -0.00152 0.00041 0.00243
V3 0.00784 -0.00570 -0.00485
V4 0.00405 0.00060 -0.00290
V5 -0.00309 -0.22461 -0.18300
V6 -0.00350 -0.01032 0.00161
V7 0.00028 0.00593 0.00630
V8 0.00110 -0.00190 0.00335
V9 -0.00141 0.00170 -0.00135
V10 -0.01044 0.00587 -0.01203
V11 -0.00372 0.00117 0.00202
V12 -0.00251 -0.00175 -0.00376
Ag1 -0.01314 -0.00869 -0.00654
Ag2 -0.00113 0.00356 0.00200
Au1 -0.00040 0.00013 -0.00083
Au2 -0.00041 -0.00055 0.00059
Au3 -0.00009 -0.00017 0.00029
Au4 -0.00018 -0.00006 0.00029
Au5 0.00002 -0.00017 0.00006
Au6 0.00005 0.00009 0.00058
Au7 0.00304 0.00258 0.00193
Au8 -0.00045 0.00011 0.00071
Au9 -0.00039 0.00000 -0.00028

O13 moved by 0.00007 0.00542 0.01399; energy -190657.416881
O1 0.00073 0.00037 0.00098
O2 0.00158 0.00122 0.00155
O3 -0.00025 -0.00334 -0.00530
O4 -0.00219 -0.00232 0.00313
O5 0.00879 -0.00390 -0.00717
O6 0.00392 -0.00393 0.00587
O7 -0.00122 -0.00144 -0.00226
O8 -0.00339 0.00127 0.00240
O9 -0.00064 0.00005 -0.00705
O10 0.00012 -0.00366 -0.00410
O11 -0.00445 -0.00634 -0.00110
O12 0.00001 -0.00326 -0.00120
O13 0.03426 -0.34834 -0.38226
O14 0.04747 0.01202 0.01307
O15 0.00041 -0.00600 -0.00503
O16 -0.02952 -0.02691 0.04076
O17 -0.00444 0.00136 0.00159
O18 -0.02897 0.03400 -0.03236
O19 0.00337 -0.00279 0.00546
O20 -0.00421 0.00061 0.00095
O21 0.00162 0.00211 -0.00207
O22 -0.00061 0.01410 0.01162
O23 0.00215 0.00109 0.00131
O24 0.00079 -0.00215 -0.00506
O25 0.00032 -0.00087 -0.00022
O26 -0.00391 -0.00505 -0.00221
O27 0.00004 0.00227 0.00257
O28 0.00331 0.00339 -0.00302
O29 -0.00293 0.00163 0.00276
O30 -0.00004 -0.00024 0.00012
O31 -0.00120 0.00170 -0.00097
O32 -0.00344 0.00187 0.00039
O33 -0.00206 -0.00187 0.00364
O34 -0.00060 0.00137 0.00301
O35 0.00085 -0.00208 -0.00085
O36 -0.00008 0.00216 0.00223
K1 -0.00130 -0.00172 0.00106
V1 -0.00303 0.00261 -0.00564
V2 0.00449 -0.00117 -0.00412
V3 -0.00032 0.00642 0.00913
V4 0.00239 0.00352 0.00801
V5 -0.04130 0.32098 0.35062
V6 0.01031 0.02120 -0.00721
V7 0.00054 -0.00650 -0.00755
V8 -0.00226 0.00018 -0.00653
V9 -0.00054 -0.00033 0.00239
V10 0.01075 -0.00479 0.01807
V11 0.00620 -0.00228 -0.00397
V12 -0.00036 0.00184 0.00529
Ag1 0.00910 0.00554 0.00365
Ag2 -0.00762 0.00051 -0.00056
Au1 0.00009 -0.00116 0.00061
Au2 0.00010 -0.00151 0.00289
Au3 -0.00022 -0.00009 -0.00128
Au4 0.00013 -0.00081 -0.00136
Au5 0.00015 -0.00078 -0.00069
Au6 0.00000 0.00042 -0.00112
Au7 -0.00302 -0.00130 -0.00341
Au8 0.00017 0.00143 0.00073
Au9 -0.00007 -0.00032 -0.00018

O13 moved by -0.00007 -0.00542 -0.01399; energy -190657.417036
O1 0.00003 -0.00078 -0.00051
O2 -0.00153 -0.00014 -0.00090
O3 -0.00150 0.00384 0.00544
O4 0.00239 0.00212 -0.00396
O5 -0.01006 0.00377 0.00611
O6 -0.00486 0.00510 -0.00724
O7 0.00233 0.00002 0.00275
O8 0.00353 -0.00147 -0.00282
O9 -0.00109 -0.00171 0.00656
O10 -0.00032 0.00392 0.00550
O11 0.00599 0.00623 0.00100
O12 -0.00073 0.00255 0.00017
O13 -0.03044 0.32191 0.35926
O14 -0.04703 -0.01256 -0.01319
O15 0.00016 0.00468 0.00459
O16 0.02851 0.02444 -0.03888
O17 0.00419 -0.00136 -0.00128
O18 0.02856 -0.03417 0.03226
O19 -0.00412 0.00369 -0.00572
O20 0.00485 -0.00099 -0.00079
O21 -0.00030 -0.00109 0.00033
O22 0.00061 -0.01396 -0.01207
O23 -0.00143 -0.00094 -0.00151
O24 -0.00108 0.00175 0.00580
O25 0.00043 0.00106 -0.00045
O26 0.00568 0.00464 0.00251
O27 0.00027 -0.00182 -0.00310
O28 -0.00182 -0.00304 0.00376
O29 0.00246 -0.00137 -0.00287
O30 0.00037 -0.00150 0.00015
O31 0.00147 -0.00089 0.00060
O32 0.00406 -0.00170 -0.00060
O33 0.00229 0.00243 -0.00317
O34 -0.00054 -0.00240 -0.00316
O35 0.00003 0.00258 0.00087
O36 -0.00014 -0.00126 -0.00244
K1 -0.00068 0.00128 -0.00226
V1 0.00304 -0.00355 0.00601
V2 -0.00522 0.00174 0.00513
V3 0.00467 -0.00465 -0.01031
V4 -0.00544 -0.00194 -0.00743
V5 0.03793 -0.29320 -0.32794
V6 -0.00900 -0.01956 0.00795
V7 -0.00095 0.00607 0.00945
V8 0.00202 -0.00209 0.00650
V9 -0.00100 0.00176 -0.00282
V10 -0.01150 0.00579 -0.01923
V11 -0.00542 0.00168 0.00511
V12 0.00167 -0.00199 -0.00465
Ag1 -0.01016 -0.00569 -0.00352
Ag2 0.00680 -0.00091 -0.00030
Au1 -0.00012 0.00071 -0.00071
Au2 -0.00010 0.00191 -0.00192
Au3 0.00001 -0.00008 0.00116
Au4 -0.00010 0.00025 0.00082
Au5 -0.00007 0.00016 0.00069
Au6 0.00011 -0.00020 0.00144
Au7 0.00350 0.00131 0.00399
Au8 -0.00068 -0.00065 -0.00011
Au9 -0.00053 0.00020 -0.00010

O14 moved by 0.01500 0.00000 0.00001; energy -190657.417478
O1 0.00034 0.00190 0.00195
O2 -0.00052 0.00043 0.00063
O3 -0.00058 0.00420 0.00173
O4 0.00022 0.00006 -0.00025
O5 0.00747 -0.00384 -0.00360
O6 -0.00402 0.00514 -0.00647
O7 0.00494 -0.00132 -0.00643
O8 -0.00091 0.00010 0.00055
O9 0.00280 -0.00834 -0.00182
O10 0.01110 -0.00290 -0.00239
O11 -0.00413 -0.00130 -0.00138
O12 0.00199 -0.00782 0.00158
O13 -0.01363 0.03536 0.03614
O14 -0.39239 -0.07568 -0.09013
O15 0.00073 0.00031 0.00236
O16 0.02469 0.02599 -0.03379
O17 -0.00090 0.00021 0.00102
O18 0.01924 -0.03037 0.01827
O19 0.00054 -0.00040 0.00142
O20 0.00533 -0.00055 -0.00140
O21 0.00295 0.00316 -0.00356
O22 0.00012 0.00374 0.00323
O23 0.00071 0.00012 0.00023
O24 0.00257 0.00262 -0.00830
O25 0.00007 0.00073 0.00052
O26 0.00013 -0.00063 -0.00023
O27 0.00052 0.00181 0.00226
O28 -0.00148 -0.00329 0.00307
O29 -0.01280 0.00319 0.00349
O30 0.00109 -0.00217 0.00180
O31 -0.00001 0.00090 -0.00104
O32 0.00387 -0.00075 -0.00103
O33 -0.00230 -0.00239 0.00322
O34 -0.00058 0.00130 0.00143
O35 -0.00463 -0.00118 -0.00126
O36 -0.00041 0.00136 0.00135
K1 -0.00034 -0.00092 0.00059
V1 0.00255 -0.00508 0.00073
V2 -0.00032 -0.00088 -0.00265
V3 -0.01671 0.01436 0.01087
V4 -0.00098 -0.00046 0.01461
V5 0.36083 0.07306 0.09587
V6 -0.00851 -0.01910 0.01049
V7 -0.00132 -0.00395 -0.00178
V8 0.00104 -0.00027 -0.00361
V9 0.00064 0.00152 -0.00317
V10 -0.00985 0.00796 -0.01468
V11 0.00629 -0.00210 -0.00164
V12 0.00324 0.01020 0.00077
Ag1 -0.00237 -0.00095 -0.00099
Ag2 0.00252 -0.00114 -0.00110
Au1 -0.00038 -0.00013 -0.00081
Au2 0.00058 0.00025 0.00036
Au3 -0.00028 -0.00036 -0.00122
Au4 0.00022 -0.00046 -0.00098
Au5 -0.00078 0.00001 -0.00016
Au6 0.00006 -0.00006 -0.00037
Au7 0.01151 -0.02059 -0.02426
Au8 -0.00019 0.00021 0.00100
Au9 0.00042 -0.00085 -0.00099

O14 moved by -0.01500 0.00000 -0.00001; energy -190657.417359
O1 0.00040 -0.00233 -0.00150
O2 0.00057 0.00065 0.00000
O3 -0.00120 -0.00369 -0.00142
O4 -0.00001 -0.00024 -0.00063
O5 -0.00913 0.00376 0.00262
O6 0.00308 -0.00400 0.00513
O7 -0.00386 -0.00003 0.00683
O8 0.00107 -0.00030 -0.00099
O9 -0.00456 0.00658 0.00150
O10 -0.01097 0.00329 0.00394
O11 0.00581 0.00125 0.00121
O12 -0.00275 0.00722 -0.00254
O13 0.01481 -0.03690 -0.03736
O14 0.41819 0.08401 0.10053
O15 -0.00017 -0.00159 -0.00279
O16 -0.02540 -0.02838 0.03559
O17 0.00066 -0.00022 -0.00074
O18 -0.01922 0.03027 -0.01774
O19 -0.00134 0.00135 -0.00174
O20 -0.00467 0.00017 0.00159
O21 -0.00162 -0.00214 0.00181
O22 -0.00009 -0.00360 -0.00370
O23 0.00000 0.00004 -0.00044
O24 -0.00293 -0.00297 0.00920
O25 0.00069 -0.00060 -0.00125
O26 0.00148 0.00008 0.00044
O27 -0.00021 -0.00141 -0.00286
O28 0.00296 0.00357 -0.00230
O29 0.01226 -0.00300 -0.00372
O30 -0.00082 0.00050 -0.00164
O31 0.00038 -0.00021 0.00077
O32 -0.00322 0.00090 0.00081
O33 0.00262 0.00303 -0.00286
O34 -0.00055 -0.00242 -0.00167
O35 0.00568 0.00168 0.00138
O36 0.00022 -0.00048 -0.00158
K1 -0.00165 0.00058 -0.00186
V1 -0.00251 0.00417 -0.00031
V2 -0.00040 0.00144 0.00383
V3 0.02128 -0.01269 -0.01215
V4 -0.00210 0.00189 -0.01424
V5 -0.38883 -0.08014 -0.10685
V6 0.00978 0.02065 -0.00997
V7 0.00094 0.00358 0.00380
V8 -0.00133 -0.00169 0.00371
V9 -0.00208 -0.00004 0.00286
V10 0.00907 -0.00703 0.01344
V11 -0.00593 0.00171 0.00293
V12 -0.00205 -0.01049 -0.00038
Ag1 0.00239 0.00166 0.00193
Ag2 -0.00426 0.00144 0.00067
Au1 0.00036 -0.00031 0.00073
Au2 -0.00057 0.00019 0.00063
Au3 0.00009 0.00019 0.00112
Au4 -0.00019 -0.00009 0.00047
Au5 0.00087 -0.00063 0.00017
Au6 0.00004 0.00032 0.00070
Au7 -0.00966 0.02012 0.02457
Au8 -0.00032 0.00059 -0.00037
Au9 -0.00104 0.00069 0.00069

O14 moved by 0.00692 0.01331 0.00000; energy -190657.418375
O1 0.00060 0.00198 0.00182
O2 -0.00024 0.00068 0.00042
O3 -0.00028 0.00347 0.00149
O4 0.00045 0.00012 -0.00027
O5 0.00467 -0.00239 -0.00223
O6 -0.00320 0.00493 -0.00604
O7 0.00327 -0.00361 -0.00092
O8 -0.00052 -0.00004 0.00044
O9 -0.00332 -0.00021 -0.00067
O10 0.00492 -0.00403 -0.00269
O11 -0.00259 -0.00084 -0.00152
O12 -0.00116 -0.00245 -0.00388
O13 0.00895 0.02285 0.02564
O14 -0.25184 -0.18111 -0.14504
O15 0.00052 0.00000 0.00168
O16 0.02402 0.02068 -0.02458
O17 -0.00074 0.00017 0.00085
O18 0.00525 -0.02890 0.01043
O19 0.00034 -0.00023 0.00105
O20 0.00431 -0.00023 -0.00169
O21 0.00264 0.00252 -0.00312
O22 0.00015 0.00280 0.00242
O23 0.00047 0.00002 0.00006
O24 0.00405 0.00287 -0.01076
O25 0.00010 0.00072 0.00045
O26 0.00045 -0.00031 -0.00001
O27 0.00050 0.00148 0.00198
O28 -0.00070 -0.00190 0.00245
O29 -0.00978 0.00270 0.01201
O30 0.00088 -0.00184 0.00158
O31 -0.00270 0.00420 -0.00402
O32 0.00235 -0.00015 -0.00032
O33 -0.00242 -0.00217 0.00302
O34 -0.00121 0.00209 0.00152
O35 -0.00327 0.00196 -0.00156
O36 -0.00040 0.00124 0.00112
K1 -0.00017 -0.00191 0.00037
V1 0.00133 -0.00503 0.00094
V2 -0.00070 -0.00042 -0.00224
V3 -0.00349 0.01064 0.00392
V4 -0.00300 0.00447 0.01196
V5 0.21532 0.08427 0.06984
V6 -0.00817 -0.01696 0.00941
V7 -0.00114 -0.00313 -0.00115
V8 0.00125 -0.00014 -0.00305
V9 0.00026 0.00103 -0.00262
V10 -0.00646 0.00457 -0.01056
V11 0.01318 -0.00512 0.00046
V12 0.00697 -0.00303 0.00495
Ag1 -0.00183 -0.00096 -0.00116
Ag2 0.00117 -0.00130 -0.00199
Au1 -0.00023 -0.00019 -0.00066
Au2 0.00047 0.00037 0.00031
Au3 0.00010 0.00046 0.00096
Au4 0.00027 -0.00036 -0.00092
Au5 -0.00060 0.00007 0.00004
Au6 0.00005 -0.00013 -0.00034
Au7 -0.00056 0.08576 0.05972
Au8 -0.00056 -0.00052 0.00030
Au9 0.00199 0.00042 0.00033

O14 moved by -0.00692 -0.01331 0.00000; energy -190657.418381
O1 0.00015 -0.00240 -0.00136
O2 0.00028 0.00040 0.00022
O3 -0.00150 -0.00293 -0.00120
O4 -0.00024 -0.00030 -0.00059
O5 -0.00634 0.00235 0.00126
O6 0.00226 -0.00377 0.00468
O7 -0.00224 0.00221 0.00148
O8 0.00067 -0.00016 -0.00086
O9 0.00157 -0.00141 0.00026
O10 -0.00510 0.00437 0.00420
O11 0.00423 0.00076 0.00135
O12 0.00042 0.00185 0.00288
O13 -0.00892 -0.02365 -0.02636
O14 0.26299 0.17652 0.14398
O15 0.00005 -0.00129 -0.00211
O16 -0.02487 -0.02286 0.02593
O17 0.00048 -0.00017 -0.00056
O18 -0.00506 0.02885 -0.00980
O19 -0.00112 0.00116 -0.00134
O20 -0.00366 -0.00015 0.00187
O21 -0.00129 -0.00149 0.00136
O22 -0.00010 -0.00262 -0.00285
O23 0.00024 0.00013 -0.00027
O24 -0.00431 -0.00314 0.01144
O25 0.00066 -0.00058 -0.00117
O26 0.00117 -0.00024 0.00022
O27 -0.00019 -0.00105 -0.00254
O28 0.00219 0.00218 -0.00168
O29 0.00916 -0.00230 -0.01179
O30 -0.00060 0.00016 -0.00140
O31 0.00300 -0.00341 0.00366
O32 -0.00170 0.00032 0.00009
O33 0.00268 0.00275 -0.00260
O34 0.00007 -0.00314 -0.00171
O35 0.00430 -0.00150 0.00168
O36 0.00021 -0.00035 -0.00134
K1 -0.00182 0.00153 -0.00163
V1 -0.00131 0.00411 -0.00054
V2 -0.00002 0.00098 0.00336
V3 0.00827 -0.00915 -0.00534
V4 -0.00011 -0.00289 -0.01151
V5 -0.22623 -0.08411 -0.07493
V6 0.00941 0.01844 -0.00885
V7 0.00077 0.00273 0.00312
V8 -0.00151 -0.00179 0.00309
V9 -0.00170 0.00043 0.00230
V10 0.00568 -0.00361 0.00934
V11 -0.01255 0.00460 0.00082
V12 -0.00580 0.00266 -0.00448
Ag1 0.00182 0.00164 0.00206
Ag2 -0.00285 0.00152 0.00150
Au1 0.00021 -0.00025 0.00058
Au2 -0.00046 0.00006 0.00068
Au3 -0.00030 -0.00062 -0.00107
Au4 -0.00025 -0.00020 0.00039
Au5 0.00069 -0.00069 -0.00004
Au6 0.00004 0.00039 0.00065
Au7 0.00105 -0.08170 -0.05429
Au8 0.00005 0.00132 0.00035
Au9 -0.00259 -0.00056 -0.00061

O14 moved by 0.00007 0.00542 0.01399; energy -190657.418602
O1 0.00071 0.00131 0.00148
O2 -0.00007 0.00065 0.00073
O3 -0.00057 0.00187 0.00017
O4 0.00002 -0.00035 0.00040
O5 0.00175 -0.00059 -0.00163
O6 -0.00142 0.00299 -0.00317
O7 -0.00428 0.00031 0.00246
O8 -0.00098 0.00043 0.00084
O9 -0.00116 0.00321 -0.00380
O10 0.00020 -0.00337 -0.00348
O11 -0.00075 -0.00111 0.00369
O12 0.00135 -0.00694 -0.00129
O13 0.02215 0.01143 0.01329
O14 -0.11902 -0.16952 -0.20096
O15 0.00061 -0.00010 0.00093
O16 0.00083 0.00906 -0.02426
O17 -0.00116 0.00036 0.00114
O18 0.00793 -0.01746 0.00765
O19 0.00075 -0.00073 0.00175
O20 0.00230 0.00012 -0.00082
O21 -0.00035 -0.00074 0.00063
O22 0.00004 0.00141 0.00125
O23 0.00071 0.00015 0.00028
O24 -0.00067 -0.00307 -0.00077
O25 0.00024 0.00055 0.00071
O26 0.00105 -0.00051 0.00043
O27 0.00047 0.00186 0.00240
O28 -0.00032 -0.00185 0.00222
O29 -0.00427 0.00819 0.00376
O30 0.00104 -0.00193 0.00184
O31 -0.00177 0.00270 -0.00289
O32 0.00162 -0.00077 -0.00042
O33 -0.00238 -0.00235 0.00312
O34 -0.00123 0.00141 0.00183
O35 -0.00218 0.00034 -0.00091
O36 -0.00038 0.00129 0.00121
K1 -0.00083 -0.00045 0.00062
V1 0.00023 -0.00284 -0.00041
V2 0.00006 -0.00046 -0.00307
V3 0.00592 0.00121 0.00511
V4 0.00251 0.00501 -0.00356
V5 0.09394 0.04923 0.07858
V6 -0.00422 -0.00869 0.00476
V7 0.00066 0.00004 -0.00214
V8 0.00080 0.00004 -0.00360
V9 -0.00053 0.00147 -0.00292
V10 -0.00571 0.00450 -0.00849
V11 0.01333 -0.00317 -0.00176
V12 0.00269 0.00104 0.00793
Ag1 -0.00126 -0.00062 -0.00082
Ag2 0.00005 -0.00138 -0.00143
Au1 -0.00024 -0.00032 -0.00087
Au2 -0.00006 -0.00083 -0.00082
Au3 0.00071 -0.00072 0.00183
Au4 0.00023 -0.00044 -0.00111
Au5 -0.00049 -0.00019 -0.00024
Au6 -0.00005 -0.00019 -0.00056
Au7 -0.01066 0.11798 0.12112
Au8 -0.00026 0.00030 0.00091
Au9 0.00235 0.00121 0.00114

O14 moved by -0.00007 -0.00542 -0.01399; energy -190657.418675
O1 0.00004 -0.00171 -0.00101
O2 0.00011 0.00043 -0.00009
O3 -0.00120 -0.00131 0.00013
O4 0.00020 0.00017 -0.00125
O5 -0.00338 0.00054 0.00067
O6 0.00047 -0.00180 0.00177
O7 0.00546 -0.00171 -0.00205
O8 0.00112 -0.00063 -0.00126
O9 -0.00057 -0.00487 0.00341
O10 -0.00043 0.00371 0.00497
O11 0.00241 0.00106 -0.00397
O12 -0.00205 0.00624 0.00029
O13 -0.02246 -0.01219 -0.01359
O14 0.11962 0.15875 0.19095
O15 -0.00004 -0.00117 -0.00131
O16 -0.00118 -0.01110 0.02561
O17 0.00089 -0.00036 -0.00084
O18 -0.00766 0.01669 -0.00681
O19 -0.00151 0.00165 -0.00203
O20 -0.00160 -0.00049 0.00098
O21 0.00170 0.00178 -0.00239
O22 0.00000 -0.00121 -0.00165
O23 0.00000 0.00000 -0.00048
O24 0.00036 0.00272 0.00164
O25 0.00051 -0.00040 -0.00142
O26 0.00056 -0.00004 -0.00023
O27 -0.00015 -0.00142 -0.00293
O28 0.00177 0.00208 -0.00141
O29 0.00372 -0.00735 -0.00364
O30 -0.00075 0.00024 -0.00164
O31 0.00207 -0.00193 0.00252
O32 -0.00094 0.00092 0.00019
O33 0.00261 0.00289 -0.00266
O34 0.00008 -0.00245 -0.00199
O35 0.00317 0.00014 0.00101
O36 0.00019 -0.00039 -0.00141
K1 -0.00116 0.00008 -0.00187
V1 -0.00021 0.00189 0.00081
V2 -0.00078 0.00102 0.00416
V3 -0.00131 0.00032 -0.00655
V4 -0.00572 -0.00362 0.00405
V5 -0.09490 -0.04820 -0.07912
V6 0.00539 0.01003 -0.00410
V7 -0.00105 -0.00045 0.00409
V8 -0.00104 -0.00196 0.00360
V9 -0.00089 0.00001 0.00255
V10 0.00481 -0.00344 0.00704
V11 -0.01250 0.00269 0.00294
V12 -0.00147 -0.00131 -0.00741
Ag1 0.00124 0.00128 0.00170
Ag2 -0.00170 0.00161 0.00094
Au1 0.00021 -0.00012 0.00078
Au2 0.00008 0.00128 0.00181
Au3 -0.00091 0.00054 -0.00192
Au4 -0.00021 -0.00011 0.00057
Au5 0.00057 -0.00042 0.00024
Au6 0.00014 0.00044 0.00087
Au7 0.01146 -0.10821 -0.11163
Au8 -0.00025 0.00050 -0.00025
Au9 -0.00293 -0.00133 -0.00141

O15 moved by 0.01500 0.00000 0.00001; energy -190657.420055
O1 0.00045 -0.00022 0.00016
O2 0.00045 0.00080 0.00067
O3 -0.00082 0.00028 0.00012
O4 0.00063 0.00034 -0.00107
O5 0.00033 0.00100 -0.00170
O6 -0.00028 0.00043 -0.00047
O7 0.00261 -0.00248 0.00110
O8 0.00064 -0.00071 -0.00071
O9 -0.00072 -0.00070 -0.00026
O10 -0.00013 0.00004 0.00058
O11 0.01389 0.00065 0.00119
O12 -0.00048 -0.00043 -0.00050
O13 0.00043 -0.00096 0.00056
O14 -0.00004 -0.00035 0.00014
O15 -0.05384 -0.02927 -0.03462
O16 -0.00076 -0.00167 0.00118
O17 0.00216 -0.00267 0.00204
O18 -0.00075 0.00538 0.00722
O19 -0.00016 0.00014 0.00013
O20 0.00018 -0.00020 0.00001
O21 0.00265 0.00194 -0.00301
O22 -0.00011 -0.00055 -0.00078
O23 0.00052 0.00000 -0.00018
O24 -0.00078 0.00066 0.00123
O25 0.00057 0.00076 -0.00093
O26 0.00143 0.00020 0.00018
O27 0.00009 -0.00023 -0.00072
O28 -0.00071 0.00365 0.00462
O29 -0.00028 0.00017 -0.00003
O30 -0.00007 -0.00061 -0.00019
O31 -0.00008 0.00061 -0.00032
O32 -0.00566 -0.01976 -0.01976
O33 -0.00026 -0.00013 0.00053
O34 -0.00062 -0.00057 -0.00032
O35 0.00015 -0.00070 -0.00075
O36 -0.00983 0.00187 0.00175
K1 -0.00105 -0.00063 -0.00087
V1 -0.00078 -0.00071 0.00039
V2 -0.00127 0.00080 0.00171
V3 -0.00011 0.00099 0.00022
V4 -0.00781 -0.00005 -0.00013
V5 -0.00068 0.00253 -0.00353
V6 0.00077 0.00118 0.00006
V7 -0.00326 0.00065 0.00192
V8 -0.00087 0.00034 0.00039
V9 -0.00121 -0.00148 0.00093
V10 0.04459 0.02867 0.02870
V11 0.00072 -0.00005 0.00075
V12 0.00148 -0.00006 0.00039
Ag1 0.00029 0.00023 0.00059
Ag2 -0.00076 0.00051 -0.00037
Au1 0.01824 0.00846 0.00748
Au2 0.00252 0.00055 0.00102
Au3 -0.00004 -0.00004 0.00001
Au4 0.00002 -0.00098 0.00001
Au5 0.00019 -0.00032 0.00002
Au6 0.00011 0.00034 0.00082
Au7 0.00018 0.00000 0.00023
Au8 -0.00165 0.00241 0.00232
Au9 -0.00034 -0.00004 -0.00013

O15 moved by -0.01500 0.00000 -0.00001; energy -190657.420044
O1 0.00029 -0.00019 0.00030
O2 -0.00044 0.00028 -0.00004
O3 -0.00095 0.00032 0.00022
O4 -0.00042 -0.00051 0.00019
O5 -0.00191 -0.00106 0.00073
O6 -0.00072 0.00081 -0.00100
O7 -0.00151 0.00107 -0.00056
O8 -0.00049 0.00051 0.00028
O9 -0.00101 -0.00098 -0.00015
O10 -0.00007 0.00033 0.00092
O11 -0.01188 -0.00066 -0.00133
O12 -0.00024 -0.00025 -0.00052
O13 -0.00004 0.00079 -0.00038
O14 -0.00095 -0.00041 -0.00054
O15 0.05498 0.02921 0.03544
O16 0.00051 -0.00006 -0.00031
O17 -0.00241 0.00269 -0.00174
O18 0.00077 -0.00587 -0.00645
O19 -0.00055 0.00073 -0.00033
O20 0.00057 -0.00020 0.00012
O21 -0.00129 -0.00087 0.00125
O22 0.00018 0.00079 0.00043
O23 0.00012 0.00012 -0.00006
O24 0.00050 -0.00100 -0.00040
O25 0.00018 -0.00057 0.00026
O26 0.00013 -0.00078 0.00002
O27 0.00023 0.00067 0.00017
O28 0.00191 -0.00367 -0.00347
O29 -0.00012 0.00004 -0.00015
O30 0.00039 -0.00112 0.00043
O31 0.00037 0.00017 -0.00004
O32 0.00684 0.02039 0.01998
O33 0.00056 0.00077 -0.00015
O34 -0.00052 -0.00048 0.00013
O35 0.00085 0.00116 0.00084
O36 0.00965 -0.00135 -0.00225
K1 -0.00091 0.00024 -0.00035
V1 0.00086 -0.00028 0.00005
V2 0.00053 -0.00022 -0.00063
V3 0.00464 0.00056 -0.00165
V4 0.00456 0.00145 0.00058
V5 0.00106 -0.00203 0.00234
V6 0.00032 -0.00001 0.00069
V7 0.00284 -0.00108 -0.00006
V8 0.00057 -0.00214 -0.00027
V9 -0.00010 0.00301 -0.00146
V10 -0.04673 -0.03043 -0.03303
V11 -0.00006 -0.00056 0.00046
V12 -0.00026 -0.00010 0.00012
Ag1 -0.00037 0.00045 0.00023
Ag2 -0.00087 -0.00028 -0.00013
Au1 -0.01796 -0.00758 -0.00635
Au2 -0.00250 -0.00015 -0.00007
Au3 -0.00015 -0.00014 -0.00010
Au4 0.00003 0.00039 -0.00050
Au5 -0.00011 -0.00028 0.00001
Au6 -0.00003 -0.00009 -0.00051
Au7 0.00030 0.00013 0.00054
Au8 0.00100 -0.00161 -0.00164
Au9 -0.00024 -0.00008 -0.00013

O15 moved by 0.00692 0.01331 0.00000; energy -190657.417876
O1 0.00038 0.00089 0.00175
O2 0.00167 0.00121 0.00190
O3 -0.00134 0.00124 0.00089
O4 -0.00009 -0.00019 0.00043
O5 0.00517 0.00149 -0.00565
O6 0.00043 -0.00042 0.00102
O7 0.00171 -0.00218 -0.00028
O8 -0.00191 0.00091 0.00066
O9 0.00097 0.00141 -0.00112
O10 -0.00078 -0.00252 -0.00084
O11 0.00467 -0.00251 -0.00175
O12 -0.00030 0.00052 0.00081
O13 -0.00075 -0.00233 -0.00415
O14 0.00059 -0.00015 0.00039
O15 -0.05020 -0.36219 -0.33140
O16 -0.00178 -0.00295 0.00239
O17 -0.00166 0.00024 -0.00353
O18 0.01830 -0.02477 0.01863
O19 -0.00261 0.00304 -0.00241
O20 -0.00028 -0.00001 0.00038
O21 0.00117 0.00059 -0.00304
O22 -0.00135 0.00059 -0.00252
O23 0.00301 0.00171 0.00098
O24 -0.00187 -0.00209 -0.00164
O25 0.00124 -0.00125 -0.00355
O26 0.00443 0.00193 0.00046
O27 0.00003 0.00059 0.00025
O28 0.01579 0.02784 -0.00763
O29 -0.00083 0.00031 0.00045
O30 -0.00204 0.00275 -0.00317
O31 0.00119 -0.00045 0.00159
O32 -0.03183 -0.00370 -0.00245
O33 -0.00185 -0.00198 0.00258
O34 -0.00055 0.00000 0.00055
O35 0.00168 0.00101 0.00075
O36 -0.00856 0.00346 0.01589
K1 -0.00237 -0.00127 -0.00146
V1 -0.00178 -0.00077 -0.00229
V2 0.00184 -0.00243 0.00100
V3 -0.00403 0.00277 0.00420
V4 -0.00083 0.00554 0.00502
V5 -0.00409 0.01160 -0.00164
V6 0.00201 0.00137 -0.00197
V7 0.00108 -0.00142 0.00458
V8 0.00275 -0.00748 -0.00484
V9 -0.00950 -0.00642 0.01277
V10 0.04287 0.26369 0.23513
V11 0.00128 0.00102 -0.00214
V12 -0.00261 -0.00177 -0.00141
Ag1 0.00047 -0.00191 0.00181
Ag2 -0.00009 -0.00164 0.00072
Au1 0.02185 0.09622 0.07061
Au2 -0.00039 0.00105 0.00150
Au3 0.00016 0.00012 -0.00078
Au4 -0.00037 0.00000 0.00086
Au5 -0.00017 -0.00063 -0.00048
Au6 -0.00061 0.00012 0.00135
Au7 0.00033 0.00008 0.00012
Au8 0.00082 0.00002 0.00026
Au9 -0.00045 0.00006 -0.00055

O15 moved by -0.00692 -0.01331 0.00000; energy -190657.417907
O1 0.00036 -0.00127 -0.00126
O2 -0.00162 -0.00012 -0.00125
O3 -0.00044 -0.00063 -0.00054
O4 0.00029 0.00001 -0.00127
O5 -0.00675 -0.00160 0.00470
O6 -0.00140 0.00162 -0.00244
O7 -0.00066 0.00081 0.00074
O8 0.00203 -0.00111 -0.00107
O9 -0.00267 -0.00305 0.00070
O10 0.00056 0.00284 0.00232
O11 -0.00311 0.00240 0.00150
O12 -0.00041 -0.00116 -0.00179
O13 0.00111 0.00206 0.00417
O14 -0.00151 -0.00059 -0.00077
O15 0.05133 0.35640 0.32397
O16 0.00147 0.00115 -0.00144
O17 0.00149 -0.00030 0.00384
O18 -0.01753 0.02326 -0.01737
O19 0.00195 -0.00224 0.00227
O20 0.00102 -0.00039 -0.00024
O21 0.00020 0.00046 0.00124
O22 0.00139 -0.00038 0.00211
O23 -0.00236 -0.00158 -0.00120
O24 0.00154 0.00166 0.00238
O25 -0.00051 0.00133 0.00283
O26 -0.00277 -0.00246 -0.00026
O27 0.00028 -0.00015 -0.00078
O28 -0.01416 -0.02704 0.00865
O29 0.00041 -0.00009 -0.00061
O30 0.00231 -0.00440 0.00334
O31 -0.00087 0.00121 -0.00190
O32 0.03172 0.00374 0.00205
O33 0.00213 0.00260 -0.00218
O34 -0.00059 -0.00104 -0.00072
O35 -0.00066 -0.00053 -0.00063
O36 0.00839 -0.00304 -0.01675
K1 0.00037 0.00086 0.00022
V1 0.00182 -0.00023 0.00266
V2 -0.00251 0.00294 0.00007
V3 0.00855 -0.00120 -0.00551
V4 -0.00223 -0.00402 -0.00435
V5 0.00428 -0.01073 0.00043
V6 -0.00088 -0.00016 0.00264
V7 -0.00162 0.00109 -0.00265
V8 -0.00306 0.00566 0.00484
V9 0.00798 0.00794 -0.01289
V10 -0.04415 -0.25292 -0.22327
V11 -0.00060 -0.00162 0.00328
V12 0.00375 0.00157 0.00186
Ag1 -0.00052 0.00253 -0.00094
Ag2 -0.00152 0.00182 -0.00119
Au1 -0.02161 -0.10108 -0.07695
Au2 0.00036 -0.00063 -0.00053
Au3 -0.00035 -0.00029 0.00067
Au4 0.00041 -0.00063 -0.00139
Au5 0.00025 0.00003 0.00050
Au6 0.00071 0.00013 -0.00108
Au7 0.00015 0.00005 0.00063
Au8 -0.00140 0.00069 0.00034
Au9 -0.00013 -0.00018 0.00027

O15 moved by 0.00007 0.00542 0.01399; energy -190657.415585
O1 0.00024 0.00196 0.00300
O2 0.00345 0.00228 0.00360
O3 -0.00163 0.00175 0.00168
O4 -0.00054 -0.00049 0.00116
O5 0.00128 -0.00115 -0.00326
O6 0.00150 -0.00155 0.00298
O7 -0.00099 -0.00004 -0.00285
O8 -0.00302 0.00152 0.00138
O9 0.00059 0.00100 -0.00021
O10 -0.00103 -0.00255 0.00001
O11 -0.00265 -0.00317 -0.00443
O12 -0.00018 0.00145 0.00237
O13 -0.00029 -0.00390 -0.00551
O14 0.00232 0.00047 0.00081
O15 -0.04357 -0.47683 -0.51456
O16 -0.00306 -0.00473 0.00436
O17 0.00578 -0.00645 -0.00046
O18 0.02898 -0.02264 0.03495
O19 -0.00085 0.00139 -0.00062
O20 -0.00068 0.00014 0.00106
O21 0.00194 0.00212 -0.00462
O22 -0.00214 -0.00083 -0.00505
O23 0.00366 0.00213 0.00174
O24 -0.00222 -0.00364 -0.00388
O25 0.00049 -0.00395 -0.00407
O26 0.00422 0.00206 -0.00014
O27 -0.00002 0.00050 0.00088
O28 0.02611 0.03302 -0.03122
O29 -0.00139 0.00054 0.00100
O30 -0.00288 0.00389 -0.00456
O31 0.00216 -0.00133 0.00318
O32 -0.04385 0.01081 0.01080
O33 -0.00269 -0.00282 0.00407
O34 -0.00065 0.00065 0.00176
O35 0.00285 0.00171 0.00244
O36 -0.00612 0.00817 0.00666
K1 -0.00299 -0.00149 -0.00133
V1 -0.00373 -0.00152 -0.00480
V2 0.00336 -0.00331 0.00039
V3 0.00128 0.00258 0.00354
V4 0.00393 0.00588 0.01082
V5 -0.01057 0.01858 -0.00553
V6 0.00286 0.00238 -0.00484
V7 -0.00533 0.00056 0.00761
V8 0.00280 -0.00723 -0.00823
V9 -0.00954 -0.00378 0.01796
V10 0.03574 0.33467 0.36825
V11 0.00175 0.00109 -0.00493
V12 -0.00482 -0.00231 -0.00411
Ag1 0.00075 -0.00168 0.00345
Ag2 0.00000 -0.00210 0.00205
Au1 0.01940 0.11855 0.11876
Au2 -0.00211 0.00126 0.00150
Au3 0.00018 0.00037 -0.00160
Au4 0.00049 -0.00198 0.00225
Au5 -0.00034 -0.00090 -0.00081
Au6 -0.00069 -0.00055 0.00025
Au7 0.00036 -0.00011 -0.00021
Au8 0.00236 -0.00026 -0.00347
Au9 -0.00027 -0.00021 -0.00144

O15 moved by -0.00007 -0.00542 -0.01399; energy -190657.415681
O1 0.00049 -0.00233 -0.00248
O2 -0.00338 -0.00117 -0.00294
O3 -0.00016 -0.00113 -0.00133
O4 0.00074 0.00032 -0.00200
O5 -0.00272 0.00113 0.00216
O6 -0.00245 0.00274 -0.00436
O7 0.00209 -0.00134 0.00326
O8 0.00312 -0.00171 -0.00178
O9 -0.00224 -0.00258 -0.00025
O10 0.00079 0.00280 0.00143
O11 0.00398 0.00305 0.00414
O12 -0.00053 -0.00207 -0.00331
O13 0.00059 0.00356 0.00535
O14 -0.00317 -0.00119 -0.00117
O15 0.04290 0.46106 0.50177
O16 0.00272 0.00287 -0.00338
O17 -0.00590 0.00634 0.00082
O18 -0.02768 0.02088 -0.03294
O19 0.00022 -0.00059 0.00050
O20 0.00140 -0.00053 -0.00091
O21 -0.00058 -0.00112 0.00282
O22 0.00217 0.00100 0.00458
O23 -0.00303 -0.00201 -0.00198
O24 0.00188 0.00315 0.00454
O25 0.00026 0.00393 0.00323
O26 -0.00246 -0.00254 0.00040
O27 0.00032 -0.00006 -0.00141
O28 -0.02368 -0.03163 0.03063
O29 0.00097 -0.00032 -0.00116
O30 0.00307 -0.00544 0.00463
O31 -0.00183 0.00208 -0.00347
O32 0.04279 -0.01047 -0.01078
O33 0.00297 0.00345 -0.00368
O34 -0.00048 -0.00166 -0.00191
O35 -0.00179 -0.00118 -0.00226
O36 0.00582 -0.00820 -0.00742
K1 0.00094 0.00104 0.00008
V1 0.00372 0.00051 0.00511
V2 -0.00396 0.00376 0.00072
V3 0.00306 -0.00099 -0.00467
V4 -0.00692 -0.00421 -0.01000
V5 0.01055 -0.01731 0.00440
V6 -0.00170 -0.00113 0.00548
V7 0.00472 -0.00079 -0.00565
V8 -0.00311 0.00537 0.00821
V9 0.00781 0.00522 -0.01778
V10 -0.03354 -0.30646 -0.34511
V11 -0.00108 -0.00170 0.00604
V12 0.00587 0.00206 0.00455
Ag1 -0.00080 0.00226 -0.00261
Ag2 -0.00160 0.00223 -0.00250
Au1 -0.02069 -0.13132 -0.13062
Au2 0.00210 -0.00084 -0.00053
Au3 -0.00037 -0.00055 0.00149
Au4 -0.00044 0.00137 -0.00279
Au5 0.00042 0.00030 0.00083
Au6 0.00079 0.00082 0.00004
Au7 0.00012 0.00024 0.00096
Au8 -0.00284 0.00092 0.00390
Au9 -0.00030 0.00010 0.00115

O16 moved by 0.01500 0.00000 0.00001; energy -190657.419216
O1 -0.00045 0.00298 0.00230
O2 -0.00359 -0.00055 -0.00118
O3 -0.00428 0.01883 0.02090
O4 0.00312 0.00324 -0.00463
O5 0.00248 -0.00137 0.00358
O6 -0.02170 0.01159 -0.02534
O7 0.00346 -0.00284 0.00169
O8 0.00124 -0.00058 -0.00119
O9 0.00160 -0.00126 0.00104
O10 0.00224 -0.00056 0.00276
O11 0.00255 0.00084 -0.00168
O12 0.00162 -0.00065 0.00119
O13 -0.00104 -0.02238 -0.02261
O14 0.02482 0.01439 -0.00509
O15 -0.00035 -0.00214 -0.00271
O16 -0.16558 -0.13263 0.14792
O17 0.00083 -0.00033 -0.00079
O18 -0.02279 0.01901 -0.00917
O19 -0.00217 0.00215 -0.00285
O20 0.02434 0.00654 -0.01187
O21 0.00129 0.00133 -0.00218
O22 0.00015 -0.00222 -0.00267
O23 -0.00200 -0.00169 -0.00201
O24 0.00016 0.00115 -0.00020
O25 0.00064 -0.00071 -0.00202
O26 0.00081 0.00015 -0.00008
O27 0.00063 -0.00006 -0.00060
O28 0.00271 0.00310 -0.00175
O29 -0.00045 0.00301 0.00074
O30 -0.00054 0.00021 -0.00165
O31 0.00261 0.00038 0.00106
O32 -0.00231 0.00079 0.00032
O33 -0.00039 0.00008 0.00070
O34 -0.00012 0.00159 -0.00010
O35 0.00419 -0.00500 0.00135
O36 0.00019 -0.00082 -0.00188
K1 -0.00332 -0.00288 -0.00272
V1 0.00967 -0.01369 0.00909
V2 -0.00283 -0.00192 0.00396
V3 -0.00680 0.00402 -0.00484
V4 -0.00465 0.00035 0.00297
V5 0.09258 0.04784 -0.08752
V6 0.06072 0.05343 -0.02331
V7 -0.00041 0.00013 0.00520
V8 0.00362 0.00045 0.00317
V9 -0.00155 -0.00008 0.00325
V10 0.00757 -0.00508 0.01076
V11 0.00051 -0.00452 -0.00051
V12 -0.00768 0.00184 -0.00393
Ag1 0.00198 0.00129 0.00044
Ag2 -0.00301 0.00202 0.00152
Au1 0.00013 0.00007 0.00107
Au2 -0.00004 0.00078 0.00155
Au3 -0.00097 -0.00011 -0.00082
Au4 0.00018 0.00028 0.00043
Au5 0.00040 0.00216 0.00109
Au6 -0.00021 0.00007 0.00128
Au7 -0.00050 -0.00294 -0.00289
Au8 0.00155 0.00065 0.00000
Au9 -0.00081 0.00022 -0.00056

O16 moved by -0.01500 0.00000 -0.00001; energy -190657.419224
O1 0.00120 -0.00341 -0.00184
O2 0.00364 0.00163 0.00182
O3 0.00260 -0.01840 -0.02084
O4 -0.00291 -0.00343 0.00378
O5 -0.00405 0.00131 -0.00458
O6 0.02088 -0.01030 0.02403
O7 -0.00234 0.00143 -0.00119
O8 -0.00110 0.00038 0.00077
O9 -0.00333 -0.00041 -0.00143
O10 -0.00246 0.00091 -0.00126
O11 -0.00092 -0.00090 0.00144
O12 -0.00235 -0.00001 -0.00219
O13 0.00130 0.02180 0.02247
O14 -0.02525 -0.01467 0.00428
O15 0.00092 0.00087 0.00232
O16 0.16450 0.13105 -0.14385
O17 -0.00109 0.00032 0.00109
O18 0.02283 -0.01970 0.01013
O19 0.00140 -0.00122 0.00256
O20 -0.02402 -0.00736 0.01241
O21 0.00008 -0.00027 0.00040
O22 -0.00010 0.00242 0.00227
O23 0.00271 0.00184 0.00181
O24 -0.00044 -0.00154 0.00097
O25 0.00011 0.00085 0.00130
O26 0.00079 -0.00070 0.00028
O27 -0.00031 0.00050 0.00005
O28 -0.00126 -0.00289 0.00256
O29 0.00003 -0.00279 -0.00089
O30 0.00084 -0.00191 0.00185
O31 -0.00231 0.00038 -0.00139
O32 0.00300 -0.00065 -0.00056
O33 0.00063 0.00049 -0.00025
O34 -0.00102 -0.00265 -0.00007
O35 -0.00324 0.00543 -0.00126
O36 -0.00039 0.00172 0.00168
K1 0.00136 0.00248 0.00150
V1 -0.00962 0.01275 -0.00867
V2 0.00212 0.00247 -0.00287
V3 0.01129 -0.00244 0.00347
V4 0.00145 0.00111 -0.00238
V5 -0.09112 -0.04507 0.08257
V6 -0.05993 -0.05416 0.02501
V7 0.00002 -0.00057 -0.00324
V8 -0.00387 -0.00236 -0.00315
V9 0.00013 0.00156 -0.00362
V10 -0.00846 0.00614 -0.01219
V11 0.00021 0.00400 0.00165
V12 0.00892 -0.00201 0.00440
Ag1 -0.00200 -0.00064 0.00044
Ag2 0.00137 -0.00179 -0.00200
Au1 -0.00016 -0.00050 -0.00116
Au2 0.00006 -0.00033 -0.00055
Au3 0.00080 -0.00007 0.00071
Au4 -0.00015 -0.00084 -0.00096
Au5 -0.00035 -0.00285 -0.00115
Au6 0.00031 0.00018 -0.00098
Au7 0.00099 0.00297 0.00358
Au8 -0.00208 0.00014 0.00065
Au9 0.00021 -0.00035 0.00029

O16 moved by 0.00692 0.01331 0.00000; energy -190657.417874
O1 -0.00100 0.00569 0.00384
O2 -0.00610 -0.00137 -0.00275
O3 -0.00104 0.03561 0.03116
O4 0.00537 0.00590 -0.00795
O5 0.00041 -0.00275 0.00390
O6 -0.03091 0.02579 -0.04496
O7 0.00396 -0.00297 0.00147
O8 0.00206 -0.00088 -0.00179
O9 0.00049 -0.00377 0.00475
O10 0.00178 -0.00155 0.00349
O11 0.00347 0.00088 -0.00248
O12 0.00264 -0.00218 0.00058
O13 -0.00456 -0.04141 -0.02294
O14 0.03536 0.01566 0.00344
O15 -0.00072 -0.00301 -0.00431
O16 -0.19101 -0.28532 0.18862
O17 0.00135 -0.00053 -0.00145
O18 -0.02256 0.03322 -0.02925
O19 -0.00291 0.00284 -0.00405
O20 0.04408 -0.00990 -0.01425
O21 0.00175 0.00199 -0.00306
O22 0.00011 -0.00309 -0.00362
O23 -0.00322 -0.00235 -0.00299
O24 0.00023 0.00215 -0.00011
O25 0.00078 -0.00119 -0.00287
O26 0.00082 0.00025 -0.00023
O27 0.00075 0.00001 -0.00062
O28 0.00415 0.00575 -0.00346
O29 -0.00057 0.00488 0.00099
O30 -0.00121 0.00113 -0.00294
O31 0.00175 0.00288 -0.00028
O32 -0.00506 0.00270 0.00175
O33 -0.00024 0.00090 0.00097
O34 0.00010 0.00261 -0.00028
O35 -0.00706 0.00146 0.00231
O36 0.00025 -0.00117 -0.00268
K1 -0.00481 -0.00445 -0.00417
V1 0.01708 -0.02464 0.01688
V2 -0.00447 -0.00382 0.00644
V3 -0.00545 0.00730 -0.00651
V4 -0.00569 -0.00071 0.00434
V5 0.06869 0.07860 -0.08241
V6 0.08599 0.17048 -0.05922
V7 -0.00082 0.00011 0.00730
V8 0.00544 0.00090 0.00429
V9 -0.00205 -0.00082 0.00564
V10 0.01543 -0.01150 0.01909
V11 0.00093 -0.00864 0.00037
V12 -0.00258 0.00341 -0.00495
Ag1 0.00227 0.00212 0.00004
Ag2 -0.00378 0.00275 0.00187
Au1 0.00023 0.00028 0.00170
Au2 -0.00012 0.00120 0.00198
Au3 -0.00082 0.00039 -0.00065
Au4 0.00033 0.00071 0.00116
Au5 -0.00060 0.00366 0.00369
Au6 -0.00025 0.00031 0.00173
Au7 -0.00032 -0.00387 -0.00323
Au8 0.00200 -0.00158 -0.00188
Au9 -0.00012 -0.00109 -0.00143

O16 moved by -0.00692 -0.01331 0.00000; energy -190657.417826
O1 0.00177 -0.00622 -0.00345
O2 0.00626 0.00249 0.00345
O3 -0.00077 -0.03642 -0.03199
O4 -0.00523 -0.00617 0.00721
O5 -0.00186 0.00273 -0.00487
O6 0.03071 -0.02487 0.04449
O7 -0.00284 0.00155 -0.00095
O8 -0.00194 0.00069 0.00139
O9 -0.00224 0.00213 -0.00520
O10 -0.00196 0.00190 -0.00203
O11 -0.00187 -0.00097 0.00227
O12 -0.00342 0.00155 -0.00159
O13 0.00458 0.04022 0.02296
O14 -0.03597 -0.01623 -0.00404
O15 0.00129 0.00174 0.00394
O16 0.19544 0.29764 -0.18880
O17 -0.00162 0.00053 0.00175
O18 0.02287 -0.03409 0.03010
O19 0.00217 -0.00194 0.00379
O20 -0.04480 0.01007 0.01496
O21 -0.00039 -0.00095 0.00130
O22 -0.00005 0.00332 0.00325
O23 0.00398 0.00255 0.00284
O24 -0.00052 -0.00258 0.00087
O25 -0.00003 0.00135 0.00217
O26 0.00080 -0.00079 0.00044
O27 -0.00044 0.00042 0.00007
O28 -0.00273 -0.00557 0.00430
O29 0.00013 -0.00472 -0.00114
O30 0.00152 -0.00285 0.00316
O31 -0.00151 -0.00212 -0.00008
O32 0.00575 -0.00255 -0.00197
O33 0.00048 -0.00036 -0.00054
O34 -0.00125 -0.00370 0.00011
O35 0.00797 -0.00086 -0.00223
O36 -0.00045 0.00209 0.00250
K1 0.00291 0.00410 0.00301
V1 -0.01733 0.02407 -0.01670
V2 0.00380 0.00444 -0.00541
V3 0.00988 -0.00575 0.00521
V4 0.00252 0.00222 -0.00377
V5 -0.06454 -0.07471 0.07475
V6 -0.09268 -0.18505 0.06775
V7 0.00044 -0.00054 -0.00540
V8 -0.00575 -0.00282 -0.00430
V9 0.00063 0.00231 -0.00605
V10 -0.01635 0.01266 -0.02069
V11 -0.00018 0.00822 0.00078
V12 0.00400 -0.00365 0.00551
Ag1 -0.00229 -0.00150 0.00087
Ag2 0.00214 -0.00253 -0.00236
Au1 -0.00026 -0.00072 -0.00180
Au2 0.00014 -0.00076 -0.00099
Au3 0.00065 -0.00055 0.00055
Au4 -0.00031 -0.00129 -0.00172
Au5 0.00062 -0.00447 -0.00392
Au6 0.00035 -0.00006 -0.00144
Au7 0.00090 0.00397 0.00395
Au8 -0.00262 0.00237 0.00253
Au9 -0.00050 0.00100 0.00120

O16 moved by 0.00007 0.00542 0.01399; energy -190657.419211
O1 0.00096 -0.00213 -0.00110
O2 0.00275 0.00172 0.00176
O3 0.00553 -0.00162 -0.02034
O4 -0.00216 -0.00258 0.00287
O5 0.00433 -0.00001 -0.00075
O6 0.00371 -0.01583 0.01297
O7 -0.00038 -0.00044 0.00036
O8 -0.00107 0.00038 0.00074
O9 -0.00071 0.00124 -0.00322
O10 -0.00167 -0.00087 -0.00198
O11 -0.00052 -0.00077 0.00121
O12 -0.00102 -0.00074 -0.00251
O13 -0.00839 0.00840 0.02603
O14 -0.02266 -0.00627 -0.01858
O15 0.00068 0.00033 0.00181
O16 0.08482 0.02907 -0.18952
O17 -0.00105 0.00029 0.00108
O18 0.01390 -0.01810 0.01032
O19 0.00133 -0.00116 0.00275
O20 -0.00976 -0.00282 0.00286
O21 -0.00015 -0.00056 0.00065
O22 -0.00010 0.00209 0.00200
O23 0.00224 0.00133 0.00140
O24 -0.00035 -0.00105 0.00069
O25 0.00014 0.00085 0.00125
O26 0.00103 -0.00048 0.00059
O27 -0.00018 0.00081 0.00043
O28 -0.00087 -0.00252 0.00243
O29 0.00015 -0.00176 -0.00086
O30 0.00095 -0.00196 0.00194
O31 -0.00108 0.00035 -0.00095
O32 0.00234 -0.00101 -0.00067
O33 0.00043 0.00117 0.00054
O34 -0.00075 -0.00147 0.00020
O35 -0.00007 0.00127 -0.00204
O36 -0.00047 0.00184 0.00175
K1 0.00019 0.00106 0.00087
V1 -0.00722 0.00817 -0.00695
V2 0.00157 0.00160 -0.00291
V3 0.00182 0.00110 0.00363
V4 0.00029 0.00188 -0.00212
V5 -0.07173 -0.04709 0.16563
V6 0.01155 0.04191 0.02236
V7 0.00009 -0.00022 -0.00324
V8 -0.00237 -0.00229 -0.00406
V9 -0.00030 0.00137 -0.00366
V10 -0.00685 0.00601 -0.01048
V11 -0.00051 0.00096 0.00121
V12 0.00261 -0.00068 0.00545
Ag1 -0.00132 -0.00102 -0.00162
Ag2 0.00081 -0.00157 -0.00165
Au1 -0.00015 -0.00048 -0.00115
Au2 0.00012 -0.00029 -0.00052
Au3 -0.00009 -0.00027 -0.00026
Au4 -0.00010 -0.00070 -0.00125
Au5 -0.00093 -0.00059 0.00083
Au6 0.00028 0.00026 -0.00089
Au7 0.00137 0.00311 0.00262
Au8 -0.00085 0.00066 0.00123
Au9 -0.00015 0.00010 0.00082

O16 moved by -0.00007 -0.00542 -0.01399; energy -190657.419194
O1 -0.00022 0.00175 0.00158
O2 -0.00275 -0.00064 -0.00114
O3 -0.00729 0.00224 0.02068
O4 0.00241 0.00244 -0.00377
O5 -0.00593 -0.00007 -0.00021
O6 -0.00490 0.01704 -0.01463
O7 0.00151 -0.00098 0.00016
O8 0.00121 -0.00058 -0.00117
O9 -0.00100 -0.00293 0.00285
O10 0.00148 0.00120 0.00350
O11 0.00218 0.00072 -0.00146
O12 0.00032 0.00003 0.00150
O13 0.00916 -0.00879 -0.02683
O14 0.02212 0.00555 0.01868
O15 -0.00012 -0.00159 -0.00220
O16 -0.09055 -0.03668 0.19570
O17 0.00080 -0.00029 -0.00079
O18 -0.01385 0.01747 -0.00951
O19 -0.00211 0.00209 -0.00305
O20 0.01076 0.00229 -0.00287
O21 0.00152 0.00162 -0.00243
O22 0.00016 -0.00189 -0.00241
O23 -0.00155 -0.00119 -0.00162
O24 0.00006 0.00069 0.00010
O25 0.00062 -0.00071 -0.00197
O26 0.00058 -0.00007 -0.00039
O27 0.00050 -0.00037 -0.00097
O28 0.00233 0.00275 -0.00163
O29 -0.00057 0.00202 0.00071
O30 -0.00066 0.00028 -0.00176
O31 0.00138 0.00044 0.00061
O32 -0.00167 0.00117 0.00045
O33 -0.00019 -0.00058 -0.00009
O34 -0.00038 0.00043 -0.00038
O35 0.00094 -0.00077 0.00216
O36 0.00028 -0.00095 -0.00196
K1 -0.00219 -0.00149 -0.00213
V1 0.00735 -0.00929 0.00746
V2 -0.00232 -0.00108 0.00403
V3 0.00263 0.00050 -0.00507
V4 -0.00351 -0.00043 0.00269
V5 0.07623 0.05211 -0.17183
V6 -0.00985 -0.03911 -0.02125
V7 -0.00049 -0.00020 0.00522
V8 0.00216 0.00037 0.00408
V9 -0.00112 0.00011 0.00331
V10 0.00602 -0.00500 0.00911
V11 0.00120 -0.00159 -0.00004
V12 -0.00139 0.00054 -0.00498
Ag1 0.00131 0.00168 0.00250
Ag2 -0.00248 0.00182 0.00117
Au1 0.00012 0.00005 0.00107
Au2 -0.00010 0.00075 0.00153
Au3 -0.00009 0.00010 0.00016
Au4 0.00013 0.00015 0.00072
Au5 0.00101 0.00001 -0.00077
Au6 -0.00019 0.00000 0.00121
Au7 -0.00090 -0.00307 -0.00191
Au8 0.00034 0.00012 -0.00059
Au9 -0.00044 -0.00023 -0.00108

O17 moved by 0.01500 0.00000 0.00001; energy -190657.417455
O1 0.00044 -0.00127 -0.00077
O2 -0.01176 -0.00216 -0.00187
O3 -0.00087 -0.00024 -0.00082
O4 0.00021 0.00028 -0.00007
O5 -0.00188 0.00055 0.00023
O6 -0.00213 0.00255 -0.00330
O7 -0.00271 0.00443 -0.00375
O8 -0.00474 0.00110 0.00158
O9 0.00019 0.00055 -0.00214
O10 -0.00047 -0.00067 -0.00051
O11 0.00569 0.00151 0.00101
O12 -0.00007 -0.00175 -0.00272
O13 0.00033 -0.00342 -0.00323
O14 -0.00125 -0.00065 -0.00117
O15 0.00254 -0.00359 0.00717
O16 0.00081 0.00028 -0.00098
O17 -0.39600 0.08268 0.07667
O18 0.00226 -0.00258 0.00257
O19 0.02441 -0.02039 0.03653
O20 0.00050 -0.00015 -0.00025
O21 0.02421 0.03438 -0.02453
O22 -0.01445 -0.03687 -0.03455
O23 0.00383 0.00149 0.00155
O24 0.00003 -0.00191 -0.00272
O25 0.01310 0.00288 0.00253
O26 0.00867 0.00253 0.00405
O27 0.00203 0.00756 -0.00192
O28 0.00439 0.00005 0.00959
O29 -0.00061 0.00015 -0.00029
O30 0.00361 0.00550 0.00123
O31 0.00013 0.00028 -0.00046
O32 -0.00408 0.00107 0.00086
O33 -0.00276 -0.00396 0.00413
O34 -0.00033 -0.00201 -0.00147
O35 -0.00031 0.00001 -0.00067
O36 0.00161 -0.00448 -0.00169
K1 -0.00175 -0.00011 -0.00041
V1 0.00441 0.00017 0.00242
V2 0.00278 -0.00991 -0.00070
V3 0.00437 -0.00086 0.00346
V4 -0.01072 -0.00939 0.01748
V5 -0.00097 0.00334 0.00246
V6 0.00096 -0.00023 0.00318
V7 0.36149 -0.09008 -0.08270
V8 -0.01232 0.01545 -0.01192
V9 -0.02039 -0.01146 -0.01488
V10 0.00070 0.00258 -0.01337
V11 0.00218 0.00350 0.00065
V12 0.00063 0.00089 0.00339
Ag1 -0.00227 0.00267 0.00068
Ag2 0.00238 0.00135 0.00096
Au1 -0.00040 0.00211 -0.00021
Au2 -0.00031 -0.00029 -0.00038
Au3 -0.00041 -0.00002 0.00124
Au4 0.01453 0.02512 0.02553
Au5 -0.00058 -0.00049 -0.00001
Au6 0.00063 0.00101 0.00105
Au7 0.00040 0.00028 0.00121
Au8 0.00029 0.00057 0.00071
Au9 -0.00026 0.00006 0.00037

O17 moved by -0.01500 0.00000 -0.00001; energy -190657.417326
O1 0.00030 0.00091 0.00129
O2 0.01165 0.00320 0.00247
O3 -0.00090 0.00085 0.00119
O4 0.00004 -0.00041 -0.00082
O5 0.00031 -0.00061 -0.00122
O6 0.00120 -0.00137 0.00192
O7 0.00387 -0.00592 0.00431
O8 0.00494 -0.00134 -0.00203
O9 -0.00194 -0.00224 0.00178
O10 0.00027 0.00103 0.00203
O11 -0.00413 -0.00162 -0.00125
O12 -0.00065 0.00112 0.00177
O13 0.00001 0.00329 0.00342
O14 0.00032 -0.00010 0.00081
O15 -0.00202 0.00232 -0.00762
O16 -0.00111 -0.00207 0.00192
O17 0.42230 -0.09291 -0.08599
O18 -0.00198 0.00176 -0.00169
O19 -0.02556 0.02175 -0.03767
O20 0.00025 -0.00025 0.00040
O21 -0.02323 -0.03417 0.02328
O22 0.01530 0.03846 0.03540
O23 -0.00317 -0.00136 -0.00178
O24 -0.00033 0.00156 0.00357
O25 -0.01198 -0.00278 -0.00330
O26 -0.00712 -0.00307 -0.00383
O27 -0.00176 -0.00719 0.00135
O28 -0.00298 0.00011 -0.00867
O29 0.00020 0.00008 0.00013
O30 -0.00337 -0.00709 -0.00111
O31 0.00017 0.00049 0.00015
O32 0.00483 -0.00094 -0.00114
O33 0.00305 0.00461 -0.00375
O34 -0.00081 0.00098 0.00130
O35 0.00131 0.00045 0.00079
O36 -0.00184 0.00549 0.00153
K1 -0.00021 -0.00030 -0.00084
V1 -0.00460 -0.00128 -0.00213
V2 -0.00348 0.01058 0.00189
V3 0.00013 0.00244 -0.00492
V4 0.00767 0.01101 -0.01720
V5 0.00125 -0.00276 -0.00375
V6 0.00014 0.00145 -0.00255
V7 -0.39008 0.09883 0.09324
V8 0.01225 -0.01766 0.01211
V9 0.01900 0.01282 0.01440
V10 -0.00154 -0.00149 0.01205
V11 -0.00150 -0.00413 0.00050
V12 0.00054 -0.00109 -0.00300
Ag1 0.00230 -0.00215 0.00013
Ag2 -0.00411 -0.00122 -0.00154
Au1 0.00037 -0.00256 0.00011
Au2 0.00033 0.00076 0.00139
Au3 0.00022 -0.00016 -0.00134
Au4 -0.01313 -0.02520 -0.02565
Au5 0.00066 -0.00011 0.00003
Au6 -0.00057 -0.00072 -0.00070
Au7 0.00007 -0.00015 -0.00047
Au8 -0.00082 0.00023 -0.00006
Au9 -0.00031 -0.00019 -0.00065

O17 moved by 0.00692 0.01331 0.00000; energy -190657.419398
O1 0.00079 0.00028 0.00006
O2 -0.00233 -0.00155 0.00632
O3 -0.00085 0.00028 0.00008
O4 0.00255 0.00268 -0.00320
O5 -0.00101 0.00028 -0.00039
O6 -0.00035 0.00070 -0.00090
O7 -0.00019 0.00055 -0.00040
O8 -0.00122 0.00286 -0.00002
O9 -0.00064 -0.00049 -0.00040
O10 -0.00017 0.00009 0.00060
O11 0.00218 0.00055 0.00050
O12 -0.00039 -0.00057 -0.00061
O13 0.00009 -0.00068 -0.00056
O14 -0.00065 -0.00043 -0.00034
O15 -0.00103 -0.00049 -0.00341
O16 0.00002 -0.00072 0.00021
O17 -0.11222 -0.10078 -0.05497
O18 0.00027 -0.00094 0.00059
O19 -0.00086 -0.00206 0.00428
O20 0.00046 -0.00020 -0.00004
O21 0.01562 -0.00267 -0.00728
O22 -0.02243 -0.00767 -0.00685
O23 0.00106 0.00048 -0.00041
O24 -0.00004 -0.00057 -0.00023
O25 0.00596 -0.00133 -0.00077
O26 0.00313 0.00057 0.00165
O27 0.00289 0.00540 -0.00528
O28 0.00171 -0.00258 0.00661
O29 -0.00048 0.00039 -0.00023
O30 0.00559 0.00491 0.00096
O31 -0.00007 0.00045 -0.00011
O32 -0.00032 0.00035 -0.00019
O33 -0.00038 0.00029 0.00023
O34 -0.00083 -0.00025 -0.00015
O35 0.00021 0.00011 0.00004
O36 0.00005 0.00059 0.00019
K1 -0.00118 -0.00023 -0.00077
V1 -0.00631 -0.00326 0.00215
V2 -0.00331 -0.01153 0.00351
V3 0.00258 0.00023 -0.00001
V4 -0.00376 -0.00235 0.00370
V5 0.00007 0.00083 -0.00001
V6 0.00041 0.00058 0.00065
V7 0.11183 0.01777 -0.01301
V8 -0.00040 -0.00101 -0.00034
V9 -0.01295 -0.00105 -0.00773
V10 0.00158 0.00565 -0.00175
V11 0.00137 -0.00062 0.00085
V12 0.00093 0.00031 0.00046
Ag1 -0.00002 -0.00011 0.00029
Ag2 0.00012 -0.00015 -0.00100
Au1 -0.00057 0.00128 -0.00098
Au2 0.00034 -0.00059 -0.00029
Au3 -0.00041 0.00070 0.00216
Au4 0.01538 0.09398 0.07431
Au5 -0.00002 -0.00030 0.00012
Au6 -0.00160 0.00138 0.00143
Au7 0.00014 0.00015 0.00040
Au8 -0.00020 0.00052 0.00031
Au9 -0.00022 -0.00006 -0.00005

O17 moved by -0.00692 -0.01331 0.00000; energy -190657.419396
O1 -0.00005 -0.00072 0.00040
O2 0.00235 0.00245 -0.00604
O3 -0.00093 0.00033 0.00026
O4 -0.00230 -0.00283 0.00232
O5 -0.00058 -0.00034 -0.00059
O6 -0.00064 0.00053 -0.00055
O7 0.00130 -0.00196 0.00091
O8 0.00132 -0.00300 -0.00040
O9 -0.00109 -0.00118 0.00000
O10 -0.00005 0.00025 0.00089
O11 -0.00054 -0.00063 -0.00072
O12 -0.00033 -0.00009 -0.00039
O13 0.00026 0.00047 0.00067
O14 -0.00031 -0.00032 -0.00005
O15 0.00163 -0.00078 0.00308
O16 -0.00029 -0.00104 0.00069
O17 0.10911 0.10298 0.05995
O18 0.00003 0.00008 0.00031
O19 0.00026 0.00279 -0.00419
O20 0.00029 -0.00020 0.00018
O21 -0.01460 0.00378 0.00568
O22 0.02243 0.00786 0.00664
O23 -0.00032 -0.00031 0.00022
O24 -0.00025 0.00019 0.00103
O25 -0.00512 0.00145 0.00006
O26 -0.00148 -0.00111 -0.00142
O27 -0.00251 -0.00486 0.00458
O28 -0.00026 0.00273 -0.00570
O29 0.00005 -0.00017 0.00006
O30 -0.00510 -0.00639 -0.00073
O31 0.00039 0.00031 -0.00022
O32 0.00101 -0.00020 -0.00007
O33 0.00060 0.00025 0.00026
O34 -0.00032 -0.00081 -0.00004
O35 0.00077 0.00035 0.00006
O36 -0.00024 0.00028 -0.00040
K1 -0.00080 -0.00018 -0.00046
V1 0.00642 0.00228 -0.00175
V2 0.00254 0.01188 -0.00233
V3 0.00194 0.00133 -0.00137
V4 0.00057 0.00385 -0.00318
V5 0.00020 -0.00018 -0.00121
V6 0.00071 0.00061 0.00006
V7 -0.10996 -0.01726 0.01411
V8 0.00004 -0.00076 0.00023
V9 0.01133 0.00255 0.00724
V10 -0.00245 -0.00457 0.00027
V11 -0.00065 0.00008 0.00029
V12 0.00024 -0.00048 0.00002
Ag1 -0.00003 0.00075 0.00056
Ag2 -0.00175 0.00034 0.00048
Au1 0.00054 -0.00175 0.00090
Au2 -0.00031 0.00103 0.00127
Au3 0.00022 -0.00087 -0.00224
Au4 -0.01471 -0.09758 -0.07890
Au5 0.00010 -0.00031 -0.00011
Au6 0.00169 -0.00112 -0.00111
Au7 0.00034 -0.00002 0.00036
Au8 -0.00031 0.00029 0.00035
Au9 -0.00037 -0.00007 -0.00021

O17 moved by 0.00007 0.00542 0.01399; energy -190657.418789
O1 0.00095 0.00106 0.00158
O2 0.00371 0.00636 0.00091
O3 -0.00086 0.00092 0.00119
O4 0.00152 0.00115 -0.00233
O5 -0.00093 -0.00012 -0.00034
O6 0.00125 -0.00133 0.00188
O7 0.00202 -0.00358 0.00262
O8 0.00225 0.00003 -0.00118
O9 -0.00173 -0.00177 0.00171
O10 0.00002 0.00074 0.00201
O11 -0.00128 -0.00133 -0.00052
O12 -0.00063 0.00119 0.00196
O13 0.00013 0.00120 0.00150
O14 0.00042 -0.00004 0.00079
O15 0.00109 -0.00482 -0.00167
O16 -0.00113 -0.00225 0.00203
O17 0.10610 -0.15267 -0.17798
O18 0.00113 -0.00155 0.00179
O19 -0.00103 0.00626 -0.02402
O20 0.00019 -0.00024 0.00042
O21 -0.00963 -0.01706 0.00909
O22 -0.02210 0.01464 0.01178
O23 -0.00095 -0.00016 -0.00097
O24 -0.00036 0.00052 0.00144
O25 0.00012 -0.00325 -0.00440
O26 -0.00155 -0.00064 -0.00099
O27 -0.00132 -0.00611 -0.00157
O28 0.00581 0.00034 0.00482
O29 -0.00016 0.00025 0.00026
O30 0.00047 0.00287 -0.00316
O31 0.00027 0.00017 0.00075
O32 0.00207 -0.00065 0.00279
O33 0.00071 0.00206 -0.00119
O34 -0.00105 0.00072 0.00090
O35 0.00133 0.00063 0.00096
O36 -0.00071 0.00274 0.00018
K1 -0.00093 -0.00043 -0.00136
V1 -0.01086 -0.00262 -0.00215
V2 -0.00185 0.00110 0.00804
V3 0.00182 0.00172 -0.00384
V4 0.00382 0.00589 -0.00860
V5 -0.00053 0.00066 -0.00363
V6 0.00032 0.00151 -0.00260
V7 -0.08295 0.05091 0.06818
V8 0.00532 -0.00811 0.00454
V9 -0.00512 0.00115 0.00505
V10 -0.00436 0.00565 -0.00559
V11 0.00044 -0.00210 -0.00030
V12 0.00025 -0.00078 -0.00324
Ag1 0.00130 -0.00154 0.00006
Ag2 -0.00167 -0.00144 -0.00158
Au1 -0.00038 0.00137 0.00075
Au2 0.00027 0.00048 0.00108
Au3 -0.00072 -0.00057 0.00201
Au4 0.01243 0.10037 0.11071
Au5 0.00050 -0.00020 -0.00008
Au6 -0.00290 0.00151 0.00156
Au7 0.00004 -0.00006 -0.00049
Au8 -0.00020 -0.00043 -0.00084
Au9 -0.00019 -0.00029 -0.00075

O17 moved by -0.00007 -0.00542 -0.01399; energy -190657.418722
O1 -0.00023 -0.00150 -0.00114
O2 -0.00388 -0.00594 -0.00066
O3 -0.00091 -0.00032 -0.00085
O4 -0.00134 -0.00135 0.00152
O5 -0.00064 0.00006 -0.00066
O6 -0.00226 0.00260 -0.00338
O7 -0.00091 0.00217 -0.00213
O8 -0.00211 -0.00025 0.00077
O9 0.00000 0.00010 -0.00212
O10 -0.00024 -0.00040 -0.00052
O11 0.00289 0.00124 0.00028
O12 -0.00008 -0.00186 -0.00297
O13 0.00023 -0.00140 -0.00138
O14 -0.00137 -0.00071 -0.00118
O15 -0.00052 0.00356 0.00127
O16 0.00086 0.00050 -0.00113
O17 -0.10515 0.16225 0.18795
O18 -0.00083 0.00071 -0.00090
O19 0.00019 -0.00515 0.02332
O20 0.00055 -0.00015 -0.00028
O21 0.01096 0.01808 -0.01083
O22 0.02152 -0.01383 -0.01184
O23 0.00163 0.00030 0.00074
O24 0.00006 -0.00089 -0.00065
O25 0.00060 0.00340 0.00369
O26 0.00311 0.00007 0.00118
O27 0.00164 0.00659 0.00103
O28 -0.00426 -0.00012 -0.00389
O29 -0.00025 -0.00003 -0.00042
O30 -0.00020 -0.00457 0.00334
O31 0.00004 0.00060 -0.00109
O32 -0.00135 0.00077 -0.00300
O33 -0.00042 -0.00144 0.00159
O34 -0.00008 -0.00178 -0.00109
O35 -0.00034 -0.00017 -0.00086
O36 0.00050 -0.00179 -0.00034
K1 -0.00105 0.00003 0.00013
V1 0.01113 0.00161 0.00256
V2 0.00118 -0.00046 -0.00699
V3 0.00271 -0.00015 0.00248
V4 -0.00698 -0.00443 0.00915
V5 0.00080 -0.00003 0.00241
V6 0.00082 -0.00033 0.00334
V7 0.08201 -0.05177 -0.06702
V8 -0.00550 0.00604 -0.00448
V9 0.00378 0.00036 -0.00535
V10 0.00341 -0.00452 0.00414
V11 0.00022 0.00151 0.00147
V12 0.00092 0.00059 0.00372
Ag1 -0.00133 0.00215 0.00077
Ag2 0.00001 0.00164 0.00108
Au1 0.00034 -0.00182 -0.00086
Au2 -0.00025 -0.00003 -0.00009
Au3 0.00052 0.00039 -0.00212
Au4 -0.01248 -0.11012 -0.11982
Au5 -0.00042 -0.00041 0.00010
Au6 0.00301 -0.00125 -0.00125
Au7 0.00044 0.00019 0.00125
Au8 -0.00031 0.00123 0.00149
Au9 -0.00040 0.00017 0.00049

O18 moved by 0.01500 0.00000 0.00001; energy -190657.419175
O1 0.00082 -0.00013 0.00045
O2 0.00130 0.00108 0.00138
O3 -0.00039 -0.00225 -0.00200
O4 -0.00059 -0.00111 0.00111
O5 -0.00019 0.00196 -0.00175
O6 0.00250 -0.00258 0.00386
O7 0.00311 -0.00057 -0.00050
O8 -0.00013 -0.00064 -0.00015
O9 0.00045 -0.00143 -0.00119
O10 0.00229 0.00150 -0.00072
O11 0.00726 0.00079 -0.00793
O12 -0.00009 -0.00266 -0.00088
O13 -0.00092 -0.02013 -0.02328
O14 0.01894 -0.00474 0.00986
O15 -0.00046 0.01974 0.02206
O16 -0.02313 -0.01463 0.02090
O17 0.00199 -0.00097 0.00156
O18 -0.17097 0.12699 -0.13083
O19 -0.00023 0.00023 0.00064
O20 -0.00308 0.00019 0.00106
O21 0.00364 0.00238 -0.00223
O22 0.00082 -0.00184 -0.00030
O23 0.00171 0.00084 0.00093
O24 0.00250 0.00069 -0.00122
O25 -0.00047 0.00238 0.00270
O26 -0.00166 -0.00103 -0.00009
O27 0.00036 0.00099 0.00131
O28 -0.02257 -0.02368 0.01108
O29 -0.00273 0.00145 0.00191
O30 0.00264 -0.00413 0.00361
O31 -0.00107 0.00108 -0.00101
O32 0.02501 -0.01216 0.00314
O33 -0.00194 -0.00176 0.00294
O34 -0.00074 0.00045 0.00142
O35 -0.00014 -0.00290 -0.00132
O36 -0.00121 0.00253 0.00302
K1 0.00084 -0.00218 0.00152
V1 -0.00281 0.00168 -0.00310
V2 -0.00182 0.00144 -0.00353
V3 -0.00388 -0.00151 0.00204
V4 -0.01163 -0.00272 0.00337
V5 0.07140 -0.05443 0.02709
V6 0.00760 0.01440 -0.00635
V7 -0.00336 0.00051 -0.00105
V8 0.00092 -0.00281 -0.00511
V9 0.00663 0.00573 -0.01375
V10 0.08810 -0.03348 0.07672
V11 0.00503 -0.00119 -0.00228
V12 0.00286 0.00397 0.00207
Ag1 0.00178 0.00068 0.00264
Ag2 -0.00319 0.00405 0.00163
Au1 -0.00060 -0.00058 -0.00384
Au2 0.00110 0.00137 0.00149
Au3 -0.00035 0.00004 -0.00107
Au4 -0.00005 -0.00053 -0.00157
Au5 -0.00001 -0.00088 -0.00026
Au6 0.00025 -0.00028 -0.00092
Au7 0.00037 -0.00156 -0.00029
Au8 -0.00091 0.00213 0.00407
Au9 -0.00090 0.00014 0.00092

O18 moved by -0.01500 0.00000 -0.00001; energy -190657.419168
O1 -0.00008 -0.00029 0.00002
O2 -0.00127 -0.00001 -0.00074
O3 -0.00139 0.00282 0.00231
O4 0.00080 0.00093 -0.00198
O5 -0.00138 -0.00201 0.00077
O6 -0.00347 0.00379 -0.00529
O7 -0.00201 -0.00083 0.00100
O8 0.00027 0.00044 -0.00027
O9 -0.00216 -0.00025 0.00078
O10 -0.00249 -0.00114 0.00221
O11 -0.00567 -0.00086 0.00766
O12 -0.00062 0.00199 -0.00012
O13 0.00121 0.01965 0.02299
O14 -0.01952 0.00363 -0.00993
O15 0.00108 -0.02144 -0.02276
O16 0.02250 0.01286 -0.01975
O17 -0.00225 0.00096 -0.00127
O18 0.17189 -0.12683 0.13512
O19 -0.00053 0.00070 -0.00091
O20 0.00379 -0.00059 -0.00091
O21 -0.00230 -0.00134 0.00046
O22 -0.00077 0.00205 -0.00010
O23 -0.00100 -0.00069 -0.00114
O24 -0.00280 -0.00107 0.00201
O25 0.00123 -0.00225 -0.00342
O26 0.00329 0.00048 0.00030
O27 -0.00004 -0.00055 -0.00186
O28 0.02431 0.02408 -0.01016
O29 0.00231 -0.00124 -0.00207
O30 -0.00235 0.00244 -0.00342
O31 0.00138 -0.00034 0.00067
O32 -0.02477 0.01268 -0.00383
O33 0.00220 0.00234 -0.00250
O34 -0.00040 -0.00150 -0.00160
O35 0.00113 0.00336 0.00143
O36 0.00101 -0.00163 -0.00323
K1 -0.00275 0.00188 -0.00274
V1 0.00286 -0.00265 0.00351
V2 0.00111 -0.00090 0.00462
V3 0.00836 0.00308 -0.00341
V4 0.00852 0.00420 -0.00281
V5 -0.06984 0.05224 -0.02701
V6 -0.00644 -0.01310 0.00704
V7 0.00299 -0.00094 0.00302
V8 -0.00118 0.00088 0.00513
V9 -0.00807 -0.00425 0.01342
V10 -0.09088 0.03669 -0.08234
V11 -0.00434 0.00063 0.00345
V12 -0.00171 -0.00409 -0.00160
Ag1 -0.00180 -0.00002 -0.00178
Ag2 0.00154 -0.00382 -0.00211
Au1 0.00059 0.00020 0.00383
Au2 -0.00109 -0.00092 -0.00051
Au3 0.00016 -0.00022 0.00096
Au4 0.00008 -0.00003 0.00104
Au5 0.00009 0.00026 0.00027
Au6 -0.00016 0.00053 0.00123
Au7 0.00012 0.00161 0.00098
Au8 0.00039 -0.00141 -0.00348
Au9 0.00030 -0.00026 -0.00119

O18 moved by 0.00692 0.01331 0.00000; energy -190657.419618
O1 0.00025 -0.00007 0.00026
O2 -0.00079 0.00022 -0.00021
O3 -0.00057 0.00329 0.00279
O4 0.00081 0.00081 -0.00162
O5 0.00366 0.00113 -0.00038
O6 -0.00251 0.00301 -0.00404
O7 0.00171 -0.00351 0.00300
O8 0.00012 -0.00030 -0.00055
O9 -0.00075 0.00142 -0.00077
O10 -0.00004 -0.00029 0.00088
O11 0.00391 -0.00273 -0.00203
O12 -0.00052 0.00091 -0.00031
O13 -0.00375 0.01576 0.01199
O14 -0.01835 -0.01701 -0.00591
O15 0.00495 -0.01773 -0.00028
O16 0.00652 0.01736 -0.01663
O17 -0.00108 0.00004 -0.00045
O18 0.03171 -0.14224 0.03498
O19 -0.00064 0.00083 -0.00073
O20 0.00286 -0.00033 -0.00112
O21 0.00086 0.00122 -0.00182
O22 -0.00039 0.00156 0.00044
O23 -0.00034 -0.00032 -0.00072
O24 -0.00028 -0.00193 0.00029
O25 0.00070 -0.00115 -0.00201
O26 0.00208 0.00068 0.00032
O27 0.00011 -0.00023 -0.00101
O28 -0.00260 0.01121 -0.01775
O29 0.00119 -0.00037 -0.00139
O30 -0.00134 0.00138 -0.00218
O31 0.00022 0.00126 0.00130
O32 -0.00831 0.00144 0.00652
O33 0.00079 0.00087 -0.00065
O34 -0.00046 -0.00069 -0.00053
O35 0.00021 0.00191 0.00039
O36 0.00039 -0.00030 -0.00111
K1 -0.00460 -0.00372 -0.00310
V1 0.00167 -0.00227 0.00246
V2 0.00003 -0.00059 0.00308
V3 -0.00134 0.00086 -0.00253
V4 -0.00281 0.00405 -0.00040
V5 -0.02597 0.11097 -0.02864
V6 -0.00514 -0.01151 0.00561
V7 0.00042 -0.00186 0.00193
V8 -0.00006 -0.00032 0.00213
V9 -0.00533 -0.00342 0.00736
V10 0.02478 0.03597 0.00872
V11 -0.00222 0.00027 0.00064
V12 0.00048 -0.00393 -0.00011
Ag1 -0.00108 -0.00175 -0.00150
Ag2 0.00070 -0.00227 -0.00153
Au1 -0.00027 -0.00033 -0.00006
Au2 0.00040 0.00099 0.00095
Au3 -0.00006 0.00001 0.00036
Au4 0.00008 -0.00007 0.00024
Au5 0.00002 -0.00002 0.00058
Au6 -0.00003 0.00038 0.00070
Au7 0.00138 0.00031 0.00395
Au8 -0.00085 0.00053 -0.00003
Au9 -0.00056 0.00061 0.00023

O18 moved by -0.00692 -0.01331 0.00000; energy -190657.419625
O1 0.00050 -0.00033 0.00021
O2 0.00083 0.00086 0.00086
O3 -0.00120 -0.00270 -0.00246
O4 -0.00061 -0.00100 0.00078
O5 -0.00530 -0.00119 -0.00061
O6 0.00155 -0.00182 0.00265
O7 -0.00062 0.00215 -0.00253
O8 -0.00001 0.00011 0.00015
O9 -0.00097 -0.00308 0.00036
O10 -0.00016 0.00065 0.00060
O11 -0.00237 0.00265 0.00183
O12 -0.00020 -0.00159 -0.00070
O13 0.00430 -0.01632 -0.01205
O14 0.01773 0.01665 0.00565
O15 -0.00434 0.01652 -0.00009
O16 -0.00681 -0.01944 0.01784
O17 0.00082 -0.00005 0.00076
O18 -0.03552 0.14398 -0.03692
O19 -0.00012 0.00008 0.00047
O20 -0.00216 -0.00005 0.00128
O21 0.00051 -0.00018 0.00005
O22 0.00045 -0.00136 -0.00083
O23 0.00107 0.00049 0.00053
O24 0.00002 0.00152 0.00045
O25 0.00005 0.00131 0.00131
O26 -0.00048 -0.00123 -0.00012
O27 0.00021 0.00069 0.00048
O28 0.00376 -0.01104 0.01836
O29 -0.00164 0.00060 0.00125
O30 0.00165 -0.00308 0.00239
O31 0.00008 -0.00049 -0.00162
O32 0.00926 -0.00135 -0.00687
O33 -0.00057 -0.00031 0.00113
O34 -0.00068 -0.00035 0.00037
O35 0.00076 -0.00149 -0.00030
O36 -0.00060 0.00122 0.00094
K1 0.00271 0.00347 0.00188
V1 -0.00164 0.00133 -0.00209
V2 -0.00074 0.00113 -0.00203
V3 0.00587 0.00065 0.00119
V4 -0.00036 -0.00258 0.00102
V5 0.02862 -0.11269 0.02859
V6 0.00634 0.01283 -0.00500
V7 -0.00083 0.00145 -0.00003
V8 -0.00019 -0.00162 -0.00218
V9 0.00394 0.00493 -0.00781
V10 -0.02457 -0.03512 -0.00842
V11 0.00295 -0.00083 0.00047
V12 0.00073 0.00377 0.00060
Ag1 0.00104 0.00241 0.00239
Ag2 -0.00234 0.00251 0.00106
Au1 0.00023 -0.00012 -0.00003
Au2 -0.00038 -0.00055 0.00003
Au3 -0.00014 -0.00019 -0.00047
Au4 -0.00006 -0.00049 -0.00079
Au5 0.00006 -0.00060 -0.00058
Au6 0.00012 -0.00012 -0.00040
Au7 -0.00090 -0.00021 -0.00325
Au8 0.00033 0.00031 0.00072
Au9 -0.00003 -0.00074 -0.00049

O18 moved by 0.00007 0.00542 0.01399; energy -190657.419173
O1 0.00055 0.00040 0.00093
O2 0.00118 0.00106 0.00132
O3 -0.00075 -0.00069 -0.00056
O4 -0.00089 -0.00129 0.00144
O5 -0.00013 0.00072 -0.00196
O6 0.00157 -0.00157 0.00259
O7 -0.00004 0.00195 -0.00227
O8 -0.00057 0.00027 0.00057
O9 -0.00005 -0.00063 -0.00131
O10 -0.00027 -0.00021 -0.00135
O11 -0.00699 0.00107 0.00328
O12 -0.00030 -0.00111 -0.00026
O13 -0.00462 -0.00230 -0.01828
O14 0.00535 -0.00464 0.00197
O15 0.00849 0.00418 0.02312
O16 -0.00215 -0.01735 0.00983
O17 0.00106 -0.00068 0.00132
O18 -0.07584 0.01741 -0.18988
O19 0.00032 -0.00011 0.00133
O20 -0.00208 0.00040 0.00108
O21 0.00095 0.00004 -0.00012
O22 0.00028 -0.00084 -0.00039
O23 0.00154 0.00072 0.00088
O24 0.00211 -0.00140 -0.00192
O25 -0.00009 0.00128 0.00172
O26 -0.00089 -0.00125 -0.00012
O27 0.00027 0.00108 0.00134
O28 -0.01204 -0.01824 0.00849
O29 -0.00198 0.00092 0.00128
O30 0.00180 -0.00307 0.00263
O31 -0.00053 0.00205 0.00057
O32 0.02221 -0.00545 -0.01753
O33 -0.00170 -0.00161 0.00312
O34 -0.00061 0.00065 0.00167
O35 0.00004 -0.00168 -0.00088
O36 -0.00080 0.00232 0.00294
K1 -0.00191 -0.00222 0.00219
V1 -0.00186 0.00054 -0.00324
V2 -0.00028 0.00078 -0.00330
V3 0.00095 -0.00002 0.00433
V4 -0.00107 0.00044 0.00381
V5 -0.01558 0.05036 0.02119
V6 0.00550 0.00799 -0.00488
V7 -0.00158 0.00127 -0.00129
V8 0.00050 -0.00204 -0.00511
V9 0.00403 0.00480 -0.00946
V10 0.07451 -0.03562 0.16376
V11 0.00269 -0.00101 -0.00364
V12 0.00243 0.00013 0.00137
Ag1 0.00041 -0.00062 0.00183
Ag2 -0.00200 0.00195 0.00109
Au1 -0.00113 -0.00053 -0.00453
Au2 0.00009 -0.00069 -0.00048
Au3 -0.00028 0.00006 -0.00099
Au4 -0.00002 -0.00058 -0.00136
Au5 0.00000 -0.00063 -0.00076
Au6 0.00019 -0.00015 -0.00090
Au7 0.00147 -0.00013 0.00169
Au8 -0.00168 0.00361 0.00257
Au9 0.00025 -0.00012 -0.00047

O18 moved by -0.00007 -0.00542 -0.01399; energy -190657.419149
O1 0.00019 -0.00080 -0.00045
O2 -0.00116 0.00001 -0.00069
O3 -0.00103 0.00131 0.00091
O4 0.00111 0.00112 -0.00231
O5 -0.00140 -0.00078 0.00098
O6 -0.00259 0.00283 -0.00410
O7 0.00112 -0.00336 0.00279
O8 0.00070 -0.00046 -0.00099
O9 -0.00166 -0.00102 0.00089
O10 0.00004 0.00052 0.00284
O11 0.00867 -0.00116 -0.00352
O12 -0.00042 0.00047 -0.00074
O13 0.00500 0.00209 0.01843
O14 -0.00648 0.00373 -0.00251
O15 -0.00829 -0.00555 -0.02432
O16 0.00206 0.01564 -0.00914
O17 -0.00136 0.00070 -0.00103
O18 0.08183 -0.02372 0.19620
O19 -0.00108 0.00103 -0.00160
O20 0.00285 -0.00079 -0.00095
O21 0.00038 0.00099 -0.00163
O22 -0.00024 0.00108 0.00001
O23 -0.00084 -0.00057 -0.00109
O24 -0.00244 0.00100 0.00272
O25 0.00085 -0.00115 -0.00245
O26 0.00252 0.00070 0.00034
O27 0.00005 -0.00064 -0.00189
O28 0.01374 0.01869 -0.00773
O29 0.00159 -0.00071 -0.00147
O30 -0.00153 0.00140 -0.00245
O31 0.00085 -0.00126 -0.00088
O32 -0.02196 0.00565 0.01779
O33 0.00196 0.00221 -0.00269
O34 -0.00053 -0.00170 -0.00186
O35 0.00095 0.00218 0.00100
O36 0.00061 -0.00143 -0.00317
K1 -0.00005 0.00186 -0.00341
V1 0.00195 -0.00155 0.00368
V2 -0.00042 -0.00025 0.00441
V3 0.00354 0.00161 -0.00571
V4 -0.00200 0.00106 -0.00330
V5 0.01530 -0.04829 -0.02183
V6 -0.00443 -0.00695 0.00567
V7 0.00124 -0.00171 0.00323
V8 -0.00076 0.00013 0.00514
V9 -0.00550 -0.00337 0.00920
V10 -0.08006 0.04075 -0.17068
V11 -0.00206 0.00044 0.00479
V12 -0.00127 -0.00036 -0.00088
Ag1 -0.00047 0.00126 -0.00100
Ag2 0.00039 -0.00177 -0.00160
Au1 0.00112 0.00012 0.00453
Au2 -0.00008 0.00113 0.00146
Au3 0.00009 -0.00023 0.00089
Au4 0.00005 0.00003 0.00083
Au5 0.00008 0.00002 0.00079
Au6 -0.00011 0.00041 0.00122
Au7 -0.00098 0.00027 -0.00088
Au8 0.00120 -0.00290 -0.00197
Au9 -0.00084 0.00000 0.00020

O19 moved by 0.01500 0.00000 0.00001; energy -190657.419043
O1 0.00110 -0.00285 -0.00022
O2 -0.00045 -0.00232 -0.00030
O3 -0.00102 0.00104 0.00161
O4 0.00289 0.00150 -0.00280
O5 -0.00046 -0.00036 -0.00056
O6 -0.00134 0.00125 -0.00153
O7 0.00352 -0.00524 0.00383
O8 0.00444 0.00428 -0.00157
O9 -0.00167 -0.00197 0.00195
O10 0.00029 0.00147 0.00311
O11 -0.00305 -0.00127 -0.00042
O12 0.00023 0.00005 -0.00010
O13 0.00023 0.00244 0.00309
O14 0.00046 -0.00004 0.00088
O15 0.00048 -0.00329 0.00029
O16 -0.00192 -0.00282 0.00306
O17 0.02511 -0.01383 0.00486
O18 0.00030 -0.00080 0.00135
O19 -0.18795 0.13581 -0.16314
O20 -0.00112 0.00046 0.00160
O21 -0.02366 -0.02164 0.01177
O22 -0.00046 0.02366 0.01989
O23 0.02574 0.00203 0.01755
O24 -0.00076 0.00159 0.00334
O25 0.00323 0.00041 -0.00310
O26 0.00055 0.00019 -0.00236
O27 0.00205 0.00052 -0.00221
O28 0.00230 0.00017 0.00098
O29 -0.00320 0.00053 0.00111
O30 0.00261 -0.00049 -0.00052
O31 0.00306 -0.00303 0.00379
O32 0.00273 -0.00061 0.00118
O33 -0.02784 -0.01536 0.02203
O34 -0.00097 -0.00317 -0.00256
O35 0.00129 0.00052 0.00082
O36 0.00726 -0.02880 -0.01690
K1 -0.00064 -0.00055 -0.00165
V1 0.00018 0.00273 0.00317
V2 -0.00865 -0.00250 0.00450
V3 0.00065 0.00198 -0.00561
V4 0.00626 0.00861 -0.01372
V5 0.00032 -0.00018 -0.00550
V6 0.00428 0.00040 -0.00202
V7 0.07082 -0.02700 0.06456
V8 0.10027 -0.07358 0.05731
V9 -0.00729 -0.00032 0.00362
V10 -0.00289 0.00314 -0.00273
V11 0.00882 0.01467 -0.00661
V12 -0.00175 0.00219 -0.00306
Ag1 0.00195 -0.00155 0.00055
Ag2 -0.00299 -0.00183 -0.00251
Au1 0.00015 0.00595 0.00019
Au2 0.00074 -0.00002 0.00050
Au3 -0.00141 -0.00020 0.00093
Au4 0.00014 0.00200 0.00299
Au5 -0.00164 -0.00258 -0.00352
Au6 -0.00069 -0.00066 0.00086
Au7 0.00036 -0.00040 0.00017
Au8 -0.00040 -0.00002 -0.00062
Au9 -0.00061 -0.00036 -0.00157

O19 moved by -0.01500 0.00000 -0.00001; energy -190657.419048
O1 -0.00037 0.00246 0.00069
O2 0.00047 0.00340 0.00093
O3 -0.00076 -0.00044 -0.00126
O4 -0.00269 -0.00168 0.00195
O5 -0.00112 0.00029 -0.00043
O6 0.00035 -0.00002 0.00009
O7 -0.00241 0.00383 -0.00332
O8 -0.00436 -0.00447 0.00115
O9 -0.00005 0.00030 -0.00235
O10 -0.00051 -0.00113 -0.00161
O11 0.00466 0.00119 0.00019
O12 -0.00094 -0.00071 -0.00090
O13 0.00014 -0.00265 -0.00297
O14 -0.00142 -0.00071 -0.00127
O15 0.00009 0.00205 -0.00063
O16 0.00165 0.00105 -0.00215
O17 -0.02488 0.01341 -0.00413
O18 0.00001 -0.00006 -0.00044
O19 0.18850 -0.13843 0.16322
O20 0.00188 -0.00086 -0.00147
O21 0.02471 0.02249 -0.01360
O22 0.00045 -0.02305 -0.02003
O23 -0.02558 -0.00162 -0.01830
O24 0.00046 -0.00196 -0.00253
O25 -0.00247 -0.00027 0.00238
O26 0.00108 -0.00075 0.00256
O27 -0.00173 -0.00008 0.00168
O28 -0.00083 0.00005 -0.00017
O29 0.00281 -0.00031 -0.00128
O30 -0.00231 -0.00120 0.00071
O31 -0.00277 0.00380 -0.00413
O32 -0.00203 0.00075 -0.00142
O33 0.02853 0.01597 -0.02183
O34 -0.00016 0.00215 0.00241
O35 -0.00031 -0.00006 -0.00072
O36 -0.00751 0.03023 0.01705
K1 -0.00134 0.00015 0.00042
V1 -0.00010 -0.00375 -0.00277
V2 0.00799 0.00302 -0.00342
V3 0.00387 -0.00041 0.00423
V4 -0.00940 -0.00714 0.01421
V5 -0.00006 0.00082 0.00427
V6 -0.00317 0.00079 0.00271
V7 -0.07012 0.02526 -0.05970
V8 -0.10287 0.07595 -0.06077
V9 0.00581 0.00178 -0.00400
V10 0.00195 -0.00208 0.00121
V11 -0.00817 -0.01534 0.00778
V12 0.00293 -0.00238 0.00353
Ag1 -0.00197 0.00217 0.00028
Ag2 0.00134 0.00202 0.00200
Au1 -0.00020 -0.00648 -0.00036
Au2 -0.00073 0.00047 0.00050
Au3 0.00124 0.00003 -0.00103
Au4 -0.00008 -0.00248 -0.00342
Au5 0.00171 0.00207 0.00363
Au6 0.00076 0.00092 -0.00056
Au7 0.00012 0.00054 0.00060
Au8 -0.00011 0.00082 0.00128
Au9 0.00003 0.00023 0.00131

O19 moved by 0.00692 0.01331 0.00000; energy -190657.419795
O1 0.00019 0.00078 0.00042
O2 0.00035 0.00186 0.00049
O3 -0.00087 0.00007 -0.00039
O4 0.00051 0.00121 -0.00114
O5 -0.00072 -0.00002 -0.00070
O6 -0.00034 0.00087 -0.00022
O7 -0.00085 0.00177 -0.00150
O8 0.00663 0.00427 0.00146
O9 -0.00032 -0.00015 -0.00132
O10 -0.00028 -0.00046 -0.00030
O11 0.00347 0.00163 0.00091
O12 -0.00053 -0.00040 -0.00061
O13 0.00024 -0.00095 -0.00086
O14 -0.00083 -0.00052 -0.00072
O15 0.00011 0.00092 -0.00011
O16 0.00054 -0.00016 -0.00053
O17 -0.00739 0.00104 0.00496
O18 0.00001 -0.00011 0.00013
O19 0.03582 -0.11822 0.05024
O20 0.00122 -0.00031 -0.00074
O21 -0.00125 0.01114 -0.01979
O22 0.00325 -0.01415 0.00026
O23 -0.01040 -0.02266 -0.00055
O24 0.00018 -0.00088 -0.00102
O25 0.00090 -0.00042 0.00010
O26 0.00279 -0.00075 0.00012
O27 -0.00015 -0.00029 -0.00018
O28 0.00088 0.00068 -0.00049
O29 0.00107 -0.00020 -0.00102
O30 0.00137 -0.00301 0.00260
O31 -0.00129 0.00226 -0.00233
O32 -0.00072 0.00012 -0.00070
O33 0.00331 0.01213 -0.01223
O34 -0.00049 0.00079 0.00097
O35 0.00004 0.00011 -0.00026
O36 -0.00954 0.01538 0.00190
K1 -0.00119 -0.00005 -0.00001
V1 -0.00031 -0.00303 0.00013
V2 -0.00440 0.00122 -0.00046
V3 0.00283 0.00014 0.00171
V4 -0.00743 -0.00486 0.00752
V5 0.00012 0.00036 0.00118
V6 -0.00112 0.00068 0.00101
V7 0.02002 0.02499 0.01030
V8 -0.03050 0.09925 -0.04545
V9 -0.00283 0.00305 -0.00055
V10 0.00022 -0.00112 -0.00018
V11 -0.00382 -0.00809 0.00521
V12 0.00170 -0.00135 0.00194
Ag1 -0.00006 0.00097 -0.00025
Ag2 -0.00026 0.00059 0.00022
Au1 0.00078 -0.00468 -0.00011
Au2 0.00034 -0.00137 -0.00092
Au3 -0.00004 0.00040 0.00007
Au4 -0.00043 -0.00023 -0.00066
Au5 0.00027 -0.00060 0.00133
Au6 -0.00063 -0.00073 -0.00072
Au7 0.00017 0.00033 0.00081
Au8 -0.00014 0.00064 0.00063
Au9 -0.00021 0.00006 0.00040

O19 moved by -0.00692 -0.01331 0.00000; energy -190657.419783
O1 0.00055 -0.00119 0.00006
O2 -0.00031 -0.00077 0.00016
O3 -0.00090 0.00053 0.00073
O4 -0.00029 -0.00139 0.00028
O5 -0.00087 -0.00004 -0.00028
O6 -0.00065 0.00034 -0.00124
O7 0.00195 -0.00317 0.00200
O8 -0.00639 -0.00437 -0.00185
O9 -0.00140 -0.00151 0.00090
O10 0.00007 0.00080 0.00178
O11 -0.00185 -0.00169 -0.00113
O12 -0.00019 -0.00027 -0.00040
O13 0.00012 0.00073 0.00096
O14 -0.00014 -0.00024 0.00032
O15 0.00045 -0.00217 -0.00026
O16 -0.00081 -0.00159 0.00142
O17 0.00699 -0.00099 -0.00459
O18 0.00029 -0.00074 0.00076
O19 -0.03398 0.11898 -0.04817
O20 -0.00047 -0.00008 0.00088
O21 0.00277 -0.01015 0.01828
O22 -0.00319 0.01429 -0.00064
O23 0.01096 0.02255 0.00027
O24 -0.00048 0.00050 0.00181
O25 -0.00017 0.00059 -0.00077
O26 -0.00115 0.00021 0.00009
O27 0.00046 0.00073 -0.00036
O28 0.00055 -0.00048 0.00131
O29 -0.00148 0.00041 0.00085
O30 -0.00107 0.00130 -0.00239
O31 0.00158 -0.00148 0.00197
O32 0.00143 0.00003 0.00045
O33 -0.00316 -0.01143 0.01254
O34 -0.00065 -0.00184 -0.00115
O35 0.00094 0.00034 0.00035
O36 0.00910 -0.01429 -0.00215
K1 -0.00079 -0.00035 -0.00122
V1 0.00035 0.00205 0.00028
V2 0.00369 -0.00064 0.00154
V3 0.00169 0.00142 -0.00307
V4 0.00428 0.00632 -0.00696
V5 0.00016 0.00028 -0.00238
V6 0.00223 0.00051 -0.00028
V7 -0.02162 -0.02503 -0.01032
V8 0.02919 -0.10144 0.04493
V9 0.00142 -0.00158 0.00014
V10 -0.00112 0.00218 -0.00129
V11 0.00448 0.00748 -0.00401
V12 -0.00051 0.00116 -0.00144
Ag1 0.00001 -0.00032 0.00109
Ag2 -0.00136 -0.00037 -0.00071
Au1 -0.00079 0.00420 -0.00001
Au2 -0.00031 0.00181 0.00190
Au3 -0.00014 -0.00058 -0.00017
Au4 0.00045 -0.00034 0.00011
Au5 -0.00020 0.00001 -0.00129
Au6 0.00073 0.00098 0.00102
Au7 0.00031 -0.00020 -0.00005
Au8 -0.00037 0.00016 0.00003
Au9 -0.00037 -0.00019 -0.00066

O19 moved by 0.00007 0.00542 0.01399; energy -190657.419169
O1 0.00089 -0.00183 0.00021
O2 -0.00053 -0.00150 -0.00028
O3 -0.00097 0.00123 0.00187
O4 0.00212 0.00122 -0.00248
O5 -0.00045 -0.00028 -0.00049
O6 -0.00118 0.00171 -0.00084
O7 0.00359 -0.00558 0.00413
O8 0.00314 0.00180 -0.00255
O9 -0.00191 -0.00218 0.00240
O10 0.00028 0.00150 0.00321
O11 -0.00307 -0.00187 -0.00067
O12 0.00018 0.00034 0.00023
O13 0.00037 0.00257 0.00339
O14 0.00069 0.00000 0.00109
O15 0.00039 -0.00209 0.00020
O16 -0.00207 -0.00305 0.00359
O17 0.02726 -0.01073 -0.01763
O18 0.00079 -0.00124 0.00202
O19 -0.10637 0.05974 -0.20782
O20 -0.00088 0.00013 0.00147
O21 -0.01709 -0.02396 0.01624
O22 0.00626 0.01657 0.02630
O23 0.01795 0.00100 0.01081
O24 -0.00066 0.00135 0.00325
O25 0.00210 -0.00102 -0.00343
O26 -0.00462 -0.00032 -0.00071
O27 0.00068 -0.00037 -0.00301
O28 0.00120 -0.00070 0.00173
O29 -0.00330 0.00093 0.00162
O30 0.00035 0.00144 -0.00258
O31 0.00308 -0.00317 0.00410
O32 0.00251 -0.00051 0.00126
O33 -0.00981 -0.02207 0.01966
O34 -0.00104 -0.00274 -0.00221
O35 0.00155 0.00065 0.00100
O36 -0.00173 -0.01088 -0.02839
K1 -0.00069 -0.00057 -0.00200
V1 0.00083 0.00087 0.00279
V2 -0.00445 -0.00089 0.00703
V3 0.00083 0.00209 -0.00612
V4 0.00653 0.00974 -0.01438
V5 0.00007 0.00011 -0.00636
V6 0.00353 0.00042 -0.00306
V7 0.06399 -0.03393 0.15514
V8 0.00831 0.00843 0.04496
V9 -0.00018 0.00039 0.00382
V10 -0.00246 0.00328 -0.00327
V11 0.00922 0.01366 -0.00761
V12 -0.00190 0.00192 -0.00387
Ag1 0.00194 -0.00244 -0.00152
Ag2 -0.00274 -0.00190 -0.00235
Au1 0.00049 0.00083 0.00036
Au2 0.00025 0.00062 0.00115
Au3 -0.00029 -0.00046 -0.00010
Au4 -0.00108 0.00400 0.00240
Au5 -0.00111 -0.00149 -0.00249
Au6 -0.00019 0.00015 0.00159
Au7 0.00036 -0.00041 -0.00047
Au8 -0.00041 -0.00012 -0.00077
Au9 -0.00057 -0.00041 -0.00155

O19 moved by -0.00007 -0.00542 -0.01399; energy -190657.419194
O1 -0.00014 0.00140 0.00026
O2 0.00054 0.00252 0.00090
O3 -0.00080 -0.00062 -0.00151
O4 -0.00191 -0.00141 0.00163
O5 -0.00111 0.00022 -0.00050
O6 0.00018 -0.00048 -0.00062
O7 -0.00245 0.00412 -0.00358
O8 -0.00309 -0.00202 0.00210
O9 0.00018 0.00051 -0.00278
O10 -0.00049 -0.00115 -0.00169
O11 0.00463 0.00176 0.00042
O12 -0.00089 -0.00100 -0.00123
O13 -0.00001 -0.00275 -0.00324
O14 -0.00163 -0.00075 -0.00147
O15 0.00017 0.00082 -0.00057
O16 0.00178 0.00127 -0.00266
O17 -0.02692 0.01052 0.01734
O18 -0.00049 0.00038 -0.00111
O19 0.10039 -0.05472 0.20057
O20 0.00161 -0.00052 -0.00131
O21 0.01804 0.02456 -0.01779
O22 -0.00586 -0.01599 -0.02579
O23 -0.01720 -0.00055 -0.01097
O24 0.00035 -0.00170 -0.00242
O25 -0.00130 0.00117 0.00267
O26 0.00619 -0.00023 0.00090
O27 -0.00036 0.00084 0.00246
O28 0.00026 0.00091 -0.00091
O29 0.00288 -0.00072 -0.00177
O30 -0.00004 -0.00311 0.00274
O31 -0.00275 0.00390 -0.00439
O32 -0.00176 0.00063 -0.00148
O33 0.00982 0.02268 -0.01910
O34 -0.00010 0.00169 0.00203
O35 -0.00056 -0.00019 -0.00089
O36 0.00153 0.01186 0.02843
K1 -0.00129 0.00016 0.00076
V1 -0.00075 -0.00181 -0.00237
V2 0.00378 0.00139 -0.00592
V3 0.00367 -0.00051 0.00469
V4 -0.00957 -0.00815 0.01471
V5 0.00020 0.00052 0.00509
V6 -0.00236 0.00076 0.00375
V7 -0.05996 0.02989 -0.14675
V8 -0.00818 -0.01105 -0.04507
V9 -0.00131 0.00108 -0.00412
V10 0.00149 -0.00218 0.00177
V11 -0.00851 -0.01411 0.00869
V12 0.00305 -0.00208 0.00431
Ag1 -0.00193 0.00303 0.00234
Ag2 0.00106 0.00206 0.00182
Au1 -0.00051 -0.00129 -0.00047
Au2 -0.00023 -0.00015 -0.00014
Au3 0.00010 0.00027 0.00000
Au4 0.00111 -0.00443 -0.00286
Au5 0.00116 0.00090 0.00250
Au6 0.00028 0.00010 -0.00128
Au7 0.00012 0.00054 0.00123
Au8 -0.00010 0.00091 0.00141
Au9 -0.00001 0.00028 0.00128

O20 moved by 0.01500 0.00000 0.00001; energy -190657.417240
O1 0.00170 -0.00538 -0.00203
O2 0.00453 0.00187 0.00203
O3 -0.01022 -0.03730 -0.03512
O4 -0.00337 -0.00453 0.00448
O5 -0.00543 0.00166 0.00135
O6 0.02546 -0.02176 0.04080
O7 0.00221 -0.00266 0.00189
O8 -0.00054 0.00007 -0.00034
O9 0.00470 -0.00081 0.00724
O10 0.00198 -0.00365 0.00822
O11 0.00097 -0.00004 -0.00081
O12 0.01310 0.00152 0.00104
O13 0.00120 -0.00276 -0.00382
O14 0.00456 0.00154 0.00115
O15 0.00009 -0.00127 -0.00107
O16 0.02421 0.03705 -0.02547
O17 0.00000 0.00003 -0.00006
O18 -0.00332 0.00422 -0.00400
O19 -0.00190 0.00221 -0.00217
O20 -0.43431 0.06565 0.06312
O21 0.00098 0.00094 -0.00146
O22 0.00012 -0.00074 -0.00116
O23 -0.01041 -0.00117 -0.00085
O24 0.00012 -0.00189 -0.00138
O25 0.00078 -0.00110 -0.00221
O26 0.00015 -0.00032 -0.00052
O27 0.00031 -0.00110 -0.00138
O28 0.00150 0.00146 -0.00117
O29 -0.00518 0.00190 0.00139
O30 0.00038 -0.00115 0.00034
O31 0.00807 0.01010 -0.00082
O32 -0.00058 -0.00001 0.00010
O33 0.00090 0.00162 -0.00034
O34 0.00167 0.00560 -0.00301
O35 0.01019 0.00230 0.00204
O36 0.00009 -0.00028 -0.00071
K1 0.00220 -0.00064 -0.00022
V1 -0.01302 0.01905 -0.01263
V2 0.00198 0.00423 -0.00024
V3 0.00209 0.00236 -0.01373
V4 -0.00270 0.00290 0.00182
V5 -0.01189 -0.01035 0.01878
V6 0.39447 -0.07191 -0.06955
V7 0.00054 -0.00049 0.00311
V8 0.00205 -0.00114 0.00208
V9 -0.00110 0.00150 0.00217
V10 0.00191 -0.00064 0.00355
V11 0.00243 -0.01369 0.00329
V12 -0.02683 -0.01143 -0.01134
Ag1 0.00035 0.00028 0.00170
Ag2 -0.00192 0.00035 -0.00034
Au1 -0.00002 -0.00019 0.00023
Au2 0.00008 0.00041 0.00109
Au3 0.00034 0.00069 0.00065
Au4 -0.00064 -0.00053 -0.00038
Au5 0.01769 0.02386 0.02334
Au6 0.00001 0.00053 0.00092
Au7 -0.00003 0.00016 -0.00036
Au8 -0.00217 0.00131 0.00056
Au9 -0.00052 0.00150 0.00023

O20 moved by -0.01500 0.00000 -0.00001; energy -190657.417372
O1 -0.00094 0.00486 0.00246
O2 -0.00443 -0.00078 -0.00135
O3 0.00787 0.03645 0.03412
O4 0.00354 0.00428 -0.00526
O5 0.00381 -0.00169 -0.00229
O6 -0.02607 0.02255 -0.04129
O7 -0.00110 0.00125 -0.00139
O8 0.00066 -0.00027 -0.00008
O9 -0.00642 -0.00082 -0.00779
O10 -0.00212 0.00402 -0.00665
O11 0.00066 -0.00004 0.00056
O12 -0.01421 -0.00208 -0.00193
O13 -0.00083 0.00252 0.00386
O14 -0.00544 -0.00225 -0.00151
O15 0.00048 -0.00001 0.00067
O16 -0.02414 -0.03794 0.02586
O17 -0.00026 -0.00003 0.00036
O18 0.00356 -0.00500 0.00482
O19 0.00109 -0.00125 0.00183
O20 0.40647 -0.05795 -0.05521
O21 0.00040 0.00013 -0.00034
O22 -0.00007 0.00093 0.00074
O23 0.01123 0.00135 0.00070
O24 -0.00040 0.00145 0.00212
O25 -0.00001 0.00122 0.00144
O26 0.00143 -0.00024 0.00070
O27 0.00001 0.00151 0.00082
O28 -0.00004 -0.00123 0.00194
O29 0.00472 -0.00163 -0.00153
O30 -0.00008 -0.00055 -0.00015
O31 -0.00772 -0.00955 0.00057
O32 0.00129 0.00014 -0.00035
O33 -0.00068 -0.00107 0.00081
O34 -0.00277 -0.00658 0.00288
O35 -0.00911 -0.00187 -0.00197
O36 -0.00028 0.00112 0.00047
K1 -0.00412 0.00023 -0.00100
V1 0.01289 -0.01971 0.01284
V2 -0.00267 -0.00362 0.00132
V3 0.00234 -0.00084 0.01226
V4 -0.00048 -0.00140 -0.00121
V5 0.01199 0.01082 -0.01971
V6 -0.36334 0.06615 0.06346
V7 -0.00090 0.00005 -0.00109
V8 -0.00207 -0.00064 -0.00195
V9 -0.00032 0.00000 -0.00246
V10 -0.00281 0.00171 -0.00493
V11 -0.00180 0.01302 -0.00222
V12 0.02803 0.01143 0.01193
Ag1 -0.00040 0.00036 -0.00080
Ag2 0.00029 -0.00014 -0.00012
Au1 -0.00002 -0.00024 -0.00031
Au2 -0.00005 0.00004 -0.00009
Au3 -0.00051 -0.00090 -0.00079
Au4 0.00066 -0.00004 -0.00017
Au5 -0.01889 -0.02486 -0.02373
Au6 0.00008 -0.00027 -0.00061
Au7 0.00051 -0.00004 0.00109
Au8 0.00158 -0.00044 0.00013
Au9 -0.00007 -0.00162 -0.00048

O20 moved by 0.00692 0.01331 0.00000; energy -190657.419249
O1 0.00049 -0.00069 0.00012
O2 0.00119 0.00101 0.00015
O3 -0.02571 -0.01106 -0.00941
O4 -0.00096 -0.00076 0.00030
O5 -0.00169 0.00007 -0.00021
O6 0.00118 -0.00445 0.00711
O7 0.00054 -0.00107 0.00025
O8 -0.00027 0.00018 -0.00035
O9 0.00076 -0.00300 0.00513
O10 -0.00168 0.00043 -0.00255
O11 0.00092 -0.00001 -0.00026
O12 0.00437 -0.00214 -0.00157
O13 0.00056 -0.00098 -0.00108
O14 0.00151 0.00063 0.00066
O15 0.00019 -0.00072 -0.00034
O16 0.01735 0.00321 -0.00881
O17 -0.00003 -0.00001 0.00002
O18 -0.00110 0.00140 -0.00091
O19 -0.00049 0.00084 -0.00059
O20 -0.13771 -0.11020 -0.06202
O21 0.00080 0.00068 -0.00109
O22 0.00006 -0.00008 -0.00040
O23 -0.00202 -0.00163 0.00574
O24 -0.00019 -0.00033 0.00016
O25 0.00043 -0.00024 -0.00054
O26 0.00061 -0.00034 0.00005
O27 -0.00013 0.00029 -0.00057
O28 0.00100 0.00063 0.00005
O29 -0.00129 0.00471 -0.00042
O30 0.00003 -0.00082 0.00018
O31 0.01073 0.00877 -0.00022
O32 0.00000 0.00040 -0.00004
O33 0.00277 0.00361 -0.00289
O34 0.00183 0.00281 -0.00560
O35 0.00248 0.00101 0.00121
O36 0.00014 0.00114 -0.00005
K1 -0.00045 -0.00170 -0.00275
V1 -0.00129 0.00177 -0.00142
V2 0.00082 0.00057 0.00069
V3 0.00388 0.00559 -0.00229
V4 -0.00178 0.00089 0.00066
V5 -0.00391 -0.00397 0.00537
V6 0.13869 0.01807 -0.00887
V7 -0.00025 -0.00026 0.00148
V8 -0.00643 -0.00476 0.00174
V9 -0.00068 0.00094 0.00019
V10 0.00035 -0.00019 0.00047
V11 -0.00415 -0.01419 0.00720
V12 -0.01471 0.00032 -0.00600
Ag1 -0.00003 0.00035 0.00066
Ag2 -0.00120 0.00020 -0.00047
Au1 0.00012 -0.00031 0.00001
Au2 -0.00010 0.00036 0.00050
Au3 -0.00116 0.00094 0.00107
Au4 -0.00012 -0.00025 -0.00015
Au5 0.01679 0.10048 0.08026
Au6 -0.00009 0.00101 0.00197
Au7 0.00069 -0.00080 -0.00064
Au8 -0.00062 -0.00014 0.00015
Au9 -0.00103 0.00176 -0.00103

O20 moved by -0.00692 -0.01331 0.00000; energy -190657.419253
O1 0.00024 0.00031 0.00038
O2 -0.00120 0.00006 0.00047
O3 0.02392 0.01171 0.00953
O4 0.00120 0.00062 -0.00121
O5 0.00012 -0.00013 -0.00075
O6 -0.00235 0.00586 -0.00891
O7 0.00055 -0.00032 0.00024
O8 0.00042 -0.00038 -0.00007
O9 -0.00249 0.00137 -0.00560
O10 0.00144 -0.00006 0.00400
O11 0.00072 -0.00006 0.00003
O12 -0.00512 0.00151 0.00058
O13 -0.00020 0.00077 0.00120
O14 -0.00246 -0.00137 -0.00105
O15 0.00037 -0.00052 -0.00002
O16 -0.01729 -0.00500 0.00957
O17 -0.00024 0.00001 0.00028
O18 0.00138 -0.00222 0.00179
O19 -0.00027 0.00007 0.00032
O20 0.14000 0.10819 0.05773
O21 0.00057 0.00037 -0.00068
O22 -0.00001 0.00029 0.00000
O23 0.00274 0.00196 -0.00557
O24 -0.00011 -0.00005 0.00063
O25 0.00032 0.00038 -0.00018
O26 0.00099 -0.00022 0.00015
O27 0.00045 0.00016 0.00004
O28 0.00044 -0.00042 0.00076
O29 0.00090 -0.00461 0.00028
O30 0.00026 -0.00087 0.00002
O31 -0.01080 -0.00830 -0.00013
O32 0.00071 -0.00026 -0.00020
O33 -0.00256 -0.00307 0.00336
O34 -0.00303 -0.00391 0.00559
O35 -0.00157 -0.00056 -0.00111
O36 -0.00034 -0.00020 -0.00012
K1 -0.00154 0.00130 0.00154
V1 0.00146 -0.00292 0.00194
V2 -0.00156 -0.00006 0.00040
V3 0.00060 -0.00404 0.00091
V4 -0.00139 0.00057 -0.00010
V5 0.00421 0.00456 -0.00657
V6 -0.13833 -0.01858 0.01002
V7 -0.00014 -0.00017 0.00046
V8 0.00613 0.00281 -0.00174
V9 -0.00073 0.00054 -0.00056
V10 -0.00126 0.00125 -0.00194
V11 0.00494 0.01388 -0.00622
V12 0.01610 -0.00057 0.00654
Ag1 -0.00003 0.00029 0.00019
Ag2 -0.00043 0.00002 -0.00002
Au1 -0.00015 -0.00014 -0.00011
Au2 0.00012 0.00009 0.00049
Au3 0.00096 -0.00112 -0.00117
Au4 0.00015 -0.00031 -0.00039
Au5 -0.01735 -0.09779 -0.07604
Au6 0.00019 -0.00077 -0.00166
Au7 -0.00022 0.00094 0.00142
Au8 0.00011 0.00095 0.00051
Au9 0.00043 -0.00185 0.00076

O20 moved by 0.00007 0.00542 0.01399; energy -190657.418839
O1 -0.00008 0.00146 0.00034
O2 -0.00103 0.00049 -0.00024
O3 -0.02956 0.00922 0.00787
O4 0.00045 0.00106 -0.00147
O5 0.00178 -0.00209 0.00289
O6 0.00234 0.00391 -0.01948
O7 0.00177 -0.00219 0.00188
O8 0.00010 0.00000 0.00016
O9 0.00402 -0.00045 0.00211
O10 0.00063 -0.00479 -0.00076
O11 0.00151 0.00018 0.00072
O12 -0.00220 -0.00346 -0.00431
O13 -0.00021 0.00040 0.00102
O14 -0.00197 -0.00145 -0.00053
O15 0.00023 -0.00020 0.00076
O16 -0.00884 -0.01554 0.00801
O17 -0.00042 0.00003 0.00046
O18 0.00119 -0.00227 0.00239
O19 0.00129 -0.00132 0.00207
O20 0.07598 -0.15248 -0.17487
O21 -0.00003 -0.00050 0.00034
O22 0.00007 0.00061 0.00064
O23 0.00382 0.00675 -0.00002
O24 -0.00032 0.00055 0.00130
O25 0.00003 0.00125 0.00167
O26 0.00155 -0.00005 0.00102
O27 -0.00030 0.00103 0.00024
O28 0.00002 -0.00065 0.00179
O29 0.00168 0.00035 -0.00098
O30 0.00011 -0.00092 0.00067
O31 0.00151 0.00454 -0.00423
O32 -0.00006 0.00029 0.00038
O33 0.00117 0.00126 -0.00132
O34 -0.00237 -0.00673 -0.00032
O35 -0.00341 0.00038 -0.00044
O36 0.00000 0.00184 0.00144
K1 -0.00234 -0.00297 -0.00355
V1 0.00412 -0.00601 0.00361
V2 -0.00033 -0.00091 0.00001
V3 -0.00339 0.00678 -0.00553
V4 -0.00237 0.00158 -0.00200
V5 0.00534 0.00476 -0.00802
V6 -0.04762 0.04265 0.05942
V7 -0.00055 0.00047 -0.00150
V8 -0.00959 -0.00351 -0.00306
V9 -0.00056 0.00018 -0.00295
V10 -0.00040 0.00109 -0.00347
V11 -0.00005 0.00185 0.00791
V12 -0.00290 0.00117 0.00590
Ag1 0.00022 0.00011 -0.00087
Ag2 -0.00094 -0.00014 -0.00119
Au1 0.00026 -0.00050 -0.00056
Au2 -0.00013 0.00006 -0.00026
Au3 -0.00197 0.00107 0.00126
Au4 0.00042 -0.00021 -0.00037
Au5 0.01264 0.11103 0.12078
Au6 -0.00054 -0.00037 0.00197
Au7 0.00044 -0.00005 0.00075
Au8 0.00046 -0.00071 -0.00003
Au9 -0.00069 0.00207 0.00057

O20 moved by -0.00007 -0.00542 -0.01399; energy -190657.418899
O1 0.00082 -0.00190 0.00011
O2 0.00107 0.00060 0.00089
O3 0.02857 -0.00903 -0.00767
O4 -0.00026 -0.00126 0.00063
O5 -0.00339 0.00206 -0.00393
O6 -0.00330 -0.00280 0.01830
O7 -0.00067 0.00080 -0.00138
O8 0.00003 -0.00020 -0.00058
O9 -0.00584 -0.00122 -0.00258
O10 -0.00084 0.00516 0.00229
O11 0.00012 -0.00025 -0.00094
O12 0.00150 0.00279 0.00329
O13 0.00057 -0.00062 -0.00091
O14 0.00103 0.00072 0.00016
O15 0.00033 -0.00105 -0.00113
O16 0.00855 0.01377 -0.00709
O17 0.00015 -0.00004 -0.00017
O18 -0.00090 0.00143 -0.00150
O19 -0.00203 0.00219 -0.00230
O20 -0.07507 0.14250 0.16589
O21 0.00139 0.00154 -0.00210
O22 -0.00002 -0.00039 -0.00102
O23 -0.00290 -0.00595 0.00018
O24 0.00002 -0.00093 -0.00051
O25 0.00072 -0.00110 -0.00237
O26 0.00004 -0.00051 -0.00081
O27 0.00061 -0.00059 -0.00078
O28 0.00142 0.00086 -0.00097
O29 -0.00209 -0.00010 0.00080
O30 0.00019 -0.00077 -0.00047
O31 -0.00117 -0.00378 0.00394
O32 0.00076 -0.00014 -0.00061
O33 -0.00090 -0.00066 0.00172
O34 0.00121 0.00561 0.00016
O35 0.00442 0.00008 0.00055
O36 -0.00019 -0.00090 -0.00159
K1 0.00037 0.00260 0.00234
V1 -0.00409 0.00512 -0.00323
V2 -0.00036 0.00147 0.00107
V3 0.00797 -0.00530 0.00415
V4 -0.00081 -0.00011 0.00255
V5 -0.00506 -0.00412 0.00678
V6 0.04777 -0.04103 -0.05820
V7 0.00015 -0.00089 0.00342
V8 0.00915 0.00159 0.00305
V9 -0.00085 0.00131 0.00258
V10 -0.00050 -0.00003 0.00198
V11 0.00068 -0.00248 -0.00669
V12 0.00402 -0.00136 -0.00551
Ag1 -0.00028 0.00053 0.00173
Ag2 -0.00068 0.00035 0.00070
Au1 -0.00029 0.00005 0.00047
Au2 0.00015 0.00039 0.00124
Au3 0.00175 -0.00123 -0.00135
Au4 -0.00040 -0.00034 -0.00017
Au5 -0.01245 -0.10256 -0.11262
Au6 0.00064 0.00062 -0.00165
Au7 0.00004 0.00018 0.00001
Au8 -0.00099 0.00152 0.00069
Au9 0.00012 -0.00219 -0.00082

O21 moved by 0.01500 0.00000 0.00001; energy -190657.419208
O1 0.00034 -0.00098 -0.00080
O2 -0.00193 -0.00076 -0.00130
O3 -0.00123 -0.00102 -0.00144
O4 -0.00077 -0.00053 0.00060
O5 -0.00367 0.00164 -0.00027
O6 -0.00165 0.00171 -0.00265
O7 -0.02133 0.02392 -0.01146
O8 -0.00070 0.00323 0.00131
O9 0.00177 0.00229 -0.00395
O10 -0.00110 -0.00225 -0.00297
O11 0.02711 0.01443 -0.00403
O12 -0.00027 -0.00107 -0.00196
O13 0.00119 0.00233 0.00014
O14 0.00180 0.00065 -0.00170
O15 0.00225 -0.00110 0.00134
O16 0.00046 0.00001 -0.00079
O17 0.02383 0.00491 -0.01305
O18 0.00311 -0.00177 0.00126
O19 -0.02471 0.01071 -0.02294
O20 0.00066 -0.00022 -0.00068
O21 -0.16736 -0.14912 0.13195
O22 -0.00097 0.02319 0.02377
O23 -0.00263 -0.00089 -0.00181
O24 -0.00209 -0.02008 -0.01913
O25 0.00250 -0.00061 0.00151
O26 0.00447 -0.00386 0.00221
O27 0.00057 0.00264 0.00024
O28 0.00346 0.00001 0.00095
O29 0.00063 -0.00020 -0.00078
O30 0.00214 -0.00092 0.00149
O31 -0.00046 0.00129 -0.00168
O32 0.00379 -0.00083 0.00551
O33 0.00289 0.00359 -0.00338
O34 -0.00020 -0.00073 -0.00026
O35 0.00071 0.00076 0.00000
O36 -0.00101 0.00300 0.00163
K1 -0.00300 0.00152 0.00075
V1 0.00376 0.00073 0.00196
V2 0.00079 -0.00371 -0.00176
V3 0.01039 -0.00638 0.01402
V4 0.06340 0.02794 -0.05812
V5 -0.00363 -0.00139 0.00235
V6 0.00054 0.00054 0.00363
V7 0.09113 0.08332 -0.04418
V8 0.00869 -0.01279 0.00845
V9 -0.00940 0.00226 -0.00445
V10 -0.00894 0.00300 -0.00453
V11 -0.00168 -0.00246 0.00331
V12 -0.00067 -0.00110 0.00441
Ag1 0.00179 -0.00045 -0.00126
Ag2 -0.00351 -0.00380 -0.00214
Au1 -0.00053 0.00012 -0.00032
Au2 -0.00079 -0.00333 -0.00410
Au3 -0.00025 -0.00019 0.00099
Au4 -0.00028 0.00193 0.00183
Au5 0.00030 -0.00002 0.00056
Au6 -0.00077 0.00002 -0.00093
Au7 0.00005 0.00039 0.00155
Au8 0.00113 0.00000 -0.00001
Au9 -0.00008 0.00044 0.00112

O21 moved by -0.01500 0.00000 -0.00001; energy -190657.419191
O1 0.00040 0.00058 0.00128
O2 0.00196 0.00183 0.00193
O3 -0.00054 0.00163 0.00179
O4 0.00099 0.00037 -0.00146
O5 0.00211 -0.00171 -0.00072
O6 0.00066 -0.00049 0.00121
O7 0.02262 -0.02546 0.01188
O8 0.00084 -0.00343 -0.00174
O9 -0.00350 -0.00396 0.00354
O10 0.00089 0.00261 0.00447
O11 -0.02592 -0.01491 0.00420
O12 -0.00044 0.00041 0.00097
O13 -0.00083 -0.00254 -0.00002
O14 -0.00276 -0.00140 0.00131
O15 -0.00168 -0.00015 -0.00171
O16 -0.00074 -0.00177 0.00170
O17 -0.02362 -0.00448 0.01292
O18 -0.00283 0.00093 -0.00037
O19 0.02365 -0.00986 0.02247
O20 0.00008 -0.00018 0.00082
O21 0.16806 0.14738 -0.13454
O22 0.00094 -0.02271 -0.02378
O23 0.00333 0.00104 0.00159
O24 0.00189 0.02002 0.02013
O25 -0.00174 0.00075 -0.00222
O26 -0.00283 0.00332 -0.00200
O27 -0.00025 -0.00219 -0.00079
O28 -0.00202 0.00019 -0.00013
O29 -0.00105 0.00042 0.00062
O30 -0.00183 -0.00077 -0.00129
O31 0.00077 -0.00053 0.00136
O32 -0.00312 0.00097 -0.00573
O33 -0.00263 -0.00300 0.00382
O34 -0.00094 -0.00031 0.00009
O35 0.00027 -0.00030 0.00010
O36 0.00081 -0.00207 -0.00181
K1 0.00103 -0.00194 -0.00198
V1 -0.00370 -0.00172 -0.00157
V2 -0.00153 0.00420 0.00285
V3 -0.00588 0.00794 -0.01543
V4 -0.06719 -0.02789 0.06108
V5 0.00393 0.00203 -0.00360
V6 0.00058 0.00065 -0.00293
V7 -0.09022 -0.07999 0.04415
V8 -0.00891 0.01080 -0.00844
V9 0.00794 -0.00079 0.00406
V10 0.00809 -0.00194 0.00305
V11 0.00237 0.00188 -0.00216
V12 0.00185 0.00092 -0.00394
Ag1 -0.00182 0.00107 0.00212
Ag2 0.00186 0.00399 0.00163
Au1 0.00051 -0.00056 0.00023
Au2 0.00081 0.00386 0.00516
Au3 0.00006 0.00001 -0.00108
Au4 0.00032 -0.00240 -0.00228
Au5 -0.00022 -0.00059 -0.00055
Au6 0.00085 0.00024 0.00125
Au7 0.00043 -0.00026 -0.00080
Au8 -0.00166 0.00081 0.00067
Au9 -0.00050 -0.00057 -0.00139

O21 moved by 0.00692 0.01331 0.00000; energy -190657.417706
O1 0.00031 -0.00120 -0.00127
O2 -0.00315 -0.00125 -0.00227
O3 -0.00132 -0.00161 -0.00219
O4 -0.00080 0.00011 0.00138
O5 -0.00599 0.00346 0.00048
O6 -0.00213 0.00217 -0.00356
O7 -0.02196 0.03839 -0.02975
O8 -0.00102 0.00525 0.00196
O9 0.00346 0.00458 -0.00650
O10 -0.00153 -0.00362 -0.00519
O11 0.03843 0.01603 0.00329
O12 -0.00027 -0.00163 -0.00282
O13 0.00157 0.00377 0.00057
O14 0.00294 0.00089 -0.00241
O15 0.00243 -0.00141 0.00230
O16 0.00086 0.00064 -0.00160
O17 0.04186 -0.01728 -0.01559
O18 0.00315 -0.00118 0.00041
O19 -0.03153 0.02616 -0.04211
O20 0.00087 -0.00024 -0.00124
O21 -0.21271 -0.30726 0.18463
O22 0.00525 0.04124 0.03393
O23 -0.00472 -0.00172 -0.00354
O24 -0.00551 -0.03778 -0.02100
O25 0.00298 -0.00168 0.00150
O26 -0.00188 -0.00247 0.00268
O27 0.00077 0.00387 0.00042
O28 0.00229 -0.00294 0.00393
O29 0.00132 -0.00039 -0.00125
O30 0.00160 0.00113 0.00059
O31 -0.00121 0.00223 -0.00294
O32 -0.00108 -0.00280 0.00316
O33 0.00500 0.00639 -0.00640
O34 -0.00011 -0.00073 -0.00031
O35 0.00076 0.00060 -0.00033
O36 -0.00176 0.00528 0.00297
K1 -0.00362 0.00222 0.00085
V1 0.00576 0.00131 0.00238
V2 0.00126 -0.00730 -0.00186
V3 0.01635 -0.01259 0.02313
V4 0.04381 0.05673 -0.05265
V5 -0.00480 -0.00325 0.00381
V6 0.00025 0.00041 0.00540
V7 0.12668 0.21638 -0.08865
V8 0.01577 -0.02277 0.01643
V9 -0.00535 0.00335 -0.00525
V10 -0.00599 0.00561 -0.00613
V11 -0.00305 -0.00438 0.00553
V12 -0.00089 -0.00182 0.00728
Ag1 0.00267 -0.00274 -0.00282
Ag2 -0.00513 -0.00616 -0.00360
Au1 0.00015 -0.00107 -0.00120
Au2 -0.00079 -0.00458 -0.00533
Au3 -0.00024 -0.00008 0.00147
Au4 -0.00089 0.00255 0.00425
Au5 0.00053 0.00021 0.00124
Au6 -0.00053 0.00062 -0.00076
Au7 -0.00011 0.00062 0.00208
Au8 0.00097 0.00093 0.00059
Au9 0.00002 0.00078 0.00188

O21 moved by -0.00692 -0.01331 0.00000; energy -190657.417772
O1 0.00042 0.00079 0.00174
O2 0.00314 0.00229 0.00286
O3 -0.00046 0.00221 0.00253
O4 0.00102 -0.00026 -0.00221
O5 0.00448 -0.00355 -0.00152
O6 0.00113 -0.00094 0.00209
O7 0.02301 -0.03977 0.03029
O8 0.00118 -0.00541 -0.00239
O9 -0.00517 -0.00623 0.00606
O10 0.00132 0.00398 0.00667
O11 -0.03710 -0.01627 -0.00332
O12 -0.00045 0.00097 0.00182
O13 -0.00120 -0.00393 -0.00043
O14 -0.00387 -0.00163 0.00201
O15 -0.00187 0.00018 -0.00262
O16 -0.00112 -0.00239 0.00249
O17 -0.04087 0.01647 0.01538
O18 -0.00290 0.00038 0.00045
O19 0.02992 -0.02496 0.04097
O20 -0.00012 -0.00016 0.00138
O21 0.20538 0.29257 -0.18243
O22 -0.00504 -0.03954 -0.03310
O23 0.00533 0.00183 0.00327
O24 0.00553 0.03842 0.02188
O25 -0.00215 0.00181 -0.00218
O26 0.00360 0.00184 -0.00244
O27 -0.00044 -0.00339 -0.00097
O28 -0.00082 0.00311 -0.00309
O29 -0.00173 0.00061 0.00108
O30 -0.00123 -0.00285 -0.00035
O31 0.00151 -0.00146 0.00260
O32 0.00157 0.00288 -0.00352
O33 -0.00468 -0.00572 0.00675
O34 -0.00103 -0.00031 0.00015
O35 0.00022 -0.00015 0.00042
O36 0.00152 -0.00429 -0.00310
K1 0.00164 -0.00262 -0.00207
V1 -0.00564 -0.00229 -0.00198
V2 -0.00203 0.00773 0.00292
V3 -0.01185 0.01410 -0.02439
V4 -0.04994 -0.05838 0.05840
V5 0.00507 0.00383 -0.00503
V6 0.00087 0.00077 -0.00467
V7 -0.11610 -0.19932 0.08112
V8 -0.01575 0.02051 -0.01621
V9 0.00369 -0.00183 0.00477
V10 0.00525 -0.00456 0.00461
V11 0.00370 0.00373 -0.00435
V12 0.00207 0.00163 -0.00678
Ag1 -0.00261 0.00330 0.00365
Ag2 0.00339 0.00628 0.00301
Au1 -0.00015 0.00060 0.00107
Au2 0.00074 0.00507 0.00636
Au3 0.00005 -0.00010 -0.00155
Au4 0.00095 -0.00296 -0.00456
Au5 -0.00045 -0.00081 -0.00120
Au6 0.00060 -0.00038 0.00106
Au7 0.00059 -0.00049 -0.00132
Au8 -0.00152 -0.00009 0.00009
Au9 -0.00061 -0.00091 -0.00214

O21 moved by 0.00007 0.00542 0.01399; energy -190657.419240
O1 0.00029 0.00084 0.00160
O2 0.00152 0.00134 0.00151
O3 -0.00074 0.00160 0.00184
O4 0.00065 0.00121 -0.00034
O5 0.00140 -0.00155 -0.00078
O6 0.00067 -0.00053 0.00161
O7 0.01531 -0.02190 0.01032
O8 0.00089 -0.00238 -0.00168
O9 -0.00293 -0.00333 0.00295
O10 0.00054 0.00179 0.00369
O11 -0.02363 -0.00688 -0.01516
O12 -0.00038 0.00058 0.00110
O13 -0.00035 -0.00156 0.00004
O14 -0.00204 -0.00111 0.00112
O15 -0.00120 -0.00208 -0.00271
O16 -0.00105 -0.00210 0.00204
O17 -0.01004 -0.00284 0.00452
O18 -0.00043 -0.00082 0.00117
O19 0.00347 -0.01713 0.01430
O20 0.00000 -0.00015 0.00088
O21 0.07311 0.03646 -0.18857
O22 0.00611 -0.00246 -0.02248
O23 0.00285 0.00123 0.00165
O24 -0.00664 0.00662 0.02377
O25 0.00049 -0.00058 -0.00284
O26 -0.00105 0.00117 -0.00217
O27 0.00000 -0.00090 -0.00035
O28 0.00090 0.00239 -0.00191
O29 -0.00114 0.00047 0.00067
O30 -0.00089 -0.00071 -0.00100
O31 0.00117 -0.00082 0.00177
O32 0.00856 0.00091 0.00315
O33 -0.00206 -0.00240 0.00328
O34 -0.00080 0.00012 0.00062
O35 0.00072 0.00042 0.00067
O36 0.00067 -0.00130 -0.00132
K1 0.00047 -0.00159 -0.00159
V1 -0.00206 -0.00164 -0.00293
V2 -0.00201 0.00117 0.00217
V3 -0.00382 0.00697 -0.01244
V4 -0.06340 -0.04048 0.15243
V5 0.00233 0.00244 -0.00351
V6 0.00085 0.00089 -0.00327
V7 0.00942 0.03498 0.02900
V8 -0.00747 0.00753 -0.00769
V9 0.00179 0.00051 0.00567
V10 -0.00203 0.00073 0.00337
V11 0.00192 0.00113 -0.00270
V12 0.00061 0.00047 -0.00397
Ag1 -0.00070 -0.00001 0.00184
Ag2 0.00062 0.00212 0.00102
Au1 0.00027 -0.00019 0.00090
Au2 0.00097 0.00386 0.00388
Au3 0.00003 0.00005 -0.00101
Au4 -0.00048 -0.00056 -0.00021
Au5 -0.00022 -0.00055 -0.00090
Au6 -0.00026 -0.00009 0.00004
Au7 0.00043 -0.00027 -0.00077
Au8 -0.00072 -0.00067 -0.00088
Au9 -0.00046 -0.00046 -0.00140

O21 moved by -0.00007 -0.00542 -0.01399; energy -190657.419274
O1 0.00046 -0.00123 -0.00112
O2 -0.00146 -0.00025 -0.00085
O3 -0.00104 -0.00098 -0.00148
O4 -0.00043 -0.00140 -0.00054
O5 -0.00294 0.00147 -0.00021
O6 -0.00164 0.00174 -0.00305
O7 -0.01393 0.02018 -0.00971
O8 -0.00075 0.00214 0.00124
O9 0.00118 0.00163 -0.00332
O10 -0.00075 -0.00142 -0.00216
O11 0.02476 0.00672 0.01451
O12 -0.00034 -0.00124 -0.00209
O13 0.00071 0.00133 0.00007
O14 0.00104 0.00035 -0.00149
O15 0.00174 0.00083 0.00232
O16 0.00077 0.00033 -0.00113
O17 0.00954 0.00306 -0.00406
O18 0.00070 -0.00002 -0.00029
O19 -0.00401 0.01809 -0.01437
O20 0.00074 -0.00024 -0.00073
O21 -0.06679 -0.02978 0.18127
O22 -0.00605 0.00270 0.02208
O23 -0.00212 -0.00108 -0.00184
O24 0.00602 -0.00692 -0.02214
O25 0.00025 0.00076 0.00213
O26 0.00271 -0.00172 0.00236
O27 0.00031 0.00131 -0.00020
O28 0.00052 -0.00216 0.00270
O29 0.00071 -0.00025 -0.00082
O30 0.00119 -0.00101 0.00121
O31 -0.00085 0.00157 -0.00208
O32 -0.00778 -0.00075 -0.00336
O33 0.00227 0.00294 -0.00279
O34 -0.00035 -0.00117 -0.00080
O35 0.00026 0.00003 -0.00057
O36 -0.00086 0.00219 0.00111
K1 -0.00242 0.00116 0.00035
V1 0.00207 0.00066 0.00334
V2 0.00128 -0.00057 -0.00108
V3 0.00825 -0.00533 0.01091
V4 0.05665 0.03811 -0.14695
V5 -0.00200 -0.00178 0.00227
V6 0.00027 0.00030 0.00395
V7 -0.01066 -0.03734 -0.02719
V8 0.00716 -0.00932 0.00759
V9 -0.00323 0.00095 -0.00604
V10 0.00119 0.00031 -0.00478
V11 -0.00120 -0.00167 0.00382
V12 0.00058 -0.00063 0.00441
Ag1 0.00064 0.00066 -0.00096
Ag2 -0.00222 -0.00187 -0.00150
Au1 -0.00030 -0.00025 -0.00100
Au2 -0.00093 -0.00333 -0.00282
Au3 -0.00022 -0.00023 0.00090
Au4 0.00052 -0.00001 -0.00038
Au5 0.00030 -0.00007 0.00090
Au6 0.00035 0.00033 0.00027
Au7 0.00005 0.00040 0.00151
Au8 0.00019 0.00147 0.00154
Au9 -0.00013 0.00032 0.00112

O22 moved by 0.01500 0.00000 0.00001; energy -190657.419853
O1 0.00028 0.00002 0.00063
O2 0.00034 0.00003 -0.00002
O3 -0.00097 0.00024 -0.00022
O4 0.00075 0.00064 -0.00105
O5 -0.00524 0.00160 0.00295
O6 -0.00069 0.00081 -0.00085
O7 -0.00067 0.00031 -0.00102
O8 0.00239 0.00163 -0.00280
O9 -0.00126 -0.00070 -0.00121
O10 -0.00018 -0.00011 0.00075
O11 0.00229 0.00098 0.00044
O12 -0.00028 0.00006 -0.00009
O13 -0.00488 0.00010 -0.00058
O14 -0.00036 -0.00028 -0.00021
O15 0.00014 -0.00210 -0.00194
O16 -0.00002 -0.00086 0.00031
O17 -0.01494 -0.01767 -0.01646
O18 0.00095 -0.00132 0.00107
O19 -0.00070 0.00419 0.00498
O20 0.00046 -0.00020 0.00012
O21 -0.00013 0.00692 0.00303
O22 -0.08068 -0.02454 -0.02485
O23 0.00137 0.00061 0.00018
O24 -0.00041 0.00048 0.00060
O25 -0.00040 0.00158 0.00088
O26 0.01623 0.00509 0.00354
O27 0.00000 -0.00083 -0.00079
O28 0.00413 -0.00128 -0.00195
O29 -0.00050 0.00016 -0.00007
O30 0.00383 -0.00374 -0.00075
O31 0.00063 -0.00005 0.00037
O32 0.00300 -0.00229 0.00082
O33 -0.00097 -0.00103 0.00142
O34 -0.00067 -0.00047 -0.00016
O35 0.00138 0.00085 0.00082
O36 -0.00041 0.00013 0.00036
K1 -0.00153 -0.00021 -0.00030
V1 -0.00017 -0.00111 0.00029
V2 -0.00322 0.00069 0.00216
V3 0.00368 -0.00003 -0.00013
V4 -0.00304 -0.00235 0.00299
V5 -0.00072 0.00060 -0.00088
V6 0.00070 0.00069 0.00057
V7 0.06367 0.03525 0.03410
V8 -0.00168 0.00211 -0.00294
V9 -0.00931 0.00063 -0.00131
V10 -0.00345 0.00298 0.00029
V11 0.00086 0.00055 -0.00018
V12 -0.00088 -0.00055 -0.00014
Ag1 0.02050 -0.01480 -0.01184
Ag2 0.01231 0.00659 0.00744
Au1 0.00037 -0.00019 0.00048
Au2 -0.00050 0.00086 -0.00058
Au3 -0.00010 -0.00003 -0.00021
Au4 -0.00095 0.00083 0.00093
Au5 -0.00012 -0.00041 -0.00021
Au6 0.00004 -0.00040 -0.00027
Au7 0.00037 0.00003 0.00042
Au8 -0.00037 -0.00063 0.00136
Au9 -0.00029 -0.00006 -0.00029

O22 moved by -0.01500 0.00000 -0.00001; energy -190657.419855
O1 0.00046 -0.00042 -0.00015
O2 -0.00031 0.00102 0.00064
O3 -0.00081 0.00037 0.00057
O4 -0.00051 -0.00079 0.00017
O5 0.00373 -0.00167 -0.00398
O6 -0.00030 0.00042 -0.00060
O7 0.00175 -0.00171 0.00151
O8 -0.00227 -0.00181 0.00237
O9 -0.00046 -0.00095 0.00075
O10 -0.00004 0.00043 0.00072
O11 -0.00060 -0.00104 -0.00065
O12 -0.00044 -0.00072 -0.00091
O13 0.00524 -0.00022 0.00078
O14 -0.00057 -0.00046 -0.00018
O15 0.00043 0.00084 0.00155
O16 -0.00027 -0.00091 0.00061
O17 0.01482 0.01744 0.01654
O18 -0.00064 0.00046 -0.00016
O19 0.00019 -0.00352 -0.00506
O20 0.00028 -0.00019 0.00002
O21 0.00176 -0.00572 -0.00510
O22 0.08016 0.02073 0.02086
O23 -0.00063 -0.00044 -0.00037
O24 0.00012 -0.00089 0.00016
O25 0.00117 -0.00149 -0.00165
O26 -0.01494 -0.00574 -0.00338
O27 0.00031 0.00125 0.00022
O28 -0.00267 0.00139 0.00280
O29 0.00008 0.00006 -0.00010
O30 -0.00351 0.00207 0.00085
O31 -0.00032 0.00081 -0.00070
O32 -0.00230 0.00241 -0.00106
O33 0.00121 0.00160 -0.00096
O34 -0.00047 -0.00058 -0.00002
O35 -0.00038 -0.00038 -0.00071
O36 0.00022 0.00076 -0.00058
K1 -0.00045 -0.00019 -0.00094
V1 0.00022 0.00012 0.00013
V2 0.00252 -0.00017 -0.00099
V3 0.00085 0.00161 -0.00120
V4 -0.00024 0.00377 -0.00234
V5 0.00097 0.00003 -0.00036
V6 0.00043 0.00051 0.00014
V7 -0.06355 -0.03294 -0.02957
V8 0.00134 -0.00397 0.00288
V9 0.00790 0.00092 0.00100
V10 0.00256 -0.00185 -0.00178
V11 -0.00016 -0.00111 0.00133
V12 0.00202 0.00035 0.00063
Ag1 -0.02144 0.01645 0.01343
Ag2 -0.01332 -0.00579 -0.00733
Au1 -0.00040 -0.00025 -0.00058
Au2 0.00051 -0.00041 0.00156
Au3 -0.00009 -0.00014 0.00011
Au4 0.00094 -0.00132 -0.00139
Au5 0.00019 -0.00020 0.00022
Au6 0.00004 0.00066 0.00059
Au7 0.00011 0.00010 0.00034
Au8 -0.00015 0.00144 -0.00071
Au9 -0.00029 -0.00006 0.00002

O22 moved by 0.00692 0.01331 0.00000; energy -190657.418436
O1 0.00040 0.00035 0.00120
O2 0.00122 0.00127 0.00074
O3 -0.00112 0.00046 0.00080
O4 0.00252 0.00265 -0.00276
O5 0.00125 -0.00124 -0.00311
O6 0.00011 0.00010 0.00061
O7 -0.00203 0.00336 -0.00266
O8 0.00746 0.00298 -0.00712
O9 -0.00098 -0.00032 -0.00129
O10 -0.00015 -0.00030 0.00047
O11 0.00643 0.00267 0.00137
O12 -0.00025 0.00069 0.00091
O13 -0.00164 0.01019 0.00918
O14 0.00284 0.00069 0.00064
O15 -0.00038 -0.00050 -0.00215
O16 -0.00214 -0.00301 0.00312
O17 -0.04001 0.00155 0.00264
O18 -0.00122 0.00154 -0.00109
O19 0.01999 -0.02253 0.02713
O20 -0.00032 -0.00001 0.00050
O21 0.02047 0.03289 -0.01315
O22 -0.05777 -0.27244 -0.21843
O23 0.00253 0.00105 0.00105
O24 -0.00006 -0.00239 -0.00189
O25 -0.00037 -0.00161 -0.00230
O26 0.00180 -0.00249 -0.00083
O27 -0.00044 -0.00345 -0.00233
O28 0.00195 -0.00365 -0.00088
O29 -0.00087 0.00030 0.00019
O30 0.00284 -0.00260 -0.00258
O31 0.00095 -0.00047 0.00104
O32 -0.00116 0.00024 -0.00274
O33 -0.00250 -0.00268 0.00321
O34 -0.00095 -0.00027 -0.00026
O35 0.00224 0.00090 0.00135
O36 0.00093 -0.00284 -0.00296
K1 -0.00141 0.00012 -0.00076
V1 -0.00343 -0.00239 -0.00032
V2 -0.00699 0.00247 0.00624
V3 0.00276 -0.00072 0.00131
V4 -0.01283 -0.00829 0.01526
V5 -0.00074 -0.00506 -0.00624
V6 0.00198 0.00164 -0.00200
V7 0.05687 0.25262 0.19992
V8 -0.00794 0.01060 -0.00709
V9 -0.00285 0.00615 0.00349
V10 0.00224 0.00225 0.00272
V11 0.00209 0.00167 -0.00126
V12 -0.00189 -0.00079 -0.00134
Ag1 -0.00068 -0.00186 0.00062
Ag2 0.01101 0.00218 0.00485
Au1 0.00033 -0.00025 -0.00023
Au2 -0.00032 0.00148 -0.00195
Au3 -0.00016 0.00000 -0.00037
Au4 0.00158 -0.00189 -0.00085
Au5 -0.00022 -0.00043 -0.00041
Au6 -0.00017 -0.00066 -0.00011
Au7 0.00005 -0.00019 0.00008
Au8 -0.00065 0.00023 0.00138
Au9 -0.00024 -0.00002 -0.00056

O22 moved by -0.00692 -0.01331 0.00000; energy -190657.418391
O1 0.00034 -0.00077 -0.00074
O2 -0.00122 -0.00023 -0.00013
O3 -0.00065 0.00013 -0.00046
O4 -0.00229 -0.00281 0.00189
O5 -0.00287 0.00117 0.00214
O6 -0.00111 0.00113 -0.00208
O7 0.00315 -0.00483 0.00320
O8 -0.00727 -0.00316 0.00656
O9 -0.00078 -0.00135 0.00080
O10 -0.00007 0.00064 0.00102
O11 -0.00481 -0.00273 -0.00160
O12 -0.00047 -0.00137 -0.00192
O13 0.00191 -0.01031 -0.00898
O14 -0.00377 -0.00143 -0.00102
O15 0.00094 -0.00073 0.00180
O16 0.00186 0.00124 -0.00221
O17 0.04052 -0.00146 -0.00211
O18 0.00150 -0.00236 0.00197
O19 -0.02101 0.02386 -0.02761
O20 0.00107 -0.00039 -0.00036
O21 -0.01936 -0.03251 0.01128
O22 0.05621 0.28281 0.23170
O23 -0.00183 -0.00091 -0.00127
O24 -0.00020 0.00212 0.00273
O25 0.00114 0.00178 0.00161
O26 -0.00006 0.00199 0.00108
O27 0.00076 0.00387 0.00177
O28 -0.00052 0.00383 0.00173
O29 0.00045 -0.00008 -0.00035
O30 -0.00247 0.00087 0.00278
O31 -0.00065 0.00125 -0.00139
O32 0.00180 -0.00007 0.00248
O33 0.00276 0.00328 -0.00278
O34 -0.00019 -0.00078 0.00008
O35 -0.00126 -0.00044 -0.00125
O36 -0.00114 0.00377 0.00278
K1 -0.00057 -0.00053 -0.00046
V1 0.00350 0.00140 0.00076
V2 0.00625 -0.00191 -0.00517
V3 0.00178 0.00233 -0.00270
V4 0.00970 0.00972 -0.01498
V5 0.00099 0.00567 0.00500
V6 -0.00086 -0.00044 0.00272
V7 -0.05725 -0.26396 -0.21212
V8 0.00771 -0.01258 0.00711
V9 0.00131 -0.00469 -0.00397
V10 -0.00305 -0.00124 -0.00424
V11 -0.00140 -0.00226 0.00244
V12 0.00306 0.00060 0.00186
Ag1 0.00076 0.00257 0.00024
Ag2 -0.01154 -0.00137 -0.00448
Au1 -0.00036 -0.00018 0.00014
Au2 0.00034 -0.00101 0.00295
Au3 -0.00004 -0.00018 0.00029
Au4 -0.00153 0.00147 0.00039
Au5 0.00030 -0.00018 0.00044
Au6 0.00025 0.00091 0.00043
Au7 0.00042 0.00032 0.00068
Au8 0.00014 0.00060 -0.00072
Au9 -0.00034 -0.00010 0.00029

O22 moved by 0.00007 0.00542 0.01399; energy -190657.417213
O1 0.00029 0.00105 0.00238
O2 0.00171 0.00157 0.00188
O3 -0.00127 0.00106 0.00200
O4 0.00114 0.00117 -0.00119
O5 0.00266 -0.00147 -0.00512
O6 0.00093 -0.00078 0.00217
O7 -0.00258 0.00400 -0.00336
O8 -0.00003 -0.00298 -0.00084
O9 -0.00067 -0.00018 -0.00059
O10 -0.00013 -0.00052 0.00070
O11 0.00595 0.00215 0.00055
O12 -0.00016 0.00153 0.00198
O13 0.00022 0.01379 0.01200
O14 0.00409 0.00113 0.00116
O15 -0.00052 -0.00244 -0.00464
O16 -0.00328 -0.00416 0.00472
O17 -0.04577 0.01360 0.01217
O18 -0.00065 0.00126 -0.00078
O19 0.02636 -0.01863 0.03918
O20 -0.00082 0.00014 0.00097
O21 0.03078 0.03605 -0.03762
O22 -0.02810 -0.32189 -0.33399
O23 0.00395 0.00155 0.00176
O24 -0.00030 -0.00550 -0.00429
O25 -0.00010 -0.00353 -0.00450
O26 -0.00743 -0.00556 -0.00452
O27 -0.00042 -0.00263 -0.00131
O28 0.00263 -0.00236 -0.00188
O29 -0.00114 0.00039 0.00071
O30 -0.00035 0.00029 -0.00547
O31 0.00199 -0.00142 0.00260
O32 0.00469 -0.00474 -0.00096
O33 -0.00332 -0.00384 0.00463
O34 -0.00098 0.00008 0.00048
O35 0.00362 0.00150 0.00234
O36 0.00169 -0.00431 -0.00337
K1 -0.00119 0.00023 -0.00122
V1 -0.00414 -0.00227 -0.00313
V2 0.00056 0.00178 0.00549
V3 0.00272 -0.00087 0.00172
V4 -0.01208 -0.00658 0.01965
V5 -0.00123 -0.00597 -0.00876
V6 0.00278 0.00184 -0.00453
V7 0.03695 0.28815 0.31046
V8 -0.01356 0.01567 -0.01209
V9 0.00158 0.00588 0.00931
V10 -0.00331 0.00444 0.00605
V11 0.00236 0.00255 -0.00368
V12 -0.00378 -0.00150 -0.00344
Ag1 -0.00977 0.00368 0.00777
Ag2 0.00672 -0.00066 0.00144
Au1 0.00005 0.00076 0.00045
Au2 -0.00063 0.00145 0.00001
Au3 -0.00005 -0.00019 -0.00103
Au4 0.00269 -0.00191 -0.00326
Au5 -0.00033 -0.00055 -0.00084
Au6 -0.00015 -0.00047 0.00007
Au7 -0.00001 -0.00041 -0.00035
Au8 -0.00067 -0.00043 0.00116
Au9 -0.00021 -0.00001 -0.00120

O22 moved by -0.00007 -0.00542 -0.01399; energy -190657.417075
O1 0.00044 -0.00146 -0.00191
O2 -0.00173 -0.00053 -0.00129
O3 -0.00051 -0.00046 -0.00166
O4 -0.00098 -0.00140 0.00039
O5 -0.00421 0.00138 0.00406
O6 -0.00192 0.00201 -0.00364
O7 0.00373 -0.00553 0.00394
O8 0.00002 0.00270 0.00051
O9 -0.00104 -0.00147 0.00013
O10 -0.00008 0.00084 0.00076
O11 -0.00441 -0.00226 -0.00080
O12 -0.00056 -0.00220 -0.00298
O13 0.00007 -0.01391 -0.01182
O14 -0.00502 -0.00188 -0.00155
O15 0.00109 0.00120 0.00430
O16 0.00300 0.00240 -0.00382
O17 0.04682 -0.01378 -0.01211
O18 0.00092 -0.00208 0.00165
O19 -0.02772 0.02005 -0.04032
O20 0.00156 -0.00053 -0.00083
O21 -0.03016 -0.03565 0.03700
O22 0.03129 0.34757 0.35421
O23 -0.00333 -0.00144 -0.00201
O24 0.00000 0.00521 0.00516
O25 0.00087 0.00375 0.00386
O26 0.00935 0.00508 0.00479
O27 0.00074 0.00312 0.00080
O28 -0.00118 0.00261 0.00269
O29 0.00073 -0.00017 -0.00087
O30 0.00063 -0.00199 0.00570
O31 -0.00169 0.00219 -0.00295
O32 -0.00403 0.00490 0.00064
O33 0.00361 0.00448 -0.00425
O34 -0.00016 -0.00113 -0.00065
O35 -0.00262 -0.00104 -0.00224
O36 -0.00192 0.00532 0.00327
K1 -0.00079 -0.00065 0.00001
V1 0.00427 0.00133 0.00352
V2 -0.00111 -0.00125 -0.00456
V3 0.00173 0.00250 -0.00308
V4 0.00905 0.00814 -0.01941
V5 0.00148 0.00660 0.00755
V6 -0.00165 -0.00065 0.00526
V7 -0.04079 -0.31496 -0.33025
V8 0.01357 -0.01795 0.01218
V9 -0.00315 -0.00458 -0.00986
V10 0.00248 -0.00349 -0.00754
V11 -0.00170 -0.00317 0.00486
V12 0.00494 0.00130 0.00396
Ag1 0.00887 -0.00228 -0.00637
Ag2 -0.00748 0.00148 -0.00142
Au1 -0.00008 -0.00120 -0.00053
Au2 0.00065 -0.00098 0.00103
Au3 -0.00015 0.00001 0.00095
Au4 -0.00265 0.00146 0.00293
Au5 0.00041 -0.00005 0.00087
Au6 0.00023 0.00073 0.00024
Au7 0.00049 0.00053 0.00111
Au8 0.00013 0.00128 -0.00052
Au9 -0.00036 -0.00009 0.00093

O23 moved by 0.01500 0.00000 0.00001; energy -190657.417674
O1 0.00210 -0.00808 0.00093
O2 -0.00411 0.00003 -0.00166
O3 -0.00112 0.00154 0.00151
O4 0.00077 -0.00078 -0.00191
O5 -0.00189 0.00018 0.00056
O6 -0.00144 0.00181 -0.00207
O7 0.00183 -0.00261 0.00215
O8 0.00559 -0.00096 -0.00152
O9 -0.00098 -0.00102 0.00051
O10 0.00048 0.00172 0.00389
O11 0.00025 0.00000 -0.00016
O12 0.00063 0.00183 0.00132
O13 0.00038 0.00088 0.00161
O14 -0.00012 -0.00043 0.00021
O15 0.00049 0.00233 0.00230
O16 -0.00252 -0.00374 0.00362
O17 0.00339 -0.00105 -0.00086
O18 0.00152 -0.00194 0.00232
O19 0.02546 -0.02517 0.02870
O20 -0.01034 0.00272 0.00255
O21 -0.00233 -0.00362 0.00342
O22 0.00103 0.00206 0.00298
O23 -0.37496 -0.15707 -0.11813
O24 -0.00036 0.00040 0.00141
O25 0.00248 0.00058 -0.00914
O26 -0.00289 -0.00160 -0.00063
O27 0.00845 -0.00471 -0.00493
O28 0.00241 0.00205 -0.00109
O29 0.00295 -0.00043 -0.00129
O30 0.00052 -0.00111 -0.00208
O31 -0.00239 0.00443 -0.00377
O32 -0.00121 0.00047 0.00106
O33 0.02387 0.02484 -0.03120
O34 0.00058 0.00488 0.00162
O35 0.00021 0.00033 0.00049
O36 -0.02894 0.03167 0.02644
K1 -0.00109 -0.00054 -0.00103
V1 0.00341 0.00484 0.00559
V2 -0.00827 0.00844 0.00961
V3 0.00200 0.00018 -0.00445
V4 0.00016 0.00261 -0.00382
V5 0.00081 0.00162 -0.00440
V6 0.00681 0.00005 -0.00164
V7 -0.00940 0.00744 -0.01580
V8 0.36172 0.15239 0.11642
V9 0.00017 0.00378 0.00766
V10 -0.00079 -0.00314 -0.00494
V11 -0.00993 -0.01828 0.00998
V12 0.00167 -0.00418 -0.00067
Ag1 -0.00007 0.00062 -0.00127
Ag2 -0.00152 -0.00024 -0.00079
Au1 0.00062 -0.00323 -0.00086
Au2 -0.00027 -0.00004 0.00071
Au3 0.00059 -0.00083 -0.00034
Au4 -0.00062 -0.00040 0.00056
Au5 0.00600 -0.01964 -0.01796
Au6 -0.00069 -0.00208 0.00072
Au7 -0.00053 0.00021 0.00010
Au8 0.00010 0.00021 -0.00091
Au9 -0.00065 -0.00030 -0.00162

O23 moved by -0.01500 0.00000 -0.00001; energy -190657.417767
O1 -0.00130 0.00761 -0.00046
O2 0.00409 0.00104 0.00227
O3 -0.00066 -0.00092 -0.00115
O4 -0.00052 0.00065 0.00099
O5 0.00029 -0.00024 -0.00152
O6 0.00042 -0.00055 0.00059
O7 -0.00072 0.00118 -0.00163
O8 -0.00541 0.00077 0.00111
O9 -0.00074 -0.00065 -0.00091
O10 -0.00068 -0.00135 -0.00236
O11 0.00138 -0.00007 -0.00006
O12 -0.00134 -0.00248 -0.00231
O13 -0.00002 -0.00107 -0.00147
O14 -0.00083 -0.00032 -0.00059
O15 0.00010 -0.00353 -0.00261
O16 0.00220 0.00194 -0.00266
O17 -0.00361 0.00103 0.00114
O18 -0.00119 0.00105 -0.00138
O19 -0.02586 0.02556 -0.02843
O20 0.01130 -0.00317 -0.00248
O21 0.00364 0.00461 -0.00514
O22 -0.00097 -0.00181 -0.00331
O23 0.35491 0.14301 0.10702
O24 0.00006 -0.00078 -0.00061
O25 -0.00167 -0.00044 0.00837
O26 0.00446 0.00103 0.00083
O27 -0.00836 0.00520 0.00443
O28 -0.00095 -0.00182 0.00190
O29 -0.00332 0.00064 0.00110
O30 -0.00022 -0.00062 0.00231
O31 0.00267 -0.00360 0.00338
O32 0.00189 -0.00032 -0.00129
O33 -0.02331 -0.02383 0.03100
O34 -0.00170 -0.00584 -0.00176
O35 0.00076 0.00013 -0.00038
O36 0.02771 -0.03004 -0.02601
K1 -0.00089 0.00013 -0.00021
V1 -0.00333 -0.00574 -0.00505
V2 0.00748 -0.00793 -0.00853
V3 0.00251 0.00138 0.00302
V4 -0.00332 -0.00113 0.00431
V5 -0.00052 -0.00095 0.00312
V6 -0.00552 0.00107 0.00228
V7 0.00892 -0.00776 0.01751
V8 -0.33956 -0.14115 -0.10648
V9 -0.00162 -0.00223 -0.00792
V10 -0.00012 0.00415 0.00338
V11 0.01050 0.01746 -0.00870
V12 -0.00051 0.00396 0.00114
Ag1 0.00002 0.00002 0.00209
Ag2 -0.00011 0.00044 0.00028
Au1 -0.00076 0.00269 0.00069
Au2 0.00028 0.00047 0.00027
Au3 -0.00079 0.00065 0.00024
Au4 0.00065 -0.00015 -0.00108
Au5 -0.00707 0.01964 0.01861
Au6 0.00078 0.00232 -0.00044
Au7 0.00101 -0.00008 0.00067
Au8 -0.00060 0.00059 0.00155
Au9 0.00007 0.00014 0.00135

O23 moved by 0.00692 0.01331 0.00000; energy -190657.417670
O1 -0.00139 -0.00004 -0.00307
O2 -0.00280 0.00099 -0.00125
O3 -0.00170 0.00171 0.00114
O4 -0.00040 -0.00034 -0.00122
O5 -0.00164 0.00004 0.00063
O6 -0.00345 0.00409 -0.00433
O7 0.00166 -0.00235 0.00193
O8 0.00437 -0.00044 -0.00083
O9 -0.00069 -0.00097 0.00057
O10 0.00040 0.00151 0.00368
O11 0.00035 0.00017 -0.00014
O12 0.00091 0.00224 0.00158
O13 0.00037 0.00083 0.00156
O14 -0.00027 -0.00047 0.00010
O15 0.00031 0.00243 0.00229
O16 -0.00279 -0.00382 0.00375
O17 0.00279 -0.00076 -0.00045
O18 0.00146 -0.00188 0.00222
O19 0.01321 -0.03525 0.02319
O20 -0.00559 -0.00018 0.00747
O21 -0.00159 -0.00275 0.00276
O22 0.00096 0.00178 0.00243
O23 -0.31029 -0.25992 -0.17823
O24 -0.00033 0.00033 0.00129
O25 0.00357 -0.00063 -0.01144
O26 -0.00281 -0.00144 -0.00063
O27 0.00418 -0.00399 -0.00384
O28 0.00247 0.00194 -0.00112
O29 0.00251 -0.00010 -0.00180
O30 0.00101 -0.00218 0.00006
O31 -0.00220 0.00512 -0.00431
O32 -0.00101 0.00039 0.00096
O33 0.02687 0.02595 -0.03230
O34 0.00073 0.00602 0.00241
O35 0.00038 0.00058 0.00032
O36 -0.00159 0.03449 0.02749
K1 -0.00115 -0.00067 -0.00110
V1 0.00520 -0.00314 0.00414
V2 -0.00394 0.00589 0.00480
V3 0.00180 0.00064 -0.00417
V4 -0.00018 0.00227 -0.00320
V5 0.00101 0.00175 -0.00430
V6 0.01173 -0.00130 -0.00007
V7 -0.00824 0.00523 -0.01354
V8 0.28106 0.16973 0.10915
V9 -0.00051 0.00579 0.00660
V10 -0.00093 -0.00283 -0.00465
V11 -0.01069 -0.02131 0.01088
V12 0.00080 -0.00474 -0.00029
Ag1 -0.00005 0.00061 -0.00121
Ag2 -0.00142 -0.00024 -0.00086
Au1 0.00119 -0.00452 -0.00171
Au2 -0.00014 -0.00037 0.00060
Au3 0.00219 -0.00027 0.00034
Au4 -0.00086 -0.00085 0.00017
Au5 -0.00515 0.07364 0.05656
Au6 0.00065 0.00102 -0.00118
Au7 -0.00042 0.00023 0.00032
Au8 0.00019 0.00027 -0.00086
Au9 -0.00007 0.00009 0.00075

O23 moved by -0.00692 -0.01331 0.00000; energy -190657.417715
O1 0.00215 -0.00048 0.00352
O2 0.00276 0.00007 0.00187
O3 -0.00007 -0.00112 -0.00080
O4 0.00067 0.00015 0.00033
O5 0.00003 -0.00008 -0.00161
O6 0.00250 -0.00290 0.00295
O7 -0.00054 0.00092 -0.00141
O8 -0.00414 0.00023 0.00040
O9 -0.00103 -0.00070 -0.00098
O10 -0.00060 -0.00114 -0.00215
O11 0.00126 -0.00024 -0.00009
O12 -0.00164 -0.00289 -0.00256
O13 0.00001 -0.00102 -0.00142
O14 -0.00067 -0.00027 -0.00048
O15 0.00025 -0.00362 -0.00261
O16 0.00251 0.00206 -0.00283
O17 -0.00297 0.00072 0.00072
O18 -0.00115 0.00101 -0.00130
O19 -0.01369 0.03502 -0.02278
O20 0.00663 -0.00047 -0.00789
O21 0.00287 0.00370 -0.00443
O22 -0.00089 -0.00149 -0.00273
O23 0.29201 0.25824 0.17525
O24 0.00003 -0.00070 -0.00049
O25 -0.00280 0.00078 0.01077
O26 0.00437 0.00087 0.00081
O27 -0.00382 0.00442 0.00327
O28 -0.00101 -0.00171 0.00193
O29 -0.00285 0.00029 0.00160
O30 -0.00069 0.00049 0.00010
O31 0.00243 -0.00428 0.00389
O32 0.00169 -0.00024 -0.00118
O33 -0.02607 -0.02485 0.03211
O34 -0.00187 -0.00699 -0.00251
O35 0.00059 -0.00013 -0.00022
O36 0.00131 -0.03254 -0.02670
K1 -0.00083 0.00027 -0.00013
V1 -0.00514 0.00237 -0.00366
V2 0.00302 -0.00526 -0.00360
V3 0.00273 0.00090 0.00274
V4 -0.00295 -0.00076 0.00367
V5 -0.00074 -0.00111 0.00305
V6 -0.01067 0.00247 0.00067
V7 0.00768 -0.00553 0.01509
V8 -0.26289 -0.16521 -0.10180
V9 -0.00094 -0.00431 -0.00681
V10 0.00002 0.00385 0.00311
V11 0.01123 0.02041 -0.00956
V12 0.00043 0.00449 0.00077
Ag1 0.00000 0.00004 0.00204
Ag2 -0.00022 0.00044 0.00036
Au1 -0.00118 0.00391 0.00153
Au2 0.00015 0.00081 0.00039
Au3 -0.00237 0.00008 -0.00046
Au4 0.00088 0.00030 -0.00069
Au5 0.00507 -0.07863 -0.06148
Au6 -0.00055 -0.00083 0.00147
Au7 0.00089 -0.00010 0.00045
Au8 -0.00070 0.00053 0.00150
Au9 -0.00049 -0.00029 -0.00102

O23 moved by 0.00007 0.00542 0.01399; energy -190657.418420
O1 0.00156 -0.00570 -0.00158
O2 -0.00257 0.00026 -0.00087
O3 -0.00181 0.00099 0.00130
O4 0.00124 0.00181 -0.00306
O5 -0.00176 0.00023 0.00062
O6 -0.00244 0.00272 -0.00305
O7 0.00197 -0.00263 0.00228
O8 0.00274 0.00011 -0.00060
O9 -0.00079 -0.00104 0.00084
O10 0.00046 0.00193 0.00419
O11 0.00079 -0.00008 0.00028
O12 0.00073 0.00156 0.00104
O13 0.00025 0.00073 0.00155
O14 -0.00014 -0.00039 0.00023
O15 0.00020 0.00127 0.00179
O16 -0.00256 -0.00368 0.00356
O17 0.00197 -0.00127 -0.00034
O18 0.00140 -0.00191 0.00226
O19 0.01721 -0.01840 0.01843
O20 -0.00080 0.00533 0.00000
O21 -0.00128 -0.00281 0.00263
O22 0.00048 0.00153 0.00175
O23 -0.16247 -0.20511 -0.20889
O24 -0.00023 0.00027 0.00147
O25 -0.00158 -0.00430 0.00093
O26 -0.00081 -0.00102 0.00089
O27 0.00029 -0.00213 -0.00312
O28 0.00025 -0.00017 0.00149
O29 0.00158 0.00024 -0.00107
O30 -0.00136 -0.00025 -0.00031
O31 -0.00068 0.00309 -0.00224
O32 -0.00101 0.00048 0.00107
O33 0.00613 0.01042 -0.02969
O34 0.00012 0.00295 0.00082
O35 0.00038 0.00037 0.00047
O36 0.01667 0.02507 0.01926
K1 -0.00112 -0.00070 -0.00152
V1 0.00235 -0.00027 0.00653
V2 -0.00038 0.00014 0.00393
V3 0.00180 0.00043 -0.00475
V4 -0.00103 0.00264 -0.00354
V5 0.00086 0.00167 -0.00434
V6 0.01093 0.00031 -0.00121
V7 -0.00702 0.00528 -0.01176
V8 0.12931 0.09306 0.09478
V9 0.00235 0.00169 -0.00326
V10 0.00022 -0.00053 -0.00467
V11 -0.00618 -0.01183 0.00632
V12 0.00012 -0.00255 -0.00067
Ag1 -0.00014 0.00017 -0.00105
Ag2 -0.00104 -0.00022 -0.00122
Au1 0.00086 -0.00322 -0.00223
Au2 0.00001 -0.00025 0.00048
Au3 0.00305 0.00043 0.00085
Au4 -0.00039 -0.00019 0.00035
Au5 -0.01029 0.10267 0.11033
Au6 0.00083 0.00230 0.00007
Au7 -0.00041 0.00008 0.00017
Au8 0.00010 0.00028 -0.00085
Au9 0.00106 -0.00194 0.00296

O23 moved by -0.00007 -0.00542 -0.01399; energy -190657.418364
O1 -0.00080 0.00526 0.00208
O2 0.00257 0.00080 0.00150
O3 0.00007 -0.00040 -0.00098
O4 -0.00101 -0.00199 0.00219
O5 0.00015 -0.00028 -0.00160
O6 0.00147 -0.00152 0.00165
O7 -0.00087 0.00122 -0.00177
O8 -0.00256 -0.00032 0.00017
O9 -0.00093 -0.00062 -0.00126
O10 -0.00068 -0.00156 -0.00269
O11 0.00084 0.00000 -0.00051
O12 -0.00146 -0.00223 -0.00205
O13 0.00012 -0.00093 -0.00143
O14 -0.00080 -0.00035 -0.00061
O15 0.00036 -0.00248 -0.00212
O16 0.00230 0.00195 -0.00267
O17 -0.00219 0.00124 0.00062
O18 -0.00110 0.00105 -0.00136
O19 -0.01775 0.01915 -0.01851
O20 0.00166 -0.00635 -0.00024
O21 0.00261 0.00382 -0.00437
O22 -0.00042 -0.00127 -0.00212
O23 0.15871 0.21374 0.21799
O24 -0.00006 -0.00065 -0.00068
O25 0.00232 0.00439 -0.00167
O26 0.00238 0.00045 -0.00069
O27 0.00005 0.00255 0.00256
O28 0.00120 0.00040 -0.00069
O29 -0.00195 -0.00005 0.00088
O30 0.00166 -0.00144 0.00051
O31 0.00092 -0.00226 0.00183
O32 0.00170 -0.00033 -0.00130
O33 -0.00565 -0.00946 0.02938
O34 -0.00126 -0.00392 -0.00093
O35 0.00059 0.00009 -0.00037
O36 -0.01637 -0.02315 -0.01884
K1 -0.00085 0.00031 0.00030
V1 -0.00231 -0.00062 -0.00609
V2 -0.00042 0.00044 -0.00278
V3 0.00274 0.00111 0.00336
V4 -0.00213 -0.00116 0.00406
V5 -0.00059 -0.00104 0.00312
V6 -0.00997 0.00080 0.00188
V7 0.00658 -0.00566 0.01358
V8 -0.12536 -0.09393 -0.09497
V9 -0.00376 -0.00017 0.00295
V10 -0.00113 0.00156 0.00316
V11 0.00675 0.01094 -0.00505
V12 0.00110 0.00231 0.00116
Ag1 0.00009 0.00047 0.00189
Ag2 -0.00059 0.00043 0.00072
Au1 -0.00086 0.00269 0.00204
Au2 0.00001 0.00069 0.00051
Au3 -0.00325 -0.00060 -0.00094
Au4 0.00041 -0.00037 -0.00088
Au5 0.00984 -0.11313 -0.11897
Au6 -0.00072 -0.00204 0.00021
Au7 0.00087 0.00005 0.00060
Au8 -0.00061 0.00053 0.00150
Au9 -0.00165 0.00182 -0.00328

O24 moved by 0.01500 0.00000 0.00001; energy -190657.419899
O1 0.00028 0.00000 0.00049
O2 -0.00001 0.00050 0.00026
O3 -0.00173 -0.00008 -0.00030
O4 -0.00010 -0.00030 -0.00026
O5 -0.00019 -0.00082 -0.00054
O6 -0.00082 0.00089 -0.00109
O7 -0.00220 -0.00249 -0.00556
O8 -0.00008 0.00084 0.00048
O9 -0.00043 -0.00167 -0.00019
O10 -0.00010 -0.00090 0.00074
O11 -0.01062 0.02126 0.02192
O12 -0.00037 0.00017 -0.00017
O13 0.00003 0.00042 0.00084
O14 0.00227 0.00289 -0.00203
O15 -0.00036 -0.00225 -0.00180
O16 0.00016 -0.00062 0.00013
O17 0.00003 0.00003 -0.00008
O18 0.00280 -0.00200 0.00348
O19 -0.00098 0.00113 -0.00092
O20 0.00063 -0.00037 -0.00004
O21 -0.00148 -0.00484 -0.00552
O22 -0.00023 0.00030 -0.00046
O23 0.00015 -0.00001 -0.00015
O24 -0.07432 0.02112 0.02019
O25 0.00024 0.00060 -0.00006
O26 0.00316 -0.00183 0.00300
O27 0.00004 0.00025 -0.00031
O28 0.00307 0.00293 -0.00083
O29 0.00023 -0.00013 -0.00044
O30 0.00054 -0.00129 0.00030
O31 0.00099 -0.00014 -0.00007
O32 0.02231 -0.00174 -0.00257
O33 0.00045 0.00063 -0.00017
O34 -0.00053 -0.00067 -0.00022
O35 0.00121 0.00107 0.00071
O36 -0.00006 0.00033 -0.00025
K1 0.01214 -0.01050 -0.00640
V1 0.00042 -0.00077 0.00007
V2 0.00022 0.00047 0.00032
V3 0.00209 0.00347 -0.00188
V4 0.06021 -0.02129 -0.02224
V5 -0.00356 -0.00047 -0.00198
V6 0.00065 0.00079 0.00117
V7 -0.00009 -0.00238 0.00273
V8 0.00008 -0.00129 0.00065
V9 -0.00411 -0.00023 -0.00141
V10 -0.00826 0.00180 0.00031
V11 -0.00043 -0.00018 0.00093
V12 -0.00126 -0.00090 -0.00051
Ag1 0.00049 0.00051 0.00027
Ag2 -0.00091 -0.00015 -0.00026
Au1 -0.00005 0.00001 0.00035
Au2 -0.00119 -0.00151 -0.00046
Au3 0.00000 -0.00021 0.00005
Au4 -0.00005 -0.00023 -0.00005
Au5 0.00004 -0.00020 0.00001
Au6 0.00001 0.00012 0.00018
Au7 0.00035 0.00025 0.00093
Au8 -0.00050 -0.00015 -0.00055
Au9 -0.00032 -0.00021 -0.00075

O24 moved by -0.01500 0.00000 -0.00001; energy -190657.419900
O1 0.00046 -0.00039 -0.00001
O2 0.00004 0.00057 0.00038
O3 -0.00004 0.00070 0.00066
O4 0.00031 0.00012 -0.00059
O5 -0.00144 0.00079 -0.00044
O6 -0.00016 0.00032 -0.00035
O7 0.00299 0.00138 0.00575
O8 0.00021 -0.00107 -0.00092
O9 -0.00127 0.00007 -0.00025
O10 -0.00012 0.00120 0.00071
O11 0.01212 -0.02167 -0.02251
O12 -0.00035 -0.00083 -0.00082
O13 0.00035 -0.00064 -0.00075
O14 -0.00322 -0.00367 0.00165
O15 0.00091 0.00094 0.00137
O16 -0.00044 -0.00115 0.00078
O17 -0.00033 -0.00002 0.00039
O18 -0.00250 0.00110 -0.00257
O19 0.00024 -0.00024 0.00069
O20 0.00011 -0.00001 0.00018
O21 0.00252 0.00556 0.00398
O22 0.00029 -0.00013 0.00003
O23 0.00057 0.00017 -0.00005
O24 0.07468 -0.02528 -0.02318
O25 0.00052 -0.00047 -0.00066
O26 -0.00155 0.00129 -0.00283
O27 0.00028 0.00019 -0.00022
O28 -0.00162 -0.00270 0.00160
O29 -0.00066 0.00035 0.00029
O30 -0.00025 -0.00038 -0.00011
O31 -0.00068 0.00090 -0.00023
O32 -0.02094 0.00180 0.00223
O33 -0.00022 -0.00007 0.00064
O34 -0.00061 -0.00037 0.00005
O35 -0.00022 -0.00060 -0.00060
O36 -0.00014 0.00058 0.00005
K1 -0.01472 0.01075 0.00553
V1 -0.00037 -0.00021 0.00031
V2 -0.00093 0.00006 0.00075
V3 0.00254 -0.00200 0.00068
V4 -0.06361 0.02620 0.02662
V5 0.00383 0.00116 0.00079
V6 0.00048 0.00038 -0.00049
V7 -0.00018 0.00211 -0.00086
V8 -0.00036 -0.00062 -0.00067
V9 0.00270 0.00171 0.00111
V10 0.00733 -0.00067 -0.00170
V11 0.00113 -0.00038 0.00019
V12 0.00242 0.00068 0.00097
Ag1 -0.00056 0.00012 0.00059
Ag2 -0.00072 0.00035 -0.00022
Au1 0.00002 -0.00045 -0.00044
Au2 0.00126 0.00203 0.00151
Au3 -0.00019 0.00003 -0.00016
Au4 0.00008 -0.00032 -0.00049
Au5 0.00004 -0.00042 0.00000
Au6 0.00008 0.00014 0.00013
Au7 0.00014 -0.00011 -0.00019
Au8 0.00002 0.00100 0.00124
Au9 -0.00027 0.00009 0.00049

O24 moved by 0.00692 0.01331 0.00000; energy -190657.418534
O1 0.00034 0.00011 0.00080
O2 0.00044 0.00073 0.00071
O3 -0.00065 0.00588 0.00565
O4 -0.00072 -0.00076 0.00085
O5 -0.00348 0.00192 -0.00004
O6 0.00060 -0.00045 0.00114
O7 -0.01453 0.02280 -0.01049
O8 -0.00137 0.00159 0.00096
O9 0.00056 0.00266 -0.00252
O10 -0.00055 -0.00226 -0.00176
O11 0.02579 0.01585 0.01622
O12 -0.00033 0.00050 0.00030
O13 0.00073 0.00007 -0.00139
O14 0.00328 0.00284 -0.00445
O15 0.00073 -0.00362 -0.00327
O16 0.00121 0.00100 -0.00122
O17 -0.00157 0.00042 0.00055
O18 0.00218 -0.00328 0.00153
O19 0.00090 -0.00071 0.00150
O20 -0.00099 0.00035 0.00049
O21 -0.01789 -0.03045 0.01452
O22 0.00053 -0.00236 -0.00441
O23 0.00078 0.00028 0.00021
O24 -0.01532 -0.28002 -0.26085
O25 0.00095 -0.00245 -0.00210
O26 -0.00472 0.00122 -0.00515
O27 0.00003 0.00081 0.00056
O28 0.00116 0.00067 -0.00128
O29 -0.00073 0.00002 0.00028
O30 -0.00160 0.00143 -0.00134
O31 0.00071 0.00004 0.00167
O32 0.01424 -0.00422 -0.00316
O33 -0.00047 -0.00044 0.00118
O34 -0.00051 0.00019 0.00105
O35 0.00195 0.00127 0.00086
O36 0.00007 0.00078 0.00010
K1 -0.00074 -0.00088 -0.00066
V1 -0.00046 0.00011 -0.00186
V2 0.00307 -0.00115 -0.00035
V3 0.00977 -0.00434 0.01069
V4 0.00803 0.27110 0.24198
V5 -0.00411 0.00075 0.00165
V6 0.00081 -0.00395 -0.00340
V7 0.00418 0.00827 0.00089
V8 -0.00103 -0.00023 -0.00156
V9 0.00358 0.00209 0.00512
V10 -0.00722 0.00625 0.00357
V11 0.00060 0.00005 -0.00176
V12 -0.00159 -0.00319 -0.00052
Ag1 -0.00047 -0.00322 0.00148
Ag2 -0.00126 -0.00167 0.00051
Au1 0.00015 -0.00034 0.00027
Au2 -0.00148 -0.00308 -0.00064
Au3 -0.00018 -0.00008 -0.00050
Au4 0.00003 -0.00030 -0.00040
Au5 0.00001 -0.00045 -0.00027
Au6 0.00010 0.00032 0.00000
Au7 0.00113 0.00130 -0.00045
Au8 -0.00431 -0.00002 -0.00112
Au9 -0.00039 0.00020 -0.00035

O24 moved by -0.00692 -0.01331 0.00000; energy -190657.418518
O1 0.00040 -0.00051 -0.00033
O2 -0.00041 0.00034 -0.00007
O3 -0.00115 -0.00522 -0.00523
O4 0.00094 0.00058 -0.00170
O5 0.00190 -0.00198 -0.00094
O6 -0.00159 0.00167 -0.00259
O7 0.01567 -0.02429 0.01089
O8 0.00151 -0.00180 -0.00137
O9 -0.00227 -0.00431 0.00209
O10 0.00032 0.00263 0.00326
O11 -0.02433 -0.01620 -0.01684
O12 -0.00039 -0.00115 -0.00130
O13 -0.00035 -0.00024 0.00152
O14 -0.00422 -0.00363 0.00411
O15 -0.00016 0.00237 0.00290
O16 -0.00146 -0.00273 0.00210
O17 0.00134 -0.00044 -0.00026
O18 -0.00183 0.00241 -0.00062
O19 -0.00169 0.00166 -0.00181
O20 0.00173 -0.00074 -0.00034
O21 0.01952 0.03203 -0.01652
O22 -0.00045 0.00259 0.00401
O23 -0.00007 -0.00012 -0.00042
O24 0.01176 0.28658 0.27482
O25 -0.00019 0.00260 0.00139
O26 0.00630 -0.00181 0.00535
O27 0.00029 -0.00036 -0.00110
O28 0.00029 -0.00047 0.00211
O29 0.00032 0.00019 -0.00044
O30 0.00190 -0.00312 0.00154
O31 -0.00039 0.00071 -0.00198
O32 -0.01351 0.00423 0.00286
O33 0.00072 0.00102 -0.00074
O34 -0.00063 -0.00125 -0.00123
O35 -0.00095 -0.00080 -0.00075
O36 -0.00027 0.00012 -0.00029
K1 -0.00123 0.00048 -0.00056
V1 0.00053 -0.00108 0.00227
V2 -0.00378 0.00168 0.00144
V3 -0.00525 0.00584 -0.01209
V4 -0.00796 -0.27655 -0.25394
V5 0.00429 -0.00019 -0.00285
V6 0.00030 0.00509 0.00409
V7 -0.00460 -0.00873 0.00105
V8 0.00079 -0.00172 0.00158
V9 -0.00502 -0.00059 -0.00553
V10 0.00626 -0.00517 -0.00508
V11 0.00008 -0.00060 0.00291
V12 0.00274 0.00297 0.00099
Ag1 0.00043 0.00379 -0.00060
Ag2 -0.00038 0.00187 -0.00100
Au1 -0.00018 -0.00010 -0.00036
Au2 0.00149 0.00364 0.00161
Au3 -0.00001 -0.00010 0.00040
Au4 0.00000 -0.00025 -0.00013
Au5 0.00006 -0.00017 0.00029
Au6 0.00000 -0.00007 0.00032
Au7 -0.00065 -0.00116 0.00126
Au8 0.00369 0.00086 0.00177
Au9 -0.00019 -0.00032 0.00010

O24 moved by 0.00007 0.00542 0.01399; energy -190657.416134
O1 0.00038 0.00068 0.00157
O2 0.00108 0.00111 0.00130
O3 -0.00008 0.00817 0.00709
O4 -0.00152 -0.00153 0.00223
O5 -0.00370 0.00256 -0.00028
O6 0.00171 -0.00150 0.00295
O7 -0.02531 0.03544 -0.03109
O8 -0.00223 0.00127 0.00199
O9 0.00120 0.00438 -0.00377
O10 -0.00001 -0.00499 -0.00352
O11 0.04710 0.01093 0.00939
O12 -0.00017 0.00001 0.00056
O13 0.00142 -0.00253 -0.00517
O14 -0.00758 -0.00708 0.00005
O15 0.00134 -0.00403 -0.00436
O16 -0.00018 -0.00038 0.00021
O17 -0.00367 0.00102 0.00108
O18 -0.00103 -0.00058 -0.00226
O19 0.00298 -0.00304 0.00462
O20 -0.00186 0.00066 0.00094
O21 -0.02465 -0.02400 0.03406
O22 0.00047 -0.00344 -0.00555
O23 0.00151 0.00062 0.00094
O24 0.02758 -0.39598 -0.45810
O25 0.00101 -0.00226 -0.00121
O26 -0.00067 -0.00074 -0.00288
O27 0.00010 0.00159 0.00198
O28 0.00178 0.00088 -0.00327
O29 -0.00251 0.00097 0.00169
O30 -0.00108 0.00078 -0.00042
O31 0.00027 0.00041 0.00195
O32 0.00612 -0.00311 -0.00470
O33 -0.00189 -0.00185 0.00318
O34 -0.00053 0.00117 0.00230
O35 0.00202 0.00083 0.00065
O36 0.00001 0.00116 0.00078
K1 -0.00522 0.00271 0.00188
V1 -0.00133 0.00037 -0.00430
V2 0.00418 -0.00137 -0.00284
V3 0.01032 -0.00430 0.01777
V4 -0.03140 0.36896 0.44018
V5 0.00592 0.00414 0.00650
V6 0.00143 -0.00409 -0.00616
V7 0.01030 0.01729 -0.00404
V8 -0.00199 0.00130 -0.00501
V9 0.00051 0.00212 0.00486
V10 -0.00497 0.00530 0.00852
V11 0.00319 -0.00080 -0.00432
V12 -0.00148 -0.00321 -0.00021
Ag1 -0.00065 -0.00180 0.00214
Ag2 -0.00136 -0.00182 0.00180
Au1 0.00028 -0.00050 0.00009
Au2 -0.00153 -0.00154 -0.00348
Au3 -0.00049 0.00023 -0.00152
Au4 0.00016 -0.00064 -0.00099
Au5 -0.00010 -0.00062 -0.00074
Au6 -0.00004 0.00012 -0.00077
Au7 0.00172 0.00098 -0.00255
Au8 -0.00597 -0.00041 -0.00048
Au9 -0.00088 -0.00003 -0.00127

O24 moved by -0.00007 -0.00542 -0.01399; energy -190657.415920
O1 0.00036 -0.00108 -0.00108
O2 -0.00105 -0.00004 -0.00066
O3 -0.00171 -0.00749 -0.00670
O4 0.00173 0.00135 -0.00309
O5 0.00219 -0.00266 -0.00074
O6 -0.00270 0.00272 -0.00440
O7 0.02697 -0.03746 0.03244
O8 0.00240 -0.00149 -0.00244
O9 -0.00296 -0.00609 0.00340
O10 -0.00020 0.00540 0.00506
O11 -0.04656 -0.01099 -0.00961
O12 -0.00055 -0.00067 -0.00155
O13 -0.00106 0.00234 0.00532
O14 0.00669 0.00634 -0.00056
O15 -0.00078 0.00284 0.00406
O16 -0.00006 -0.00134 0.00066
O17 0.00346 -0.00104 -0.00079
O18 0.00132 -0.00023 0.00314
O19 -0.00377 0.00399 -0.00492
O20 0.00261 -0.00105 -0.00080
O21 0.02649 0.02556 -0.03649
O22 -0.00044 0.00371 0.00528
O23 -0.00080 -0.00047 -0.00114
O24 -0.02959 0.42840 0.49009
O25 -0.00027 0.00246 0.00055
O26 0.00242 0.00011 0.00322
O27 0.00022 -0.00115 -0.00252
O28 -0.00033 -0.00067 0.00410
O29 0.00208 -0.00074 -0.00184
O30 0.00143 -0.00253 0.00067
O31 0.00005 0.00035 -0.00228
O32 -0.00577 0.00323 0.00443
O33 0.00213 0.00243 -0.00273
O34 -0.00061 -0.00221 -0.00247
O35 -0.00104 -0.00038 -0.00056
O36 -0.00021 -0.00025 -0.00097
K1 0.00279 -0.00275 -0.00297
V1 0.00138 -0.00135 0.00470
V2 -0.00494 0.00194 0.00390
V3 -0.00590 0.00583 -0.01934
V4 0.03090 -0.40044 -0.47106
V5 -0.00575 -0.00364 -0.00770
V6 -0.00033 0.00524 0.00687
V7 -0.01080 -0.01797 0.00590
V8 0.00176 -0.00324 0.00501
V9 -0.00210 -0.00066 -0.00539
V10 0.00419 -0.00435 -0.01010
V11 -0.00249 0.00022 0.00547
V12 0.00268 0.00303 0.00066
Ag1 0.00060 0.00249 -0.00127
Ag2 -0.00025 0.00207 -0.00229
Au1 -0.00030 0.00007 -0.00019
Au2 0.00151 0.00205 0.00460
Au3 0.00029 -0.00039 0.00141
Au4 -0.00013 0.00008 0.00046
Au5 0.00018 0.00001 0.00075
Au6 0.00013 0.00013 0.00109
Au7 -0.00118 -0.00077 0.00327
Au8 0.00537 0.00125 0.00119
Au9 0.00029 -0.00009 0.00100

O25 moved by 0.01500 0.00000 0.00001; energy -190657.420038
O1 0.00030 0.00008 0.00045
O2 0.00018 0.00093 0.00065
O3 -0.00086 0.00015 -0.00008
O4 -0.00036 -0.00071 0.00024
O5 -0.00058 -0.00008 -0.00060
O6 -0.00019 0.00041 -0.00047
O7 0.00103 -0.00133 0.00062
O8 0.00099 -0.00055 -0.00031
O9 -0.00085 -0.00087 -0.00048
O10 -0.00012 0.00013 0.00058
O11 0.00258 -0.00191 0.00212
O12 -0.00043 -0.00043 -0.00052
O13 0.00007 -0.00025 0.00006
O14 -0.00079 -0.00053 -0.00029
O15 0.00047 0.00027 -0.00038
O16 0.00013 -0.00056 0.00006
O17 0.01224 -0.00026 -0.00005
O18 -0.00071 0.00040 -0.00038
O19 0.00248 -0.00040 0.00202
O20 0.00077 -0.00034 -0.00025
O21 0.00280 0.00231 -0.00144
O22 -0.00075 -0.00031 -0.00052
O23 0.00243 0.00259 -0.00319
O24 -0.00029 0.00054 0.00080
O25 -0.05656 0.04785 0.04681
O26 -0.02364 0.01499 0.01354
O27 0.00038 -0.00020 0.00047
O28 0.00171 -0.00205 -0.00578
O29 0.00116 -0.00029 -0.00033
O30 0.00111 -0.00653 -0.00135
O31 -0.00050 0.00114 -0.00097
O32 0.00095 -0.00003 -0.00033
O33 0.00025 0.00040 0.00013
O34 -0.00897 -0.00247 -0.00193
O35 0.00028 0.00011 -0.00009
O36 -0.00045 0.00144 0.00068
K1 -0.00086 -0.00018 -0.00026
V1 -0.00038 -0.00069 -0.00071
V2 -0.00193 0.00288 -0.00224
V3 0.00198 0.00107 -0.00072
V4 -0.00418 0.00038 -0.00106
V5 0.00079 -0.00012 -0.00002
V6 -0.00015 0.00064 0.00066
V7 -0.00738 0.00022 0.00068
V8 -0.00327 -0.00343 -0.00031
V9 0.06705 -0.05936 -0.05665
V10 -0.00158 -0.00246 0.00197
V11 -0.00084 0.00051 0.00225
V12 0.00114 -0.00051 0.00067
Ag1 0.00004 0.00053 0.00032
Ag2 -0.00097 0.00069 0.00009
Au1 0.00005 -0.00088 -0.00051
Au2 0.00002 0.00071 0.00083
Au3 0.00010 -0.00026 -0.00057
Au4 0.00194 -0.00121 -0.00117
Au5 0.00000 0.00020 0.00051
Au6 0.01249 0.00693 0.00587
Au7 0.00018 0.00023 0.00051
Au8 -0.00029 0.00049 0.00043
Au9 -0.00022 -0.00005 -0.00005

O25 moved by -0.01500 0.00000 -0.00001; energy -190657.420031
O1 0.00045 -0.00049 0.00002
O2 -0.00017 0.00013 -0.00002
O3 -0.00091 0.00045 0.00041
O4 0.00055 0.00048 -0.00106
O5 -0.00099 0.00000 -0.00040
O6 -0.00080 0.00082 -0.00100
O7 0.00007 -0.00007 -0.00012
O8 -0.00082 0.00034 -0.00011
O9 -0.00086 -0.00079 0.00005
O10 -0.00009 0.00020 0.00089
O11 -0.00096 0.00184 -0.00233
O12 -0.00029 -0.00024 -0.00049
O13 0.00029 0.00005 0.00006
O14 -0.00018 -0.00023 -0.00012
O15 0.00009 -0.00149 0.00006
O16 -0.00039 -0.00119 0.00082
O17 -0.01284 0.00028 0.00039
O18 0.00099 -0.00122 0.00124
O19 -0.00321 0.00134 -0.00228
O20 -0.00002 -0.00005 0.00038
O21 -0.00144 -0.00127 -0.00028
O22 0.00081 0.00057 0.00018
O23 -0.00172 -0.00241 0.00295
O24 -0.00001 -0.00089 -0.00001
O25 0.05642 -0.04762 -0.04740
O26 0.02489 -0.01550 -0.01331
O27 -0.00006 0.00069 -0.00096
O28 -0.00006 0.00259 0.00646
O29 -0.00154 0.00050 0.00016
O30 -0.00057 0.00461 0.00188
O31 0.00077 -0.00034 0.00059
O32 -0.00021 0.00016 0.00008
O33 -0.00004 0.00015 0.00034
O34 0.00788 0.00115 0.00150
O35 0.00069 0.00034 0.00019
O36 0.00024 -0.00051 -0.00084
K1 -0.00112 -0.00022 -0.00093
V1 0.00047 -0.00026 0.00111
V2 0.00111 -0.00227 0.00316
V3 0.00253 0.00050 -0.00062
V4 0.00102 0.00107 0.00156
V5 -0.00049 0.00073 -0.00117
V6 0.00126 0.00055 0.00008
V7 0.00702 -0.00072 0.00114
V8 0.00301 0.00144 0.00029
V9 -0.06705 0.05942 0.05488
V10 0.00059 0.00339 -0.00342
V11 0.00155 -0.00100 -0.00101
V12 0.00006 0.00031 -0.00015
Ag1 -0.00007 0.00015 0.00055
Ag2 -0.00067 -0.00047 -0.00058
Au1 -0.00008 0.00044 0.00041
Au2 0.00000 -0.00023 0.00013
Au3 -0.00029 0.00007 0.00046
Au4 -0.00193 0.00063 0.00062
Au5 0.00006 -0.00083 -0.00046
Au6 -0.01262 -0.00528 -0.00426
Au7 0.00030 -0.00009 0.00026
Au8 -0.00022 0.00031 0.00024
Au9 -0.00036 -0.00007 -0.00021

O25 moved by 0.00692 0.01331 0.00000; energy -190657.418464
O1 0.00038 0.00050 0.00084
O2 0.00194 0.00208 0.00147
O3 -0.00081 0.00111 0.00124
O4 0.00255 0.00327 -0.00349
O5 -0.00259 0.00189 0.00115
O6 -0.00029 0.00053 -0.00004
O7 -0.00092 0.00103 -0.00106
O8 -0.00399 0.00224 0.00085
O9 -0.00144 -0.00112 0.00103
O10 -0.00009 0.00073 0.00171
O11 -0.00422 0.00098 -0.00504
O12 -0.00033 0.00024 0.00021
O13 0.00051 -0.00031 -0.00082
O14 -0.00003 -0.00010 0.00008
O15 0.00096 -0.00185 -0.00345
O16 -0.00071 -0.00165 0.00139
O17 0.00818 -0.00281 -0.00209
O18 0.00184 -0.00237 0.00213
O19 0.00123 -0.00062 0.00007
O20 -0.00048 -0.00003 0.00097
O21 0.00105 -0.00008 -0.00124
O22 0.00103 -0.00252 -0.00291
O23 0.00174 0.00028 -0.00532
O24 0.00026 -0.00265 -0.00061
O25 0.01834 -0.30916 -0.26791
O26 0.02146 0.01603 0.02074
O27 -0.00063 -0.00151 -0.00272
O28 -0.01680 -0.02643 0.01532
O29 -0.00180 0.00050 0.00022
O30 -0.02083 0.02419 -0.01490
O31 0.00111 -0.00076 0.00140
O32 -0.00096 0.00013 0.00044
O33 0.00149 0.00227 -0.00146
O34 -0.00345 -0.00302 0.00600
O35 0.00089 0.00040 0.00047
O36 0.00087 0.00030 -0.00191
K1 -0.00133 0.00013 -0.00285
V1 -0.00245 -0.00340 0.00061
V2 0.01007 -0.00683 0.01349
V3 0.00459 -0.00098 -0.00146
V4 0.00257 0.00341 0.00238
V5 -0.00109 0.00154 -0.00159
V6 0.00152 0.00039 -0.00126
V7 -0.00575 0.00523 0.00519
V8 -0.00305 -0.00139 0.00357
V9 -0.01926 0.20016 0.17385
V10 0.00260 0.01087 -0.00048
V11 -0.00026 -0.00423 -0.00274
V12 -0.00001 0.00021 -0.00170
Ag1 -0.00259 -0.00216 -0.00043
Ag2 0.00060 -0.00131 -0.00101
Au1 -0.00004 -0.00132 -0.00062
Au2 -0.00071 0.00169 -0.00063
Au3 0.00054 -0.00016 0.00049
Au4 0.00169 -0.00010 -0.00005
Au5 0.00033 0.00054 0.00113
Au6 0.00676 0.09566 0.07164
Au7 0.00047 -0.00011 0.00022
Au8 -0.00024 0.00046 0.00012
Au9 -0.00044 -0.00003 -0.00063

O25 moved by -0.00692 -0.01331 0.00000; energy -190657.418449
O1 0.00036 -0.00091 -0.00036
O2 -0.00190 -0.00100 -0.00082
O3 -0.00097 -0.00049 -0.00088
O4 -0.00231 -0.00341 0.00260
O5 0.00098 -0.00193 -0.00212
O6 -0.00069 0.00070 -0.00141
O7 0.00198 -0.00239 0.00152
O8 0.00406 -0.00241 -0.00125
O9 -0.00027 -0.00054 -0.00143
O10 -0.00012 -0.00038 -0.00020
O11 0.00582 -0.00102 0.00480
O12 -0.00039 -0.00089 -0.00121
O13 -0.00014 0.00009 0.00091
O14 -0.00093 -0.00065 -0.00047
O15 -0.00041 0.00053 0.00302
O16 0.00043 -0.00012 -0.00046
O17 -0.00839 0.00283 0.00238
O18 -0.00149 0.00147 -0.00119
O19 -0.00200 0.00152 -0.00034
O20 0.00121 -0.00035 -0.00081
O21 0.00030 0.00113 -0.00055
O22 -0.00097 0.00270 0.00248
O23 -0.00109 -0.00015 0.00507
O24 -0.00056 0.00224 0.00137
O25 -0.01476 0.30951 0.26427
O26 -0.01971 -0.01611 -0.01990
O27 0.00096 0.00189 0.00215
O28 0.01776 0.02608 -0.01399
O29 0.00145 -0.00030 -0.00040
O30 0.02083 -0.02557 0.01500
O31 -0.00085 0.00158 -0.00179
O32 0.00160 0.00002 -0.00066
O33 -0.00135 -0.00181 0.00202
O34 0.00244 0.00163 -0.00680
O35 0.00009 0.00005 -0.00037
O36 -0.00107 0.00058 0.00170
K1 -0.00066 -0.00052 0.00160
V1 0.00248 0.00239 -0.00020
V2 -0.01066 0.00736 -0.01220
V3 -0.00004 0.00251 0.00009
V4 -0.00566 -0.00196 -0.00174
V5 0.00136 -0.00087 0.00037
V6 -0.00037 0.00077 0.00194
V7 0.00535 -0.00560 -0.00318
V8 0.00292 -0.00039 -0.00362
V9 0.01489 -0.19415 -0.16648
V10 -0.00342 -0.00957 -0.00101
V11 0.00097 0.00374 0.00394
V12 0.00121 -0.00043 0.00217
Ag1 0.00248 0.00276 0.00127
Ag2 -0.00219 0.00150 0.00051
Au1 0.00000 0.00088 0.00055
Au2 0.00073 -0.00125 0.00159
Au3 -0.00074 -0.00001 -0.00061
Au4 -0.00165 -0.00047 -0.00049
Au5 -0.00027 -0.00119 -0.00111
Au6 -0.00619 -0.10017 -0.07670
Au7 0.00000 0.00024 0.00055
Au8 -0.00027 0.00034 0.00054
Au9 -0.00014 -0.00010 0.00036

O25 moved by 0.00007 0.00542 0.01399; energy -190657.416016
O1 0.00042 0.00023 0.00108
O2 0.00244 0.00211 0.00160
O3 -0.00081 0.00204 0.00248
O4 0.00380 0.00456 -0.00503
O5 -0.00370 0.00265 0.00226
O6 -0.00039 0.00057 0.00027
O7 -0.00006 -0.00021 -0.00010
O8 -0.00388 0.00232 0.00016
O9 -0.00216 -0.00168 0.00281
O10 0.00005 0.00154 0.00344
O11 0.00040 -0.00386 -0.00187
O12 -0.00007 0.00075 0.00110
O13 0.00047 -0.00006 -0.00026
O14 0.00059 0.00019 0.00082
O15 -0.00001 -0.00438 -0.00401
O16 -0.00198 -0.00310 0.00325
O17 0.00381 -0.00296 -0.00407
O18 0.00387 -0.00463 0.00463
O19 -0.00281 0.00194 -0.00417
O20 -0.00176 0.00061 0.00227
O21 0.00217 0.00098 -0.00385
O22 0.00177 -0.00359 -0.00444
O23 -0.00767 -0.00774 0.00258
O24 0.00033 -0.00335 -0.00023
O25 0.06480 -0.44436 -0.46594
O26 0.04610 0.01595 0.02003
O27 0.00024 -0.00399 -0.00390
O28 -0.02631 -0.02419 0.03336
O29 -0.00345 0.00095 0.00066
O30 -0.02936 0.03202 -0.03537
O31 0.00264 -0.00224 0.00375
O32 -0.00275 0.00068 0.00108
O33 0.00022 0.00084 -0.00026
O34 0.00066 0.00504 -0.00011
O35 0.00153 0.00073 0.00107
O36 0.00160 -0.00226 -0.00437
K1 -0.00172 -0.00012 -0.00482
V1 -0.00295 -0.00375 0.00111
V2 0.00946 -0.00598 0.02021
V3 0.00526 -0.00119 -0.00418
V4 -0.00141 0.00410 0.00321
V5 -0.00207 0.00316 -0.00468
V6 0.00367 0.00014 -0.00344
V7 -0.00351 0.00436 0.01128
V8 0.00598 0.00382 0.00680
V9 -0.07086 0.31165 0.33116
V10 0.00868 0.01971 -0.00698
V11 0.00080 -0.00459 -0.00650
V12 -0.00121 0.00066 -0.00456
Ag1 -0.00344 -0.00336 -0.00069
Ag2 0.00126 -0.00229 -0.00130
Au1 0.00037 0.00003 0.00058
Au2 -0.00023 0.00200 0.00140
Au3 0.00016 -0.00043 -0.00024
Au4 0.00096 0.00064 0.00085
Au5 -0.00030 -0.00142 0.00144
Au6 0.00054 0.10920 0.11051
Au7 0.00061 -0.00060 -0.00009
Au8 -0.00024 0.00017 -0.00033
Au9 -0.00053 -0.00008 -0.00146

O25 moved by -0.00007 -0.00542 -0.01399; energy -190657.416105
O1 0.00034 -0.00063 -0.00059
O2 -0.00239 -0.00103 -0.00095
O3 -0.00096 -0.00140 -0.00211
O4 -0.00349 -0.00463 0.00408
O5 0.00205 -0.00264 -0.00318
O6 -0.00059 0.00067 -0.00171
O7 0.00108 -0.00109 0.00052
O8 0.00385 -0.00246 -0.00053
O9 0.00044 0.00003 -0.00320
O10 -0.00026 -0.00118 -0.00191
O11 0.00108 0.00385 0.00152
O12 -0.00065 -0.00137 -0.00208
O13 -0.00010 -0.00018 0.00031
O14 -0.00154 -0.00094 -0.00122
O15 0.00061 0.00304 0.00346
O16 0.00168 0.00131 -0.00231
O17 -0.00378 0.00293 0.00435
O18 -0.00350 0.00369 -0.00367
O19 0.00203 -0.00108 0.00391
O20 0.00248 -0.00096 -0.00209
O21 -0.00083 0.00006 0.00202
O22 -0.00169 0.00370 0.00394
O23 0.00826 0.00786 -0.00275
O24 -0.00061 0.00286 0.00095
O25 -0.05780 0.43121 0.45325
O26 -0.04264 -0.01601 -0.01920
O27 0.00009 0.00427 0.00325
O28 0.02699 0.02370 -0.03171
O29 0.00316 -0.00076 -0.00085
O30 0.02869 -0.03274 0.03423
O31 -0.00241 0.00308 -0.00418
O32 0.00336 -0.00053 -0.00129
O33 -0.00012 -0.00044 0.00088
O34 -0.00184 -0.00700 -0.00064
O35 -0.00056 -0.00028 -0.00097
O36 -0.00180 0.00310 0.00412
K1 -0.00028 -0.00026 0.00352
V1 0.00292 0.00269 -0.00069
V2 -0.00991 0.00647 -0.01863
V3 -0.00065 0.00266 0.00281
V4 -0.00157 -0.00258 -0.00244
V5 0.00232 -0.00245 0.00346
V6 -0.00248 0.00100 0.00409
V7 0.00302 -0.00459 -0.00913
V8 -0.00598 -0.00547 -0.00690
V9 0.06284 -0.28539 -0.30964
V10 -0.00941 -0.01812 0.00557
V11 -0.00010 0.00413 0.00768
V12 0.00243 -0.00092 0.00503
Ag1 0.00324 0.00386 0.00151
Ag2 -0.00283 0.00245 0.00078
Au1 -0.00042 -0.00050 -0.00066
Au2 0.00023 -0.00157 -0.00050
Au3 -0.00036 0.00027 0.00012
Au4 -0.00088 -0.00123 -0.00141
Au5 0.00035 0.00076 -0.00142
Au6 -0.00065 -0.12058 -0.11981
Au7 -0.00014 0.00075 0.00087
Au8 -0.00026 0.00063 0.00098
Au9 -0.00005 -0.00005 0.00118

O26 moved by 0.01500 0.00000 0.00001; energy -190657.416974
O1 0.00012 0.00017 0.00071
O2 -0.00030 0.00072 0.00018
O3 -0.00050 0.00127 0.00200
O4 -0.00228 -0.00284 0.00277
O5 -0.00730 0.00660 0.00573
O6 0.00000 -0.00002 0.00035
O7 0.00062 -0.00162 -0.00043
O8 0.00303 -0.00059 -0.00108
O9 -0.00308 -0.00308 0.00184
O10 0.00016 0.00257 0.00325
O11 -0.00426 -0.00236 -0.00204
O12 -0.00038 0.00000 -0.00001
O13 -0.00383 -0.00263 -0.00417
O14 -0.00117 -0.00044 0.00008
O15 0.00093 0.00308 0.00194
O16 -0.00011 -0.00086 0.00067
O17 0.00775 -0.00152 -0.00180
O18 -0.00229 0.00227 -0.00240
O19 -0.00064 0.00282 -0.00689
O20 -0.00026 -0.00008 0.00083
O21 0.00433 -0.00453 -0.00096
O22 0.01573 -0.00689 -0.00648
O23 -0.00330 -0.00206 -0.00097
O24 0.00218 -0.00759 0.00163
O25 -0.02335 0.03537 0.03298
O26 -0.46045 -0.14004 -0.17505
O27 0.00080 0.00147 0.00204
O28 0.02728 0.02459 -0.02719
O29 -0.00115 0.00031 0.00040
O30 0.02190 -0.03031 0.02093
O31 0.00094 -0.00056 0.00130
O32 0.00329 -0.00014 -0.00081
O33 0.00229 0.00279 -0.00228
O34 0.00035 0.00111 0.00178
O35 0.00050 0.00017 0.00011
O36 0.00084 0.00037 -0.00550
K1 0.00279 0.00081 -0.00359
V1 0.00177 0.00014 -0.00250
V2 -0.00859 0.00721 -0.01371
V3 0.00700 -0.00136 -0.00349
V4 0.00017 0.01306 0.00059
V5 0.00124 -0.00063 0.00042
V6 0.00063 -0.00022 -0.00196
V7 -0.01575 0.00883 0.01372
V8 0.00228 -0.00132 0.00988
V9 0.44133 0.11300 0.15187
V10 -0.00770 -0.01584 0.00568
V11 -0.00077 -0.00366 -0.00199
V12 0.00115 0.00046 -0.00231
Ag1 0.00301 0.00497 0.00602
Ag2 -0.00312 0.00038 0.00041
Au1 -0.00023 -0.00047 -0.00052
Au2 0.00010 0.00042 0.00166
Au3 -0.00029 -0.00019 -0.00050
Au4 -0.00102 -0.00068 -0.00003
Au5 0.00040 -0.00019 -0.00023
Au6 -0.00231 -0.00190 -0.00213
Au7 0.00047 -0.00030 -0.00012
Au8 -0.00068 0.00026 0.00009
Au9 -0.00025 -0.00037 -0.00072

O26 moved by -0.01500 0.00000 -0.00001; energy -190657.416805
O1 0.00063 -0.00059 -0.00025
O2 0.00033 0.00036 0.00045
O3 -0.00130 -0.00070 -0.00170
O4 0.00257 0.00274 -0.00371
O5 0.00585 -0.00681 -0.00685
O6 -0.00102 0.00127 -0.00185
O7 0.00051 0.00017 0.00096
O8 -0.00295 0.00042 0.00069
O9 0.00141 0.00144 -0.00232
O10 -0.00038 -0.00228 -0.00182
O11 0.00590 0.00233 0.00184
O12 -0.00033 -0.00067 -0.00101
O13 0.00409 0.00234 0.00416
O14 0.00018 -0.00032 -0.00049
O15 -0.00037 -0.00437 -0.00233
O16 -0.00013 -0.00087 0.00019
O17 -0.00805 0.00150 0.00210
O18 0.00266 -0.00319 0.00336
O19 -0.00012 -0.00189 0.00653
O20 0.00102 -0.00032 -0.00071
O21 -0.00297 0.00544 -0.00076
O22 -0.01545 0.00721 0.00620
O23 0.00404 0.00223 0.00075
O24 -0.00253 0.00727 -0.00079
O25 0.02522 -0.03632 -0.03468
O26 0.49104 0.15065 0.19063
O27 -0.00048 -0.00108 -0.00266
O28 -0.02623 -0.02479 0.02867
O29 0.00076 -0.00010 -0.00058
O30 -0.02189 0.02929 -0.02105
O31 -0.00065 0.00135 -0.00167
O32 -0.00261 0.00028 0.00058
O33 -0.00206 -0.00221 0.00273
O34 -0.00152 -0.00219 -0.00201
O35 0.00048 0.00029 -0.00002
O36 -0.00109 0.00054 0.00534
K1 -0.00476 -0.00125 0.00257
V1 -0.00174 -0.00115 0.00299
V2 0.00793 -0.00678 0.01501
V3 -0.00265 0.00307 0.00224
V4 -0.00328 -0.01162 -0.00015
V5 -0.00097 0.00136 -0.00154
V6 0.00049 0.00141 0.00275
V7 0.01523 -0.00922 -0.01177
V8 -0.00248 -0.00068 -0.00993
V9 -0.47322 -0.12278 -0.16781
V10 0.00680 0.01711 -0.00725
V11 0.00147 0.00311 0.00321
V12 0.00000 -0.00066 0.00287
Ag1 -0.00220 -0.00350 -0.00461
Ag2 0.00149 -0.00019 -0.00094
Au1 0.00021 0.00003 0.00045
Au2 -0.00007 0.00003 -0.00071
Au3 0.00010 0.00002 0.00041
Au4 0.00106 0.00013 -0.00048
Au5 -0.00033 -0.00042 0.00027
Au6 0.00250 0.00229 0.00258
Au7 0.00001 0.00044 0.00090
Au8 0.00017 0.00055 0.00057
Au9 -0.00034 0.00025 0.00047

O26 moved by 0.00692 0.01331 0.00000; energy -190657.418201
O1 0.00018 0.00006 0.00054
O2 -0.00014 0.00088 0.00020
O3 -0.00061 0.00080 0.00138
O4 -0.00110 -0.00149 0.00154
O5 -0.00977 0.00971 0.00953
O6 -0.00026 0.00032 -0.00013
O7 -0.00181 0.00210 -0.00272
O8 0.00160 0.00007 -0.00028
O9 -0.00316 -0.00315 0.00211
O10 0.00001 0.00292 0.00331
O11 -0.00301 0.00136 -0.00164
O12 -0.00040 -0.00003 -0.00009
O13 -0.00423 -0.00391 -0.00558
O14 -0.00113 -0.00028 -0.00035
O15 0.00102 0.00307 0.00222
O16 0.00025 -0.00054 0.00022
O17 0.00596 -0.00114 -0.00092
O18 -0.00163 0.00210 -0.00227
O19 -0.00008 0.00083 -0.00299
O20 0.00005 -0.00019 0.00065
O21 -0.00087 -0.00227 0.00067
O22 0.01205 -0.00788 -0.00635
O23 -0.00250 -0.00146 -0.00098
O24 -0.00046 -0.00135 -0.00030
O25 0.00263 0.02541 0.02659
O26 -0.33974 -0.16150 -0.14002
O27 0.00054 0.00109 0.00131
O28 0.02766 0.01892 -0.02114
O29 -0.00089 0.00020 0.00025
O30 0.00356 -0.03381 0.00942
O31 0.00086 -0.00046 0.00096
O32 0.00247 0.00008 -0.00113
O33 0.00207 0.00237 -0.00200
O34 -0.00008 0.00076 0.00129
O35 0.00031 0.00013 -0.00002
O36 0.00166 -0.00039 -0.00687
K1 0.00114 0.00233 -0.00210
V1 0.00114 -0.00039 -0.00135
V2 -0.00562 0.00336 -0.00901
V3 0.01023 -0.00402 -0.00307
V4 0.00396 0.00120 0.00132
V5 0.00051 -0.00038 0.00173
V6 0.00031 -0.00005 -0.00109
V7 -0.00653 0.00895 0.00791
V8 -0.00006 0.00157 0.00799
V9 0.30185 0.13995 0.12326
V10 -0.00732 -0.01468 0.00477
V11 -0.00072 -0.00290 -0.00128
V12 0.00139 0.00067 -0.00217
Ag1 0.01266 0.01446 0.01058
Ag2 -0.00182 0.00041 0.00025
Au1 -0.00030 0.00026 -0.00122
Au2 -0.00034 -0.00050 0.00036
Au3 -0.00022 -0.00014 -0.00038
Au4 -0.00078 -0.00090 -0.00028
Au5 0.00037 -0.00013 -0.00026
Au6 -0.00063 -0.00224 -0.00228
Au7 0.00044 -0.00020 0.00014
Au8 -0.00051 0.00035 0.00038
Au9 -0.00018 -0.00038 -0.00059

O26 moved by -0.00692 -0.01331 0.00000; energy -190657.418163
O1 0.00056 -0.00048 -0.00008
O2 0.00017 0.00020 0.00044
O3 -0.00117 -0.00021 -0.00107
O4 0.00137 0.00136 -0.00246
O5 0.00822 -0.00976 -0.01044
O6 -0.00075 0.00093 -0.00136
O7 0.00289 -0.00347 0.00321
O8 -0.00152 -0.00025 -0.00012
O9 0.00146 0.00149 -0.00254
O10 -0.00024 -0.00260 -0.00184
O11 0.00467 -0.00141 0.00143
O12 -0.00032 -0.00064 -0.00093
O13 0.00445 0.00352 0.00547
O14 0.00013 -0.00048 -0.00006
O15 -0.00044 -0.00431 -0.00260
O16 -0.00050 -0.00120 0.00065
O17 -0.00629 0.00114 0.00123
O18 0.00200 -0.00302 0.00324
O19 -0.00068 0.00005 0.00274
O20 0.00071 -0.00021 -0.00052
O21 0.00215 0.00332 -0.00241
O22 -0.01194 0.00809 0.00600
O23 0.00321 0.00161 0.00077
O24 0.00013 0.00103 0.00110
O25 -0.00202 -0.02570 -0.02785
O26 0.35632 0.16086 0.14775
O27 -0.00022 -0.00070 -0.00191
O28 -0.02671 -0.01894 0.02229
O29 0.00048 0.00002 -0.00043
O30 -0.00337 0.03290 -0.00942
O31 -0.00056 0.00124 -0.00131
O32 -0.00181 0.00006 0.00091
O33 -0.00182 -0.00179 0.00244
O34 -0.00106 -0.00183 -0.00149
O35 0.00066 0.00033 0.00011
O36 -0.00187 0.00125 0.00655
K1 -0.00312 -0.00273 0.00100
V1 -0.00110 -0.00062 0.00182
V2 0.00501 -0.00288 0.01031
V3 -0.00576 0.00562 0.00175
V4 -0.00708 0.00010 -0.00078
V5 -0.00026 0.00115 -0.00284
V6 0.00080 0.00123 0.00186
V7 0.00628 -0.00939 -0.00607
V8 -0.00020 -0.00343 -0.00800
V9 -0.31918 -0.14005 -0.13195
V10 0.00642 0.01592 -0.00635
V11 0.00141 0.00233 0.00248
V12 -0.00022 -0.00086 0.00268
Ag1 -0.01107 -0.01231 -0.00865
Ag2 0.00023 -0.00021 -0.00077
Au1 0.00026 -0.00069 0.00114
Au2 0.00037 0.00095 0.00060
Au3 0.00003 -0.00004 0.00029
Au4 0.00082 0.00034 -0.00024
Au5 -0.00030 -0.00048 0.00028
Au6 0.00069 0.00257 0.00266
Au7 0.00005 0.00033 0.00063
Au8 0.00001 0.00045 0.00027
Au9 -0.00040 0.00026 0.00033

O26 moved by 0.00007 0.00542 0.01399; energy -190657.419169
O1 0.00022 0.00022 0.00098
O2 0.00030 0.00065 0.00063
O3 -0.00020 0.00162 0.00241
O4 -0.00133 -0.00212 0.00208
O5 -0.00869 0.01024 0.00814
O6 0.00030 -0.00027 0.00082
O7 -0.00097 0.00111 -0.00207
O8 0.00170 -0.00097 -0.00056
O9 -0.00355 -0.00265 0.00289
O10 0.00008 0.00297 0.00372
O11 -0.00215 -0.00083 -0.00152
O12 -0.00036 0.00031 0.00047
O13 -0.00212 -0.00223 -0.00341
O14 -0.00093 -0.00029 0.00001
O15 0.00054 0.00052 -0.00001
O16 -0.00014 -0.00100 0.00091
O17 0.00457 -0.00048 -0.00091
O18 -0.00031 0.00043 -0.00049
O19 -0.00250 0.00139 -0.00133
O20 -0.00021 0.00003 0.00099
O21 0.00136 0.00198 -0.00317
O22 0.00526 -0.00450 -0.00516
O23 -0.00082 -0.00055 0.00065
O24 0.00203 -0.00627 -0.00051
O25 0.01793 0.01854 0.01816
O26 -0.22065 -0.10154 -0.14375
O27 0.00054 0.00103 0.00108
O28 -0.00154 0.00363 -0.02524
O29 -0.00121 0.00036 0.00054
O30 0.01200 -0.02212 0.00978
O31 0.00103 -0.00081 0.00205
O32 0.00149 0.00033 -0.00051
O33 -0.00005 0.00017 0.00065
O34 -0.00054 0.00058 0.00131
O35 0.00044 0.00008 0.00013
O36 -0.00087 -0.00139 -0.00012
K1 -0.00071 0.00103 -0.00422
V1 0.00047 0.00016 -0.00268
V2 -0.00578 0.00457 -0.00885
V3 0.00993 -0.00462 -0.00420
V4 -0.00025 0.00434 0.00627
V5 0.00006 0.00047 -0.00015
V6 0.00064 -0.00034 -0.00284
V7 -0.00134 0.00207 0.00744
V8 0.00206 -0.00001 -0.00117
V9 0.18938 0.09540 0.14129
V10 -0.00386 -0.00582 0.00157
V11 0.00040 -0.00104 -0.00284
V12 0.00158 0.00067 -0.00348
Ag1 0.00778 0.00763 0.00638
Ag2 -0.00091 0.00048 0.00085
Au1 0.00017 0.00073 0.00059
Au2 -0.00005 0.00032 0.00125
Au3 -0.00030 -0.00020 -0.00075
Au4 -0.00053 -0.00072 -0.00042
Au5 0.00002 -0.00064 -0.00079
Au6 0.00088 -0.00219 -0.00206
Au7 0.00048 -0.00028 0.00001
Au8 -0.00051 0.00026 0.00010
Au9 -0.00025 -0.00048 -0.00091

O26 moved by -0.00007 -0.00542 -0.01399; energy -190657.419169
O1 0.00052 -0.00062 -0.00051
O2 -0.00026 0.00042 0.00001
O3 -0.00157 -0.00100 -0.00204
O4 0.00155 0.00194 -0.00294
O5 0.00708 -0.01014 -0.00901
O6 -0.00129 0.00149 -0.00226
O7 0.00204 -0.00247 0.00253
O8 -0.00158 0.00077 0.00015
O9 0.00180 0.00098 -0.00327
O10 -0.00030 -0.00261 -0.00220
O11 0.00376 0.00079 0.00128
O12 -0.00036 -0.00097 -0.00147
O13 0.00247 0.00199 0.00345
O14 -0.00004 -0.00047 -0.00040
O15 0.00003 -0.00180 -0.00039
O16 -0.00012 -0.00074 -0.00002
O17 -0.00487 0.00048 0.00123
O18 0.00063 -0.00131 0.00141
O19 0.00174 -0.00048 0.00106
O20 0.00096 -0.00042 -0.00085
O21 0.00000 -0.00091 0.00138
O22 -0.00525 0.00477 0.00481
O23 0.00154 0.00071 -0.00084
O24 -0.00231 0.00584 0.00126
O25 -0.01790 -0.01886 -0.01922
O26 0.22915 0.10202 0.14367
O27 -0.00022 -0.00060 -0.00162
O28 0.00307 -0.00354 0.02632
O29 0.00079 -0.00014 -0.00070
O30 -0.01167 0.02050 -0.00959
O31 -0.00072 0.00156 -0.00235
O32 -0.00079 -0.00018 0.00026
O33 0.00028 0.00040 -0.00018
O34 -0.00058 -0.00163 -0.00149
O35 0.00054 0.00038 -0.00003
O36 0.00067 0.00230 -0.00007
K1 -0.00131 -0.00146 0.00318
V1 -0.00041 -0.00114 0.00308
V2 0.00507 -0.00402 0.00994
V3 -0.00535 0.00612 0.00281
V4 -0.00287 -0.00293 -0.00563
V5 0.00020 0.00020 -0.00104
V6 0.00047 0.00150 0.00352
V7 0.00101 -0.00254 -0.00554
V8 -0.00231 -0.00191 0.00111
V9 -0.19758 -0.09504 -0.14174
V10 0.00295 0.00694 -0.00301
V11 0.00029 0.00048 0.00396
V12 -0.00039 -0.00085 0.00393
Ag1 -0.00729 -0.00655 -0.00537
Ag2 -0.00068 -0.00027 -0.00134
Au1 -0.00020 -0.00118 -0.00066
Au2 0.00007 0.00012 -0.00026
Au3 0.00011 0.00003 0.00064
Au4 0.00057 0.00016 -0.00011
Au5 0.00005 0.00002 0.00080
Au6 -0.00085 0.00249 0.00242
Au7 0.00000 0.00041 0.00076
Au8 0.00000 0.00054 0.00056
Au9 -0.00033 0.00035 0.00064

O27 moved by 0.01500 0.00000 0.00001; energy -190657.420078
O1 0.00068 0.00041 -0.00052
O2 0.00112 0.00118 0.00061
O3 -0.00092 -0.00010 -0.00014
O4 -0.00103 0.00801 0.00415
O5 -0.00085 0.00003 -0.00046
O6 -0.00093 0.00095 -0.00145
O7 0.00033 -0.00038 0.00008
O8 -0.00856 -0.01985 -0.01894
O9 -0.00105 -0.00107 0.00012
O10 -0.00018 0.00014 0.00056
O11 0.00067 -0.00081 -0.00066
O12 -0.00934 0.00167 0.00123
O13 0.00026 -0.00014 -0.00005
O14 -0.00011 -0.00018 0.00006
O15 0.00021 -0.00074 -0.00033
O16 0.00033 -0.00045 -0.00009
O17 0.00176 0.00205 -0.00223
O18 0.00035 -0.00058 0.00062
O19 0.00151 -0.00087 0.00095
O20 0.00053 -0.00060 -0.00026
O21 0.00109 0.00099 -0.00124
O22 -0.00012 -0.00047 -0.00059
O23 0.00888 0.00021 -0.00008
O24 -0.00027 -0.00028 0.00036
O25 0.00059 -0.00092 0.00014
O26 0.00143 -0.00019 0.00047
O27 -0.05065 -0.01889 -0.01612
O28 0.00009 -0.00067 0.00110
O29 0.00164 -0.00161 0.00183
O30 -0.00142 0.00394 0.00642
O31 0.00044 0.00002 0.00008
O32 0.00017 0.00011 -0.00018
O33 0.00183 0.00111 -0.00103
O34 -0.00055 -0.00112 -0.00056
O35 0.00141 0.00053 0.00018
O36 -0.00081 0.00115 0.00054
K1 -0.00100 -0.00009 -0.00074
V1 -0.00163 -0.00311 0.00297
V2 0.05078 0.02667 0.02523
V3 0.00258 0.00093 -0.00044
V4 -0.00109 0.00043 0.00057
V5 -0.00057 0.00010 -0.00044
V6 0.00009 0.00087 0.00145
V7 -0.00292 0.00024 0.00217
V8 -0.00588 -0.00249 -0.00133
V9 -0.00150 0.00313 -0.00294
V10 -0.00010 0.00112 -0.00096
V11 -0.00240 0.00117 0.00085
V12 -0.00063 -0.00054 -0.00057
Ag1 -0.00019 0.00027 0.00037
Ag2 -0.00053 0.00010 -0.00030
Au1 0.00016 -0.00050 -0.00026
Au2 -0.00093 0.00221 0.00214
Au3 0.01549 -0.00360 -0.00307
Au4 -0.00008 -0.00050 -0.00098
Au5 0.00180 0.00013 0.00036
Au6 0.00006 0.00085 0.00036
Au7 0.00031 -0.00044 0.00031
Au8 -0.00026 0.00034 0.00030
Au9 -0.00013 0.00011 0.00040

O27 moved by -0.01500 0.00000 -0.00001; energy -190657.420068
O1 0.00006 -0.00078 0.00103
O2 -0.00112 -0.00012 0.00003
O3 -0.00087 0.00071 0.00048
O4 0.00099 -0.00828 -0.00470
O5 -0.00073 -0.00009 -0.00053
O6 -0.00005 0.00025 0.00002
O7 0.00075 -0.00099 0.00039
O8 0.00913 0.02006 0.01892
O9 -0.00063 -0.00056 -0.00060
O10 -0.00003 0.00021 0.00093
O11 0.00099 0.00074 0.00044
O12 0.00861 -0.00268 -0.00256
O13 0.00011 -0.00006 0.00016
O14 -0.00086 -0.00057 -0.00046
O15 0.00035 -0.00052 -0.00005
O16 -0.00061 -0.00131 0.00098
O17 -0.00202 -0.00206 0.00256
O18 -0.00005 -0.00026 0.00026
O19 -0.00227 0.00178 -0.00118
O20 0.00023 0.00021 0.00041
O21 0.00027 0.00005 -0.00053
O22 0.00019 0.00071 0.00020
O23 -0.00792 -0.00008 -0.00014
O24 -0.00003 -0.00011 0.00042
O25 0.00016 0.00110 -0.00080
O26 0.00015 -0.00038 -0.00027
O27 0.05190 0.02056 0.01672
O28 0.00136 0.00090 -0.00031
O29 -0.00206 0.00184 -0.00201
O30 0.00149 -0.00535 -0.00634
O31 -0.00008 0.00068 -0.00036
O32 0.00055 0.00002 -0.00007
O33 -0.00161 -0.00052 0.00149
O34 -0.00059 0.00009 0.00042
O35 -0.00051 -0.00009 -0.00009
O36 0.00059 -0.00021 -0.00070
K1 -0.00098 -0.00031 -0.00048
V1 0.00178 0.00217 -0.00268
V2 -0.05261 -0.02900 -0.02688
V3 0.00193 0.00060 -0.00089
V4 -0.00205 0.00104 0.00001
V5 0.00086 0.00052 -0.00075
V6 0.00103 0.00032 -0.00076
V7 0.00253 -0.00068 -0.00027
V8 0.00562 0.00049 0.00124
V9 0.00016 -0.00175 0.00258
V10 -0.00084 -0.00007 -0.00049
V11 0.00308 -0.00176 0.00024
V12 0.00181 0.00049 0.00118
Ag1 0.00013 0.00037 0.00048
Ag2 -0.00110 0.00011 -0.00017
Au1 -0.00020 0.00007 0.00018
Au2 0.00082 -0.00174 -0.00115
Au3 -0.01570 0.00476 0.00424
Au4 0.00013 -0.00001 0.00041
Au5 -0.00176 -0.00072 -0.00034
Au6 0.00003 -0.00060 -0.00005
Au7 0.00018 0.00055 0.00050
Au8 -0.00024 0.00047 0.00037
Au9 -0.00046 -0.00023 -0.00066

O27 moved by 0.00692 0.01331 0.00000; energy -190657.417815
O1 0.00146 -0.00211 -0.00262
O2 0.00521 0.00410 0.00187
O3 -0.00088 0.00035 0.00039
O4 0.02172 0.03471 -0.01353
O5 -0.00108 0.00021 -0.00007
O6 -0.00297 0.00353 -0.00419
O7 0.00146 -0.00119 0.00175
O8 -0.03505 -0.00111 -0.00086
O9 -0.00175 -0.00192 0.00169
O10 -0.00009 0.00086 0.00167
O11 0.00214 0.00126 0.00077
O12 -0.00554 -0.00202 0.00470
O13 -0.00015 0.00086 0.00159
O14 0.00113 0.00025 0.00128
O15 -0.00015 -0.00010 -0.00021
O16 -0.00017 -0.00075 0.00080
O17 0.00730 0.00265 -0.00767
O18 0.00093 -0.00132 0.00167
O19 0.00074 -0.00080 0.00002
O20 -0.00071 0.00028 0.00044
O21 0.00302 0.00327 -0.00310
O22 -0.00097 -0.00337 -0.00189
O23 -0.00022 -0.00178 -0.00155
O24 -0.00018 0.00034 0.00147
O25 0.00009 -0.00191 -0.00352
O26 0.00225 0.00008 0.00093
O27 -0.04086 -0.37732 -0.31051
O28 -0.00132 -0.00248 0.00277
O29 0.00061 -0.00144 -0.00220
O30 0.01621 -0.02404 0.02098
O31 -0.00040 0.00130 -0.00097
O32 -0.00024 0.00035 0.00016
O33 0.00053 -0.00038 -0.00046
O34 -0.00106 -0.00146 -0.00242
O35 0.00254 0.00083 0.00028
O36 0.00011 -0.00145 -0.00183
K1 -0.00103 -0.00009 -0.00139
V1 -0.01301 -0.00851 0.01653
V2 0.04687 0.27785 0.22874
V3 0.00238 0.00128 -0.00290
V4 -0.00513 -0.00111 -0.00039
V5 -0.00161 -0.00041 -0.00285
V6 0.00212 -0.00092 0.00167
V7 -0.00755 0.00273 0.00541
V8 -0.00106 0.00357 0.00314
V9 -0.00490 0.01186 -0.00200
V10 0.00111 0.00194 -0.00237
V11 -0.00036 0.00165 0.00364
V12 -0.00035 -0.00407 -0.00344
Ag1 -0.00001 0.00007 0.00031
Ag2 0.00001 0.00071 -0.00215
Au1 0.00008 -0.00129 -0.00015
Au2 0.00106 -0.00186 0.00110
Au3 0.00864 0.08684 0.06891
Au4 0.00026 0.00105 -0.00195
Au5 -0.00018 0.00035 0.00081
Au6 -0.00008 -0.00019 0.00009
Au7 0.00025 0.00022 0.00094
Au8 -0.00039 0.00019 0.00000
Au9 -0.00075 -0.00017 0.00066

O27 moved by -0.00692 -0.01331 0.00000; energy -190657.417838
O1 -0.00075 0.00161 0.00310
O2 -0.00512 -0.00299 -0.00120
O3 -0.00091 0.00025 -0.00004
O4 -0.02113 -0.03407 0.01272
O5 -0.00051 -0.00026 -0.00092
O6 0.00195 -0.00228 0.00270
O7 -0.00036 -0.00020 -0.00125
O8 0.03436 0.00078 0.00026
O9 0.00008 0.00031 -0.00217
O10 -0.00012 -0.00050 -0.00016
O11 -0.00047 -0.00130 -0.00098
O12 0.00496 0.00089 -0.00642
O13 0.00051 -0.00105 -0.00145
O14 -0.00207 -0.00098 -0.00166
O15 0.00071 -0.00116 -0.00017
O16 -0.00011 -0.00100 0.00011
O17 -0.00754 -0.00270 0.00804
O18 -0.00062 0.00046 -0.00076
O19 -0.00154 0.00173 -0.00033
O20 0.00146 -0.00067 -0.00029
O21 -0.00164 -0.00219 0.00130
O22 0.00102 0.00354 0.00148
O23 0.00082 0.00193 0.00135
O24 -0.00012 -0.00072 -0.00066
O25 0.00067 0.00201 0.00273
O26 -0.00060 -0.00062 -0.00071
O27 0.04089 0.37097 0.30105
O28 0.00272 0.00264 -0.00191
O29 -0.00092 0.00160 0.00208
O30 -0.01552 0.02172 -0.02040
O31 0.00082 -0.00068 0.00076
O32 0.00096 -0.00022 -0.00040
O33 -0.00029 0.00094 0.00091
O34 -0.00009 0.00039 0.00221
O35 -0.00167 -0.00040 -0.00020
O36 -0.00030 0.00232 0.00159
K1 -0.00096 -0.00030 0.00014
V1 0.01293 0.00761 -0.01582
V2 -0.04785 -0.26572 -0.21346
V3 0.00211 0.00023 0.00153
V4 0.00193 0.00256 0.00094
V5 0.00186 0.00102 0.00160
V6 -0.00095 0.00209 -0.00097
V7 0.00711 -0.00313 -0.00339
V8 0.00089 -0.00543 -0.00305
V9 0.00341 -0.01018 0.00164
V10 -0.00202 -0.00084 0.00088
V11 0.00089 -0.00208 -0.00252
V12 0.00153 0.00403 0.00399
Ag1 -0.00005 0.00057 0.00054
Ag2 -0.00162 -0.00050 0.00163
Au1 -0.00011 0.00086 0.00006
Au2 -0.00111 0.00221 -0.00017
Au3 -0.00804 -0.09145 -0.07425
Au4 -0.00022 -0.00160 0.00137
Au5 0.00021 -0.00098 -0.00081
Au6 0.00018 0.00043 0.00024
Au7 0.00025 -0.00015 -0.00016
Au8 -0.00011 0.00063 0.00067
Au9 0.00018 0.00003 -0.00096

O27 moved by 0.00007 0.00542 0.01399; energy -190657.415895
O1 0.00059 -0.00469 -0.00255
O2 0.00376 0.00351 0.00104
O3 -0.00089 0.00037 0.00083
O4 0.02839 0.02906 -0.03761
O5 -0.00154 0.00047 0.00050
O6 -0.00345 0.00392 -0.00466
O7 0.00249 -0.00228 0.00334
O8 -0.04292 0.01141 0.00964
O9 -0.00257 -0.00268 0.00357
O10 -0.00005 0.00134 0.00278
O11 0.00260 0.00152 0.00198
O12 -0.00204 0.00445 -0.00336
O13 -0.00030 0.00179 0.00298
O14 0.00252 0.00100 0.00259
O15 -0.00030 0.00036 0.00068
O16 -0.00054 -0.00110 0.00147
O17 0.00111 -0.00365 -0.00227
O18 0.00192 -0.00232 0.00314
O19 -0.00206 0.00122 -0.00341
O20 -0.00113 0.00029 0.00072
O21 0.00208 0.00208 -0.00203
O22 -0.00083 -0.00315 -0.00116
O23 -0.00585 -0.00217 -0.00294
O24 -0.00018 0.00094 0.00275
O25 0.00087 -0.00350 -0.00427
O26 0.00351 0.00041 0.00151
O27 -0.02366 -0.47007 -0.47303
O28 -0.00251 -0.00391 0.00467
O29 0.00697 -0.00583 0.00116
O30 0.02370 -0.02036 0.03582
O31 0.00048 0.00029 -0.00010
O32 -0.00069 0.00055 0.00090
O33 0.00175 0.00119 -0.00223
O34 -0.00124 -0.00296 -0.00447
O35 0.00287 0.00085 0.00054
O36 0.00064 -0.00272 -0.00366
K1 -0.00105 -0.00001 -0.00232
V1 -0.01036 -0.00479 0.01835
V2 0.03400 0.33969 0.34606
V3 0.00250 0.00146 -0.00579
V4 -0.00641 -0.00081 -0.00294
V5 -0.00325 -0.00085 -0.00534
V6 0.00281 -0.00095 0.00110
V7 -0.00144 0.00247 0.00494
V8 0.00226 0.00380 0.00910
V9 -0.00980 0.01772 -0.00585
V10 0.00176 0.00289 -0.00504
V11 -0.00605 0.00368 0.00625
V12 -0.00029 -0.00381 -0.00566
Ag1 0.00006 -0.00022 -0.00016
Ag2 0.00028 0.00059 -0.00364
Au1 0.00010 -0.00138 0.00006
Au2 0.00199 -0.00195 -0.00110
Au3 0.00200 0.10653 0.11394
Au4 -0.00032 0.00141 0.00028
Au5 -0.00126 0.00055 0.00107
Au6 -0.00052 0.00053 0.00073
Au7 0.00096 -0.00132 0.00145
Au8 -0.00047 -0.00016 -0.00032
Au9 -0.00096 -0.00073 -0.00001

O27 moved by -0.00007 -0.00542 -0.01399; energy -190657.415982
O1 0.00016 0.00413 0.00294
O2 -0.00358 -0.00235 -0.00034
O3 -0.00090 0.00023 -0.00048
O4 -0.02716 -0.02841 0.03520
O5 -0.00005 -0.00053 -0.00148
O6 0.00238 -0.00261 0.00311
O7 -0.00140 0.00090 -0.00283
O8 0.04144 -0.01141 -0.00987
O9 0.00091 0.00107 -0.00409
O10 -0.00015 -0.00096 -0.00126
O11 -0.00090 -0.00153 -0.00214
O12 0.00134 -0.00604 0.00173
O13 0.00065 -0.00196 -0.00283
O14 -0.00343 -0.00171 -0.00294
O15 0.00086 -0.00162 -0.00107
O16 0.00027 -0.00064 -0.00056
O17 -0.00119 0.00370 0.00243
O18 -0.00160 0.00145 -0.00220
O19 0.00132 -0.00031 0.00309
O20 0.00186 -0.00067 -0.00057
O21 -0.00063 -0.00094 0.00016
O22 0.00086 0.00326 0.00070
O23 0.00637 0.00233 0.00275
O24 -0.00011 -0.00131 -0.00193
O25 -0.00015 0.00355 0.00335
O26 -0.00180 -0.00094 -0.00127
O27 0.02117 0.45531 0.46083
O28 0.00388 0.00402 -0.00377
O29 -0.00726 0.00600 -0.00129
O30 -0.02263 0.01796 -0.03455
O31 -0.00002 0.00030 -0.00008
O32 0.00140 -0.00042 -0.00115
O33 -0.00151 -0.00067 0.00269
O34 0.00010 0.00186 0.00423
O35 -0.00202 -0.00042 -0.00046
O36 -0.00082 0.00355 0.00339
K1 -0.00094 -0.00037 0.00106
V1 0.01011 0.00377 -0.01746
V2 -0.03181 -0.31195 -0.32258
V3 0.00198 0.00003 0.00441
V4 0.00313 0.00220 0.00350
V5 0.00346 0.00144 0.00407
V6 -0.00160 0.00209 -0.00036
V7 0.00081 -0.00283 -0.00276
V8 -0.00243 -0.00553 -0.00895
V9 0.00814 -0.01570 0.00555
V10 -0.00265 -0.00175 0.00354
V11 0.00653 -0.00403 -0.00515
V12 0.00146 0.00375 0.00617
Ag1 -0.00012 0.00085 0.00101
Ag2 -0.00187 -0.00036 0.00310
Au1 -0.00013 0.00093 -0.00015
Au2 -0.00198 0.00225 0.00189
Au3 -0.00194 -0.11849 -0.12399
Au4 0.00037 -0.00197 -0.00092
Au5 0.00130 -0.00119 -0.00108
Au6 0.00064 -0.00032 -0.00040
Au7 -0.00047 0.00139 -0.00067
Au8 -0.00003 0.00098 0.00099
Au9 0.00038 0.00061 -0.00027

O28 moved by 0.01500 0.00000 0.00001; energy -190657.419164
O1 0.00067 -0.00118 -0.00146
O2 -0.00009 0.00074 0.00014
O3 0.00063 0.00035 0.00034
O4 0.00286 0.00316 -0.00411
O5 -0.00150 0.00283 0.00048
O6 -0.00104 0.00144 -0.00227
O7 0.00290 -0.00151 0.00185
O8 -0.00240 0.00057 -0.00001
O9 -0.00225 -0.00091 0.00013
O10 0.00055 0.00231 0.00101
O11 0.00531 -0.00462 0.00153
O12 -0.00061 -0.00135 -0.00185
O13 -0.00111 0.00162 0.00212
O14 -0.00269 -0.00085 -0.00111
O15 -0.00102 0.01683 0.01955
O16 0.00184 0.00196 -0.00237
O17 0.00357 -0.00080 0.00583
O18 -0.02316 0.00820 -0.01652
O19 0.00119 -0.00018 0.00061
O20 0.00114 -0.00028 -0.00065
O21 0.00342 0.00085 -0.00082
O22 0.00342 -0.00027 0.00197
O23 0.00204 0.00117 -0.00105
O24 0.00219 -0.00092 0.00180
O25 0.00127 -0.02007 -0.02139
O26 0.02793 0.01674 -0.00923
O27 -0.00048 -0.00174 -0.00295
O28 -0.17342 -0.13382 0.12130
O29 0.00088 -0.00021 -0.00083
O30 -0.02196 0.01816 -0.01144
O31 -0.00191 0.00215 -0.00224
O32 0.01856 0.00754 -0.00955
O33 -0.00006 0.00015 -0.00013
O34 -0.00083 -0.00156 -0.00198
O35 -0.00175 -0.00122 -0.00167
O36 -0.00016 0.00178 0.00017
K1 0.00379 0.00156 -0.00022
V1 -0.00157 -0.00120 0.00444
V2 0.00623 -0.00531 0.01331
V3 0.00210 -0.00261 -0.00280
V4 -0.01049 0.00210 -0.00312
V5 0.00732 -0.01078 0.00361
V6 -0.00140 -0.00133 0.00251
V7 -0.00725 0.00104 -0.00229
V8 -0.00170 -0.00259 0.00061
V9 0.08293 0.03528 -0.05730
V10 0.07093 0.06315 -0.03087
V11 0.00066 0.00113 0.00463
V12 0.00546 0.00085 0.00268
Ag1 -0.00246 -0.00255 -0.00067
Ag2 0.00015 0.00154 -0.00216
Au1 -0.00049 -0.00176 -0.00240
Au2 0.00073 0.00102 0.00062
Au3 0.00006 0.00023 0.00083
Au4 0.00068 -0.00078 -0.00093
Au5 0.00008 -0.00019 0.00080
Au6 -0.00028 0.00145 0.00312
Au7 0.00004 0.00030 0.00067
Au8 0.00099 0.00245 -0.00137
Au9 -0.00044 -0.00008 0.00110

O28 moved by -0.01500 0.00000 -0.00001; energy -190657.419149
O1 0.00007 0.00077 0.00192
O2 0.00012 0.00033 0.00050
O3 -0.00240 0.00024 -0.00001
O4 -0.00262 -0.00332 0.00323
O5 -0.00009 -0.00288 -0.00146
O6 0.00005 -0.00021 0.00080
O7 -0.00182 0.00011 -0.00135
O8 0.00250 -0.00076 -0.00041
O9 0.00052 -0.00078 -0.00056
O10 -0.00076 -0.00197 0.00050
O11 -0.00372 0.00454 -0.00176
O12 -0.00011 0.00068 0.00084
O13 0.00148 -0.00186 -0.00204
O14 0.00174 0.00010 0.00073
O15 0.00161 -0.01830 -0.02022
O16 -0.00212 -0.00372 0.00328
O17 -0.00379 0.00079 -0.00555
O18 0.02371 -0.00896 0.01756
O19 -0.00194 0.00109 -0.00087
O20 -0.00039 -0.00011 0.00079
O21 -0.00206 0.00019 -0.00094
O22 -0.00338 0.00048 -0.00237
O23 -0.00132 -0.00101 0.00083
O24 -0.00249 0.00054 -0.00100
O25 -0.00052 0.01982 0.02030
O26 -0.02557 -0.01672 0.00898
O27 0.00078 0.00216 0.00238
O28 0.17348 0.13477 -0.11788
O29 -0.00129 0.00043 0.00067
O30 0.02191 -0.01963 0.01166
O31 0.00221 -0.00137 0.00189
O32 -0.01820 -0.00789 0.00968
O33 0.00031 0.00044 0.00057
O34 -0.00031 0.00049 0.00178
O35 0.00273 0.00168 0.00177
O36 -0.00003 -0.00088 -0.00038
K1 -0.00554 -0.00186 -0.00070
V1 0.00162 0.00021 -0.00400
V2 -0.00690 0.00582 -0.01212
V3 0.00246 0.00421 0.00142
V4 0.00735 -0.00060 0.00368
V5 -0.00705 0.01147 -0.00481
V6 0.00252 0.00253 -0.00178
V7 0.00679 -0.00145 0.00424
V8 0.00143 0.00067 -0.00057
V9 -0.08278 -0.03210 0.05353
V10 -0.07249 -0.06442 0.03044
V11 0.00003 -0.00170 -0.00345
V12 -0.00427 -0.00102 -0.00217
Ag1 0.00235 0.00314 0.00149
Ag2 -0.00180 -0.00129 0.00165
Au1 0.00048 0.00139 0.00233
Au2 -0.00072 -0.00057 0.00035
Au3 -0.00025 -0.00041 -0.00093
Au4 -0.00064 0.00022 0.00039
Au5 0.00000 -0.00042 -0.00078
Au6 0.00036 -0.00113 -0.00273
Au7 0.00043 -0.00018 0.00009
Au8 -0.00153 -0.00173 0.00197
Au9 -0.00013 -0.00004 -0.00138

O28 moved by 0.00692 0.01331 0.00000; energy -190657.417891
O1 0.00078 -0.00148 -0.00188
O2 0.00022 0.00077 0.00019
O3 0.00073 0.00043 0.00019
O4 0.00458 0.00550 -0.00656
O5 -0.00081 0.00420 0.00061
O6 -0.00167 0.00222 -0.00342
O7 0.00238 0.00151 0.00094
O8 -0.00480 0.00243 0.00125
O9 -0.00150 0.00071 0.00375
O10 0.00092 0.00337 0.00094
O11 -0.00247 0.00020 0.00307
O12 -0.00070 -0.00108 -0.00178
O13 -0.00085 0.00310 0.00307
O14 -0.00449 -0.00104 -0.00227
O15 0.00281 0.03253 0.02915
O16 0.00340 0.00466 -0.00498
O17 0.00163 -0.00298 0.00406
O18 -0.03134 0.02546 -0.03302
O19 0.00043 0.00069 -0.00074
O20 0.00192 -0.00033 -0.00094
O21 0.00186 -0.00228 0.00244
O22 0.00044 -0.00317 -0.00034
O23 0.00283 0.00150 -0.00118
O24 0.00339 -0.00125 0.00203
O25 -0.00131 -0.03471 -0.02312
O26 0.03539 0.01507 -0.00389
O27 -0.00083 -0.00289 -0.00442
O28 -0.19559 -0.28145 0.15668
O29 0.00145 -0.00042 -0.00134
O30 -0.01966 0.02879 -0.03304
O31 -0.00211 0.00218 -0.00259
O32 0.03803 -0.01082 -0.01434
O33 -0.00016 0.00018 -0.00016
O34 -0.00097 -0.00197 -0.00263
O35 -0.00296 -0.00170 -0.00260
O36 -0.00043 0.00329 0.00108
K1 0.00202 0.00382 -0.00277
V1 -0.00238 -0.00212 0.00686
V2 0.01301 -0.01104 0.02161
V3 0.00050 -0.00701 -0.00249
V4 -0.00690 0.00235 -0.00458
V5 0.01390 -0.02170 0.00821
V6 -0.00258 -0.00322 0.00430
V7 -0.00542 0.00555 -0.00157
V8 -0.00140 -0.00476 0.00075
V9 0.05798 0.06155 -0.03931
V10 0.09410 0.18973 -0.06537
V11 0.00035 0.00185 0.00594
V12 0.00778 0.00181 0.00122
Ag1 -0.00290 -0.00445 -0.00120
Ag2 0.00366 -0.00250 -0.00274
Au1 -0.00110 -0.00391 -0.00422
Au2 0.00060 -0.00105 -0.00094
Au3 0.00013 0.00046 0.00115
Au4 0.00033 -0.00016 -0.00077
Au5 -0.00006 -0.00008 0.00103
Au6 -0.00001 0.00155 0.00301
Au7 0.00004 0.00046 0.00106
Au8 -0.00166 0.00169 0.00504
Au9 -0.00053 -0.00003 0.00156

O28 moved by -0.00692 -0.01331 0.00000; energy -190657.417793
O1 -0.00004 0.00108 0.00236
O2 -0.00019 0.00032 0.00045
O3 -0.00254 0.00014 0.00012
O4 -0.00436 -0.00568 0.00571
O5 -0.00081 -0.00431 -0.00158
O6 0.00069 -0.00101 0.00199
O7 -0.00136 -0.00289 -0.00048
O8 0.00489 -0.00260 -0.00163
O9 -0.00022 -0.00241 -0.00420
O10 -0.00115 -0.00306 0.00057
O11 0.00400 -0.00015 -0.00332
O12 -0.00002 0.00042 0.00079
O13 0.00124 -0.00341 -0.00307
O14 0.00364 0.00031 0.00193
O15 -0.00244 -0.03522 -0.03073
O16 -0.00375 -0.00652 0.00599
O17 -0.00170 0.00304 -0.00366
O18 0.03266 -0.02672 0.03481
O19 -0.00112 0.00017 0.00054
O20 -0.00119 -0.00006 0.00110
O21 -0.00051 0.00338 -0.00426
O22 -0.00033 0.00342 -0.00004
O23 -0.00215 -0.00137 0.00097
O24 -0.00376 0.00088 -0.00127
O25 0.00195 0.03408 0.02214
O26 -0.03311 -0.01546 0.00373
O27 0.00114 0.00331 0.00387
O28 0.20294 0.29771 -0.15886
O29 -0.00188 0.00065 0.00119
O30 0.01993 -0.03040 0.03307
O31 0.00244 -0.00143 0.00227
O32 -0.03869 0.01157 0.01469
O33 0.00041 0.00041 0.00061
O34 -0.00016 0.00092 0.00244
O35 0.00399 0.00220 0.00275
O36 0.00026 -0.00247 -0.00134
K1 -0.00380 -0.00418 0.00180
V1 0.00243 0.00114 -0.00648
V2 -0.01367 0.01161 -0.02058
V3 0.00412 0.00868 0.00112
V4 0.00396 -0.00090 0.00524
V5 -0.01391 0.02281 -0.00956
V6 0.00375 0.00450 -0.00363
V7 0.00487 -0.00601 0.00353
V8 0.00112 0.00293 -0.00072
V9 -0.05650 -0.05782 0.03459
V10 -0.10380 -0.20602 0.07154
V11 0.00034 -0.00244 -0.00482
V12 -0.00669 -0.00199 -0.00072
Ag1 0.00279 0.00510 0.00204
Ag2 -0.00538 0.00286 0.00231
Au1 0.00112 0.00372 0.00431
Au2 -0.00062 0.00147 0.00190
Au3 -0.00033 -0.00063 -0.00125
Au4 -0.00027 -0.00044 0.00023
Au5 0.00013 -0.00053 -0.00102
Au6 0.00007 -0.00123 -0.00259
Au7 0.00044 -0.00034 -0.00032
Au8 0.00118 -0.00102 -0.00470
Au9 -0.00004 -0.00009 -0.00186

O28 moved by 0.00007 0.00542 0.01399; energy -190657.419340
O1 0.00013 0.00088 0.00208
O2 0.00072 0.00111 0.00129
O3 -0.00047 0.00274 0.00252
O4 -0.00206 -0.00275 0.00275
O5 0.00006 -0.00074 -0.00152
O6 0.00068 -0.00075 0.00173
O7 -0.00113 0.00083 -0.00146
O8 0.00162 -0.00097 -0.00037
O9 -0.00054 0.00161 0.00211
O10 -0.00032 -0.00052 0.00087
O11 -0.00204 0.00149 -0.00218
O12 -0.00025 0.00119 0.00152
O13 0.00096 -0.00128 -0.00162
O14 0.00076 0.00031 0.00057
O15 0.00535 -0.00063 -0.01846
O16 -0.00104 -0.00213 0.00193
O17 0.00834 0.00095 0.00418
O18 0.00119 -0.01545 0.00703
O19 0.00019 -0.00054 0.00126
O20 -0.00058 0.00015 0.00102
O21 0.00117 0.00273 -0.00316
O22 -0.00264 -0.00139 -0.00283
O23 -0.00032 -0.00041 0.00107
O24 -0.00023 -0.00171 -0.00241
O25 -0.00603 0.00802 0.01936
O26 -0.01599 -0.00640 -0.02153
O27 0.00052 0.00142 0.00191
O28 0.06038 0.01209 -0.16498
O29 -0.00125 0.00034 0.00078
O30 0.01331 -0.01776 0.01014
O31 0.00180 -0.00134 0.00317
O32 -0.00362 -0.00575 0.00036
O33 -0.00068 -0.00049 0.00172
O34 -0.00052 0.00052 0.00207
O35 0.00183 0.00088 0.00110
O36 -0.00006 -0.00015 -0.00005
K1 0.00068 0.00014 0.00607
V1 0.00008 -0.00007 -0.00441
V2 -0.00516 0.00517 -0.00977
V3 0.00157 -0.00070 0.00112
V4 0.00206 -0.00005 0.00586
V5 -0.00454 0.00594 -0.00303
V6 0.00181 -0.00011 -0.00364
V7 -0.00339 0.00103 0.00443
V8 0.00035 0.00090 -0.00235
V9 -0.06280 -0.02787 0.13318
V10 0.01129 0.04557 0.02812
V11 0.00033 -0.00052 -0.00462
V12 -0.00122 -0.00109 -0.00464
Ag1 0.00096 0.00201 0.00166
Ag2 0.00126 -0.00247 0.00240
Au1 -0.00015 -0.00078 0.00073
Au2 -0.00009 0.00005 0.00089
Au3 -0.00020 -0.00026 -0.00117
Au4 0.00011 -0.00147 -0.00137
Au5 -0.00007 -0.00065 -0.00085
Au6 0.00106 -0.00103 -0.00377
Au7 0.00043 -0.00018 -0.00021
Au8 -0.00335 0.00040 0.00453
Au9 -0.00027 -0.00009 -0.00112

O28 moved by -0.00007 -0.00542 -0.01399; energy -190657.419317
O1 0.00061 -0.00129 -0.00161
O2 -0.00068 -0.00004 -0.00065
O3 -0.00129 -0.00211 -0.00215
O4 0.00230 0.00260 -0.00364
O5 -0.00165 0.00072 0.00055
O6 -0.00167 0.00198 -0.00320
O7 0.00222 -0.00219 0.00194
O8 -0.00153 0.00079 -0.00003
O9 -0.00119 -0.00323 -0.00247
O10 0.00011 0.00089 0.00062
O11 0.00360 -0.00154 0.00198
O12 -0.00047 -0.00185 -0.00252
O13 -0.00060 0.00108 0.00174
O14 -0.00174 -0.00106 -0.00098
O15 -0.00484 -0.00072 0.01817
O16 0.00080 0.00042 -0.00107
O17 -0.00869 -0.00098 -0.00392
O18 -0.00113 0.01465 -0.00639
O19 -0.00094 0.00146 -0.00153
O20 0.00134 -0.00054 -0.00089
O21 0.00020 -0.00170 0.00141
O22 0.00272 0.00160 0.00245
O23 0.00106 0.00058 -0.00128
O24 -0.00003 0.00129 0.00319
O25 0.00708 -0.00802 -0.02074
O26 0.01797 0.00589 0.02235
O27 -0.00022 -0.00100 -0.00248
O28 -0.06407 -0.01662 0.16975
O29 0.00085 -0.00013 -0.00095
O30 -0.01328 0.01634 -0.01007
O31 -0.00151 0.00212 -0.00350
O32 0.00458 0.00572 -0.00078
O33 0.00092 0.00105 -0.00127
O34 -0.00061 -0.00157 -0.00228
O35 -0.00088 -0.00044 -0.00103
O36 -0.00014 0.00107 -0.00013
K1 -0.00226 -0.00042 -0.00690
V1 -0.00004 -0.00092 0.00486
V2 0.00454 -0.00470 0.01100
V3 0.00296 0.00217 -0.00248
V4 -0.00522 0.00155 -0.00531
V5 0.00491 -0.00548 0.00190
V6 -0.00071 0.00126 0.00436
V7 0.00293 -0.00143 -0.00255
V8 -0.00063 -0.00285 0.00236
V9 0.06510 0.03250 -0.13800
V10 -0.01156 -0.04282 -0.02923
V11 0.00036 -0.00003 0.00580
V12 0.00247 0.00092 0.00511
Ag1 -0.00107 -0.00142 -0.00083
Ag2 -0.00283 0.00264 -0.00290
Au1 0.00013 0.00037 -0.00086
Au2 0.00011 0.00039 0.00007
Au3 0.00002 0.00009 0.00107
Au4 -0.00008 0.00091 0.00083
Au5 0.00015 0.00004 0.00086
Au6 -0.00099 0.00134 0.00419
Au7 0.00004 0.00031 0.00097
Au8 0.00281 0.00041 -0.00378
Au9 -0.00031 -0.00003 0.00087

O29 moved by 0.01500 0.00000 0.00001; energy -190657.417439
O1 0.00988 0.00303 0.00355
O2 0.00629 0.00245 0.00215
O3 0.00157 0.00716 -0.00224
O4 0.00124 -0.00093 0.00454
O5 -0.00089 -0.00026 -0.00098
O6 0.00445 0.00599 0.00037
O7 0.00016 -0.00043 -0.00059
O8 -0.00403 0.00122 0.00034
O9 -0.00275 -0.00374 0.00298
O10 -0.00006 -0.00186 -0.00119
O11 0.00021 -0.00003 -0.00099
O12 0.00033 -0.00512 -0.00256
O13 0.00040 -0.00183 -0.00211
O14 -0.01307 -0.00450 -0.00279
O15 0.00021 -0.00128 -0.00117
O16 -0.00035 -0.00112 0.00092
O17 -0.00054 -0.00008 0.00024
O18 -0.00233 0.00245 -0.00253
O19 -0.00335 0.00343 -0.00456
O20 -0.00455 0.00112 0.00159
O21 0.00151 0.00179 -0.00235
O22 -0.00026 -0.00048 -0.00095
O23 0.00346 0.00146 0.00122
O24 0.00029 -0.00101 -0.00172
O25 0.00171 -0.00242 -0.00289
O26 -0.00014 -0.00055 -0.00085
O27 0.00198 0.00011 0.00735
O28 0.00179 0.00140 -0.00121
O29 -0.39793 0.08763 0.08143
O30 0.00224 -0.00304 0.00272
O31 0.02146 -0.02072 0.03146
O32 0.00043 0.00024 -0.00028
O33 0.02308 0.03210 -0.02266
O34 -0.01081 -0.03319 -0.03105
O35 0.00364 0.00046 0.00074
O36 0.00109 -0.00117 -0.00294
K1 0.00066 -0.00120 0.00050
V1 -0.01554 -0.01042 -0.01100
V2 0.00181 -0.00028 -0.00977
V3 0.00386 0.00412 0.00097
V4 -0.00164 0.00094 0.00327
V5 0.00613 0.00089 0.00285
V6 0.00239 -0.01058 0.00029
V7 0.00162 -0.00137 0.00452
V8 -0.00992 -0.00933 0.01597
V9 -0.00240 0.00434 0.00338
V10 0.00058 -0.00065 0.00274
V11 0.36865 -0.09644 -0.08477
V12 -0.00912 0.01671 -0.00654
Ag1 0.00015 0.00051 0.00124
Ag2 -0.00096 0.00037 0.00015
Au1 -0.00030 0.00005 0.00048
Au2 0.00026 0.00011 0.00113
Au3 -0.00069 0.00169 -0.00045
Au4 -0.00070 0.00005 -0.00052
Au5 -0.00029 0.00001 -0.00114
Au6 -0.00141 0.00234 0.00143
Au7 0.01099 0.02860 0.02106
Au8 -0.00081 0.00025 0.00091
Au9 0.00033 0.00102 0.00030

O29 moved by -0.01500 0.00000 -0.00001; energy -190657.417310
O1 -0.00889 -0.00346 -0.00310
O2 -0.00635 -0.00136 -0.00150
O3 -0.00340 -0.00662 0.00255
O4 -0.00105 0.00074 -0.00537
O5 -0.00069 0.00021 0.00000
O6 -0.00550 -0.00466 -0.00189
O7 0.00094 -0.00097 0.00111
O8 0.00422 -0.00144 -0.00076
O9 0.00106 0.00214 -0.00346
O10 -0.00015 0.00223 0.00270
O11 0.00144 -0.00004 0.00079
O12 -0.00105 0.00456 0.00160
O13 -0.00002 0.00169 0.00230
O14 0.01199 0.00382 0.00242
O15 0.00036 0.00005 0.00084
O16 0.00012 -0.00058 -0.00006
O17 0.00027 0.00009 0.00007
O18 0.00271 -0.00336 0.00352
O19 0.00266 -0.00257 0.00437
O20 0.00535 -0.00157 -0.00147
O21 -0.00017 -0.00077 0.00063
O22 0.00032 0.00071 0.00058
O23 -0.00280 -0.00133 -0.00146
O24 -0.00060 0.00064 0.00257
O25 -0.00100 0.00264 0.00225
O26 0.00177 0.00000 0.00108
O27 -0.00171 0.00030 -0.00797
O28 -0.00038 -0.00123 0.00208
O29 0.42463 -0.09830 -0.09136
O30 -0.00197 0.00137 -0.00255
O31 -0.02147 0.02193 -0.03258
O32 0.00027 -0.00010 0.00004
O33 -0.02322 -0.03236 0.02365
O34 0.01020 0.03337 0.03208
O35 -0.00272 -0.00001 -0.00066
O36 -0.00131 0.00212 0.00281
K1 -0.00266 0.00083 -0.00180
V1 0.01570 0.00934 0.01141
V2 -0.00250 0.00087 0.01102
V3 0.00067 -0.00261 -0.00237
V4 -0.00153 0.00052 -0.00281
V5 -0.00620 -0.00038 -0.00424
V6 -0.00123 0.01186 0.00049
V7 -0.00203 0.00096 -0.00267
V8 0.00982 0.00755 -0.01626
V9 0.00101 -0.00291 -0.00385
V10 -0.00153 0.00175 -0.00432
V11 -0.39650 0.10569 0.09455
V12 0.01045 -0.01719 0.00715
Ag1 -0.00021 0.00013 -0.00041
Ag2 -0.00066 -0.00017 -0.00066
Au1 0.00028 -0.00050 -0.00059
Au2 -0.00025 0.00034 -0.00017
Au3 0.00050 -0.00187 0.00033
Au4 0.00074 -0.00063 -0.00003
Au5 0.00036 -0.00061 0.00120
Au6 0.00164 -0.00224 -0.00125
Au7 -0.00909 -0.02805 -0.01976
Au8 0.00032 0.00055 -0.00025
Au9 -0.00094 -0.00113 -0.00054

O29 moved by 0.00692 0.01331 0.00000; energy -190657.419331
O1 0.00438 -0.00107 0.00003
O2 0.00172 0.00147 0.00145
O3 0.00160 0.00510 -0.00346
O4 -0.00007 -0.00191 0.00351
O5 -0.00107 0.00019 -0.00078
O6 0.00619 0.00494 0.00121
O7 0.00008 -0.00045 0.00013
O8 -0.00072 0.00031 -0.00009
O9 -0.00128 -0.00056 -0.00030
O10 -0.00040 0.00046 0.00064
O11 0.00067 -0.00009 -0.00010
O12 -0.00048 -0.00002 -0.00019
O13 0.00094 0.00034 -0.00002
O14 -0.00350 -0.00128 0.00539
O15 0.00031 -0.00076 -0.00030
O16 0.00235 0.00248 -0.00249
O17 -0.00029 0.00023 0.00022
O18 0.00019 -0.00019 0.00025
O19 -0.00138 0.00133 -0.00120
O20 -0.00036 0.00432 -0.00052
O21 0.00079 0.00076 -0.00109
O22 -0.00006 0.00000 -0.00035
O23 0.00133 0.00077 0.00064
O24 -0.00016 -0.00055 0.00022
O25 0.00064 -0.00051 -0.00094
O26 0.00054 -0.00041 -0.00011
O27 -0.00051 -0.00054 -0.00207
O28 0.00093 0.00032 0.00003
O29 -0.10894 -0.11251 -0.05951
O30 0.00047 -0.00134 0.00053
O31 -0.00036 -0.00177 0.00451
O32 0.00048 0.00004 -0.00027
O33 0.01514 -0.00277 -0.00613
O34 -0.02289 -0.00705 -0.00636
O35 0.00133 0.00054 -0.00032
O36 0.00019 -0.00002 -0.00073
K1 -0.00028 0.00003 0.00054
V1 -0.00961 -0.00113 -0.00622
V2 0.00120 0.00357 -0.00168
V3 0.00341 0.00030 -0.00005
V4 -0.00129 0.00093 0.00043
V5 -0.00689 -0.00219 0.00104
V6 -0.00378 -0.01097 0.00362
V7 0.00041 -0.00059 0.00176
V8 -0.00226 -0.00378 0.00328
V9 -0.00098 0.00159 0.00057
V10 -0.00066 0.00057 -0.00023
V11 0.11335 0.01558 -0.01208
V12 0.00031 -0.00018 0.00018
Ag1 -0.00010 0.00033 0.00070
Ag2 -0.00078 0.00000 -0.00019
Au1 -0.00009 -0.00016 0.00002
Au2 0.00003 0.00018 0.00049
Au3 -0.00099 0.00217 -0.00133
Au4 -0.00033 -0.00075 -0.00054
Au5 0.00038 -0.00129 -0.00104
Au6 -0.00020 -0.00047 -0.00054
Au7 0.01388 0.10495 0.07836
Au8 -0.00050 0.00056 0.00059
Au9 -0.00202 0.00096 0.00087

O29 moved by -0.00692 -0.01331 0.00000; energy -190657.419325
O1 -0.00358 0.00064 0.00044
O2 -0.00166 -0.00039 -0.00080
O3 -0.00332 -0.00442 0.00367
O4 0.00029 0.00171 -0.00431
O5 -0.00053 -0.00024 -0.00020
O6 -0.00696 -0.00353 -0.00262
O7 0.00101 -0.00095 0.00037
O8 0.00085 -0.00050 -0.00033
O9 -0.00046 -0.00114 -0.00007
O10 0.00019 -0.00013 0.00084
O11 0.00097 0.00002 -0.00012
O12 -0.00023 -0.00068 -0.00083
O13 -0.00058 -0.00056 0.00013
O14 0.00257 0.00041 -0.00612
O15 0.00026 -0.00048 -0.00006
O16 -0.00258 -0.00420 0.00337
O17 0.00003 -0.00022 0.00008
O18 0.00012 -0.00066 0.00065
O19 0.00065 -0.00043 0.00097
O20 0.00108 -0.00461 0.00064
O21 0.00056 0.00029 -0.00067
O22 0.00012 0.00022 -0.00004
O23 -0.00062 -0.00062 -0.00084
O24 -0.00014 0.00017 0.00058
O25 0.00009 0.00067 0.00024
O26 0.00106 -0.00015 0.00031
O27 0.00084 0.00099 0.00155
O28 0.00050 -0.00012 0.00080
O29 0.10515 0.11578 0.06437
O30 -0.00017 -0.00035 -0.00032
O31 0.00080 0.00233 -0.00449
O32 0.00022 0.00010 0.00003
O33 -0.01525 0.00334 0.00678
O34 0.02149 0.00600 0.00641
O35 -0.00032 -0.00008 0.00043
O36 -0.00038 0.00094 0.00055
K1 -0.00168 -0.00042 -0.00178
V1 0.00951 0.00017 0.00655
V2 -0.00189 -0.00300 0.00275
V3 0.00115 0.00128 -0.00132
V4 -0.00189 0.00052 0.00010
V5 0.00718 0.00280 -0.00227
V6 0.00481 0.01196 -0.00280
V7 -0.00080 0.00017 0.00016
V8 0.00201 0.00189 -0.00336
V9 -0.00044 -0.00010 -0.00095
V10 -0.00026 0.00050 -0.00127
V11 -0.11003 -0.01509 0.01233
V12 0.00078 0.00018 0.00023
Ag1 0.00005 0.00032 0.00016
Ag2 -0.00085 0.00022 -0.00031
Au1 0.00006 -0.00029 -0.00011
Au2 0.00000 0.00027 0.00049
Au3 0.00083 -0.00240 0.00125
Au4 0.00035 0.00018 0.00000
Au5 -0.00030 0.00067 0.00105
Au6 0.00038 0.00070 0.00084
Au7 -0.01243 -0.10887 -0.08203
Au8 -0.00001 0.00025 0.00007
Au9 0.00145 -0.00107 -0.00113

O29 moved by 0.00007 0.00542 0.01399; energy -190657.418786
O1 0.00057 -0.00275 -0.00286
O2 -0.00214 0.00063 0.00015
O3 -0.00273 -0.00469 0.00040
O4 0.00251 0.00037 0.00065
O5 -0.00082 0.00019 -0.00019
O6 0.00005 0.00341 -0.00352
O7 0.00072 -0.00110 0.00132
O8 0.00108 -0.00025 0.00149
O9 -0.00056 0.00093 -0.00144
O10 -0.00046 0.00167 0.00203
O11 0.00133 0.00019 0.00083
O12 -0.00073 0.00209 0.00008
O13 0.00087 0.00177 0.00271
O14 0.00388 0.01054 0.00197
O15 0.00036 -0.00003 0.00083
O16 0.00166 0.00125 -0.00188
O17 -0.00032 0.00005 0.00052
O18 0.00248 -0.00320 0.00320
O19 0.00088 -0.00130 0.00254
O20 0.00235 0.00028 -0.00092
O21 -0.00008 -0.00050 0.00039
O22 0.00006 0.00045 0.00056
O23 -0.00095 -0.00112 -0.00056
O24 -0.00057 0.00037 0.00226
O25 0.00000 0.00075 0.00047
O26 0.00133 -0.00016 0.00076
O27 0.00134 -0.00327 0.00003
O28 -0.00009 -0.00101 0.00180
O29 0.11245 -0.16551 -0.17345
O30 0.00065 -0.00146 0.00108
O31 0.00056 0.00621 -0.02194
O32 0.00036 -0.00010 -0.00003
O33 -0.01039 -0.01685 0.00987
O34 -0.02523 0.01169 0.00985
O35 -0.00043 0.00061 -0.00040
O36 -0.00041 0.00108 0.00098
K1 -0.00165 0.00047 -0.00202
V1 -0.00291 -0.00032 0.00335
V2 -0.00292 0.00221 -0.00355
V3 0.00243 -0.00104 -0.00208
V4 -0.00166 0.00084 -0.00270
V5 -0.01274 -0.00079 -0.00414
V6 -0.00078 0.00205 0.00665
V7 -0.00041 0.00074 -0.00172
V8 0.00528 0.00360 -0.00884
V9 -0.00066 0.00072 -0.00270
V10 -0.00152 0.00171 -0.00385
V11 -0.08348 0.05494 0.07151
V12 0.00487 -0.00770 0.00308
Ag1 -0.00019 0.00012 -0.00022
Ag2 -0.00061 -0.00028 -0.00102
Au1 0.00008 -0.00046 -0.00058
Au2 0.00013 -0.00050 -0.00039
Au3 -0.00059 0.00201 0.00031
Au4 0.00004 -0.00089 -0.00041
Au5 0.00041 -0.00059 0.00046
Au6 0.00037 -0.00222 -0.00142
Au7 0.00999 0.10272 0.10952
Au8 -0.00005 0.00050 -0.00002
Au9 -0.00301 0.00088 0.00117

O29 moved by -0.00007 -0.00542 -0.01399; energy -190657.418730
O1 0.00015 0.00234 0.00333
O2 0.00213 0.00044 0.00049
O3 0.00096 0.00530 -0.00006
O4 -0.00225 -0.00053 -0.00148
O5 -0.00077 -0.00024 -0.00079
O6 -0.00107 -0.00217 0.00203
O7 0.00037 -0.00029 -0.00083
O8 -0.00093 0.00005 -0.00189
O9 -0.00112 -0.00255 0.00097
O10 0.00026 -0.00133 -0.00054
O11 0.00031 -0.00026 -0.00106
O12 0.00002 -0.00271 -0.00104
O13 -0.00052 -0.00197 -0.00261
O14 -0.00495 -0.01183 -0.00269
O15 0.00021 -0.00122 -0.00119
O16 -0.00195 -0.00301 0.00281
O17 0.00006 -0.00006 -0.00023
O18 -0.00217 0.00237 -0.00230
O19 -0.00162 0.00220 -0.00280
O20 -0.00160 -0.00071 0.00107
O21 0.00144 0.00154 -0.00216
O22 0.00000 -0.00024 -0.00096
O23 0.00163 0.00125 0.00034
O24 0.00027 -0.00075 -0.00147
O25 0.00074 -0.00059 -0.00116
O26 0.00028 -0.00040 -0.00055
O27 -0.00101 0.00367 -0.00058
O28 0.00153 0.00121 -0.00097
O29 -0.11197 0.17561 0.18172
O30 -0.00036 -0.00022 -0.00089
O31 -0.00039 -0.00519 0.02114
O32 0.00035 0.00024 -0.00021
O33 0.01057 0.01737 -0.00936
O34 0.02327 -0.01213 -0.00966
O35 0.00137 -0.00017 0.00048
O36 0.00021 -0.00016 -0.00117
K1 -0.00035 -0.00084 0.00077
V1 0.00302 -0.00065 -0.00287
V2 0.00218 -0.00163 0.00466
V3 0.00207 0.00257 0.00072
V4 -0.00151 0.00061 0.00324
V5 0.01309 0.00132 0.00288
V6 0.00195 -0.00079 -0.00597
V7 0.00001 -0.00115 0.00365
V8 -0.00551 -0.00551 0.00881
V9 -0.00076 0.00075 0.00231
V10 0.00060 -0.00064 0.00237
V11 0.08375 -0.05586 -0.07103
V12 -0.00361 0.00731 -0.00255
Ag1 0.00014 0.00053 0.00107
Ag2 -0.00102 0.00049 0.00053
Au1 -0.00011 0.00002 0.00048
Au2 -0.00011 0.00095 0.00137
Au3 0.00038 -0.00218 -0.00042
Au4 0.00000 0.00033 -0.00013
Au5 -0.00033 -0.00001 -0.00044
Au6 -0.00024 0.00241 0.00167
Au7 -0.00911 -0.11221 -0.11605
Au8 -0.00045 0.00031 0.00068
Au9 0.00243 -0.00101 -0.00143

O30 moved by 0.01500 0.00000 0.00001; energy -190657.419273
O1 -0.00047 0.00156 0.00242
O2 -0.00260 -0.00051 -0.00010
O3 -0.00069 0.00106 0.00147
O4 -0.02381 -0.01902 0.01175
O5 -0.00300 0.00186 0.00162
O6 0.00180 -0.00213 0.00291
O7 -0.00032 -0.00063 -0.00001
O8 0.02016 -0.01045 0.00452
O9 -0.00226 -0.00184 0.00159
O10 -0.00007 0.00097 0.00204
O11 0.00067 -0.00329 -0.00092
O12 -0.00057 0.00066 0.00076
O13 0.00000 -0.00006 -0.00019
O14 0.00047 -0.00004 0.00063
O15 0.00005 -0.00297 -0.00248
O16 -0.00082 -0.00206 0.00177
O17 0.00338 0.00421 -0.00114
O18 0.00265 -0.00341 0.00338
O19 0.00208 0.00055 0.00002
O20 0.00060 -0.00044 0.00013
O21 0.00267 0.00109 -0.00223
O22 0.00369 0.00119 -0.00116
O23 0.00072 0.00084 -0.00202
O24 0.00025 -0.00238 -0.00011
O25 0.00123 -0.02405 -0.02242
O26 0.02293 -0.00797 0.01579
O27 -0.00128 0.01869 0.01725
O28 -0.02138 -0.01078 0.01910
O29 0.00190 -0.00062 0.00073
O30 -0.15807 0.12102 -0.13421
O31 -0.00018 0.00061 0.00020
O32 -0.00228 0.00045 0.00091
O33 0.00181 0.00135 -0.00066
O34 -0.00029 -0.00149 0.00037
O35 0.00136 0.00055 0.00074
O36 0.00310 0.00079 -0.00306
K1 -0.00136 -0.00019 -0.00333
V1 0.00760 0.00473 -0.01264
V2 0.07909 -0.02991 0.06978
V3 0.00515 -0.00038 -0.00309
V4 -0.00090 0.00427 0.00208
V5 -0.00183 0.00240 -0.00276
V6 -0.00066 0.00156 -0.00344
V7 -0.00761 -0.00268 0.00354
V8 -0.00597 -0.00107 0.00408
V9 0.07127 -0.05304 0.03062
V10 0.00617 0.01335 -0.00568
V11 -0.00201 0.00085 0.00002
V12 0.00066 -0.00163 -0.00330
Ag1 -0.00316 -0.00140 -0.00056
Ag2 -0.00039 -0.00098 0.00131
Au1 -0.00076 -0.00109 0.00068
Au2 0.00088 0.00072 0.00356
Au3 0.00013 -0.00108 -0.00135
Au4 0.00058 -0.00094 -0.00036
Au5 0.00043 0.00004 0.00041
Au6 -0.00034 0.00379 0.00244
Au7 0.00014 -0.00015 -0.00050
Au8 -0.00040 -0.00002 0.00001
Au9 -0.00015 -0.00050 -0.00088

O30 moved by -0.01500 0.00000 -0.00001; energy -190657.419269
O1 0.00122 -0.00199 -0.00196
O2 0.00265 0.00160 0.00075
O3 -0.00109 -0.00045 -0.00113
O4 0.02431 0.01903 -0.01258
O5 0.00141 -0.00192 -0.00261
O6 -0.00280 0.00336 -0.00437
O7 0.00141 -0.00078 0.00049
O8 -0.02038 0.01061 -0.00538
O9 0.00054 0.00018 -0.00201
O10 -0.00015 -0.00063 -0.00055
O11 0.00097 0.00321 0.00070
O12 -0.00015 -0.00133 -0.00178
O13 0.00037 -0.00017 0.00029
O14 -0.00144 -0.00072 -0.00102
O15 0.00051 0.00170 0.00209
O16 0.00055 0.00031 -0.00087
O17 -0.00360 -0.00422 0.00144
O18 -0.00234 0.00255 -0.00247
O19 -0.00284 0.00036 -0.00029
O20 0.00014 0.00005 0.00002
O21 -0.00130 -0.00004 0.00045
O22 -0.00365 -0.00098 0.00076
O23 -0.00002 -0.00068 0.00181
O24 -0.00054 0.00197 0.00090
O25 -0.00048 0.02380 0.02131
O26 -0.02086 0.00697 -0.01517
O27 0.00165 -0.01859 -0.01801
O28 0.02251 0.01104 -0.01809
O29 -0.00231 0.00084 -0.00090
O30 0.15827 -0.12089 0.13632
O31 0.00048 0.00016 -0.00053
O32 0.00296 -0.00031 -0.00114
O33 -0.00158 -0.00078 0.00111
O34 -0.00085 0.00042 -0.00057
O35 -0.00038 -0.00009 -0.00064
O36 -0.00328 0.00012 0.00286
K1 -0.00062 -0.00021 0.00209
V1 -0.00756 -0.00572 0.01311
V2 -0.08085 0.03190 -0.07172
V3 -0.00061 0.00195 0.00174
V4 -0.00230 -0.00275 -0.00152
V5 0.00210 -0.00175 0.00155
V6 0.00178 -0.00038 0.00416
V7 0.00716 0.00228 -0.00160
V8 0.00574 -0.00085 -0.00407
V9 -0.07159 0.05178 -0.02955
V10 -0.00706 -0.01219 0.00418
V11 0.00271 -0.00142 0.00116
V12 0.00051 0.00144 0.00380
Ag1 0.00306 0.00200 0.00139
Ag2 -0.00127 0.00119 -0.00176
Au1 0.00074 0.00065 -0.00077
Au2 -0.00089 -0.00033 -0.00265
Au3 -0.00031 0.00094 0.00131
Au4 -0.00054 0.00038 -0.00018
Au5 -0.00036 -0.00066 -0.00039
Au6 0.00043 -0.00345 -0.00204
Au7 0.00034 0.00028 0.00127
Au8 -0.00011 0.00082 0.00065
Au9 -0.00043 0.00038 0.00063

O30 moved by 0.00692 0.01331 0.00000; energy -190657.419565
O1 0.00086 -0.00112 -0.00109
O2 0.00227 0.00227 0.00130
O3 -0.00100 -0.00023 -0.00069
O4 -0.00030 0.00988 -0.01970
O5 0.00092 -0.00125 -0.00156
O6 -0.00199 0.00260 -0.00335
O7 0.00031 0.00062 0.00173
O8 -0.00971 0.00206 0.00502
O9 -0.00038 -0.00061 -0.00101
O10 -0.00008 -0.00010 0.00025
O11 0.00113 0.00206 0.00036
O12 -0.00024 -0.00100 -0.00121
O13 0.00003 0.00009 0.00048
O14 -0.00122 -0.00060 -0.00069
O15 0.00040 0.00176 0.00186
O16 0.00049 0.00007 -0.00058
O17 0.00700 0.00463 0.00198
O18 -0.00160 0.00192 -0.00175
O19 0.00107 -0.00181 0.00299
O20 0.00021 -0.00014 -0.00004
O21 0.00153 0.00281 -0.00215
O22 -0.00085 0.00022 0.00061
O23 0.00030 -0.00079 0.00005
O24 -0.00037 0.00129 0.00077
O25 -0.00411 0.01636 0.00970
O26 -0.01537 -0.02310 -0.00525
O27 0.00363 -0.01622 -0.00071
O28 0.00736 0.01584 -0.01530
O29 -0.00119 0.00029 -0.00049
O30 0.03260 -0.15020 0.03874
O31 0.00015 0.00051 -0.00046
O32 0.00199 -0.00012 -0.00139
O33 0.00001 0.00046 -0.00019
O34 -0.00078 0.00017 -0.00042
O35 -0.00008 0.00002 -0.00048
O36 0.00159 -0.00102 -0.00107
K1 -0.00074 -0.00002 0.00093
V1 -0.00637 -0.00561 0.00864
V2 0.02351 0.02772 0.01191
V3 0.00055 0.00155 -0.00127
V4 -0.00217 -0.00352 0.00025
V5 0.00147 -0.00134 0.00092
V6 0.00111 -0.00007 0.00298
V7 -0.00413 0.00021 -0.00051
V8 -0.00095 0.00292 -0.00009
V9 -0.03299 0.12344 -0.03448
V10 -0.00553 -0.01023 0.00342
V11 0.00122 -0.00149 0.00114
V12 0.00085 0.00073 0.00205
Ag1 0.00054 0.00196 0.00072
Ag2 0.00060 0.00153 -0.00154
Au1 -0.00103 -0.00151 -0.00094
Au2 -0.00092 -0.00047 0.00034
Au3 -0.00030 0.00020 -0.00036
Au4 0.00023 -0.00166 -0.00174
Au5 0.00009 -0.00013 0.00019
Au6 0.00069 -0.00287 -0.00093
Au7 0.00031 0.00021 0.00083
Au8 -0.00023 0.00063 0.00099
Au9 -0.00040 0.00021 0.00029

O30 moved by -0.00692 -0.01331 0.00000; energy -190657.419583
O1 -0.00013 0.00072 0.00157
O2 -0.00225 -0.00121 -0.00066
O3 -0.00078 0.00084 0.00104
O4 0.00028 -0.01011 0.01868
O5 -0.00253 0.00121 0.00061
O6 0.00101 -0.00139 0.00191
O7 0.00078 -0.00200 -0.00122
O8 0.01003 -0.00232 -0.00553
O9 -0.00135 -0.00107 0.00062
O10 -0.00013 0.00046 0.00126
O11 0.00050 -0.00216 -0.00059
O12 -0.00048 0.00035 0.00021
O13 0.00033 -0.00030 -0.00037
O14 0.00027 -0.00014 0.00031
O15 0.00017 -0.00302 -0.00224
O16 -0.00077 -0.00184 0.00150
O17 -0.00738 -0.00475 -0.00172
O18 0.00193 -0.00281 0.00268
O19 -0.00183 0.00274 -0.00328
O20 0.00053 -0.00025 0.00018
O21 -0.00017 -0.00176 0.00037
O22 0.00093 0.00000 -0.00101
O23 0.00038 0.00095 -0.00026
O24 0.00008 -0.00168 0.00002
O25 0.00502 -0.01652 -0.01055
O26 0.01733 0.02302 0.00558
O27 -0.00328 0.01665 0.00016
O28 -0.00595 -0.01588 0.01638
O29 0.00078 -0.00008 0.00033
O30 -0.03630 0.15121 -0.04155
O31 0.00017 0.00025 0.00014
O32 -0.00131 0.00027 0.00117
O33 0.00025 0.00013 0.00063
O34 -0.00035 -0.00123 0.00024
O35 0.00107 0.00044 0.00059
O36 -0.00176 0.00190 0.00083
K1 -0.00124 -0.00038 -0.00218
V1 0.00646 0.00466 -0.00831
V2 -0.02320 -0.02725 -0.00908
V3 0.00400 0.00001 -0.00014
V4 -0.00098 0.00500 0.00030
V5 -0.00121 0.00200 -0.00215
V6 0.00002 0.00126 -0.00230
V7 0.00372 -0.00068 0.00247
V8 0.00070 -0.00484 0.00014
V9 0.03414 -0.12438 0.03551
V10 0.00468 0.01141 -0.00497
V11 -0.00055 0.00093 0.00000
V12 0.00033 -0.00092 -0.00160
Ag1 -0.00064 -0.00134 0.00012
Ag2 -0.00219 -0.00133 0.00101
Au1 0.00098 0.00108 0.00086
Au2 0.00094 0.00093 0.00067
Au3 0.00011 -0.00038 0.00028
Au4 -0.00021 0.00112 0.00122
Au5 -0.00002 -0.00049 -0.00018
Au6 -0.00062 0.00319 0.00128
Au7 0.00017 -0.00008 -0.00007
Au8 -0.00028 0.00016 -0.00034
Au9 -0.00018 -0.00034 -0.00056

O30 moved by 0.00007 0.00542 0.01399; energy -190657.419219
O1 -0.00036 0.00132 0.00254
O2 -0.00223 -0.00078 -0.00005
O3 -0.00078 0.00111 0.00159
O4 -0.01653 -0.01953 0.01463
O5 -0.00173 0.00120 0.00106
O6 0.00175 -0.00224 0.00323
O7 0.00037 0.00235 0.00167
O8 0.02524 -0.00895 -0.01720
O9 -0.00192 -0.00183 0.00433
O10 0.00015 0.00145 0.00288
O11 0.00017 -0.00222 -0.00117
O12 -0.00040 0.00089 0.00145
O13 0.00083 -0.00006 0.00026
O14 0.00064 0.00020 0.00089
O15 0.00009 -0.00249 -0.00225
O16 -0.00139 -0.00262 0.00255
O17 0.00330 0.00147 -0.00223
O18 0.00224 -0.00300 0.00311
O19 -0.00083 0.00242 -0.00267
O20 0.00049 -0.00016 0.00060
O21 0.00197 0.00119 -0.00221
O22 -0.00178 -0.00250 -0.00434
O23 -0.00177 0.00061 -0.00049
O24 -0.00012 -0.00078 0.00072
O25 -0.00313 -0.00378 -0.02121
O26 0.00961 -0.00871 0.00465
O27 0.00759 0.00867 0.02380
O28 -0.00321 -0.02060 0.01191
O29 0.00144 -0.00050 0.00089
O30 -0.08015 0.02058 -0.18377
O31 0.00078 -0.00016 0.00133
O32 -0.00166 0.00073 0.00118
O33 0.00055 0.00022 0.00055
O34 -0.00046 -0.00120 0.00006
O35 0.00131 0.00049 0.00102
O36 0.00018 0.00016 -0.00146
K1 -0.00170 0.00000 -0.00278
V1 0.00724 0.00533 -0.01295
V2 0.06098 -0.03009 0.15997
V3 0.00246 -0.00083 -0.00597
V4 0.00030 0.00013 0.00191
V5 -0.00138 0.00148 -0.00400
V6 0.00005 0.00173 -0.00418
V7 -0.00397 0.00033 0.00775
V8 0.00024 -0.00193 0.00215
V9 -0.00924 0.04582 0.02840
V10 0.00555 0.01052 -0.00529
V11 -0.00147 0.00110 -0.00122
V12 0.00060 -0.00076 -0.00546
Ag1 -0.00126 -0.00067 0.00019
Ag2 0.00441 0.00055 -0.00437
Au1 -0.00022 -0.00005 0.00142
Au2 -0.00226 0.00700 0.00140
Au3 -0.00058 -0.00128 -0.00348
Au4 0.00002 -0.00043 0.00019
Au5 -0.00010 -0.00077 -0.00025
Au6 0.00025 0.00060 0.00122
Au7 0.00018 -0.00041 -0.00057
Au8 -0.00020 0.00017 -0.00071
Au9 -0.00015 -0.00055 -0.00125

O30 moved by -0.00007 -0.00542 -0.01399; energy -190657.419204
O1 0.00111 -0.00175 -0.00208
O2 0.00231 0.00188 0.00071
O3 -0.00100 -0.00051 -0.00126
O4 0.01709 0.01967 -0.01569
O5 0.00018 -0.00128 -0.00206
O6 -0.00277 0.00350 -0.00473
O7 0.00073 -0.00368 -0.00115
O8 -0.02567 0.00889 0.01730
O9 0.00021 0.00018 -0.00472
O10 -0.00036 -0.00111 -0.00139
O11 0.00148 0.00220 0.00097
O12 -0.00032 -0.00156 -0.00247
O13 -0.00045 -0.00017 -0.00014
O14 -0.00161 -0.00095 -0.00129
O15 0.00048 0.00125 0.00189
O16 0.00112 0.00087 -0.00166
O17 -0.00347 -0.00144 0.00255
O18 -0.00197 0.00218 -0.00224
O19 0.00005 -0.00152 0.00241
O20 0.00025 -0.00023 -0.00046
O21 -0.00059 -0.00010 0.00041
O22 0.00177 0.00267 0.00394
O23 0.00249 -0.00047 0.00030
O24 -0.00018 0.00043 0.00007
O25 0.00389 0.00395 0.02052
O26 -0.00818 0.00788 -0.00465
O27 -0.00763 -0.00845 -0.02524
O28 0.00486 0.02076 -0.01128
O29 -0.00190 0.00074 -0.00107
O30 0.08598 -0.02760 0.19052
O31 -0.00046 0.00090 -0.00165
O32 0.00238 -0.00057 -0.00143
O33 -0.00033 0.00034 -0.00008
O34 -0.00068 0.00016 -0.00024
O35 -0.00035 -0.00004 -0.00093
O36 -0.00041 0.00074 0.00129
K1 -0.00028 -0.00039 0.00158
V1 -0.00730 -0.00639 0.01353
V2 -0.06614 0.03464 -0.16526
V3 0.00202 0.00238 0.00457
V4 -0.00349 0.00125 -0.00134
V5 0.00168 -0.00087 0.00280
V6 0.00109 -0.00056 0.00493
V7 0.00353 -0.00072 -0.00580
V8 -0.00043 0.00002 -0.00221
V9 0.00727 -0.04291 -0.02825
V10 -0.00650 -0.00959 0.00387
V11 0.00221 -0.00168 0.00236
V12 0.00058 0.00061 0.00596
Ag1 0.00122 0.00133 0.00067
Ag2 -0.00599 -0.00026 0.00383
Au1 0.00019 -0.00038 -0.00151
Au2 0.00229 -0.00669 -0.00048
Au3 0.00040 0.00117 0.00349
Au4 0.00001 -0.00014 -0.00076
Au5 0.00016 0.00015 0.00026
Au6 -0.00016 -0.00034 -0.00093
Au7 0.00030 0.00054 0.00134
Au8 -0.00030 0.00063 0.00137
Au9 -0.00043 0.00043 0.00099

O31 moved by 0.01500 0.00000 0.00001; energy -190657.419188
O1 0.00218 0.00032 -0.00150
O2 0.00212 0.00127 -0.00333
O3 0.00190 0.00011 -0.00209
O4 0.00175 0.00074 -0.00124
O5 -0.00368 0.00032 0.00067
O6 0.00233 0.00052 -0.00067
O7 0.00296 -0.00423 0.00341
O8 0.00214 -0.00081 0.00090
O9 -0.02162 -0.01079 0.02285
O10 -0.00074 -0.00238 -0.00190
O11 0.00185 0.00025 0.00083
O12 -0.00288 -0.02306 -0.02231
O13 0.00080 -0.00238 -0.00049
O14 -0.00068 -0.00348 -0.00105
O15 0.00006 0.00066 0.00146
O16 0.00231 -0.00032 -0.00110
O17 -0.00015 -0.00025 0.00037
O18 -0.00107 0.00030 -0.00055
O19 0.00254 -0.00268 0.00420
O20 0.00824 0.00785 -0.00164
O21 0.00006 -0.00069 0.00067
O22 0.00050 0.00076 0.00152
O23 -0.00219 -0.00123 -0.00045
O24 0.00069 0.00000 0.00044
O25 -0.00026 0.00152 0.00181
O26 0.00160 0.00011 0.00089
O27 0.00042 -0.00060 0.00032
O28 -0.00135 -0.00140 0.00279
O29 0.02147 -0.01189 0.00511
O30 -0.00018 -0.00069 0.00071
O31 -0.16941 0.12495 -0.12657
O32 -0.00239 0.00195 0.00212
O33 -0.02426 -0.02098 0.01386
O34 -0.00082 0.01863 0.01840
O35 0.02376 -0.00414 0.01016
O36 -0.00125 0.00257 0.00252
K1 0.00131 -0.00171 0.00061
V1 -0.00678 -0.00165 0.00361
V2 -0.00280 0.00153 -0.00031
V3 0.00983 0.01339 -0.00509
V4 -0.00396 0.00305 -0.00208
V5 0.00094 0.00348 0.00161
V6 -0.01066 0.00027 0.00501
V7 -0.00170 0.00090 -0.00366
V8 0.00801 0.00567 -0.01412
V9 0.00071 -0.00063 -0.00461
V10 0.00483 -0.00087 -0.00363
V11 0.07439 -0.02838 0.06127
V12 0.08067 -0.06595 0.03158
Ag1 -0.00019 0.00013 -0.00045
Ag2 -0.00149 0.00051 -0.00285
Au1 0.00022 -0.00080 -0.00083
Au2 -0.00003 -0.00010 -0.00054
Au3 -0.00023 0.00256 0.00147
Au4 0.00054 0.00018 0.00027
Au5 0.00108 -0.00163 -0.00033
Au6 -0.00032 -0.00110 -0.00174
Au7 -0.00039 0.00292 0.00253
Au8 0.00001 -0.00225 0.00037
Au9 -0.00073 -0.00037 0.00082

O31 moved by -0.01500 0.00000 -0.00001; energy -190657.419181
O1 -0.00143 -0.00072 0.00197
O2 -0.00206 -0.00020 0.00396
O3 -0.00368 0.00048 0.00243
O4 -0.00151 -0.00091 0.00037
O5 0.00212 -0.00038 -0.00166
O6 -0.00333 0.00071 -0.00079
O7 -0.00187 0.00285 -0.00292
O8 -0.00201 0.00061 -0.00131
O9 0.02021 0.00906 -0.02350
O10 0.00054 0.00274 0.00341
O11 -0.00021 -0.00032 -0.00105
O12 0.00222 0.02277 0.02177
O13 -0.00044 0.00219 0.00061
O14 -0.00029 0.00274 0.00065
O15 0.00051 -0.00190 -0.00182
O16 -0.00261 -0.00144 0.00201
O17 -0.00011 0.00024 -0.00007
O18 0.00137 -0.00113 0.00146
O19 -0.00328 0.00358 -0.00446
O20 -0.00755 -0.00820 0.00179
O21 0.00130 0.00174 -0.00244
O22 -0.00044 -0.00055 -0.00191
O23 0.00287 0.00136 0.00023
O24 -0.00099 -0.00037 0.00036
O25 0.00101 -0.00136 -0.00250
O26 0.00001 -0.00066 -0.00068
O27 -0.00010 0.00105 -0.00085
O28 0.00278 0.00159 -0.00195
O29 -0.02147 0.01173 -0.00484
O30 0.00048 -0.00101 -0.00050
O31 0.17006 -0.12683 0.12465
O32 0.00309 -0.00181 -0.00236
O33 0.02417 0.02132 -0.01341
O34 -0.00036 -0.01929 -0.01828
O35 -0.02331 0.00504 -0.01043
O36 0.00104 -0.00165 -0.00270
K1 -0.00320 0.00129 -0.00199
V1 0.00679 0.00066 -0.00320
V2 0.00206 -0.00099 0.00138
V3 -0.00534 -0.01191 0.00373
V4 0.00079 -0.00160 0.00263
V5 -0.00064 -0.00290 -0.00283
V6 0.01187 0.00090 -0.00432
V7 0.00130 -0.00132 0.00559
V8 -0.00821 -0.00757 0.01405
V9 -0.00212 0.00212 0.00421
V10 -0.00575 0.00193 0.00212
V11 -0.07241 0.02635 -0.05716
V12 -0.08109 0.06936 -0.03283
Ag1 0.00013 0.00051 0.00130
Ag2 -0.00013 -0.00030 0.00236
Au1 -0.00025 0.00036 0.00073
Au2 0.00005 0.00055 0.00152
Au3 0.00005 -0.00282 -0.00164
Au4 -0.00050 -0.00073 -0.00081
Au5 -0.00102 0.00104 0.00036
Au6 0.00041 0.00131 0.00198
Au7 0.00088 -0.00270 -0.00168
Au8 -0.00053 0.00312 0.00035
Au9 0.00014 0.00024 -0.00109

O31 moved by 0.00692 0.01331 0.00000; energy -190657.419563
O1 0.00080 -0.00133 0.00025
O2 0.00138 -0.00064 0.00017
O3 -0.00259 -0.00075 -0.00023
O4 -0.00010 0.00004 -0.00069
O5 0.00055 0.00006 -0.00156
O6 0.00082 -0.00185 0.00285
O7 -0.00104 0.00190 -0.00202
O8 -0.00097 0.00008 -0.00070
O9 0.00416 0.01073 -0.01615
O10 0.00027 0.00226 0.00231
O11 0.00022 -0.00016 -0.00060
O12 -0.00489 0.01669 0.00730
O13 -0.00015 0.00099 0.00021
O14 -0.00007 0.00176 0.00024
O15 0.00038 -0.00097 -0.00069
O16 0.00100 0.00188 -0.00128
O17 -0.00023 0.00000 -0.00001
O18 0.00022 0.00045 0.00133
O19 -0.00207 0.00246 -0.00283
O20 0.01284 0.00760 0.00167
O21 0.00121 0.00140 -0.00187
O22 -0.00014 -0.00026 -0.00087
O23 0.00275 0.00234 0.00116
O24 -0.00023 -0.00020 0.00048
O25 0.00074 -0.00078 -0.00132
O26 0.00032 -0.00052 -0.00050
O27 -0.00002 0.00099 -0.00045
O28 0.00134 0.00041 -0.00054
O29 -0.00933 0.00249 0.00475
O30 0.00020 -0.00075 -0.00014
O31 0.03561 -0.15348 0.03810
O32 0.00165 -0.00052 -0.00118
O33 -0.00014 0.01126 -0.01898
O34 0.00241 -0.01591 -0.00169
O35 -0.01643 -0.01872 -0.00101
O36 0.00047 -0.00052 -0.00142
K1 -0.00074 0.00241 -0.00146
V1 -0.00140 0.00278 -0.00100
V2 0.00067 -0.00100 0.00096
V3 -0.00218 -0.00827 0.00311
V4 -0.00034 -0.00113 0.00169
V5 -0.00089 -0.00344 -0.00009
V6 -0.00293 0.00164 -0.00026
V7 0.00048 -0.00102 0.00353
V8 -0.00681 -0.00699 0.00861
V9 -0.00110 0.00151 0.00182
V10 -0.00267 0.00114 -0.00034
V11 0.02376 0.02475 0.01444
V12 -0.03655 0.12321 -0.03765
Ag1 -0.00010 0.00049 0.00106
Ag2 -0.00023 0.00019 0.00123
Au1 -0.00012 0.00013 0.00031
Au2 0.00003 0.00037 0.00102
Au3 0.00049 -0.00289 -0.00091
Au4 0.00009 0.00008 -0.00015
Au5 0.00001 -0.00231 -0.00183
Au6 -0.00006 0.00058 -0.00018
Au7 -0.00028 -0.00080 0.00027
Au8 0.00101 0.00141 0.00267
Au9 -0.00108 -0.00131 -0.00091

O31 moved by -0.00692 -0.01331 0.00000; energy -190657.419552
O1 -0.00009 0.00095 0.00027
O2 -0.00129 0.00172 0.00046
O3 0.00078 0.00134 0.00058
O4 0.00031 -0.00022 -0.00017
O5 -0.00212 -0.00013 0.00056
O6 -0.00182 0.00306 -0.00428
O7 0.00211 -0.00326 0.00249
O8 0.00110 -0.00028 0.00028
O9 -0.00588 -0.01224 0.01554
O10 -0.00048 -0.00191 -0.00081
O11 0.00141 0.00009 0.00037
O12 0.00396 -0.01699 -0.00821
O13 0.00051 -0.00119 -0.00009
O14 -0.00088 -0.00247 -0.00062
O15 0.00019 -0.00029 0.00031
O16 -0.00127 -0.00364 0.00218
O17 -0.00003 -0.00001 0.00030
O18 0.00009 -0.00131 -0.00045
O19 0.00130 -0.00154 0.00255
O20 -0.01188 -0.00781 -0.00148
O21 0.00016 -0.00033 0.00008
O22 0.00019 0.00046 0.00046
O23 -0.00204 -0.00217 -0.00137
O24 -0.00007 -0.00018 0.00031
O25 0.00001 0.00091 0.00059
O26 0.00127 -0.00004 0.00070
O27 0.00033 -0.00054 -0.00010
O28 0.00011 -0.00019 0.00135
O29 0.00874 -0.00220 -0.00485
O30 0.00010 -0.00094 0.00033
O31 -0.03137 0.15181 -0.03562
O32 -0.00092 0.00065 0.00092
O33 0.00060 -0.01067 0.01962
O34 -0.00357 0.01486 0.00153
O35 0.01711 0.01878 0.00108
O36 -0.00066 0.00142 0.00121
K1 -0.00124 -0.00282 0.00020
V1 0.00145 -0.00379 0.00136
V2 -0.00138 0.00153 0.00014
V3 0.00666 0.00976 -0.00443
V4 -0.00282 0.00257 -0.00112
V5 0.00114 0.00406 -0.00113
V6 0.00409 -0.00042 0.00096
V7 -0.00088 0.00059 -0.00155
V8 0.00654 0.00504 -0.00855
V9 -0.00032 -0.00001 -0.00216
V10 0.00172 -0.00007 -0.00111
V11 -0.02414 -0.02523 -0.01496
V12 0.03515 -0.12131 0.03679
Ag1 0.00005 0.00015 -0.00020
Ag2 -0.00139 0.00002 -0.00170
Au1 0.00009 -0.00057 -0.00040
Au2 -0.00001 0.00008 -0.00002
Au3 -0.00066 0.00265 0.00078
Au4 -0.00007 -0.00063 -0.00039
Au5 0.00006 0.00168 0.00184
Au6 0.00016 -0.00031 0.00047
Au7 0.00077 0.00090 0.00048
Au8 -0.00150 -0.00057 -0.00197
Au9 0.00050 0.00118 0.00064

O31 moved by 0.00007 0.00542 0.01399; energy -190657.419220
O1 0.00142 -0.00089 -0.00147
O2 -0.00443 0.00142 0.00142
O3 -0.00021 -0.00122 -0.00313
O4 0.00030 -0.00047 0.00013
O5 -0.00233 0.00008 0.00050
O6 -0.00067 0.00244 -0.00322
O7 0.00219 -0.00306 0.00262
O8 0.00144 -0.00057 0.00091
O9 -0.00146 -0.01680 0.01058
O10 -0.00051 -0.00136 -0.00110
O11 0.00193 0.00045 0.00092
O12 -0.00717 -0.00393 -0.02055
O13 0.00042 -0.00102 0.00011
O14 -0.00113 -0.00256 -0.00118
O15 0.00023 0.00091 0.00191
O16 0.00101 -0.00058 -0.00047
O17 -0.00045 0.00025 0.00089
O18 -0.00038 0.00173 0.00097
O19 0.00211 -0.00235 0.00385
O20 0.00325 0.00173 -0.00318
O21 -0.00041 -0.00108 0.00121
O22 0.00037 0.00086 0.00160
O23 -0.00156 -0.00136 -0.00056
O24 -0.00026 0.00165 0.00180
O25 -0.00009 0.00152 0.00204
O26 0.00185 0.00003 0.00172
O27 0.00024 -0.00034 -0.00007
O28 -0.00059 -0.00106 0.00355
O29 0.02231 -0.00764 -0.01680
O30 0.00057 -0.00132 0.00157
O31 -0.07496 0.01723 -0.18384
O32 -0.00141 0.00105 0.00128
O33 -0.01532 -0.01918 0.01399
O34 0.00647 0.00763 0.02126
O35 0.00869 -0.00239 0.00232
O36 -0.00095 0.00189 0.00213
K1 0.00240 -0.00177 -0.00170
V1 0.00116 -0.00026 0.00304
V2 -0.00186 0.00175 -0.00132
V3 0.00711 0.00866 -0.00406
V4 -0.00326 0.00136 -0.00333
V5 0.00199 0.00032 0.00096
V6 -0.00327 0.00097 0.00618
V7 -0.00064 0.00073 -0.00386
V8 0.00667 0.00542 -0.01225
V9 -0.00026 -0.00009 -0.00567
V10 0.00189 -0.00116 -0.00513
V11 0.06563 -0.03336 0.15728
V12 -0.01596 0.04434 0.02856
Ag1 0.00008 0.00040 -0.00060
Ag2 -0.00136 0.00046 -0.00236
Au1 0.00015 -0.00067 -0.00103
Au2 -0.00002 -0.00031 -0.00049
Au3 0.00037 -0.00027 0.00085
Au4 -0.00010 -0.00110 -0.00083
Au5 0.00016 -0.00064 0.00067
Au6 -0.00090 -0.00121 -0.00319
Au7 -0.00133 0.00434 0.00108
Au8 0.00127 0.00028 0.00228
Au9 -0.00044 0.00009 0.00121

O31 moved by -0.00007 -0.00542 -0.01399; energy -190657.419237
O1 -0.00066 0.00049 0.00193
O2 0.00444 -0.00032 -0.00079
O3 -0.00153 0.00187 0.00348
O4 -0.00006 0.00031 -0.00101
O5 0.00072 -0.00014 -0.00146
O6 -0.00031 -0.00119 0.00173
O7 -0.00106 0.00163 -0.00209
O8 -0.00128 0.00036 -0.00131
O9 -0.00047 0.01519 -0.01077
O10 0.00030 0.00168 0.00258
O11 -0.00029 -0.00052 -0.00114
O12 0.00643 0.00332 0.01953
O13 -0.00005 0.00079 0.00000
O14 0.00015 0.00177 0.00077
O15 0.00034 -0.00215 -0.00226
O16 -0.00130 -0.00122 0.00140
O17 0.00019 -0.00026 -0.00059
O18 0.00067 -0.00260 -0.00009
O19 -0.00283 0.00322 -0.00407
O20 -0.00264 -0.00217 0.00329
O21 0.00177 0.00212 -0.00297
O22 -0.00031 -0.00065 -0.00198
O23 0.00222 0.00148 0.00033
O24 -0.00003 -0.00205 -0.00102
O25 0.00084 -0.00137 -0.00273
O26 -0.00024 -0.00058 -0.00152
O27 0.00007 0.00077 -0.00048
O28 0.00201 0.00125 -0.00271
O29 -0.02220 0.00772 0.01612
O30 -0.00028 -0.00036 -0.00137
O31 0.06972 -0.01128 0.17796
O32 0.00208 -0.00089 -0.00150
O33 0.01522 0.01942 -0.01333
O34 -0.00728 -0.00849 -0.02065
O35 -0.00745 0.00303 -0.00206
O36 0.00074 -0.00096 -0.00230
K1 -0.00425 0.00134 0.00026
V1 -0.00117 -0.00074 -0.00257
V2 0.00110 -0.00120 0.00241
V3 -0.00253 -0.00697 0.00262
V4 0.00006 0.00014 0.00386
V5 -0.00169 0.00038 -0.00219
V6 0.00441 0.00018 -0.00547
V7 0.00023 -0.00114 0.00576
V8 -0.00680 -0.00724 0.01207
V9 -0.00114 0.00156 0.00526
V10 -0.00273 0.00222 0.00363
V11 -0.06075 0.02919 -0.15038
V12 0.01782 -0.04616 -0.02858
Ag1 -0.00014 0.00024 0.00144
Ag2 -0.00028 -0.00025 0.00184
Au1 -0.00018 0.00022 0.00093
Au2 0.00004 0.00075 0.00147
Au3 -0.00054 0.00008 -0.00093
Au4 0.00014 0.00055 0.00029
Au5 -0.00009 0.00005 -0.00063
Au6 0.00097 0.00141 0.00341
Au7 0.00179 -0.00410 -0.00027
Au8 -0.00180 0.00048 -0.00169
Au9 -0.00015 -0.00022 -0.00147

O32 moved by 0.01500 0.00000 0.00001; energy -190657.417156
O1 0.00084 -0.00195 -0.00239
O2 -0.00111 0.00020 -0.00074
O3 0.00026 -0.00152 -0.00150
O4 0.00116 0.00112 -0.00222
O5 -0.00565 0.00207 0.00171
O6 -0.00028 0.00044 -0.00094
O7 0.00428 0.00686 -0.00017
O8 0.00006 -0.00027 -0.00016
O9 -0.00127 -0.00110 0.00032
O10 0.00173 0.00694 -0.00117
O11 0.00949 0.00274 0.00262
O12 -0.00069 -0.00222 -0.00223
O13 0.00183 -0.00448 -0.00232
O14 0.00310 0.00007 0.00101
O15 -0.00617 -0.03384 -0.03464
O16 -0.00282 -0.00565 0.00449
O17 -0.00462 0.00158 0.00142
O18 0.02527 -0.02354 0.03330
O19 0.00201 -0.00200 0.00311
O20 -0.00057 -0.00011 -0.00040
O21 0.00414 -0.00274 0.00909
O22 0.00270 -0.00294 0.00569
O23 -0.00122 -0.00065 -0.00129
O24 0.02117 0.00428 0.00501
O25 0.00096 -0.00169 -0.00299
O26 0.00377 0.00061 0.00098
O27 -0.00003 -0.00037 -0.00118
O28 0.01921 0.03421 -0.01732
O29 -0.00013 0.00022 -0.00012
O30 -0.00250 0.00241 -0.00334
O31 -0.00263 0.00329 -0.00319
O32 -0.44550 0.07760 0.09924
O33 0.00124 0.00158 -0.00130
O34 -0.00066 -0.00092 -0.00101
O35 -0.01324 -0.00298 -0.00375
O36 0.00186 -0.00285 -0.00376
K1 -0.00186 -0.00106 -0.00183
V1 -0.00011 0.00090 0.00337
V2 0.00099 -0.00043 0.00414
V3 0.00513 -0.00833 -0.00138
V4 -0.02479 -0.01446 -0.01657
V5 -0.00995 0.01847 -0.00762
V6 0.00185 0.00500 0.00065
V7 0.00224 0.00344 -0.01224
V8 -0.00212 0.00370 0.00311
V9 -0.00812 -0.00540 0.01363
V10 0.40448 -0.08492 -0.10555
V11 0.00133 -0.00143 0.00399
V12 0.00799 0.00104 0.00255
Ag1 -0.00117 0.00237 -0.00074
Ag2 -0.00011 0.00164 -0.00194
Au1 -0.00183 0.00111 0.00340
Au2 -0.00107 0.00010 0.00007
Au3 -0.00012 -0.00009 0.00063
Au4 0.00045 -0.00050 0.00024
Au5 0.00055 -0.00019 0.00084
Au6 -0.00023 0.00015 0.00100
Au7 -0.00041 0.00009 0.00047
Au8 0.01094 0.02419 0.02861
Au9 -0.00012 0.00021 0.00131

O32 moved by -0.01500 0.00000 -0.00001; energy -190657.417285
O1 -0.00009 0.00149 0.00280
O2 0.00110 0.00086 0.00135
O3 -0.00200 0.00208 0.00180
O4 -0.00091 -0.00126 0.00130
O5 0.00399 -0.00209 -0.00266
O6 -0.00071 0.00080 -0.00054
O7 -0.00312 -0.00837 0.00073
O8 0.00010 0.00005 -0.00027
O9 -0.00051 -0.00064 -0.00067
O10 -0.00188 -0.00650 0.00267
O11 -0.00774 -0.00285 -0.00288
O12 -0.00005 0.00149 0.00116
O13 -0.00143 0.00416 0.00239
O14 -0.00399 -0.00081 -0.00136
O15 0.00634 0.03131 0.03295
O16 0.00249 0.00377 -0.00348
O17 0.00430 -0.00156 -0.00108
O18 -0.02449 0.02209 -0.03151
O19 -0.00274 0.00289 -0.00335
O20 0.00130 -0.00028 0.00053
O21 -0.00276 0.00381 -0.01094
O22 -0.00259 0.00315 -0.00599
O23 0.00188 0.00078 0.00105
O24 -0.02207 -0.00455 -0.00409
O25 -0.00020 0.00180 0.00221
O26 -0.00213 -0.00115 -0.00075
O27 0.00034 0.00079 0.00061
O28 -0.01754 -0.03311 0.01777
O29 -0.00029 0.00001 -0.00004
O30 0.00274 -0.00403 0.00347
O31 0.00284 -0.00245 0.00275
O32 0.41812 -0.06850 -0.08886
O33 -0.00095 -0.00095 0.00169
O34 -0.00048 -0.00015 0.00080
O35 0.01434 0.00335 0.00376
O36 -0.00199 0.00366 0.00345
K1 -0.00012 0.00063 0.00056
V1 0.00017 -0.00186 -0.00285
V2 -0.00170 0.00097 -0.00295
V3 -0.00061 0.00976 -0.00011
V4 0.02146 0.01601 0.01716
V5 0.01005 -0.01745 0.00623
V6 -0.00075 -0.00371 0.00009
V7 -0.00269 -0.00387 0.01400
V8 0.00184 -0.00554 -0.00299
V9 0.00659 0.00678 -0.01377
V10 -0.37559 0.07809 0.09449
V11 -0.00061 0.00082 -0.00272
V12 -0.00642 -0.00104 -0.00193
Ag1 0.00109 -0.00168 0.00156
Ag2 -0.00149 -0.00140 0.00141
Au1 0.00166 -0.00141 -0.00331
Au2 0.00105 0.00037 0.00094
Au3 -0.00007 -0.00008 -0.00071
Au4 -0.00040 -0.00007 -0.00075
Au5 -0.00046 -0.00042 -0.00081
Au6 0.00032 0.00011 -0.00066
Au7 0.00087 0.00003 0.00028
Au8 -0.01298 -0.02386 -0.02832
Au9 -0.00046 -0.00031 -0.00157

O32 moved by 0.00692 0.01331 0.00000; energy -190657.419302
O1 0.00048 -0.00064 -0.00011
O2 -0.00035 0.00041 0.00031
O3 -0.00146 0.00058 0.00025
O4 0.00027 0.00014 -0.00067
O5 -0.00207 0.00227 -0.00030
O6 -0.00071 0.00050 -0.00047
O7 0.00595 0.00585 0.00011
O8 -0.00018 0.00016 -0.00005
O9 0.00147 0.00193 -0.00298
O10 0.00298 0.00594 -0.00456
O11 0.00305 0.00115 0.00137
O12 0.00029 0.00046 -0.00045
O13 0.00021 -0.00017 -0.00006
O14 0.00041 -0.00003 -0.00052
O15 -0.02029 -0.01012 -0.00783
O16 -0.00070 -0.00074 0.00034
O17 -0.00129 0.00053 0.00012
O18 0.00054 -0.00371 0.00724
O19 0.00011 -0.00030 0.00067
O20 -0.00012 0.00021 -0.00008
O21 0.00147 -0.00338 0.00543
O22 -0.00085 -0.00005 -0.00257
O23 -0.00001 -0.00012 -0.00031
O24 0.00821 -0.00153 0.00082
O25 0.00056 -0.00064 -0.00103
O26 0.00198 0.00024 0.00070
O27 0.00011 0.00021 -0.00033
O28 0.01623 0.00094 -0.00756
O29 -0.00002 0.00005 -0.00022
O30 -0.00074 0.00029 -0.00073
O31 0.00055 0.00026 -0.00006
O32 -0.13252 -0.10505 -0.05909
O33 0.00030 0.00045 0.00000
O34 -0.00053 -0.00052 -0.00011
O35 -0.00207 -0.00010 0.00806
O36 0.00036 -0.00035 -0.00090
K1 -0.00146 -0.00026 -0.00076
V1 0.00022 0.00022 0.00046
V2 0.00028 -0.00021 0.00121
V3 -0.00075 -0.01018 0.00180
V4 -0.01530 -0.00278 -0.00804
V5 -0.00048 0.00087 -0.00089
V6 0.00212 0.00021 0.00044
V7 0.00257 0.00483 -0.00090
V8 -0.00054 0.00025 0.00055
V9 -0.00301 -0.00178 0.00372
V10 0.13218 0.01088 -0.02111
V11 0.00002 -0.00015 0.00076
V12 -0.00647 -0.00249 0.00233
Ag1 0.00023 0.00031 -0.00021
Ag2 -0.00081 0.00024 -0.00084
Au1 -0.00039 -0.00087 -0.00047
Au2 -0.00014 -0.00030 -0.00001
Au3 -0.00013 -0.00016 0.00000
Au4 0.00008 -0.00027 -0.00031
Au5 0.00004 -0.00025 0.00005
Au6 -0.00008 0.00014 0.00024
Au7 0.00004 0.00009 0.00065
Au8 0.01078 0.10578 0.08468
Au9 -0.00061 0.00075 0.00220

O32 moved by -0.00692 -0.01331 0.00000; energy -190657.419297
O1 0.00026 0.00023 0.00057
O2 0.00037 0.00066 0.00033
O3 -0.00032 0.00003 0.00011
O4 -0.00004 -0.00031 -0.00020
O5 0.00050 -0.00237 -0.00067
O6 -0.00028 0.00073 -0.00099
O7 -0.00505 -0.00746 0.00037
O8 0.00031 -0.00036 -0.00037
O9 -0.00322 -0.00364 0.00261
O10 -0.00326 -0.00571 0.00623
O11 -0.00145 -0.00124 -0.00161
O12 -0.00100 -0.00111 -0.00055
O13 0.00016 -0.00002 0.00020
O14 -0.00139 -0.00072 0.00011
O15 0.02108 0.00885 0.00719
O16 0.00046 -0.00098 0.00052
O17 0.00103 -0.00054 0.00019
O18 -0.00037 0.00310 -0.00668
O19 -0.00088 0.00123 -0.00095
O20 0.00088 -0.00060 0.00022
O21 -0.00011 0.00449 -0.00727
O22 0.00088 0.00028 0.00216
O23 0.00072 0.00028 0.00010
O24 -0.00859 0.00122 0.00000
O25 0.00019 0.00077 0.00030
O26 -0.00037 -0.00078 -0.00049
O27 0.00020 0.00022 -0.00022
O28 -0.01442 -0.00061 0.00818
O29 -0.00040 0.00017 0.00005
O30 0.00101 -0.00194 0.00089
O31 -0.00025 0.00051 -0.00028
O32 0.13579 0.10359 0.05422
O33 -0.00005 0.00014 0.00044
O34 -0.00061 -0.00054 -0.00008
O35 0.00305 0.00071 -0.00763
O36 -0.00053 0.00124 0.00070
K1 -0.00051 -0.00013 -0.00048
V1 -0.00015 -0.00119 -0.00002
V2 -0.00097 0.00073 -0.00009
V3 0.00534 0.01191 -0.00326
V4 0.01235 0.00422 0.00866
V5 0.00083 -0.00041 -0.00028
V6 -0.00103 0.00096 0.00028
V7 -0.00299 -0.00528 0.00284
V8 0.00028 -0.00218 -0.00053
V9 0.00157 0.00321 -0.00401
V10 -0.13487 -0.01174 0.02028
V11 0.00067 -0.00043 0.00041
V12 0.00763 0.00235 -0.00182
Ag1 -0.00030 0.00034 0.00106
Ag2 -0.00078 -0.00001 0.00032
Au1 0.00025 0.00048 0.00040
Au2 0.00016 0.00075 0.00100
Au3 -0.00006 -0.00001 -0.00010
Au4 -0.00005 -0.00029 -0.00022
Au5 0.00004 -0.00036 -0.00003
Au6 0.00017 0.00012 0.00007
Au7 0.00044 0.00004 0.00012
Au8 -0.01236 -0.10173 -0.07978
Au9 0.00003 -0.00088 -0.00247

O32 moved by 0.00007 0.00542 0.01399; energy -190657.418637
O1 0.00000 0.00143 0.00281
O2 0.00100 0.00106 0.00142
O3 -0.00241 0.00164 0.00121
O4 -0.00102 -0.00125 0.00136
O5 0.00136 -0.00033 -0.00156
O6 -0.00059 0.00031 0.00027
O7 0.00076 0.00378 -0.00267
O8 -0.00057 0.00003 0.00027
O9 0.00103 0.00102 -0.00292
O10 -0.00146 -0.00569 -0.00072
O11 -0.00170 0.00013 -0.00063
O12 0.00065 0.00147 0.00137
O13 -0.00075 0.00180 0.00046
O14 -0.00161 -0.00007 -0.00092
O15 -0.02510 0.00848 0.01081
O16 0.00051 0.00175 -0.00153
O17 0.00113 -0.00061 0.00299
O18 -0.00090 0.00756 -0.02218
O19 0.00060 -0.00064 0.00145
O20 0.00054 -0.00007 0.00059
O21 0.00556 0.00031 0.00275
O22 0.00007 -0.00259 -0.00177
O23 0.00158 0.00068 0.00099
O24 -0.00288 -0.00355 -0.00404
O25 0.00016 0.00078 0.00077
O26 0.00010 -0.00096 0.00010
O27 0.00012 0.00065 0.00077
O28 -0.00535 -0.01633 0.00514
O29 -0.00029 -0.00001 0.00000
O30 0.00122 -0.00282 0.00241
O31 0.00291 -0.00240 0.00266
O32 0.11202 -0.16611 -0.19872
O33 -0.00084 -0.00096 0.00168
O34 -0.00047 -0.00003 0.00090
O35 0.00467 0.00948 0.00377
O36 -0.00072 0.00145 0.00131
K1 -0.00105 0.00043 0.00048
V1 -0.00009 -0.00124 -0.00326
V2 -0.00011 0.00104 -0.00250
V3 0.00105 0.00046 0.00636
V4 -0.00567 0.00065 0.00565
V5 0.00456 -0.00789 0.00258
V6 0.00164 -0.00187 -0.00045
V7 -0.00310 0.00459 -0.00303
V8 -0.00075 -0.00119 -0.00317
V9 0.00279 0.00346 -0.00704
V10 -0.08497 0.04833 0.07580
V11 -0.00057 0.00090 -0.00263
V12 -0.01333 -0.00188 -0.00126
Ag1 0.00033 -0.00008 0.00126
Ag2 -0.00111 0.00093 0.00110
Au1 0.00059 -0.00213 -0.00269
Au2 0.00049 -0.00030 0.00012
Au3 0.00001 -0.00021 -0.00081
Au4 0.00006 -0.00104 -0.00145
Au5 -0.00039 -0.00035 -0.00092
Au6 0.00015 0.00000 -0.00063
Au7 0.00062 0.00000 0.00040
Au8 0.01075 0.11893 0.12332
Au9 -0.00125 -0.00096 0.00218

O32 moved by -0.00007 -0.00542 -0.01399; energy -190657.418703
O1 0.00074 -0.00184 -0.00233
O2 -0.00098 0.00001 -0.00079
O3 0.00060 -0.00102 -0.00086
O4 0.00123 0.00107 -0.00222
O5 -0.00296 0.00029 0.00058
O6 -0.00040 0.00091 -0.00171
O7 0.00033 -0.00518 0.00318
O8 0.00070 -0.00023 -0.00069
O9 -0.00275 -0.00269 0.00246
O10 0.00125 0.00600 0.00220
O11 0.00338 -0.00020 0.00042
O12 -0.00135 -0.00211 -0.00234
O13 0.00111 -0.00204 -0.00039
O14 0.00068 -0.00066 0.00055
O15 0.02655 -0.01027 -0.01159
O16 -0.00081 -0.00356 0.00248
O17 -0.00142 0.00062 -0.00273
O18 0.00134 -0.00870 0.02351
O19 -0.00135 0.00156 -0.00171
O20 0.00019 -0.00032 -0.00045
O21 -0.00431 0.00074 -0.00461
O22 -0.00001 0.00283 0.00142
O23 -0.00088 -0.00053 -0.00120
O24 0.00267 0.00319 0.00485
O25 0.00060 -0.00064 -0.00149
O26 0.00152 0.00041 0.00011
O27 0.00019 -0.00020 -0.00131
O28 0.00682 0.01656 -0.00432
O29 -0.00012 0.00023 -0.00016
O30 -0.00094 0.00113 -0.00221
O31 -0.00259 0.00312 -0.00297
O32 -0.11208 0.15606 0.18883
O33 0.00109 0.00154 -0.00123
O34 -0.00067 -0.00102 -0.00108
O35 -0.00354 -0.00841 -0.00334
O36 0.00054 -0.00056 -0.00153
K1 -0.00093 -0.00083 -0.00171
V1 0.00015 0.00028 0.00367
V2 -0.00060 -0.00050 0.00358
V3 0.00345 0.00103 -0.00770
V4 0.00242 0.00076 -0.00520
V5 -0.00435 0.00868 -0.00382
V6 -0.00048 0.00309 0.00115
V7 0.00275 -0.00507 0.00493
V8 0.00050 -0.00073 0.00318
V9 -0.00420 -0.00198 0.00667
V10 0.08426 -0.04674 -0.07655
V11 0.00125 -0.00147 0.00377
V12 0.01434 0.00179 0.00179
Ag1 -0.00039 0.00073 -0.00041
Ag2 -0.00053 -0.00072 -0.00159
Au1 -0.00068 0.00175 0.00266
Au2 -0.00048 0.00076 0.00087
Au3 -0.00020 0.00002 0.00071
Au4 -0.00003 0.00049 0.00092
Au5 0.00047 -0.00026 0.00093
Au6 -0.00006 0.00025 0.00094
Au7 -0.00015 0.00012 0.00036
Au8 -0.01159 -0.10839 -0.11402
Au9 0.00068 0.00084 -0.00242

O33 moved by 0.01500 0.00000 0.00001; energy -190657.419153
O1 0.00343 -0.00162 0.00173
O2 0.00174 -0.00122 0.00185
O3 -0.00056 0.00236 0.00025
O4 0.00239 0.00014 -0.00017
O5 0.00004 -0.00016 -0.00138
O6 0.00203 -0.00011 0.00173
O7 -0.00018 0.00074 -0.00132
O8 0.00142 -0.00075 0.00304
O9 0.00131 0.00174 -0.00376
O10 0.00024 -0.00025 0.00032
O11 0.00110 0.00030 -0.00029
O12 -0.00039 0.00230 0.00192
O13 -0.00013 -0.00135 -0.00178
O14 -0.00293 -0.00197 -0.00224
O15 -0.00013 -0.00265 -0.00242
O16 -0.00064 -0.00102 0.00085
O17 -0.00302 0.00094 0.00040
O18 -0.00191 0.00141 -0.00221
O19 -0.02833 0.01861 -0.01756
O20 0.00116 0.00240 0.00016
O21 0.00343 0.00453 -0.00477
O22 -0.00106 -0.00228 -0.00297
O23 0.02370 0.01742 -0.00056
O24 0.00019 -0.00104 -0.00143
O25 0.00052 0.00160 -0.00076
O26 0.00297 0.00078 -0.00050
O27 0.00188 -0.00021 0.00164
O28 0.00053 -0.00012 -0.00035
O29 0.02319 0.00542 -0.01364
O30 0.00184 -0.00186 0.00095
O31 -0.02420 0.01251 -0.02123
O32 0.00145 -0.00031 -0.00101
O33 -0.17409 -0.13912 0.14051
O34 -0.00043 0.02353 0.02034
O35 -0.00237 -0.00038 -0.00065
O36 0.00535 -0.01748 -0.02087
K1 -0.00139 -0.00029 0.00138
V1 -0.00755 0.00235 -0.00259
V2 -0.00594 0.00097 -0.00340
V3 0.00062 -0.00116 0.00201
V4 -0.00320 -0.00085 0.00489
V5 0.00456 0.00104 0.00262
V6 0.00032 -0.00304 -0.00163
V7 0.00753 -0.00604 0.01567
V8 0.08106 0.03011 -0.06710
V9 -0.00302 -0.00058 0.00046
V10 -0.00008 0.00206 0.00432
V11 0.08121 0.06736 -0.03546
V12 0.00911 -0.01333 0.00574
Ag1 0.00027 0.00042 0.00203
Ag2 -0.00042 0.00067 0.00082
Au1 0.00060 0.00203 0.00170
Au2 0.00045 -0.00030 -0.00011
Au3 -0.00121 0.00042 -0.00100
Au4 0.00078 0.00013 -0.00042
Au5 -0.00130 -0.00443 -0.00247
Au6 -0.00056 -0.00356 -0.00142
Au7 0.00008 0.00250 0.00134
Au8 -0.00022 0.00096 0.00040
Au9 -0.00128 -0.00027 -0.00162

O33 moved by -0.01500 0.00000 -0.00001; energy -190657.419148
O1 -0.00271 0.00121 -0.00127
O2 -0.00168 0.00229 -0.00122
O3 -0.00121 -0.00174 0.00009
O4 -0.00217 -0.00032 -0.00069
O5 -0.00163 0.00011 0.00041
O6 -0.00301 0.00134 -0.00317
O7 0.00127 -0.00214 0.00182
O8 -0.00133 0.00055 -0.00347
O9 -0.00303 -0.00340 0.00334
O10 -0.00045 0.00060 0.00119
O11 0.00053 -0.00038 0.00006
O12 -0.00034 -0.00294 -0.00290
O13 0.00050 0.00116 0.00191
O14 0.00198 0.00122 0.00185
O15 0.00070 0.00141 0.00207
O16 0.00037 -0.00073 0.00006
O17 0.00278 -0.00096 -0.00010
O18 0.00222 -0.00227 0.00312
O19 0.02802 -0.01795 0.01739
O20 -0.00041 -0.00279 -0.00003
O21 -0.00209 -0.00351 0.00302
O22 0.00112 0.00252 0.00260
O23 -0.02345 -0.01772 0.00068
O24 -0.00049 0.00065 0.00223
O25 0.00023 -0.00145 0.00006
O26 -0.00138 -0.00134 0.00071
O27 -0.00157 0.00066 -0.00218
O28 0.00090 0.00032 0.00118
O29 -0.02312 -0.00476 0.01303
O30 -0.00156 0.00018 -0.00077
O31 0.02422 -0.01179 0.02071
O32 -0.00075 0.00045 0.00077
O33 0.17460 0.13801 -0.14224
O34 -0.00075 -0.02424 -0.02012
O35 0.00333 0.00084 0.00075
O36 -0.00559 0.01874 0.02105
K1 -0.00059 -0.00011 -0.00261
V1 0.00756 -0.00335 0.00300
V2 0.00528 -0.00044 0.00449
V3 0.00391 0.00272 -0.00339
V4 0.00004 0.00232 -0.00436
V5 -0.00430 -0.00042 -0.00386
V6 0.00078 0.00418 0.00234
V7 -0.00797 0.00564 -0.01384
V8 -0.08286 -0.03387 0.07059
V9 0.00163 0.00206 -0.00086
V10 -0.00084 -0.00099 -0.00583
V11 -0.07933 -0.06478 0.03479
V12 -0.00791 0.01308 -0.00527
Ag1 -0.00033 0.00022 -0.00119
Ag2 -0.00121 -0.00046 -0.00132
Au1 -0.00065 -0.00252 -0.00187
Au2 -0.00044 0.00076 0.00109
Au3 0.00103 -0.00060 0.00090
Au4 -0.00074 -0.00069 -0.00011
Au5 0.00138 0.00392 0.00258
Au6 0.00065 0.00374 0.00166
Au7 0.00042 -0.00230 -0.00050
Au8 -0.00029 -0.00015 0.00025
Au9 0.00068 0.00014 0.00137

O33 moved by 0.00692 0.01331 0.00000; energy -190657.417850
O1 0.00310 -0.00150 0.00218
O2 -0.00179 0.00052 0.00347
O3 -0.00043 0.00334 0.00023
O4 0.00141 -0.00168 0.00214
O5 0.00054 -0.00019 -0.00185
O6 0.00196 0.00111 0.00136
O7 -0.00076 0.00175 -0.00231
O8 0.00003 -0.00189 0.00258
O9 0.00270 0.00362 -0.00637
O10 0.00028 -0.00028 0.00025
O11 0.00133 0.00029 -0.00046
O12 -0.00041 0.00410 0.00338
O13 -0.00030 -0.00168 -0.00246
O14 -0.00404 -0.00234 -0.00317
O15 -0.00031 -0.00365 -0.00339
O16 -0.00056 -0.00021 0.00120
O17 -0.00525 0.00242 0.00116
O18 -0.00263 0.00196 -0.00319
O19 -0.02718 0.02781 -0.03671
O20 0.00195 0.00374 -0.00005
O21 0.00488 0.00691 -0.00700
O22 -0.00163 -0.00336 -0.00451
O23 0.03258 0.02220 0.00363
O24 0.00032 -0.00148 -0.00214
O25 0.00055 0.00279 -0.00068
O26 0.00404 0.00115 -0.00066
O27 0.00166 -0.00102 0.00190
O28 0.00050 -0.00005 -0.00065
O29 0.03972 -0.01587 -0.01598
O30 0.00185 -0.00162 0.00054
O31 -0.03021 0.02687 -0.03654
O32 0.00198 -0.00054 -0.00156
O33 -0.20694 -0.28781 0.17908
O34 0.00668 0.04195 0.02682
O35 -0.00415 -0.00078 -0.00163
O36 0.00395 -0.03395 -0.02014
K1 -0.00177 -0.00013 0.00243
V1 -0.00520 0.00220 -0.00468
V2 -0.00432 0.00335 -0.00397
V3 -0.00028 -0.00272 0.00365
V4 -0.00383 -0.00190 0.00730
V5 0.00643 0.00123 0.00346
V6 0.00009 -0.00611 -0.00170
V7 0.01365 -0.01097 0.02418
V8 0.04854 0.05286 -0.04764
V9 -0.00369 -0.00190 0.00060
V10 -0.00014 0.00278 0.00641
V11 0.11405 0.19749 -0.07879
V12 0.01487 -0.02295 0.01050
Ag1 0.00031 0.00051 0.00273
Ag2 -0.00015 0.00089 0.00151
Au1 0.00094 0.00238 0.00102
Au2 0.00026 0.00002 -0.00008
Au3 -0.00057 -0.00047 -0.00177
Au4 0.00078 -0.00129 -0.00137
Au5 -0.00183 -0.00581 -0.00298
Au6 -0.00145 -0.00692 -0.00227
Au7 -0.00098 0.00307 0.00353
Au8 -0.00014 0.00133 0.00085
Au9 -0.00102 0.00039 -0.00139

O33 moved by -0.00692 -0.01331 0.00000; energy -190657.417922
O1 -0.00227 0.00104 -0.00171
O2 0.00186 0.00050 -0.00283
O3 -0.00133 -0.00269 0.00011
O4 -0.00117 0.00149 -0.00299
O5 -0.00213 0.00014 0.00085
O6 -0.00288 0.00009 -0.00274
O7 0.00185 -0.00313 0.00279
O8 -0.00003 0.00165 -0.00306
O9 -0.00436 -0.00522 0.00586
O10 -0.00048 0.00065 0.00127
O11 0.00030 -0.00038 0.00023
O12 -0.00032 -0.00468 -0.00430
O13 0.00067 0.00146 0.00256
O14 0.00304 0.00156 0.00273
O15 0.00087 0.00239 0.00303
O16 0.00028 -0.00152 -0.00027
O17 0.00504 -0.00246 -0.00089
O18 0.00292 -0.00280 0.00408
O19 0.02660 -0.02703 0.03659
O20 -0.00116 -0.00410 0.00016
O21 -0.00352 -0.00586 0.00522
O22 0.00170 0.00360 0.00413
O23 -0.03236 -0.02237 -0.00352
O24 -0.00061 0.00109 0.00292
O25 0.00020 -0.00258 0.00002
O26 -0.00241 -0.00169 0.00086
O27 -0.00137 0.00146 -0.00243
O28 0.00093 0.00025 0.00149
O29 -0.03885 0.01530 0.01529
O30 -0.00160 -0.00002 -0.00038
O31 0.02965 -0.02576 0.03542
O32 -0.00128 0.00067 0.00131
O33 0.20007 0.27369 -0.17506
O34 -0.00751 -0.04137 -0.02588
O35 0.00502 0.00121 0.00170
O36 -0.00408 0.03587 0.02013
K1 -0.00022 -0.00027 -0.00362
V1 0.00507 -0.00310 0.00506
V2 0.00372 -0.00282 0.00505
V3 0.00477 0.00421 -0.00501
V4 0.00067 0.00337 -0.00672
V5 -0.00609 -0.00060 -0.00467
V6 0.00096 0.00718 0.00238
V7 -0.01413 0.01054 -0.02223
V8 -0.05211 -0.05753 0.05272
V9 0.00230 0.00332 -0.00100
V10 -0.00077 -0.00169 -0.00787
V11 -0.10352 -0.18187 0.07078
V12 -0.01344 0.02239 -0.00991
Ag1 -0.00036 0.00013 -0.00188
Ag2 -0.00147 -0.00068 -0.00199
Au1 -0.00099 -0.00287 -0.00123
Au2 -0.00026 0.00046 0.00106
Au3 0.00040 0.00027 0.00164
Au4 -0.00071 0.00076 0.00086
Au5 0.00185 0.00528 0.00313
Au6 0.00151 0.00691 0.00238
Au7 0.00148 -0.00279 -0.00253
Au8 -0.00037 -0.00051 -0.00018
Au9 0.00041 -0.00054 0.00110

O33 moved by 0.00007 0.00542 0.01399; energy -190657.419310
O1 0.00030 -0.00093 -0.00198
O2 -0.00141 0.00071 -0.00141
O3 -0.00098 -0.00073 0.00023
O4 0.00044 0.00151 -0.00259
O5 -0.00162 0.00022 0.00033
O6 -0.00176 0.00095 -0.00219
O7 0.00158 -0.00228 0.00211
O8 0.00442 0.00108 0.00083
O9 -0.00253 -0.00287 0.00283
O10 -0.00026 0.00099 0.00152
O11 0.00088 0.00013 0.00053
O12 -0.00025 -0.00193 -0.00222
O13 0.00028 0.00125 0.00210
O14 0.00138 0.00062 0.00129
O15 0.00044 0.00086 0.00190
O16 0.00023 -0.00003 0.00077
O17 0.00200 -0.00112 -0.00015
O18 0.00194 -0.00205 0.00323
O19 0.01440 -0.01548 0.01671
O20 0.00033 -0.00210 -0.00035
O21 -0.00148 -0.00279 0.00241
O22 0.00066 0.00171 0.00200
O23 -0.01995 -0.01299 -0.02094
O24 -0.00040 0.00065 0.00219
O25 0.00032 -0.00090 -0.00031
O26 -0.00064 -0.00102 0.00077
O27 -0.00073 -0.00031 -0.00216
O28 0.00034 -0.00015 0.00171
O29 -0.01013 -0.00263 0.00407
O30 -0.00029 -0.00098 0.00045
O31 0.00521 -0.01800 0.01313
O32 -0.00058 0.00039 0.00073
O33 0.08372 0.03133 -0.17749
O34 0.00590 -0.00263 -0.02262
O35 0.00289 0.00097 0.00105
O36 -0.01030 0.00840 0.02081
K1 -0.00062 -0.00011 -0.00224
V1 0.00279 -0.00034 0.00524
V2 -0.00190 0.00018 0.00367
V3 0.00337 0.00201 -0.00376
V4 -0.00100 0.00199 -0.00409
V5 -0.00258 -0.00054 -0.00465
V6 -0.00046 0.00184 0.00179
V7 -0.00633 0.00521 -0.01088
V8 -0.06980 -0.03804 0.15139
V9 0.00083 0.00227 -0.00154
V10 -0.00058 -0.00019 -0.00565
V11 0.00978 0.03635 0.02759
V12 -0.00641 0.00950 -0.00481
Ag1 -0.00016 0.00014 -0.00098
Ag2 -0.00106 -0.00028 -0.00143
Au1 0.00030 -0.00220 -0.00325
Au2 0.00012 -0.00047 0.00005
Au3 0.00039 -0.00019 0.00122
Au4 -0.00025 -0.00001 0.00024
Au5 0.00096 0.00325 0.00103
Au6 -0.00002 0.00044 0.00099
Au7 -0.00072 -0.00028 0.00127
Au8 -0.00038 -0.00002 -0.00030
Au9 -0.00065 -0.00040 -0.00014

O33 moved by -0.00007 -0.00542 -0.01399; energy -190657.419313
O1 0.00043 0.00056 0.00245
O2 0.00149 0.00036 0.00203
O3 -0.00080 0.00131 0.00011
O4 -0.00023 -0.00168 0.00171
O5 0.00003 -0.00028 -0.00130
O6 0.00077 0.00026 0.00075
O7 -0.00048 0.00088 -0.00160
O8 -0.00426 -0.00126 -0.00125
O9 0.00079 0.00117 -0.00320
O10 0.00004 -0.00066 -0.00003
O11 0.00075 -0.00020 -0.00075
O12 -0.00048 0.00124 0.00120
O13 0.00009 -0.00145 -0.00197
O14 -0.00231 -0.00135 -0.00166
O15 0.00013 -0.00210 -0.00225
O16 -0.00050 -0.00174 0.00013
O17 -0.00222 0.00109 0.00043
O18 -0.00162 0.00118 -0.00231
O19 -0.01489 0.01613 -0.01672
O20 0.00042 0.00167 0.00048
O21 0.00281 0.00380 -0.00414
O22 -0.00059 -0.00148 -0.00237
O23 0.02021 0.01287 0.02014
O24 0.00010 -0.00103 -0.00139
O25 0.00043 0.00103 -0.00042
O26 0.00221 0.00045 -0.00056
O27 0.00102 0.00076 0.00160
O28 0.00110 0.00036 -0.00088
O29 0.00953 0.00304 -0.00408
O30 0.00057 -0.00070 -0.00026
O31 -0.00469 0.01878 -0.01328
O32 0.00128 -0.00024 -0.00096
O33 -0.07826 -0.02553 0.17313
O34 -0.00702 0.00164 0.02249
O35 -0.00190 -0.00052 -0.00093
O36 0.00969 -0.00735 -0.02033
K1 -0.00136 -0.00029 0.00099
V1 -0.00275 -0.00067 -0.00481
V2 0.00123 0.00035 -0.00253
V3 0.00118 -0.00042 0.00237
V4 -0.00215 -0.00051 0.00460
V5 0.00280 0.00117 0.00342
V6 0.00157 -0.00060 -0.00107
V7 0.00584 -0.00556 0.01266
V8 0.06571 0.03262 -0.14679
V9 -0.00221 -0.00076 0.00116
V10 -0.00034 0.00124 0.00413
V11 -0.00989 -0.03867 -0.02668
V12 0.00753 -0.00954 0.00523
Ag1 0.00011 0.00050 0.00182
Ag2 -0.00057 0.00049 0.00093
Au1 -0.00033 0.00170 0.00307
Au2 -0.00010 0.00093 0.00094
Au3 -0.00057 0.00001 -0.00132
Au4 0.00028 -0.00054 -0.00076
Au5 -0.00089 -0.00375 -0.00097
Au6 0.00012 -0.00019 -0.00067
Au7 0.00123 0.00038 -0.00056
Au8 -0.00013 0.00082 0.00095
Au9 0.00006 0.00026 -0.00011

O34 moved by 0.01500 0.00000 0.00001; energy -190657.420028
O1 -0.00050 0.00073 0.00099
O2 0.01154 0.00058 0.00026
O3 -0.00093 -0.00036 -0.00014
O4 0.00210 0.00071 -0.00198
O5 -0.00103 0.00006 -0.00047
O6 0.00134 -0.00093 0.00045
O7 0.00074 -0.00089 0.00046
O8 0.00190 -0.00198 0.00204
O9 -0.00151 -0.00153 0.00071
O10 -0.00022 0.00011 0.00063
O11 0.00117 0.00012 0.00015
O12 -0.00013 -0.00118 -0.00025
O13 0.00006 -0.00018 0.00007
O14 -0.00050 -0.00108 -0.00062
O15 0.00023 -0.00057 -0.00029
O16 0.00032 -0.00035 0.00004
O17 0.00010 -0.00042 -0.00021
O18 -0.00001 -0.00022 0.00034
O19 -0.00079 0.00078 -0.00077
O20 0.00259 0.00138 -0.00249
O21 0.00106 0.00085 -0.00125
O22 -0.00007 -0.00027 -0.00049
O23 0.00151 0.00096 0.00029
O24 -0.00011 -0.00014 0.00043
O25 -0.00806 0.00131 0.00078
O26 0.00177 -0.00020 0.00011
O27 0.00018 -0.00035 -0.00080
O28 0.00043 -0.00025 0.00063
O29 -0.01094 -0.01964 -0.01863
O30 0.00040 -0.00121 0.00034
O31 0.00004 0.00371 0.00593
O32 0.00026 0.00016 -0.00004
O33 0.00041 0.00829 0.00390
O34 -0.05686 -0.03433 -0.03170
O35 0.00111 0.00033 0.00021
O36 -0.00004 0.00060 -0.00078
K1 -0.00079 -0.00023 -0.00079
V1 -0.00624 -0.00197 -0.00069
V2 -0.00324 0.00163 0.00083
V3 0.00272 0.00131 -0.00099
V4 -0.00223 0.00063 0.00029
V5 0.00037 0.00001 -0.00031
V6 -0.00229 0.00126 0.00104
V7 -0.00064 0.00002 0.00196
V8 -0.00237 -0.00385 0.00292
V9 -0.00230 0.00094 -0.00059
V10 -0.00010 0.00072 -0.00064
V11 0.05421 0.03995 0.03898
V12 -0.00068 0.00251 -0.00238
Ag1 -0.00002 0.00025 0.00046
Ag2 -0.00084 0.00025 -0.00042
Au1 0.00011 -0.00008 0.00059
Au2 -0.00002 -0.00033 0.00031
Au3 -0.00009 0.00052 0.00019
Au4 0.00180 0.00044 0.00047
Au5 -0.00005 -0.00023 -0.00074
Au6 0.01627 -0.00055 0.00011
Au7 -0.00075 0.00221 0.00166
Au8 -0.00036 0.00025 0.00027
Au9 -0.00005 -0.00029 -0.00034

O34 moved by -0.01500 0.00000 -0.00001; energy -190657.420050
O1 0.00124 -0.00118 -0.00055
O2 -0.01184 0.00050 0.00037
O3 -0.00085 0.00094 0.00048
O4 -0.00185 -0.00090 0.00111
O5 -0.00058 -0.00011 -0.00050
O6 -0.00233 0.00216 -0.00195
O7 0.00036 -0.00051 0.00005
O8 -0.00178 0.00176 -0.00244
O9 -0.00023 -0.00016 -0.00108
O10 0.00001 0.00024 0.00087
O11 0.00048 -0.00019 -0.00036
O12 -0.00059 0.00048 -0.00079
O13 0.00031 -0.00001 0.00006
O14 -0.00047 0.00034 0.00024
O15 0.00033 -0.00068 -0.00007
O16 -0.00058 -0.00141 0.00086
O17 -0.00038 0.00041 0.00051
O18 0.00033 -0.00065 0.00058
O19 0.00001 0.00017 0.00047
O20 -0.00186 -0.00178 0.00261
O21 0.00031 0.00020 -0.00052
O22 0.00013 0.00048 0.00010
O23 -0.00077 -0.00079 -0.00050
O24 -0.00019 -0.00024 0.00038
O25 0.00879 -0.00081 -0.00116
O26 -0.00010 -0.00033 0.00012
O27 0.00013 0.00077 0.00022
O28 0.00095 0.00040 0.00027
O29 0.01008 0.01948 0.01809
O30 -0.00015 -0.00043 -0.00019
O31 0.00048 -0.00325 -0.00613
O32 0.00044 -0.00002 -0.00019
O33 0.00008 -0.00757 -0.00379
O34 0.05476 0.03226 0.03049
O35 -0.00010 0.00013 -0.00010
O36 -0.00015 0.00026 0.00054
K1 -0.00119 -0.00017 -0.00047
V1 0.00632 0.00106 0.00120
V2 0.00253 -0.00106 0.00032
V3 0.00183 0.00026 -0.00041
V4 -0.00096 0.00084 0.00024
V5 -0.00013 0.00060 -0.00095
V6 0.00342 -0.00005 -0.00030
V7 0.00026 -0.00045 0.00001
V8 0.00201 0.00187 -0.00278
V9 0.00091 0.00043 0.00008
V10 -0.00079 0.00038 -0.00089
V11 -0.05212 -0.03792 -0.03531
V12 0.00177 -0.00259 0.00282
Ag1 -0.00004 0.00038 0.00039
Ag2 -0.00078 -0.00004 -0.00009
Au1 -0.00014 -0.00035 -0.00068
Au2 0.00003 0.00079 0.00063
Au3 -0.00010 -0.00070 -0.00028
Au4 -0.00176 -0.00098 -0.00099
Au5 0.00010 -0.00042 0.00081
Au6 -0.01627 -0.00047 -0.00099
Au7 0.00137 -0.00211 -0.00088
Au8 -0.00015 0.00055 0.00039
Au9 -0.00053 0.00015 0.00007

O34 moved by 0.00692 0.01331 0.00000; energy -190657.417817
O1 -0.00041 -0.00204 -0.00139
O2 0.00165 -0.00177 -0.00133
O3 -0.00116 -0.00264 -0.00107
O4 0.00063 -0.00082 -0.00122
O5 -0.00141 0.00024 -0.00019
O6 0.00061 -0.00092 -0.00048
O7 0.00134 -0.00159 0.00149
O8 0.00034 -0.00122 -0.00259
O9 -0.00258 -0.00265 0.00221
O10 -0.00037 0.00075 0.00071
O11 0.00200 0.00028 0.00113
O12 -0.00092 -0.00195 -0.00291
O13 -0.00002 0.00071 0.00151
O14 0.00114 0.00104 0.00074
O15 0.00022 -0.00007 0.00065
O16 0.00194 0.00153 -0.00148
O17 -0.00135 0.00077 0.00080
O18 0.00093 -0.00094 0.00174
O19 -0.00291 0.00312 -0.00348
O20 0.00679 0.00108 -0.00723
O21 0.00067 0.00056 -0.00040
O22 0.00004 0.00016 0.00015
O23 0.00560 0.00449 0.00175
O24 -0.00026 0.00061 0.00170
O25 -0.00518 -0.00070 0.00677
O26 0.00274 0.00030 0.00095
O27 -0.00037 -0.00066 -0.00253
O28 -0.00033 -0.00105 0.00190
O29 -0.03412 -0.00006 -0.00041
O30 -0.00062 0.00018 -0.00091
O31 0.01664 -0.02180 0.01933
O32 -0.00003 0.00030 0.00031
O33 0.02120 0.03417 -0.01202
O34 -0.05529 -0.36628 -0.30168
O35 0.00222 0.00057 0.00047
O36 0.00108 -0.00115 -0.00294
K1 -0.00051 0.00006 -0.00189
V1 -0.00076 0.00408 0.00333
V2 -0.00059 0.00201 0.00345
V3 0.00346 0.00183 -0.00227
V4 -0.00298 0.00052 -0.00163
V5 -0.00369 -0.00176 -0.00201
V6 -0.00615 0.00343 0.00335
V7 0.00149 -0.00207 0.00181
V8 -0.01360 -0.01095 0.01520
V9 -0.00066 -0.00276 -0.00406
V10 0.00007 0.00100 -0.00289
V11 0.05615 0.26111 0.21794
V12 -0.00407 0.01029 -0.00239
Ag1 -0.00004 0.00027 0.00010
Ag2 -0.00084 0.00037 -0.00115
Au1 -0.00035 -0.00002 0.00084
Au2 -0.00004 0.00012 0.00107
Au3 -0.00011 -0.00068 -0.00007
Au4 -0.00010 0.00037 0.00062
Au5 0.00068 0.00183 -0.00211
Au6 0.01096 0.09075 0.07129
Au7 0.00199 -0.00150 0.00125
Au8 -0.00055 0.00017 0.00035
Au9 -0.00017 -0.00106 -0.00016

O34 moved by -0.00692 -0.01331 0.00000; energy -190657.417810
O1 0.00116 0.00168 0.00191
O2 -0.00150 0.00286 0.00197
O3 -0.00061 0.00329 0.00143
O4 -0.00042 0.00066 0.00036
O5 -0.00018 -0.00029 -0.00079
O6 -0.00157 0.00213 -0.00094
O7 -0.00026 0.00021 -0.00102
O8 -0.00032 0.00108 0.00213
O9 0.00089 0.00103 -0.00267
O10 0.00017 -0.00040 0.00079
O11 -0.00038 -0.00037 -0.00137
O12 0.00021 0.00134 0.00197
O13 0.00039 -0.00093 -0.00142
O14 -0.00214 -0.00182 -0.00116
O15 0.00035 -0.00119 -0.00103
O16 -0.00224 -0.00332 0.00241
O17 0.00109 -0.00078 -0.00051
O18 -0.00064 0.00009 -0.00085
O19 0.00218 -0.00224 0.00325
O20 -0.00608 -0.00147 0.00734
O21 0.00070 0.00049 -0.00138
O22 0.00003 0.00005 -0.00055
O23 -0.00496 -0.00438 -0.00199
O24 -0.00003 -0.00102 -0.00093
O25 0.00580 0.00131 -0.00676
O26 -0.00105 -0.00083 -0.00071
O27 0.00069 0.00113 0.00202
O28 0.00172 0.00120 -0.00102
O29 0.03460 0.00035 0.00041
O30 0.00082 -0.00175 0.00102
O31 -0.01678 0.02321 -0.02008
O32 0.00073 -0.00016 -0.00055
O33 -0.02133 -0.03440 0.01242
O34 0.05474 0.37136 0.31043
O35 -0.00130 -0.00013 -0.00038
O36 -0.00126 0.00213 0.00276
K1 -0.00148 -0.00046 0.00067
V1 0.00073 -0.00514 -0.00302
V2 0.00003 -0.00159 -0.00235
V3 0.00106 -0.00031 0.00092
V4 -0.00017 0.00097 0.00221
V5 0.00400 0.00241 0.00081
V6 0.00734 -0.00228 -0.00271
V7 -0.00192 0.00167 0.00013
V8 0.01353 0.00903 -0.01552
V9 -0.00073 0.00414 0.00361
V10 -0.00096 0.00010 0.00141
V11 -0.05588 -0.27301 -0.23124
V12 0.00535 -0.01070 0.00287
Ag1 -0.00003 0.00036 0.00076
Ag2 -0.00078 -0.00017 0.00067
Au1 0.00030 -0.00042 -0.00091
Au2 0.00005 0.00039 -0.00009
Au3 -0.00009 0.00052 -0.00004
Au4 0.00019 -0.00090 -0.00113
Au5 -0.00061 -0.00241 0.00216
Au6 -0.01133 -0.08565 -0.06553
Au7 -0.00145 0.00173 -0.00041
Au8 0.00005 0.00064 0.00031
Au9 -0.00042 0.00093 -0.00010

O34 moved by 0.00007 0.00542 0.01399; energy -190657.416046
O1 -0.00015 -0.00342 -0.00325
O2 -0.00522 -0.00213 -0.00308
O3 -0.00105 -0.00235 -0.00033
O4 0.00185 0.00069 -0.00297
O5 -0.00163 0.00022 0.00045
O6 -0.00226 0.00138 -0.00426
O7 0.00244 -0.00270 0.00308
O8 0.00704 -0.00602 0.00173
O9 -0.00344 -0.00363 0.00405
O10 -0.00031 0.00116 0.00163
O11 0.00309 0.00080 0.00233
O12 -0.00022 -0.00312 -0.00329
O13 -0.00022 0.00159 0.00319
O14 0.00160 0.00126 0.00177
O15 0.00006 0.00035 0.00170
O16 0.00058 -0.00023 0.00014
O17 -0.00196 0.00100 0.00124
O18 0.00191 -0.00188 0.00321
O19 -0.00361 0.00376 -0.00433
O20 -0.00024 -0.00443 -0.00087
O21 0.00044 0.00031 0.00015
O22 -0.00001 0.00006 0.00061
O23 0.00379 0.00344 0.00073
O24 -0.00032 0.00137 0.00280
O25 -0.00193 0.00748 -0.00012
O26 0.00322 0.00050 0.00164
O27 -0.00051 -0.00221 -0.00456
O28 -0.00144 -0.00207 0.00387
O29 -0.04087 0.01205 0.00957
O30 0.00019 -0.00089 -0.00002
O31 0.02370 -0.01960 0.03122
O32 -0.00063 0.00057 0.00087
O33 0.02710 0.03016 -0.03425
O34 -0.03997 -0.44405 -0.45527
O35 0.00335 0.00107 0.00057
O36 0.00095 -0.00272 -0.00318
K1 -0.00037 -0.00010 -0.00307
V1 0.00315 0.00424 0.00922
V2 -0.00639 0.00387 0.00592
V3 0.00341 0.00278 -0.00484
V4 -0.00450 0.00043 -0.00362
V5 -0.00452 -0.00154 -0.00528
V6 0.00046 0.00336 0.00321
V7 0.00234 -0.00231 0.00136
V8 -0.01052 -0.00726 0.01709
V9 0.00010 -0.00287 -0.00728
V10 0.00070 0.00127 -0.00578
V11 0.04372 0.30722 0.32804
V12 -0.00928 0.01521 -0.00599
Ag1 0.00008 0.00026 -0.00057
Ag2 -0.00080 0.00053 -0.00217
Au1 -0.00021 -0.00053 -0.00006
Au2 0.00053 -0.00161 0.00137
Au3 -0.00059 0.00004 0.00050
Au4 -0.00114 0.00038 0.00073
Au5 -0.00009 0.00151 0.00043
Au6 0.00589 0.11049 0.11449
Au7 0.00343 -0.00184 -0.00058
Au8 -0.00046 -0.00010 0.00015
Au9 -0.00021 -0.00119 -0.00001

O34 moved by -0.00007 -0.00542 -0.01399; energy -190657.415967
O1 0.00090 0.00310 0.00381
O2 0.00551 0.00321 0.00372
O3 -0.00073 0.00305 0.00072
O4 -0.00164 -0.00081 0.00210
O5 0.00005 -0.00027 -0.00144
O6 0.00125 -0.00014 0.00286
O7 -0.00137 0.00134 -0.00263
O8 -0.00703 0.00587 -0.00219
O9 0.00179 0.00204 -0.00457
O10 0.00011 -0.00082 -0.00011
O11 -0.00150 -0.00091 -0.00259
O12 -0.00046 0.00255 0.00247
O13 0.00059 -0.00182 -0.00313
O14 -0.00263 -0.00206 -0.00223
O15 0.00050 -0.00164 -0.00210
O16 -0.00093 -0.00162 0.00084
O17 0.00171 -0.00102 -0.00095
O18 -0.00161 0.00102 -0.00234
O19 0.00295 -0.00294 0.00418
O20 0.00083 0.00402 0.00114
O21 0.00092 0.00072 -0.00192
O22 0.00008 0.00016 -0.00102
O23 -0.00324 -0.00339 -0.00101
O24 0.00003 -0.00179 -0.00205
O25 0.00266 -0.00642 0.00003
O26 -0.00152 -0.00103 -0.00140
O27 0.00083 0.00271 0.00410
O28 0.00281 0.00222 -0.00297
O29 0.04215 -0.01212 -0.00998
O30 -0.00001 -0.00067 0.00012
O31 -0.02420 0.02114 -0.03256
O32 0.00133 -0.00043 -0.00111
O33 -0.02792 -0.03061 0.03629
O34 0.04215 0.45833 0.46784
O35 -0.00248 -0.00065 -0.00049
O36 -0.00118 0.00377 0.00310
K1 -0.00163 -0.00030 0.00187
V1 -0.00320 -0.00542 -0.00897
V2 0.00588 -0.00354 -0.00480
V3 0.00108 -0.00130 0.00351
V4 0.00139 0.00108 0.00424
V5 0.00492 0.00224 0.00409
V6 0.00087 -0.00225 -0.00269
V7 -0.00281 0.00195 0.00055
V8 0.01066 0.00550 -0.01762
V9 -0.00147 0.00427 0.00686
V10 -0.00160 -0.00014 0.00433
V11 -0.04722 -0.33457 -0.34981
V12 0.01073 -0.01595 0.00645
Ag1 -0.00015 0.00037 0.00143
Ag2 -0.00082 -0.00033 0.00170
Au1 0.00017 0.00007 -0.00002
Au2 -0.00051 0.00212 -0.00038
Au3 0.00038 -0.00016 -0.00063
Au4 0.00122 -0.00091 -0.00125
Au5 0.00014 -0.00210 -0.00032
Au6 -0.00539 -0.09888 -0.10485
Au7 -0.00297 0.00212 0.00154
Au8 -0.00004 0.00091 0.00051
Au9 -0.00038 0.00107 -0.00025

O35 moved by 0.01500 0.00000 0.00001; energy -190657.417081
O1 0.00199 0.00126 -0.00593
O2 -0.00482 -0.00167 -0.00085
O3 0.02540 -0.00395 -0.00318
O4 0.00263 0.00264 -0.00367
O5 0.00231 -0.00042 -0.00153
O6 0.00350 0.00354 -0.01353
O7 -0.00124 0.00303 -0.00234
O8 -0.00088 0.00012 0.00038
O9 0.01733 0.01666 -0.03695
O10 0.00103 0.00442 0.00309
O11 0.00021 0.00006 0.00026
O12 -0.00569 0.03643 0.03270
O13 0.00184 -0.00455 0.00220
O14 -0.00567 -0.00199 -0.00244
O15 -0.00008 0.00092 0.00177
O16 0.00360 -0.01121 0.00389
O17 -0.00096 0.00011 0.00102
O18 -0.00053 -0.00035 -0.00008
O19 0.00044 -0.00048 0.00138
O20 0.01007 -0.00289 -0.00309
O21 0.00090 0.00071 -0.00070
O22 0.00092 0.00165 0.00260
O23 0.00009 0.00011 -0.00022
O24 0.00058 0.00109 0.00155
O25 0.00016 0.00065 0.00057
O26 0.00081 -0.00048 0.00012
O27 0.00114 0.00213 0.00166
O28 -0.00157 -0.00269 0.00300
O29 0.00300 -0.00063 -0.00079
O30 0.00104 -0.00196 0.00144
O31 0.02391 -0.03119 0.02072
O32 -0.01338 0.00442 0.00274
O33 -0.00277 -0.00344 0.00428
O34 0.00004 0.00116 0.00242
O35 -0.45563 -0.09759 -0.06219
O36 -0.00050 0.00107 0.00070
K1 -0.00196 0.00064 0.00018
V1 0.00324 -0.00335 0.01344
V2 -0.00164 -0.00376 -0.00204
V3 -0.00674 -0.01440 0.00466
V4 -0.00069 -0.00244 -0.00033
V5 0.00531 0.01014 -0.00308
V6 -0.02832 0.01937 0.01829
V7 -0.00027 -0.00132 -0.00199
V8 0.00201 0.00015 -0.00357
V9 0.00030 0.00165 -0.00310
V10 0.00665 0.00024 -0.00355
V11 -0.00894 0.00699 -0.01565
V12 0.41337 0.10048 0.07166
Ag1 -0.00102 0.00040 -0.00045
Ag2 0.00117 0.00150 -0.00206
Au1 0.00007 -0.00034 -0.00067
Au2 0.00016 -0.00018 -0.00004
Au3 -0.00214 -0.00213 -0.00200
Au4 0.00052 0.00001 -0.00071
Au5 -0.00086 -0.00046 0.00027
Au6 -0.00023 -0.00005 -0.00042
Au7 0.00000 -0.00016 0.00114
Au8 0.01115 -0.02807 -0.02087
Au9 -0.00035 -0.00159 -0.00006

O35 moved by -0.01500 0.00000 -0.00001; energy -190657.417211
O1 -0.00120 -0.00169 0.00630
O2 0.00479 0.00271 0.00145
O3 -0.02787 0.00436 0.00329
O4 -0.00237 -0.00278 0.00277
O5 -0.00385 0.00037 0.00052
O6 -0.00447 -0.00233 0.01219
O7 0.00230 -0.00433 0.00277
O8 0.00097 -0.00031 -0.00077
O9 -0.01885 -0.01795 0.03554
O10 -0.00122 -0.00398 -0.00156
O11 0.00142 -0.00012 -0.00047
O12 0.00465 -0.03564 -0.03236
O13 -0.00144 0.00427 -0.00209
O14 0.00464 0.00119 0.00201
O15 0.00063 -0.00209 -0.00205
O16 -0.00383 0.00958 -0.00305
O17 0.00066 -0.00011 -0.00069
O18 0.00075 -0.00041 0.00091
O19 -0.00117 0.00137 -0.00160
O20 -0.00923 0.00257 0.00329
O21 0.00047 0.00033 -0.00104
O22 -0.00084 -0.00139 -0.00292
O23 0.00064 0.00006 0.00003
O24 -0.00085 -0.00144 -0.00074
O25 0.00058 -0.00048 -0.00124
O26 0.00079 -0.00008 0.00008
O27 -0.00078 -0.00162 -0.00213
O28 0.00291 0.00282 -0.00207
O29 -0.00336 0.00083 0.00061
O30 -0.00070 0.00023 -0.00118
O31 -0.02316 0.03108 -0.02051
O32 0.01421 -0.00416 -0.00290
O33 0.00294 0.00393 -0.00374
O34 -0.00117 -0.00217 -0.00253
O35 0.42768 0.08749 0.05486
O36 0.00029 -0.00014 -0.00087
K1 -0.00001 -0.00102 -0.00138
V1 -0.00325 0.00241 -0.01282
V2 0.00092 0.00423 0.00303
V3 0.01113 0.01567 -0.00591
V4 -0.00251 0.00383 0.00085
V5 -0.00502 -0.00941 0.00193
V6 0.02935 -0.01830 -0.01764
V7 -0.00011 0.00088 0.00382
V8 -0.00224 -0.00207 0.00347
V9 -0.00168 -0.00013 0.00263
V10 -0.00714 0.00067 0.00188
V11 0.00948 -0.00740 0.01647
V12 -0.38138 -0.09111 -0.06457
Ag1 0.00095 0.00024 0.00129
Ag2 -0.00275 -0.00126 0.00156
Au1 -0.00011 -0.00011 0.00055
Au2 -0.00013 0.00061 0.00101
Au3 0.00180 0.00180 0.00174
Au4 -0.00047 -0.00055 0.00015
Au5 0.00089 -0.00018 -0.00027
Au6 0.00032 0.00030 0.00071
Au7 0.00048 0.00029 -0.00035
Au8 -0.01323 0.02917 0.02194
Au9 -0.00023 0.00145 -0.00022

O35 moved by 0.00692 0.01331 0.00000; energy -190657.418192
O1 0.00273 0.00051 -0.00811
O2 -0.00330 -0.00085 -0.00060
O3 0.01514 -0.00603 -0.00359
O4 0.00194 0.00159 -0.00267
O5 0.00118 0.00012 -0.00170
O6 0.00175 -0.00014 -0.00459
O7 -0.00062 0.00296 -0.00235
O8 -0.00057 0.00000 0.00025
O9 0.01674 0.01196 -0.02860
O10 0.00088 0.00443 0.00311
O11 0.00056 0.00029 -0.00002
O12 0.01627 0.02500 0.02169
O13 0.00017 -0.00188 -0.00128
O14 -0.00415 0.00128 -0.00206
O15 -0.00071 0.00127 0.00162
O16 -0.00304 -0.00215 0.00168
O17 -0.00070 0.00003 0.00094
O18 -0.00292 0.00272 -0.00280
O19 0.00025 -0.00023 0.00106
O20 0.00674 -0.00164 -0.00120
O21 0.00126 0.00075 -0.00068
O22 0.00098 0.00121 0.00214
O23 0.00031 0.00040 -0.00015
O24 0.00092 0.00105 0.00124
O25 0.00017 0.00057 0.00046
O26 0.00075 -0.00045 0.00000
O27 0.00088 0.00157 0.00104
O28 -0.00162 -0.00245 0.00273
O29 0.00149 -0.00003 -0.00012
O30 0.00084 -0.00172 0.00110
O31 0.00701 -0.03106 0.01343
O32 -0.00870 0.00303 0.00907
O33 -0.00177 -0.00216 0.00310
O34 -0.00020 0.00058 0.00178
O35 -0.29204 -0.18982 -0.11973
O36 -0.00039 0.00095 0.00057
K1 -0.00146 0.00062 0.00016
V1 0.00012 0.00214 0.00946
V2 -0.00132 -0.00239 -0.00135
V3 -0.00548 -0.01324 0.00393
V4 -0.00207 -0.00261 0.00015
V5 0.00640 -0.00069 0.00248
V6 -0.00936 0.01459 0.00866
V7 -0.00046 -0.00086 -0.00161
V8 0.00124 -0.00042 -0.00264
V9 0.00033 0.00161 -0.00258
V10 0.01321 -0.00208 -0.00199
V11 -0.00572 0.00396 -0.01086
V12 0.25067 0.10397 0.05657
Ag1 -0.00057 0.00067 0.00025
Ag2 0.00055 0.00149 0.00020
Au1 0.00005 -0.00038 -0.00060
Au2 0.00013 -0.00004 0.00011
Au3 -0.00173 -0.00261 -0.00248
Au4 0.00042 -0.00006 -0.00077
Au5 -0.00060 -0.00110 -0.00013
Au6 -0.00011 -0.00001 -0.00032
Au7 -0.00033 -0.00080 0.00023
Au8 -0.00251 0.07613 0.05742
Au9 0.00035 0.00040 -0.00109

O35 moved by -0.00692 -0.01331 0.00000; energy -190657.418197
O1 -0.00201 -0.00097 0.00869
O2 0.00331 0.00191 0.00118
O3 -0.01700 0.00663 0.00383
O4 -0.00170 -0.00174 0.00178
O5 -0.00271 -0.00018 0.00069
O6 -0.00267 0.00142 0.00302
O7 0.00167 -0.00429 0.00279
O8 0.00069 -0.00019 -0.00066
O9 -0.01802 -0.01336 0.02765
O10 -0.00108 -0.00404 -0.00157
O11 0.00106 -0.00036 -0.00020
O12 -0.01636 -0.02491 -0.02183
O13 0.00022 0.00161 0.00141
O14 0.00314 -0.00204 0.00164
O15 0.00127 -0.00252 -0.00197
O16 0.00280 0.00031 -0.00075
O17 0.00043 -0.00003 -0.00063
O18 0.00322 -0.00359 0.00374
O19 -0.00100 0.00113 -0.00131
O20 -0.00586 0.00124 0.00133
O21 0.00011 0.00031 -0.00109
O22 -0.00092 -0.00097 -0.00250
O23 0.00039 -0.00024 -0.00006
O24 -0.00122 -0.00142 -0.00045
O25 0.00058 -0.00041 -0.00116
O26 0.00085 -0.00011 0.00020
O27 -0.00056 -0.00109 -0.00155
O28 0.00302 0.00265 -0.00187
O29 -0.00185 0.00023 -0.00006
O30 -0.00053 0.00001 -0.00088
O31 -0.00655 0.03090 -0.01335
O32 0.00965 -0.00303 -0.00975
O33 0.00195 0.00266 -0.00257
O34 -0.00094 -0.00157 -0.00190
O35 0.27883 0.19371 0.12170
O36 0.00019 -0.00004 -0.00076
K1 -0.00053 -0.00101 -0.00138
V1 -0.00007 -0.00324 -0.00892
V2 0.00059 0.00289 0.00240
V3 0.00991 0.01456 -0.00523
V4 -0.00109 0.00403 0.00040
V5 -0.00611 0.00151 -0.00373
V6 0.01009 -0.01332 -0.00785
V7 0.00007 0.00041 0.00351
V8 -0.00146 -0.00148 0.00258
V9 -0.00173 -0.00012 0.00218
V10 -0.01408 0.00308 0.00036
V11 0.00626 -0.00442 0.01171
V12 -0.23619 -0.10282 -0.05330
Ag1 0.00050 -0.00003 0.00059
Ag2 -0.00215 -0.00129 -0.00069
Au1 -0.00008 -0.00006 0.00050
Au2 -0.00010 0.00049 0.00087
Au3 0.00152 0.00233 0.00227
Au4 -0.00038 -0.00048 0.00023
Au5 0.00065 0.00048 0.00014
Au6 0.00020 0.00026 0.00062
Au7 0.00081 0.00093 0.00055
Au8 0.00189 -0.07981 -0.06140
Au9 -0.00092 -0.00051 0.00081

O35 moved by 0.00007 0.00542 0.01399; energy -190657.418878
O1 -0.00067 -0.00403 0.00013
O2 -0.00103 0.00042 0.00332
O3 0.00505 -0.00407 -0.00551
O4 -0.00089 -0.00128 0.00109
O5 -0.00016 0.00032 -0.00092
O6 -0.00654 0.00077 0.00365
O7 0.00050 0.00103 -0.00069
O8 -0.00069 0.00014 0.00040
O9 -0.00618 0.00051 -0.01887
O10 0.00019 0.00162 0.00072
O11 0.00077 0.00017 0.00023
O12 0.02622 0.00995 0.00655
O13 0.00127 -0.00388 -0.00024
O14 -0.00226 -0.00047 -0.00108
O15 -0.00079 0.00097 0.00210
O16 -0.00078 0.00226 -0.00248
O17 -0.00090 0.00034 0.00109
O18 -0.00226 0.00188 -0.00210
O19 0.00044 -0.00034 0.00128
O20 0.00306 -0.00004 -0.00047
O21 0.00083 0.00021 -0.00007
O22 0.00097 0.00128 0.00215
O23 0.00079 0.00027 0.00029
O24 0.00076 0.00060 0.00093
O25 0.00020 0.00068 0.00063
O26 0.00084 -0.00041 0.00018
O27 0.00041 0.00062 0.00035
O28 -0.00142 -0.00239 0.00273
O29 0.00055 -0.00055 -0.00013
O30 0.00091 -0.00189 0.00158
O31 0.00822 -0.01261 0.00602
O32 -0.00428 0.01029 0.00270
O33 -0.00077 -0.00144 0.00219
O34 -0.00039 -0.00002 0.00060
O35 -0.08887 -0.15462 -0.16362
O36 -0.00022 0.00072 0.00072
K1 -0.00090 0.00023 0.00018
V1 0.00287 0.00352 -0.00518
V2 0.00034 0.00074 -0.00210
V3 -0.00055 -0.00408 0.00122
V4 -0.00273 -0.00077 -0.00060
V5 0.00136 0.00077 0.00504
V6 0.00527 0.00263 0.00746
V7 0.00011 -0.00072 -0.00217
V8 -0.00012 -0.00032 -0.00253
V9 0.00022 0.00161 -0.00295
V10 0.01323 -0.00045 -0.00330
V11 -0.00375 0.00273 -0.00608
V12 0.06260 0.04629 0.05658
Ag1 -0.00052 0.00041 0.00019
Ag2 -0.00040 0.00041 0.00028
Au1 -0.00001 -0.00045 -0.00080
Au2 0.00009 -0.00004 0.00000
Au3 -0.00099 -0.00207 -0.00190
Au4 -0.00011 -0.00112 -0.00129
Au5 -0.00021 -0.00116 -0.00022
Au6 -0.00003 -0.00008 -0.00038
Au7 0.00006 0.00002 0.00065
Au8 -0.00898 0.10286 0.11194
Au9 0.00025 0.00201 0.00054

O35 moved by -0.00007 -0.00542 -0.01399; energy -190657.418814
O1 0.00140 0.00358 0.00033
O2 0.00104 0.00065 -0.00263
O3 -0.00672 0.00465 0.00585
O4 0.00112 0.00111 -0.00196
O5 -0.00142 -0.00038 -0.00007
O6 0.00540 0.00047 -0.00499
O7 0.00057 -0.00239 0.00115
O8 0.00082 -0.00034 -0.00082
O9 0.00451 -0.00203 0.01805
O10 -0.00040 -0.00124 0.00082
O11 0.00086 -0.00025 -0.00046
O12 -0.02611 -0.01003 -0.00730
O13 -0.00091 0.00369 0.00036
O14 0.00129 -0.00030 0.00070
O15 0.00138 -0.00224 -0.00250
O16 0.00052 -0.00405 0.00337
O17 0.00063 -0.00034 -0.00079
O18 0.00258 -0.00274 0.00304
O19 -0.00120 0.00126 -0.00156
O20 -0.00227 -0.00036 0.00060
O21 0.00054 0.00085 -0.00171
O22 -0.00091 -0.00105 -0.00254
O23 -0.00009 -0.00012 -0.00050
O24 -0.00107 -0.00099 -0.00014
O25 0.00055 -0.00053 -0.00134
O26 0.00076 -0.00015 0.00002
O27 -0.00008 -0.00016 -0.00087
O28 0.00285 0.00263 -0.00190
O29 -0.00095 0.00076 -0.00004
O30 -0.00061 0.00020 -0.00138
O31 -0.00787 0.01338 -0.00634
O32 0.00514 -0.01074 -0.00327
O33 0.00100 0.00200 -0.00173
O34 -0.00075 -0.00102 -0.00077
O35 0.09073 0.16513 0.17257
O36 0.00003 0.00018 -0.00092
K1 -0.00108 -0.00062 -0.00141
V1 -0.00278 -0.00444 0.00561
V2 -0.00105 -0.00021 0.00318
V3 0.00502 0.00551 -0.00259
V4 -0.00042 0.00221 0.00116
V5 -0.00110 -0.00009 -0.00630
V6 -0.00423 -0.00136 -0.00663
V7 -0.00049 0.00028 0.00411
V8 -0.00012 -0.00159 0.00254
V9 -0.00164 -0.00013 0.00258
V10 -0.01428 0.00142 0.00177
V11 0.00443 -0.00329 0.00723
V12 -0.06257 -0.04715 -0.05673
Ag1 0.00045 0.00023 0.00066
Ag2 -0.00120 -0.00019 -0.00077
Au1 -0.00003 0.00002 0.00071
Au2 -0.00007 0.00049 0.00098
Au3 0.00074 0.00184 0.00174
Au4 0.00014 0.00056 0.00075
Au5 0.00027 0.00055 0.00023
Au6 0.00011 0.00033 0.00069
Au7 0.00041 0.00010 0.00012
Au8 0.00796 -0.11146 -0.11910
Au9 -0.00081 -0.00213 -0.00084

O36 moved by 0.01500 0.00000 0.00001; energy -190657.419836
O1 0.00031 0.00100 0.00139
O2 0.00136 -0.00234 0.00278
O3 -0.00089 0.00020 -0.00008
O4 0.00439 -0.00005 0.00016
O5 -0.00020 -0.00020 -0.00107
O6 0.00065 -0.00046 0.00060
O7 0.00088 -0.00092 0.00027
O8 0.00594 -0.00007 0.00010
O9 -0.00061 -0.00054 -0.00072
O10 -0.00009 0.00003 0.00033
O11 0.00048 0.00013 0.00004
O12 -0.00061 -0.00041 -0.00056
O13 0.00015 -0.00004 0.00007
O14 -0.00079 -0.00055 -0.00042
O15 -0.00949 -0.00499 -0.00466
O16 0.00014 -0.00064 -0.00003
O17 0.00158 -0.00073 -0.00023
O18 -0.00094 0.00069 -0.00072
O19 0.00692 -0.01390 0.00348
O20 0.00057 -0.00003 0.00011
O21 -0.00023 -0.00084 0.00047
O22 -0.00028 0.00142 0.00121
O23 -0.02781 0.01323 0.01273
O24 -0.00011 -0.00002 0.00045
O25 0.00003 0.00133 0.00095
O26 0.00177 0.00120 -0.00130
O27 -0.00054 0.00079 0.00026
O28 0.00066 -0.00024 0.00059
O29 0.00098 -0.00019 -0.00030
O30 0.00330 -0.00064 0.00033
O31 -0.00099 0.00160 -0.00153
O32 0.00226 -0.00042 -0.00060
O33 0.00552 0.00183 -0.01113
O34 -0.00051 0.00076 0.00055
O35 0.00010 0.00011 -0.00003
O36 -0.08251 0.07443 0.05804
K1 -0.00092 -0.00020 -0.00026
V1 -0.00361 0.00125 -0.00476
V2 -0.00775 -0.00129 -0.00032
V3 0.00160 0.00086 0.00002
V4 -0.00152 0.00111 -0.00067
V5 0.00079 -0.00038 0.00019
V6 -0.00061 0.00123 0.00037
V7 -0.00440 0.00311 -0.00588
V8 0.09024 -0.09644 -0.08333
V9 -0.00309 -0.00326 -0.00002
V10 -0.00173 0.00267 0.00208
V11 -0.00268 -0.00573 0.00387
V12 0.00160 -0.00083 0.00105
Ag1 0.00079 -0.00023 0.00138
Ag2 -0.00104 0.00017 -0.00015
Au1 0.01820 0.02705 0.02436
Au2 0.00194 -0.00019 0.00014
Au3 0.00047 0.00024 0.00017
Au4 -0.00025 0.00070 0.00010
Au5 0.00088 -0.00077 -0.00059
Au6 0.00026 -0.00017 -0.00026
Au7 0.00017 0.00020 0.00048
Au8 -0.00032 0.00055 0.00057
Au9 -0.00040 -0.00019 -0.00004

O36 moved by -0.01500 0.00000 -0.00001; energy -190657.419828
O1 0.00043 -0.00143 -0.00095
O2 -0.00131 0.00344 -0.00216
O3 -0.00089 0.00041 0.00044
O4 -0.00430 -0.00007 -0.00110
O5 -0.00141 0.00015 0.00011
O6 -0.00166 0.00171 -0.00208
O7 0.00022 -0.00048 0.00023
O8 -0.00568 -0.00012 -0.00051
O9 -0.00112 -0.00113 0.00033
O10 -0.00012 0.00033 0.00119
O11 0.00116 -0.00020 -0.00026
O12 -0.00010 -0.00025 -0.00043
O13 0.00021 -0.00016 0.00005
O14 -0.00016 -0.00019 0.00004
O15 0.00999 0.00397 0.00456
O16 -0.00043 -0.00113 0.00096
O17 -0.00186 0.00073 0.00053
O18 0.00128 -0.00158 0.00166
O19 -0.00782 0.01475 -0.00403
O20 0.00020 -0.00037 0.00004
O21 0.00159 0.00190 -0.00225
O22 0.00036 -0.00124 -0.00162
O23 0.02880 -0.01296 -0.01284
O24 -0.00019 -0.00037 0.00035
O25 0.00073 -0.00122 -0.00170
O26 -0.00016 -0.00177 0.00152
O27 0.00085 -0.00039 -0.00084
O28 0.00079 0.00047 0.00023
O29 -0.00141 0.00041 0.00015
O30 -0.00308 -0.00109 -0.00009
O31 0.00131 -0.00086 0.00122
O32 -0.00159 0.00058 0.00038
O33 -0.00541 -0.00149 0.01162
O34 -0.00062 -0.00181 -0.00074
O35 0.00088 0.00035 0.00014
O36 0.08447 -0.07172 -0.05671
K1 -0.00106 -0.00020 -0.00098
V1 0.00369 -0.00229 0.00531
V2 0.00710 0.00190 0.00147
V3 0.00294 0.00070 -0.00142
V4 -0.00166 0.00034 0.00122
V5 -0.00053 0.00103 -0.00145
V6 0.00177 -0.00006 0.00032
V7 0.00405 -0.00352 0.00789
V8 -0.09212 0.09393 0.08288
V9 0.00168 0.00484 -0.00036
V10 0.00081 -0.00166 -0.00364
V11 0.00343 0.00521 -0.00275
V12 -0.00044 0.00067 -0.00060
Ag1 -0.00087 0.00089 -0.00056
Ag2 -0.00058 0.00004 -0.00035
Au1 -0.01866 -0.02871 -0.02563
Au2 -0.00193 0.00063 0.00084
Au3 -0.00067 -0.00043 -0.00027
Au4 0.00028 -0.00130 -0.00061
Au5 -0.00096 0.00015 0.00058
Au6 -0.00016 0.00042 0.00057
Au7 0.00031 -0.00008 0.00028
Au8 -0.00019 0.00025 0.00008
Au9 -0.00018 0.00006 -0.00022

O36 moved by 0.00692 0.01331 0.00000; energy -190657.418317
O1 0.00095 -0.00264 -0.00095
O2 -0.00601 0.00286 -0.00586
O3 -0.00101 0.00063 0.00082
O4 0.00005 -0.00021 -0.00094
O5 -0.00194 0.00015 0.00061
O6 -0.00246 0.00267 -0.00276
O7 0.00094 -0.00102 0.00123
O8 0.00535 -0.00200 -0.00159
O9 -0.00129 -0.00145 0.00068
O10 0.00008 0.00105 0.00218
O11 0.00234 0.00107 0.00065
O12 0.00002 0.00019 -0.00047
O13 0.00065 0.00041 0.00148
O14 0.00019 -0.00008 0.00035
O15 -0.00285 -0.00005 0.00483
O16 -0.00113 -0.00181 0.00196
O17 -0.00374 0.00210 0.00119
O18 0.00152 -0.00165 0.00237
O19 -0.02303 0.02217 -0.01999
O20 -0.00015 0.00086 0.00100
O21 0.00251 0.00350 -0.00333
O22 -0.00040 -0.00241 -0.00288
O23 0.01455 0.02501 0.02074
O24 -0.00024 0.00027 0.00093
O25 0.00108 0.00008 -0.00207
O26 0.00120 -0.00036 -0.00200
O27 0.00045 -0.00170 -0.00213
O28 0.00192 0.00227 -0.00102
O29 -0.00108 0.00024 0.00030
O30 0.00192 -0.00234 0.00054
O31 0.00148 -0.00098 0.00128
O32 -0.00169 0.00055 0.00036
O33 -0.01325 -0.02519 0.01261
O34 -0.00038 -0.00162 -0.00220
O35 0.00085 0.00039 0.00019
O36 0.02408 -0.33532 -0.25473
K1 -0.00100 -0.00027 -0.00103
V1 0.00562 0.00154 0.00396
V2 -0.00383 0.00505 0.00313
V3 0.00297 0.00068 -0.00270
V4 -0.00362 -0.00145 0.00046
V5 -0.00060 0.00061 -0.00345
V6 0.00380 -0.00040 -0.00024
V7 0.01017 -0.00627 0.01373
V8 -0.03421 0.19504 0.13951
V9 -0.00370 0.00060 0.00314
V10 -0.00046 -0.00436 -0.00477
V11 0.00341 0.00689 -0.00061
V12 -0.00063 0.00057 -0.00078
Ag1 -0.00031 0.00185 -0.00050
Ag2 -0.00081 0.00047 -0.00037
Au1 0.02472 0.11622 0.10038
Au2 0.00164 0.00038 0.00091
Au3 -0.00050 -0.00093 -0.00002
Au4 -0.00050 0.00180 -0.00160
Au5 -0.00374 -0.00313 -0.00202
Au6 0.00023 -0.00068 -0.00009
Au7 0.00030 0.00001 0.00034
Au8 0.00000 0.00030 -0.00009
Au9 -0.00038 -0.00016 -0.00066

O36 moved by -0.00692 -0.01331 0.00000; energy -190657.418327
O1 -0.00020 0.00224 0.00146
O2 0.00603 -0.00177 0.00646
O3 -0.00076 -0.00003 -0.00049
O4 0.00021 0.00002 0.00011
O5 0.00037 -0.00022 -0.00161
O6 0.00150 -0.00147 0.00134
O7 0.00015 -0.00037 -0.00074
O8 -0.00521 0.00179 0.00118
O9 -0.00042 -0.00021 -0.00110
O10 -0.00030 -0.00072 -0.00070
O11 -0.00071 -0.00115 -0.00089
O12 -0.00074 -0.00085 -0.00053
O13 -0.00028 -0.00064 -0.00139
O14 -0.00115 -0.00067 -0.00074
O15 0.00328 -0.00093 -0.00454
O16 0.00085 0.00004 -0.00105
O17 0.00352 -0.00213 -0.00091
O18 -0.00115 0.00073 -0.00141
O19 0.02253 -0.02147 0.01994
O20 0.00092 -0.00129 -0.00088
O21 -0.00115 -0.00246 0.00156
O22 0.00045 0.00268 0.00251
O23 -0.01406 -0.02564 -0.02170
O24 -0.00006 -0.00066 -0.00016
O25 -0.00033 0.00009 0.00136
O26 0.00045 -0.00017 0.00221
O27 -0.00012 0.00216 0.00162
O28 -0.00039 -0.00194 0.00175
O29 0.00073 -0.00004 -0.00047
O30 -0.00162 0.00067 -0.00036
O31 -0.00121 0.00178 -0.00165
O32 0.00231 -0.00040 -0.00059
O33 0.01384 0.02637 -0.01262
O34 -0.00074 0.00063 0.00206
O35 0.00014 0.00007 -0.00008
O36 -0.02904 0.33406 0.25373
K1 -0.00098 -0.00013 -0.00019
V1 -0.00565 -0.00245 -0.00367
V2 0.00306 -0.00454 -0.00206
V3 0.00154 0.00089 0.00136
V4 0.00047 0.00293 0.00011
V5 0.00084 0.00008 0.00223
V6 -0.00272 0.00161 0.00093
V7 -0.01067 0.00582 -0.01192
V8 0.03804 -0.20105 -0.14514
V9 0.00219 0.00076 -0.00345
V10 -0.00047 0.00535 0.00325
V11 -0.00283 -0.00765 0.00179
V12 0.00182 -0.00079 0.00126
Ag1 0.00025 -0.00120 0.00135
Ag2 -0.00081 -0.00027 -0.00011
Au1 -0.02409 -0.11019 -0.09354
Au2 -0.00164 0.00007 0.00007
Au3 0.00031 0.00075 -0.00008
Au4 0.00054 -0.00237 0.00109
Au5 0.00384 0.00265 0.00208
Au6 -0.00013 0.00093 0.00039
Au7 0.00018 0.00013 0.00043
Au8 -0.00050 0.00049 0.00074
Au9 -0.00019 0.00002 0.00039

O36 moved by 0.00007 0.00542 0.01399; energy -190657.416372
O1 0.00124 -0.00323 -0.00095
O2 -0.00207 -0.00270 -0.00262
O3 -0.00107 0.00107 0.00185
O4 0.00087 0.00140 -0.00403
O5 -0.00343 0.00065 0.00198
O6 -0.00217 0.00234 -0.00219
O7 0.00110 -0.00145 0.00192
O8 0.00385 -0.00239 -0.00300
O9 -0.00210 -0.00239 0.00231
O10 0.00019 0.00184 0.00352
O11 0.00296 0.00094 0.00076
O12 0.00034 0.00054 0.00011
O13 0.00092 0.00089 0.00264
O14 0.00122 0.00036 0.00114
O15 0.00271 0.01697 0.00360
O16 -0.00225 -0.00317 0.00374
O17 -0.00336 0.00206 0.00047
O18 0.00385 -0.00375 0.00553
O19 -0.02639 0.02197 -0.04051
O20 -0.00041 0.00052 0.00181
O21 0.00316 0.00429 -0.00423
O22 0.00035 -0.00433 -0.00356
O23 0.03512 0.02341 0.01875
O24 -0.00034 0.00024 0.00137
O25 0.00144 -0.00240 -0.00464
O26 -0.00423 -0.00498 0.00121
O27 0.00098 -0.00274 -0.00382
O28 0.00151 0.00224 -0.00065
O29 -0.00342 0.00093 0.00091
O30 -0.00246 -0.00104 -0.00131
O31 0.00331 -0.00301 0.00388
O32 -0.00423 0.00127 0.00126
O33 -0.02559 -0.02117 0.03196
O34 -0.00113 -0.00385 -0.00310
O35 0.00143 0.00064 0.00082
O36 0.07393 -0.44004 -0.41283
K1 -0.00104 -0.00035 -0.00206
V1 0.00154 0.00125 0.00598
V2 -0.00081 0.00432 0.00887
V3 0.00432 0.00056 -0.00515
V4 -0.00400 -0.00147 0.00029
V5 -0.00203 0.00163 -0.00702
V6 0.00520 -0.00011 -0.00257
V7 0.00883 -0.00476 0.01783
V8 -0.09733 0.27435 0.26381
V9 0.00376 0.00593 0.00476
V10 0.00048 -0.00695 -0.01035
V11 0.01114 0.01620 -0.00743
V12 -0.00207 0.00193 -0.00349
Ag1 -0.00081 0.00184 -0.00240
Ag2 -0.00075 0.00028 -0.00082
Au1 0.02219 0.12473 0.13852
Au2 0.00109 0.00106 0.00149
Au3 -0.00109 -0.00125 0.00003
Au4 0.00027 0.00169 0.00037
Au5 -0.00510 -0.00220 -0.00339
Au6 0.00039 0.00037 0.00088
Au7 0.00033 -0.00036 0.00003
Au8 0.00013 -0.00005 -0.00081
Au9 -0.00046 -0.00060 -0.00145

O36 moved by -0.00007 -0.00542 -0.01399; energy -190657.416329
O1 -0.00050 0.00291 0.00150
O2 0.00225 0.00366 0.00337
O3 -0.00070 -0.00047 -0.00152
O4 -0.00055 -0.00160 0.00322
O5 0.00189 -0.00073 -0.00300
O6 0.00127 -0.00120 0.00085
O7 -0.00001 0.00003 -0.00143
O8 -0.00384 0.00219 0.00257
O9 0.00040 0.00075 -0.00275
O10 -0.00041 -0.00152 -0.00206
O11 -0.00135 -0.00103 -0.00100
O12 -0.00107 -0.00120 -0.00110
O13 -0.00055 -0.00114 -0.00256
O14 -0.00217 -0.00111 -0.00153
O15 -0.00207 -0.01740 -0.00342
O16 0.00198 0.00140 -0.00284
O17 0.00323 -0.00211 -0.00021
O18 -0.00347 0.00282 -0.00453
O19 0.02652 -0.02174 0.04184
O20 0.00120 -0.00095 -0.00173
O21 -0.00188 -0.00334 0.00253
O22 -0.00031 0.00472 0.00329
O23 -0.03580 -0.02397 -0.01949
O24 0.00003 -0.00063 -0.00060
O25 -0.00069 0.00261 0.00398
O26 0.00593 0.00449 -0.00102
O27 -0.00067 0.00325 0.00334
O28 0.00004 -0.00188 0.00135
O29 0.00311 -0.00074 -0.00111
O30 0.00279 -0.00059 0.00146
O31 -0.00307 0.00385 -0.00428
O32 0.00483 -0.00111 -0.00148
O33 0.02656 0.02243 -0.03235
O34 -0.00003 0.00289 0.00307
O35 -0.00046 -0.00018 -0.00071
O36 -0.08585 0.45031 0.41773
K1 -0.00095 -0.00006 0.00084
V1 -0.00176 -0.00217 -0.00590
V2 0.00001 -0.00394 -0.00786
V3 0.00017 0.00103 0.00383
V4 0.00090 0.00301 0.00025
V5 0.00227 -0.00091 0.00582
V6 -0.00418 0.00134 0.00324
V7 -0.00951 0.00441 -0.01634
V8 0.10669 -0.29792 -0.27948
V9 -0.00535 -0.00469 -0.00504
V10 -0.00140 0.00798 0.00888
V11 -0.01069 -0.01724 0.00860
V12 0.00327 -0.00217 0.00399
Ag1 0.00078 -0.00121 0.00330
Ag2 -0.00088 -0.00009 0.00035
Au1 -0.01993 -0.11271 -0.12886
Au2 -0.00110 -0.00059 -0.00049
Au3 0.00091 0.00109 -0.00012
Au4 -0.00021 -0.00223 -0.00083
Au5 0.00524 0.00172 0.00364
Au6 -0.00028 -0.00008 -0.00060
Au7 0.00014 0.00049 0.00074
Au8 -0.00063 0.00083 0.00146
Au9 -0.00011 0.00045 0.00120

K1 moved by 0.01500 0.00000 0.00001; energy -190657.420017
O1 0.00018 0.00026 0.00067
O2 -0.00054 0.00036 0.00035
O3 0.01692 0.00428 0.00762
O4 0.00036 0.00025 -0.00075
O5 0.00222 -0.00045 -0.00075
O6 -0.00259 0.00239 -0.00348
O7 -0.00157 0.00260 -0.00177
O8 -0.00016 0.00007 -0.00003
O9 0.00269 -0.00021 -0.00067
O10 -0.00013 0.00018 0.00075
O11 0.00380 0.00085 0.00070
O12 -0.00034 0.00121 0.00093
O13 -0.00008 -0.00036 -0.00017
O14 0.00017 0.00021 -0.00025
O15 0.00021 -0.00213 -0.00171
O16 -0.00248 -0.00402 0.00296
O17 -0.00091 0.00019 0.00014
O18 0.00192 -0.00550 0.00139
O19 -0.00003 0.00005 0.00034
O20 0.00354 -0.00122 -0.00099
O21 -0.00134 -0.00139 0.00142
O22 -0.00051 -0.00008 -0.00033
O23 0.00026 -0.00005 -0.00020
O24 0.01361 -0.00723 -0.00155
O25 0.00051 -0.00038 -0.00097
O26 0.00456 0.00016 0.00021
O27 0.00015 0.00019 -0.00032
O28 0.00527 0.00090 0.00149
O29 0.00145 0.00004 -0.00076
O30 -0.00023 -0.00037 -0.00085
O31 0.00237 -0.00049 0.00377
O32 -0.00053 0.00000 -0.00014
O33 -0.00028 -0.00038 0.00088
O34 -0.00037 -0.00008 0.00041
O35 -0.00050 0.00020 0.00016
O36 -0.00003 0.00041 -0.00014
K1 -0.05796 0.00707 -0.01175
V1 0.00141 -0.00195 0.00092
V2 0.00011 -0.00034 0.00102
V3 -0.00082 -0.00477 0.00194
V4 0.00008 -0.00758 -0.00729
V5 -0.00172 0.00427 -0.00325
V6 0.00259 0.00965 0.00889
V7 0.00121 0.00096 0.00008
V8 0.00006 -0.00033 -0.00043
V9 -0.00499 -0.00060 0.00568
V10 0.00621 0.00846 0.00434
V11 -0.00336 0.00143 -0.00297
V12 0.00716 -0.00579 -0.00747
Ag1 0.00145 0.00259 -0.00179
Ag2 0.00061 -0.00088 0.00079
Au1 -0.00004 0.00000 0.00005
Au2 -0.00016 -0.00007 0.00013
Au3 0.00000 -0.00032 -0.00005
Au4 0.00003 -0.00026 -0.00027
Au5 -0.00012 0.00002 0.00023
Au6 -0.00004 0.00011 0.00019
Au7 0.00026 -0.00233 0.00252
Au8 0.00064 0.00028 0.00033
Au9 -0.00016 -0.00010 -0.00021

K1 moved by -0.01500 0.00000 -0.00001; energy -190657.420052
O1 0.00056 -0.00066 -0.00020
O2 0.00056 0.00071 0.00029
O3 -0.01778 -0.00317 -0.00655
O4 -0.00014 -0.00042 -0.00012
O5 -0.00383 0.00045 -0.00022
O6 0.00159 -0.00115 0.00201
O7 0.00266 -0.00398 0.00225
O8 0.00029 -0.00027 -0.00039
O9 -0.00460 -0.00123 0.00035
O10 -0.00008 0.00018 0.00075
O11 -0.00216 -0.00093 -0.00092
O12 -0.00038 -0.00189 -0.00195
O13 0.00045 0.00014 0.00029
O14 -0.00114 -0.00097 -0.00014
O15 0.00036 0.00089 0.00135
O16 0.00220 0.00225 -0.00204
O17 0.00063 -0.00019 0.00016
O18 -0.00168 0.00461 -0.00052
O19 -0.00073 0.00086 -0.00061
O20 -0.00278 0.00083 0.00114
O21 0.00270 0.00244 -0.00318
O22 0.00057 0.00030 -0.00005
O23 0.00046 0.00021 -0.00001
O24 -0.01325 0.00618 0.00198
O25 0.00025 0.00051 0.00025
O26 -0.00299 -0.00072 -0.00006
O27 0.00017 0.00026 -0.00022
O28 -0.00407 -0.00082 -0.00095
O29 -0.00187 0.00018 0.00060
O30 0.00051 -0.00132 0.00104
O31 -0.00214 0.00129 -0.00403
O32 0.00121 0.00016 -0.00009
O33 0.00052 0.00095 -0.00043
O34 -0.00077 -0.00097 -0.00059
O35 0.00145 0.00024 -0.00007
O36 -0.00016 0.00050 -0.00006
K1 0.05497 -0.00750 0.01036
V1 -0.00134 0.00096 -0.00050
V2 -0.00082 0.00088 0.00007
V3 0.00542 0.00627 -0.00332
V4 -0.00325 0.00900 0.00780
V5 0.00201 -0.00360 0.00203
V6 -0.00145 -0.00839 -0.00812
V7 -0.00159 -0.00139 0.00185
V8 -0.00032 -0.00160 0.00043
V9 0.00365 0.00210 -0.00600
V10 -0.00713 -0.00750 -0.00594
V11 0.00407 -0.00199 0.00410
V12 -0.00600 0.00573 0.00806
Ag1 -0.00151 -0.00192 0.00261
Ag2 -0.00224 0.00110 -0.00130
Au1 0.00001 -0.00044 -0.00015
Au2 0.00018 0.00052 0.00086
Au3 -0.00019 0.00015 -0.00005
Au4 0.00000 -0.00029 -0.00026
Au5 0.00019 -0.00064 -0.00022
Au6 0.00013 0.00014 0.00012
Au7 0.00020 0.00246 -0.00176
Au8 -0.00114 0.00052 0.00033
Au9 -0.00043 -0.00004 -0.00005

K1 moved by 0.00692 0.01331 0.00000; energy -190657.420192
O1 0.00036 0.00022 0.00048
O2 -0.00047 0.00034 0.00010
O3 0.01455 0.00365 0.00652
O4 0.00066 0.00049 -0.00114
O5 0.00294 -0.00468 -0.00048
O6 -0.00256 0.00247 -0.00362
O7 0.00319 -0.00409 0.00310
O8 0.00022 -0.00034 -0.00047
O9 0.00122 0.00394 -0.00255
O10 -0.00025 -0.00223 -0.00097
O11 0.00159 -0.00132 -0.00132
O12 -0.00005 -0.00079 -0.00093
O13 -0.00012 -0.00173 -0.00088
O14 -0.00085 -0.00147 0.00005
O15 -0.00014 -0.00218 -0.00175
O16 -0.00359 -0.00537 0.00400
O17 -0.00041 0.00002 -0.00005
O18 -0.00086 -0.00550 -0.00001
O19 -0.00053 0.00058 -0.00038
O20 0.00145 -0.00198 -0.00259
O21 0.00129 0.00127 -0.00178
O22 -0.00023 0.00035 0.00004
O23 0.00002 -0.00030 -0.00050
O24 -0.00339 0.00095 0.00058
O25 0.00046 0.00018 -0.00069
O26 0.00344 0.00198 0.00052
O27 0.00025 0.00026 -0.00014
O28 0.00432 0.00366 -0.00006
O29 -0.00035 0.00077 -0.00003
O30 -0.00002 -0.00045 -0.00022
O31 -0.00014 0.00328 -0.00111
O32 -0.00079 0.00035 0.00035
O33 -0.00015 0.00009 0.00058
O34 -0.00050 -0.00004 0.00013
O35 0.00077 0.00065 0.00033
O36 -0.00007 0.00036 -0.00022
K1 -0.02076 -0.02857 -0.01698
V1 0.00111 -0.00209 0.00157
V2 -0.00082 -0.00011 0.00104
V3 -0.00746 0.01254 -0.00005
V4 -0.00526 0.00483 0.00281
V5 0.00125 0.00943 -0.00384
V6 0.00597 0.00928 0.00919
V7 -0.00017 -0.00116 0.00122
V8 0.00054 -0.00061 0.00022
V9 -0.00441 -0.00312 0.00321
V10 0.01007 0.00545 0.00710
V11 0.00064 -0.00154 -0.00022
V12 -0.00251 -0.00337 0.00417
Ag1 0.00314 0.00218 -0.00288
Ag2 -0.00094 -0.00032 -0.00052
Au1 0.00000 0.00002 0.00011
Au2 0.00033 0.00078 0.00105
Au3 -0.00031 0.00019 -0.00022
Au4 0.00007 -0.00011 -0.00017
Au5 -0.00031 0.00051 0.00072
Au6 -0.00001 0.00013 0.00032
Au7 -0.00114 0.00210 -0.00265
Au8 0.00014 -0.00003 -0.00005
Au9 -0.00040 0.00018 -0.00003

K1 moved by -0.00692 -0.01331 0.00000; energy -190657.420213
O1 0.00038 -0.00062 -0.00001
O2 0.00050 0.00073 0.00053
O3 -0.01562 -0.00285 -0.00565
O4 -0.00044 -0.00067 0.00027
O5 -0.00446 0.00478 -0.00052
O6 0.00156 -0.00124 0.00215
O7 -0.00207 0.00267 -0.00257
O8 -0.00009 0.00015 0.00005
O9 -0.00296 -0.00550 0.00213
O10 0.00003 0.00256 0.00245
O11 0.00001 0.00125 0.00112
O12 -0.00067 0.00013 -0.00007
O13 0.00048 0.00153 0.00100
O14 -0.00013 0.00073 -0.00046
O15 0.00071 0.00094 0.00139
O16 0.00332 0.00361 -0.00311
O17 0.00013 -0.00002 0.00035
O18 0.00108 0.00448 0.00091
O19 -0.00023 0.00034 0.00011
O20 -0.00070 0.00157 0.00269
O21 0.00008 -0.00021 -0.00001
O22 0.00028 -0.00013 -0.00042
O23 0.00070 0.00046 0.00030
O24 0.00307 -0.00130 0.00018
O25 0.00030 -0.00004 -0.00003
O26 -0.00186 -0.00254 -0.00038
O27 0.00007 0.00018 -0.00040
O28 -0.00302 -0.00355 0.00079
O29 -0.00007 -0.00055 -0.00012
O30 0.00030 -0.00123 0.00041
O31 0.00044 -0.00251 0.00081
O32 0.00151 -0.00022 -0.00059
O33 0.00038 0.00048 -0.00012
O34 -0.00064 -0.00100 -0.00031
O35 0.00020 -0.00019 -0.00024
O36 -0.00013 0.00054 0.00003
K1 0.01836 0.02782 0.01545
V1 -0.00104 0.00111 -0.00115
V2 0.00011 0.00065 0.00005
V3 0.01184 -0.01082 -0.00133
V4 0.00211 -0.00328 -0.00221
V5 -0.00097 -0.00888 0.00264
V6 -0.00475 -0.00807 -0.00837
V7 -0.00022 0.00072 0.00072
V8 -0.00079 -0.00131 -0.00022
V9 0.00306 0.00463 -0.00352
V10 -0.01117 -0.00442 -0.00878
V11 0.00006 0.00098 0.00134
V12 0.00375 0.00313 -0.00372
Ag1 -0.00315 -0.00151 0.00366
Ag2 -0.00067 0.00053 0.00003
Au1 -0.00003 -0.00045 -0.00021
Au2 -0.00031 -0.00033 -0.00006
Au3 0.00012 -0.00037 0.00012
Au4 -0.00004 -0.00044 -0.00036
Au5 0.00038 -0.00112 -0.00070
Au6 0.00010 0.00012 -0.00001
Au7 0.00167 -0.00200 0.00348
Au8 -0.00066 0.00083 0.00071
Au9 -0.00019 -0.00031 -0.00023

K1 moved by 0.00007 0.00542 0.01399; energy -190657.420096
O1 0.00028 -0.00020 -0.00006
O2 -0.00046 0.00019 -0.00042
O3 0.01247 0.00310 0.00543
O4 0.00133 0.00134 -0.00241
O5 -0.00101 -0.00094 0.00189
O6 -0.00286 0.00261 -0.00405
O7 0.00343 -0.00470 0.00362
O8 0.00042 -0.00038 -0.00101
O9 -0.00241 -0.00137 0.00367
O10 -0.00008 -0.00008 0.00155
O11 0.00052 -0.00255 -0.00155
O12 0.00001 -0.00124 -0.00132
O13 0.00010 0.00006 0.00107
O14 0.00039 -0.00048 0.00098
O15 -0.00012 -0.00174 -0.00096
O16 -0.00309 -0.00489 0.00402
O17 0.00010 -0.00029 -0.00057
O18 0.00140 -0.00518 0.00426
O19 -0.00147 0.00172 -0.00214
O20 0.00058 -0.00321 -0.00283
O21 0.00257 0.00205 -0.00299
O22 0.00032 -0.00007 -0.00057
O23 -0.00014 -0.00037 -0.00104
O24 -0.00932 0.00420 0.00212
O25 0.00070 -0.00230 -0.00358
O26 -0.00168 0.00042 -0.00346
O27 0.00007 -0.00049 -0.00161
O28 0.00143 -0.00114 0.00724
O29 0.00050 0.00107 -0.00161
O30 -0.00237 0.00217 -0.00316
O31 0.00078 0.00023 -0.00155
O32 -0.00106 0.00064 0.00101
O33 0.00195 0.00255 -0.00224
O34 -0.00073 -0.00168 -0.00207
O35 0.00151 0.00084 0.00077
O36 0.00024 -0.00020 -0.00135
K1 -0.00899 -0.02471 -0.04131
V1 0.00120 -0.00206 0.00327
V2 -0.00026 -0.00087 0.00479
V3 0.00070 0.00724 -0.00651
V4 -0.00664 0.00929 0.00522
V5 -0.00064 0.00488 -0.00630
V6 0.00694 0.00967 0.00772
V7 -0.00124 -0.00130 0.00358
V8 -0.00015 -0.00172 0.00389
V9 0.00736 0.00077 0.01552
V10 0.00894 0.00915 -0.00143
V11 -0.00105 -0.00241 0.00932
V12 -0.00955 0.00632 0.00253
Ag1 -0.00156 -0.00178 0.00007
Ag2 -0.00042 -0.00055 -0.00116
Au1 0.00008 -0.00010 0.00041
Au2 0.00038 0.00109 0.00156
Au3 -0.00003 -0.00009 0.00058
Au4 0.00002 0.00009 0.00037
Au5 -0.00032 0.00081 0.00118
Au6 0.00008 0.00067 0.00123
Au7 0.00117 -0.00357 0.00131
Au8 -0.00011 -0.00029 -0.00057
Au9 -0.00020 -0.00019 -0.00034

K1 moved by -0.00007 -0.00542 -0.01399; energy -190657.420114
O1 0.00046 -0.00020 0.00054
O2 0.00049 0.00088 0.00106
O3 -0.01367 -0.00224 -0.00484
O4 -0.00112 -0.00152 0.00155
O5 -0.00059 0.00091 -0.00285
O6 0.00186 -0.00138 0.00259
O7 -0.00235 0.00332 -0.00314
O8 -0.00029 0.00019 0.00059
O9 0.00061 -0.00024 -0.00402
O10 -0.00013 0.00044 -0.00004
O11 0.00108 0.00253 0.00134
O12 -0.00072 0.00057 0.00032
O13 0.00027 -0.00027 -0.00095
O14 -0.00136 -0.00028 -0.00138
O15 0.00069 0.00049 0.00059
O16 0.00280 0.00312 -0.00311
O17 -0.00037 0.00029 0.00087
O18 -0.00113 0.00433 -0.00342
O19 0.00070 -0.00080 0.00187
O20 0.00013 0.00275 0.00292
O21 -0.00121 -0.00099 0.00121
O22 -0.00027 0.00028 0.00018
O23 0.00085 0.00052 0.00083
O24 0.00936 -0.00484 -0.00140
O25 0.00006 0.00245 0.00288
O26 0.00328 -0.00099 0.00349
O27 0.00024 0.00094 0.00107
O28 -0.00030 0.00126 -0.00689
O29 -0.00093 -0.00083 0.00142
O30 0.00268 -0.00388 0.00337
O31 -0.00058 0.00055 0.00146
O32 0.00178 -0.00050 -0.00125
O33 -0.00170 -0.00196 0.00268
O34 -0.00041 0.00063 0.00189
O35 -0.00053 -0.00038 -0.00067
O36 -0.00043 0.00110 0.00116
K1 0.00684 0.02433 0.04051
V1 -0.00114 0.00108 -0.00286
V2 -0.00046 0.00142 -0.00372
V3 0.00386 -0.00572 0.00511
V4 0.00358 -0.00787 -0.00464
V5 0.00093 -0.00423 0.00508
V6 -0.00566 -0.00843 -0.00700
V7 0.00086 0.00088 -0.00164
V8 -0.00010 -0.00021 -0.00388
V9 -0.00893 0.00075 -0.01620
V10 -0.00997 -0.00816 -0.00002
V11 0.00169 0.00183 -0.00809
V12 0.01058 -0.00641 -0.00207
Ag1 0.00150 0.00243 0.00081
Ag2 -0.00120 0.00077 0.00068
Au1 -0.00011 -0.00034 -0.00051
Au2 -0.00036 -0.00065 -0.00058
Au3 -0.00016 -0.00008 -0.00069
Au4 0.00001 -0.00064 -0.00091
Au5 0.00039 -0.00141 -0.00115
Au6 0.00001 -0.00042 -0.00092
Au7 -0.00067 0.00364 -0.00056
Au8 -0.00040 0.00109 0.00123
Au9 -0.00039 0.00007 0.00007

V1 moved by 0.01500 0.00000 0.00001; energy -190657.415403
O1 0.06229 -0.05798 -0.04601
O2 0.37707 0.10709 0.05506
O3 0.00009 -0.00620 -0.00944
O4 0.07261 0.00288 -0.07207
O5 -0.00210 0.00096 -0.00139
O6 0.09967 -0.08943 0.03739
O7 0.00083 -0.00037 0.00029
O8 -0.00995 0.00303 0.00451
O9 -0.00297 -0.00236 0.00195
O10 -0.00117 0.00126 0.00042
O11 0.00202 0.00094 0.00047
O12 -0.00352 -0.00173 0.00677
O13 0.00059 -0.00218 -0.00241
O14 0.00207 -0.00019 -0.00002
O15 -0.00054 -0.00225 -0.00359
O16 0.00957 0.01357 -0.01305
O17 0.00434 -0.00949 -0.00793
O18 -0.00269 0.00293 -0.00289
O19 -0.00025 0.00002 0.00087
O20 -0.01268 0.00500 0.00257
O21 0.00444 0.00503 -0.00490
O22 -0.00017 -0.00372 -0.00325
O23 0.00381 0.00417 0.00085
O24 0.00025 -0.00096 -0.00077
O25 -0.00004 -0.00250 -0.00253
O26 0.00257 0.00007 0.00043
O27 -0.00157 -0.01364 -0.00600
O28 -0.00088 -0.00177 0.00120
O29 -0.01571 -0.00246 -0.00206
O30 0.00778 -0.01208 0.01226
O31 -0.00661 0.00225 0.00047
O32 0.00024 0.00035 -0.00038
O33 -0.00743 -0.00151 0.00393
O34 -0.00691 0.00191 0.00243
O35 0.00380 -0.00132 0.00371
O36 -0.00381 0.00881 -0.00154
K1 0.00040 0.00030 0.00044
V1 -0.67814 -0.00106 -0.01087
V2 0.03099 0.05094 -0.03424
V3 0.00388 0.00097 -0.00023
V4 -0.00489 -0.00097 0.00341
V5 -0.00581 -0.00511 0.00997
V6 0.02701 -0.02599 0.05658
V7 -0.01266 0.00378 0.00692
V8 0.00508 -0.01383 -0.00362
V9 -0.00470 0.00991 -0.00218
V10 0.00254 0.00198 0.00388
V11 0.02993 -0.00467 -0.00591
V12 0.00873 0.00193 -0.01478
Ag1 0.00008 -0.00012 0.00239
Ag2 -0.00038 0.00106 -0.00069
Au1 0.00138 -0.00079 0.00475
Au2 0.00092 -0.00112 -0.00106
Au3 0.00134 0.00532 -0.00025
Au4 0.01485 0.03592 0.03373
Au5 0.00122 -0.00396 -0.00178
Au6 0.00245 0.00012 0.00009
Au7 -0.00083 0.00287 0.00220
Au8 -0.00136 0.00014 -0.00038
Au9 0.00292 -0.00577 -0.00371

V1 moved by -0.01500 0.00000 -0.00001; energy -190657.415525
O1 -0.06206 0.05766 0.04645
O2 -0.34954 -0.09384 -0.04711
O3 -0.00186 0.00665 0.00962
O4 -0.07399 -0.00446 0.07645
O5 0.00056 -0.00103 0.00038
O6 -0.10264 0.09678 -0.04222
O7 0.00022 -0.00097 0.00015
O8 0.00988 -0.00317 -0.00488
O9 0.00118 0.00063 -0.00229
O10 0.00084 -0.00106 0.00095
O11 -0.00039 -0.00101 -0.00070
O12 0.00276 0.00103 -0.00765
O13 -0.00022 0.00196 0.00250
O14 -0.00299 -0.00053 -0.00033
O15 0.00110 0.00096 0.00317
O16 -0.00973 -0.01518 0.01382
O17 -0.00469 0.00955 0.00832
O18 0.00298 -0.00375 0.00375
O19 -0.00053 0.00091 -0.00117
O20 0.01323 -0.00537 -0.00235
O21 -0.00302 -0.00394 0.00306
O22 0.00021 0.00389 0.00282
O23 -0.00293 -0.00399 -0.00096
O24 -0.00055 0.00057 0.00154
O25 0.00081 0.00261 0.00178
O26 -0.00094 -0.00062 -0.00023
O27 0.00184 0.01383 0.00528
O28 0.00231 0.00197 -0.00039
O29 0.01556 0.00286 0.00208
O30 -0.00737 0.01024 -0.01191
O31 0.00695 -0.00159 -0.00061
O32 0.00051 -0.00021 0.00010
O33 0.00769 0.00221 -0.00354
O34 0.00565 -0.00294 -0.00258
O35 -0.00270 0.00183 -0.00354
O36 0.00350 -0.00769 0.00128
K1 -0.00236 -0.00069 -0.00167
V1 0.65370 -0.01820 0.00124
V2 -0.03136 -0.04999 0.03532
V3 0.00069 0.00069 -0.00103
V4 0.00171 0.00239 -0.00279
V5 0.00597 0.00569 -0.01110
V6 -0.02567 0.02722 -0.05567
V7 0.01215 -0.00411 -0.00483
V8 -0.00542 0.01154 0.00357
V9 0.00322 -0.00831 0.00182
V10 -0.00348 -0.00088 -0.00528
V11 -0.02922 0.00396 0.00687
V12 -0.00758 -0.00202 0.01486
Ag1 -0.00014 0.00076 -0.00150
Ag2 -0.00124 -0.00084 0.00020
Au1 -0.00142 0.00041 -0.00481
Au2 -0.00089 0.00155 0.00205
Au3 -0.00154 -0.00545 0.00022
Au4 -0.01436 -0.03606 -0.03394
Au5 -0.00116 0.00336 0.00176
Au6 -0.00237 0.00019 0.00026
Au7 0.00140 -0.00280 -0.00149
Au8 0.00082 0.00065 0.00108
Au9 -0.00313 0.00610 0.00381

V1 moved by 0.00692 0.01331 0.00000; energy -190657.415158
O1 -0.02262 0.24906 0.16700
O2 0.28732 0.13119 0.05509
O3 0.00011 0.00739 0.00677
O4 0.05036 0.03442 -0.06924
O5 0.00285 -0.00187 -0.00109
O6 -0.02757 0.11569 -0.03040
O7 -0.00053 0.00081 -0.00070
O8 -0.01147 0.00239 0.00514
O9 -0.00318 -0.00379 0.00399
O10 -0.00136 -0.00605 -0.00322
O11 0.00170 0.00092 0.00087
O12 -0.00255 -0.00094 0.00600
O13 -0.00026 0.00044 0.00126
O14 -0.00339 -0.00272 -0.00140
O15 -0.00029 -0.00154 -0.00265
O16 -0.00733 -0.01237 0.00960
O17 0.00261 -0.00751 -0.00443
O18 0.00075 -0.00166 0.00097
O19 0.00256 -0.00379 0.00316
O20 0.01144 -0.00434 -0.00159
O21 0.00352 0.00386 -0.00433
O22 -0.00061 -0.00329 -0.00270
O23 0.00657 -0.00320 0.00247
O24 -0.00022 0.00017 0.00039
O25 -0.00001 -0.00392 -0.00335
O26 0.00220 -0.00030 0.00094
O27 -0.00294 -0.01309 -0.00449
O28 -0.00065 -0.00208 0.00170
O29 -0.01599 0.00278 -0.00229
O30 0.00834 -0.01362 0.01424
O31 -0.00399 0.00505 -0.00112
O32 0.00152 0.00027 -0.00099
O33 -0.00082 0.00079 0.00156
O34 -0.00485 0.00590 0.00360
O35 -0.00054 0.00353 0.00400
O36 -0.00021 0.00544 0.00041
K1 -0.00163 -0.00090 -0.00125
V1 -0.30867 -0.63634 -0.09981
V2 0.03929 0.05679 -0.04270
V3 0.00213 0.00787 0.00242
V4 -0.00373 -0.00185 0.00201
V5 0.00608 0.00582 -0.00692
V6 -0.02364 0.01631 -0.03791
V7 -0.01052 0.00538 0.00538
V8 -0.00830 0.00000 -0.00759
V9 -0.00508 0.01224 -0.00320
V10 -0.00050 0.00301 0.00019
V11 0.01768 -0.01504 -0.00495
V12 0.00718 -0.00271 -0.01381
Ag1 -0.00010 -0.00014 0.00081
Ag2 0.00002 0.00034 -0.00124
Au1 0.00046 -0.00259 0.00233
Au2 0.00087 -0.00169 -0.00094
Au3 0.00251 0.00829 0.00050
Au4 0.01492 0.03064 0.02532
Au5 -0.00035 0.00377 0.00126
Au6 0.00165 0.00108 0.00128
Au7 0.00197 0.00316 0.00256
Au8 -0.00069 -0.00192 0.00127
Au9 -0.00205 0.02439 0.01984

V1 moved by -0.00692 -0.01331 0.00000; energy -190657.415196
O1 0.02860 -0.25995 -0.17739
O2 -0.26877 -0.12575 -0.04995
O3 -0.00188 -0.00701 -0.00661
O4 -0.05267 -0.03617 0.07381
O5 -0.00442 0.00181 0.00007
O6 0.02378 -0.11170 0.02614
O7 0.00159 -0.00216 0.00115
O8 0.01140 -0.00254 -0.00550
O9 0.00141 0.00207 -0.00435
O10 0.00111 0.00630 0.00460
O11 -0.00005 -0.00098 -0.00109
O12 0.00177 0.00029 -0.00688
O13 0.00064 -0.00068 -0.00118
O14 0.00249 0.00200 0.00103
O15 0.00085 0.00027 0.00225
O16 0.00725 0.01088 -0.00891
O17 -0.00283 0.00748 0.00469
O18 -0.00048 0.00086 -0.00011
O19 -0.00331 0.00468 -0.00342
O20 -0.01102 0.00406 0.00180
O21 -0.00209 -0.00273 0.00249
O22 0.00066 0.00344 0.00227
O23 -0.00592 0.00342 -0.00267
O24 -0.00008 -0.00057 0.00038
O25 0.00077 0.00403 0.00259
O26 -0.00057 -0.00025 -0.00074
O27 0.00331 0.01327 0.00354
O28 0.00207 0.00227 -0.00087
O29 0.01595 -0.00257 0.00225
O30 -0.00793 0.01177 -0.01388
O31 0.00432 -0.00434 0.00087
O32 -0.00081 -0.00012 0.00073
O33 0.00109 -0.00017 -0.00113
O34 0.00364 -0.00696 -0.00378
O35 0.00159 -0.00305 -0.00384
O36 0.00001 -0.00452 -0.00062
K1 -0.00032 0.00051 0.00003
V1 0.28949 0.63979 0.10312
V2 -0.03976 -0.05549 0.04412
V3 0.00244 -0.00630 -0.00373
V4 0.00053 0.00327 -0.00139
V5 -0.00595 -0.00529 0.00586
V6 0.02515 -0.01534 0.03935
V7 0.00992 -0.00572 -0.00332
V8 0.00806 -0.00191 0.00762
V9 0.00363 -0.01062 0.00283
V10 -0.00038 -0.00194 -0.00160
V11 -0.01708 0.01452 0.00609
V12 -0.00594 0.00252 0.01403
Ag1 0.00004 0.00078 0.00007
Ag2 -0.00164 -0.00011 0.00075
Au1 -0.00050 0.00216 -0.00242
Au2 -0.00083 0.00212 0.00189
Au3 -0.00271 -0.00846 -0.00057
Au4 -0.01471 -0.03107 -0.02562
Au5 0.00044 -0.00443 -0.00132
Au6 -0.00157 -0.00083 -0.00095
Au7 -0.00146 -0.00307 -0.00186
Au8 0.00014 0.00270 -0.00057
Au9 0.00157 -0.02448 -0.02015

V1 moved by 0.00007 0.00542 0.01399; energy -190657.415033
O1 -0.06640 0.31056 0.27609
O2 0.12279 0.07134 0.06558
O3 -0.00194 0.00078 -0.00227
O4 -0.05685 0.00313 0.15380
O5 0.00285 -0.00181 -0.00323
O6 0.02667 -0.02147 0.05545
O7 -0.00457 0.00506 -0.00689
O8 0.01313 -0.00467 -0.00596
O9 -0.00026 -0.00040 -0.00236
O10 -0.00190 -0.00654 -0.00637
O11 -0.00154 -0.00117 -0.00273
O12 -0.00152 0.00297 0.00599
O13 0.00062 -0.00179 -0.00397
O14 -0.00162 -0.00083 -0.00153
O15 0.00036 -0.00338 -0.00448
O16 0.00351 0.00523 -0.00586
O17 0.00227 -0.00036 -0.00292
O18 -0.00218 0.00247 -0.00374
O19 0.00357 -0.00271 0.00419
O20 -0.00471 0.00159 0.00072
O21 0.00280 0.00248 -0.00526
O22 -0.00012 -0.00118 -0.00374
O23 0.00723 -0.00048 0.00646
O24 -0.00036 -0.00202 -0.00307
O25 -0.00055 -0.00023 -0.00062
O26 -0.00151 -0.00069 -0.00236
O27 0.00185 0.01293 0.01084
O28 0.00439 0.00452 -0.00578
O29 -0.01417 0.00039 0.00303
O30 -0.00988 0.01113 -0.01538
O31 0.00286 -0.00095 0.00322
O32 0.00373 -0.00115 -0.00341
O33 -0.00148 -0.00295 0.00657
O34 -0.00201 0.00544 0.00858
O35 0.01157 0.00505 -0.00566
O36 -0.00418 0.00741 0.00385
K1 -0.00083 0.00051 0.00158
V1 -0.00665 -0.34998 -0.63644
V2 -0.03915 -0.05529 0.03316
V3 0.00412 0.00428 0.01179
V4 0.00207 -0.00185 0.00925
V5 -0.00088 -0.00170 0.00864
V6 0.01725 -0.01734 0.02443
V7 -0.00746 0.00223 0.00454
V8 -0.00679 -0.00558 -0.01766
V9 0.00442 -0.00893 0.00905
V10 -0.00444 -0.00033 0.00882
V11 0.00780 -0.00757 -0.01712
V12 -0.01255 -0.00831 -0.00364
Ag1 -0.00025 0.00072 0.00303
Ag2 -0.00108 0.00003 0.00393
Au1 0.00178 -0.00010 0.00397
Au2 -0.00031 0.00202 0.00294
Au3 0.00129 0.00127 -0.00332
Au4 0.00946 0.01025 0.01336
Au5 -0.00028 0.00081 -0.00200
Au6 0.00095 0.00149 -0.00073
Au7 0.00283 0.00239 0.00151
Au8 -0.00078 0.00168 0.00640
Au9 -0.00293 0.03156 0.02775

V1 moved by -0.00007 -0.00542 -0.01399; energy -190657.414931
O1 0.07358 -0.33800 -0.29229
O2 -0.11919 -0.07058 -0.06555
O3 0.00022 -0.00054 0.00240
O4 0.05151 -0.00764 -0.14631
O5 -0.00444 0.00175 0.00222
O6 -0.02879 0.02320 -0.05774
O7 0.00565 -0.00644 0.00735
O8 -0.01314 0.00455 0.00562
O9 -0.00154 -0.00135 0.00199
O10 0.00172 0.00683 0.00775
O11 0.00317 0.00110 0.00250
O12 0.00081 -0.00368 -0.00705
O13 -0.00024 0.00154 0.00404
O14 0.00073 0.00010 0.00115
O15 0.00020 0.00214 0.00412
O16 -0.00357 -0.00669 0.00650
O17 -0.00254 0.00037 0.00328
O18 0.00244 -0.00326 0.00459
O19 -0.00431 0.00361 -0.00443
O20 0.00514 -0.00189 -0.00055
O21 -0.00142 -0.00143 0.00346
O22 0.00018 0.00139 0.00335
O23 -0.00654 0.00067 -0.00669
O24 0.00007 0.00163 0.00386
O25 0.00130 0.00034 -0.00013
O26 0.00312 0.00013 0.00256
O27 -0.00149 -0.01263 -0.01162
O28 -0.00297 -0.00432 0.00662
O29 0.01401 -0.00020 -0.00320
O30 0.01027 -0.01289 0.01570
O31 -0.00259 0.00171 -0.00359
O32 -0.00306 0.00131 0.00319
O33 0.00174 0.00351 -0.00615
O34 0.00092 -0.00652 -0.00876
O35 -0.01087 -0.00481 0.00595
O36 0.00396 -0.00652 -0.00402
K1 -0.00112 -0.00090 -0.00280
V1 0.00343 0.38148 0.64604
V2 0.03827 0.05572 -0.03184
V3 0.00046 -0.00274 -0.01317
V4 -0.00525 0.00329 -0.00866
V5 0.00100 0.00221 -0.00966
V6 -0.01575 0.01853 -0.02248
V7 0.00704 -0.00261 -0.00259
V8 0.00654 0.00370 0.01767
V9 -0.00586 0.01049 -0.00942
V10 0.00359 0.00136 -0.01028
V11 -0.00722 0.00715 0.01840
V12 0.01404 0.00831 0.00425
Ag1 0.00019 -0.00007 -0.00215
Ag2 -0.00054 0.00019 -0.00443
Au1 -0.00180 -0.00034 -0.00405
Au2 0.00034 -0.00160 -0.00199
Au3 -0.00146 -0.00141 0.00322
Au4 -0.00954 -0.01120 -0.01435
Au5 0.00038 -0.00145 0.00197
Au6 -0.00090 -0.00125 0.00101
Au7 -0.00234 -0.00229 -0.00077
Au8 0.00025 -0.00093 -0.00580
Au9 0.00221 -0.03220 -0.02824

V2 moved by 0.01500 0.00000 0.00001; energy -190657.415585
O1 -0.00140 0.00524 0.00950
O2 -0.01069 -0.00572 -0.00309
O3 -0.00065 0.00160 0.00168
O4 0.08670 0.08673 -0.02381
O5 -0.00010 -0.00105 -0.00113
O6 0.00784 -0.00912 0.01274
O7 0.00536 -0.00681 0.00465
O8 0.36516 -0.05869 -0.04941
O9 -0.00094 -0.00134 0.00008
O10 0.00055 0.00134 0.00259
O11 0.00664 0.01164 0.00963
O12 -0.00126 -0.00052 -0.00002
O13 -0.00134 0.00198 0.00442
O14 -0.00046 -0.00078 0.00039
O15 -0.00062 0.00227 0.00259
O16 -0.00260 -0.00423 0.00384
O17 0.00291 -0.00489 0.00046
O18 -0.00132 0.00077 0.00005
O19 -0.00867 0.00030 -0.00444
O20 0.00268 -0.00005 0.00004
O21 0.00183 0.00176 -0.00314
O22 -0.00282 -0.00578 0.00300
O23 -0.00749 0.00028 -0.00006
O24 0.00042 0.00335 0.00387
O25 -0.00112 0.01243 0.00513
O26 -0.00737 -0.00196 -0.00499
O27 0.05188 0.02739 0.02497
O28 0.00725 0.01165 -0.00927
O29 0.00187 0.00076 -0.00305
O30 0.08065 -0.01683 0.07636
O31 -0.00224 0.00276 -0.00264
O32 0.00169 0.00008 0.00013
O33 -0.00549 -0.00138 -0.00071
O34 -0.00342 0.00061 -0.00701
O35 -0.00081 -0.00018 0.00095
O36 -0.00754 0.00046 -0.00045
K1 -0.00053 -0.00096 -0.00021
V1 0.03105 0.02784 -0.05227
V2 -0.64469 -0.00210 0.01305
V3 -0.00074 0.00235 -0.00501
V4 -0.01706 -0.00196 -0.00496
V5 0.00287 -0.00037 -0.00594
V6 -0.00377 0.00426 -0.00918
V7 0.00544 0.01349 0.00020
V8 0.02455 0.00081 0.00432
V9 0.02407 -0.04627 0.02653
V10 -0.00326 -0.00855 0.00010
V11 0.00643 -0.00183 0.01419
V12 0.00248 -0.00138 -0.00066
Ag1 0.00261 0.00078 -0.00014
Ag2 -0.00551 0.00215 -0.00181
Au1 0.00328 0.00050 0.00071
Au2 0.01472 -0.04032 -0.03418
Au3 0.00256 0.00213 0.00201
Au4 0.00091 0.00313 0.00178
Au5 -0.00081 -0.00216 -0.00078
Au6 0.00114 -0.00507 0.00024
Au7 -0.00033 0.00048 0.00078
Au8 -0.00028 0.00002 -0.00063
Au9 -0.00017 -0.00106 -0.00197

V2 moved by -0.01500 0.00000 -0.00001; energy -190657.415453
O1 0.00221 -0.00582 -0.00922
O2 0.01090 0.00684 0.00381
O3 -0.00113 -0.00102 -0.00136
O4 -0.08485 -0.08124 0.02045
O5 -0.00148 0.00100 0.00014
O6 -0.00897 0.01049 -0.01438
O7 -0.00435 0.00551 -0.00426
O8 -0.39517 0.06735 0.05697
O9 -0.00074 -0.00029 -0.00054
O10 -0.00077 -0.00102 -0.00114
O11 -0.00496 -0.01174 -0.00987
O12 0.00063 -0.00025 -0.00107
O13 0.00172 -0.00223 -0.00437
O14 -0.00054 0.00002 -0.00082
O15 0.00119 -0.00357 -0.00301
O16 0.00235 0.00251 -0.00297
O17 -0.00334 0.00496 -0.00008
O18 0.00162 -0.00162 0.00082
O19 0.00797 0.00076 0.00413
O20 -0.00197 -0.00031 0.00013
O21 -0.00049 -0.00073 0.00137
O22 0.00293 0.00614 -0.00345
O23 0.00825 -0.00005 -0.00005
O24 -0.00072 -0.00378 -0.00314
O25 0.00193 -0.01252 -0.00601
O26 0.00915 0.00145 0.00524
O27 -0.05150 -0.02611 -0.02480
O28 -0.00590 -0.01161 0.01022
O29 -0.00244 -0.00048 0.00293
O30 -0.07926 0.01358 -0.07108
O31 0.00262 -0.00207 0.00239
O32 -0.00100 0.00006 -0.00038
O33 0.00573 0.00187 0.00133
O34 0.00234 -0.00168 0.00700
O35 0.00176 0.00064 -0.00087
O36 0.00732 0.00051 0.00033
K1 -0.00146 0.00057 -0.00101
V1 -0.03133 -0.02880 0.05304
V2 0.67246 -0.01233 -0.02429
V3 0.00530 -0.00083 0.00375
V4 0.01414 0.00352 0.00567
V5 -0.00258 0.00103 0.00484
V6 0.00500 -0.00313 0.01000
V7 -0.00575 -0.01428 0.00179
V8 -0.02499 -0.00296 -0.00460
V9 -0.02585 0.04813 -0.02688
V10 0.00238 0.00975 -0.00155
V11 -0.00566 0.00131 -0.01345
V12 -0.00133 0.00131 0.00124
Ag1 -0.00271 -0.00014 0.00102
Ag2 0.00397 -0.00194 0.00127
Au1 -0.00330 -0.00088 -0.00078
Au2 -0.01528 0.04132 0.03561
Au3 -0.00312 -0.00185 -0.00169
Au4 -0.00088 -0.00369 -0.00236
Au5 0.00081 0.00153 0.00077
Au6 -0.00102 0.00536 0.00014
Au7 0.00083 -0.00035 0.00001
Au8 -0.00023 0.00080 0.00132
Au9 -0.00043 0.00095 0.00175

V2 moved by 0.00692 0.01331 0.00000; energy -190657.415381
O1 -0.00369 0.01257 0.01568
O2 -0.02048 -0.01245 -0.00592
O3 -0.00063 0.00234 0.00275
O4 0.10721 0.20968 -0.04465
O5 -0.00127 0.00041 0.00021
O6 0.01492 -0.01814 0.02270
O7 0.00211 -0.00230 0.00118
O8 0.09442 0.03024 -0.00205
O9 0.00024 0.00022 -0.00096
O10 0.00067 0.00151 0.00249
O11 0.00275 0.00193 0.00364
O12 -0.00090 -0.00413 -0.00174
O13 -0.00010 0.00051 0.00084
O14 -0.00149 -0.00072 -0.00055
O15 0.00031 -0.00223 -0.00116
O16 -0.00324 -0.00557 0.00454
O17 -0.00760 -0.00910 0.00365
O18 0.00052 -0.00129 0.00131
O19 -0.00663 0.00253 -0.00401
O20 0.00493 -0.00163 -0.00052
O21 -0.00223 -0.00455 0.00105
O22 -0.00093 -0.00073 0.00190
O23 0.00401 0.00197 -0.00099
O24 0.00031 -0.00006 0.00102
O25 0.00196 -0.00257 -0.00065
O26 0.00333 -0.00118 0.00190
O27 0.04880 0.26528 0.21204
O28 -0.00130 -0.00342 0.00416
O29 0.00030 0.00396 -0.00100
O30 0.01009 0.03378 -0.01300
O31 0.00016 -0.00036 0.00081
O32 0.00034 -0.00007 0.00079
O33 -0.00187 0.00227 -0.00139
O34 -0.00072 0.00119 -0.00030
O35 -0.00367 -0.00076 0.00126
O36 -0.00499 0.00600 0.00150
K1 -0.00132 -0.00065 -0.00150
V1 0.05965 0.04577 -0.09065
V2 -0.30565 -0.60660 -0.08729
V3 0.00075 -0.00116 -0.00360
V4 -0.00434 0.00360 -0.00090
V5 0.00281 0.00227 -0.00428
V6 -0.00799 0.00790 -0.01612
V7 0.01517 0.00964 -0.00440
V8 0.00920 -0.01129 0.00003
V9 -0.01216 0.01506 -0.01277
V10 0.00066 0.00446 -0.00256
V11 0.00221 -0.00563 0.00152
V12 0.00327 0.00408 0.00122
Ag1 0.00038 -0.00079 -0.00020
Ag2 -0.00043 -0.00100 -0.00368
Au1 0.00153 0.00084 0.00190
Au2 0.00000 -0.00603 -0.00949
Au3 0.00171 0.02493 0.02202
Au4 0.00155 0.00826 0.00290
Au5 -0.00110 0.00006 0.00057
Au6 -0.00134 0.00334 0.00144
Au7 0.00027 -0.00071 0.00161
Au8 0.00000 0.00025 -0.00070
Au9 -0.00046 -0.00175 -0.00159

V2 moved by -0.00692 -0.01331 0.00000; energy -190657.415442
O1 0.00439 -0.01311 -0.01517
O2 0.02055 0.01360 0.00666
O3 -0.00115 -0.00174 -0.00239
O4 -0.09650 -0.19303 0.03467
O5 -0.00034 -0.00044 -0.00117
O6 -0.01591 0.01933 -0.02400
O7 -0.00102 0.00093 -0.00069
O8 -0.09466 -0.02836 0.00075
O9 -0.00195 -0.00187 0.00054
O10 -0.00087 -0.00115 -0.00098
O11 -0.00098 -0.00186 -0.00375
O12 0.00015 0.00331 0.00069
O13 0.00046 -0.00071 -0.00073
O14 0.00053 -0.00003 0.00016
O15 0.00024 0.00092 0.00072
O16 0.00294 0.00377 -0.00359
O17 0.00771 0.00940 -0.00358
O18 -0.00021 0.00041 -0.00040
O19 0.00595 -0.00167 0.00379
O20 -0.00418 0.00124 0.00067
O21 0.00372 0.00569 -0.00298
O22 0.00095 0.00079 -0.00241
O23 -0.00326 -0.00178 0.00077
O24 -0.00059 -0.00034 -0.00023
O25 -0.00121 0.00251 -0.00033
O26 -0.00148 0.00060 -0.00158
O27 -0.04787 -0.27726 -0.22937
O28 0.00253 0.00339 -0.00311
O29 -0.00067 -0.00371 0.00084
O30 -0.00877 -0.03561 0.01277
O31 0.00016 0.00110 -0.00111
O32 0.00034 0.00022 -0.00103
O33 0.00205 -0.00176 0.00186
O34 -0.00045 -0.00222 0.00004
O35 0.00460 0.00121 -0.00115
O36 0.00469 -0.00504 -0.00172
K1 -0.00067 0.00025 0.00023
V1 -0.05873 -0.04607 0.08952
V2 0.29220 0.59947 0.11823
V3 0.00377 0.00266 0.00219
V4 0.00099 -0.00216 0.00157
V5 -0.00252 -0.00161 0.00303
V6 0.00909 -0.00666 0.01670
V7 -0.01605 -0.00993 0.00664
V8 -0.00941 0.00942 -0.00007
V9 0.01043 -0.01239 0.01220
V10 -0.00145 -0.00320 0.00106
V11 -0.00149 0.00513 -0.00031
V12 -0.00206 -0.00424 -0.00076
Ag1 -0.00046 0.00141 0.00105
Ag2 -0.00111 0.00122 0.00308
Au1 -0.00151 -0.00127 -0.00196
Au2 0.00015 0.00582 0.00990
Au3 -0.00172 -0.02491 -0.02240
Au4 -0.00149 -0.00892 -0.00358
Au5 0.00115 -0.00069 -0.00056
Au6 0.00144 -0.00310 -0.00109
Au7 0.00021 0.00082 -0.00084
Au8 -0.00051 0.00056 0.00135
Au9 -0.00015 0.00165 0.00137

V2 moved by 0.00007 0.00542 0.01399; energy -190657.414855
O1 0.00183 0.00102 -0.00224
O2 0.00298 0.00166 0.00110
O3 -0.00111 -0.00069 -0.00233
O4 -0.00859 0.00223 0.03961
O5 0.00133 -0.00149 -0.00303
O6 -0.00216 0.00357 -0.00535
O7 -0.00280 0.00156 -0.00566
O8 -0.11001 0.04879 0.06281
O9 0.00292 0.00294 -0.00844
O10 -0.00048 -0.00219 -0.00356
O11 -0.00114 -0.00060 -0.00320
O12 -0.00009 -0.00543 -0.00527
O13 0.00074 -0.00245 -0.00421
O14 -0.00390 -0.00180 -0.00351
O15 0.00156 -0.00190 -0.00124
O16 0.00226 0.00244 -0.00380
O17 -0.00500 0.00084 0.00764
O18 -0.00322 0.00366 -0.00477
O19 0.00225 -0.00162 0.00664
O20 0.00106 -0.00027 -0.00089
O21 -0.00291 -0.00320 0.00254
O22 0.00163 0.00610 0.00310
O23 0.01163 0.00084 0.00284
O24 -0.00027 -0.00163 -0.00304
O25 -0.00124 0.01151 0.01213
O26 -0.01003 -0.00348 -0.00629
O27 0.03303 0.31132 0.32250
O28 0.01056 0.01254 -0.01292
O29 -0.00996 0.00419 -0.00494
O30 0.05788 -0.00961 0.15651
O31 -0.00015 0.00044 -0.00147
O32 0.00341 -0.00103 -0.00245
O33 -0.00331 -0.00142 0.00394
O34 0.00013 0.00286 0.00531
O35 -0.00333 -0.00085 -0.00197
O36 -0.00155 0.00585 0.00777
K1 -0.00077 0.00006 0.00309
V1 -0.01427 -0.01571 0.01757
V2 0.01600 -0.34529 -0.66294
V3 0.00155 -0.00032 0.01008
V4 0.00584 0.00375 0.00411
V5 0.00365 -0.00044 0.00897
V6 0.00047 -0.00139 0.00707
V7 0.00516 -0.00502 -0.01123
V8 -0.00480 -0.00763 -0.01674
V9 0.02990 -0.05246 0.02138
V10 -0.00725 -0.00770 0.00821
V11 0.01254 -0.00751 -0.00222
V12 0.00172 0.00408 0.01187
Ag1 0.00054 0.00170 0.00184
Ag2 -0.00462 0.00020 0.00934
Au1 -0.00059 0.00099 -0.00102
Au2 -0.00779 0.00871 0.01256
Au3 0.00029 0.03192 0.02921
Au4 0.00077 0.00150 -0.00313
Au5 -0.00109 0.00100 0.00060
Au6 -0.00059 0.00066 -0.00325
Au7 0.00052 0.00162 0.00503
Au8 0.00001 0.00147 0.00224
Au9 -0.00117 0.00107 0.00348

V2 moved by -0.00007 -0.00542 -0.01399; energy -190657.414691
O1 -0.00112 -0.00180 0.00256
O2 -0.00270 -0.00045 -0.00041
O3 -0.00068 0.00126 0.00264
O4 0.00957 -0.00282 -0.04152
O5 -0.00291 0.00143 0.00204
O6 0.00096 -0.00212 0.00362
O7 0.00389 -0.00295 0.00611
O8 0.10745 -0.05004 -0.06410
O9 -0.00462 -0.00459 0.00798
O10 0.00026 0.00254 0.00506
O11 0.00278 0.00055 0.00303
O12 -0.00064 0.00467 0.00408
O13 -0.00037 0.00224 0.00431
O14 0.00298 0.00108 0.00314
O15 -0.00098 0.00061 0.00083
O16 -0.00250 -0.00414 0.00465
O17 0.00481 -0.00083 -0.00738
O18 0.00354 -0.00452 0.00568
O19 -0.00305 0.00251 -0.00696
O20 -0.00035 -0.00011 0.00104
O21 0.00424 0.00422 -0.00427
O22 -0.00159 -0.00593 -0.00345
O23 -0.01113 -0.00068 -0.00305
O24 -0.00002 0.00123 0.00382
O25 0.00197 -0.01148 -0.01308
O26 0.01176 0.00302 0.00659
O27 -0.03582 -0.34007 -0.34623
O28 -0.00920 -0.01243 0.01385
O29 0.00982 -0.00412 0.00493
O30 -0.05237 0.00298 -0.14858
O31 0.00054 0.00023 0.00120
O32 -0.00271 0.00117 0.00221
O33 0.00359 0.00200 -0.00354
O34 -0.00129 -0.00396 -0.00557
O35 0.00430 0.00130 0.00205
O36 0.00135 -0.00498 -0.00797
K1 -0.00121 -0.00045 -0.00433
V1 0.01381 0.01474 -0.01594
V2 -0.01681 0.38289 0.68096
V3 0.00298 0.00186 -0.01139
V4 -0.00897 -0.00223 -0.00356
V5 -0.00345 0.00104 -0.01015
V6 0.00077 0.00249 -0.00617
V7 -0.00555 0.00472 0.01317
V8 0.00470 0.00584 0.01691
V9 -0.03125 0.05380 -0.02155
V10 0.00635 0.00886 -0.00969
V11 -0.01215 0.00714 0.00349
V12 -0.00057 -0.00425 -0.01139
Ag1 -0.00061 -0.00108 -0.00100
Ag2 0.00298 0.00002 -0.00984
Au1 0.00059 -0.00144 0.00088
Au2 0.00796 -0.00877 -0.01208
Au3 -0.00041 -0.03273 -0.02954
Au4 -0.00075 -0.00208 0.00254
Au5 0.00114 -0.00162 -0.00059
Au6 0.00066 -0.00039 0.00357
Au7 -0.00003 -0.00155 -0.00429
Au8 -0.00052 -0.00066 -0.00157
Au9 0.00060 -0.00120 -0.00376

V3 moved by 0.01500 0.00000 0.00001; energy -190657.414873
O1 -0.00127 -0.00087 -0.00024
O2 -0.00157 -0.00015 0.00085
O3 -0.00454 0.00250 -0.00604
O4 0.00149 0.00118 -0.00213
O5 0.45612 -0.17107 -0.12510
O6 -0.00365 0.00310 -0.00440
O7 0.08016 -0.03183 0.08341
O8 0.00111 -0.00093 -0.00123
O9 0.08397 0.07143 -0.01712
O10 0.06794 0.05730 0.06043
O11 -0.00869 -0.00172 -0.00401
O12 0.00013 0.00481 0.00767
O13 -0.00843 -0.00201 -0.00187
O14 -0.01928 0.00275 0.00242
O15 -0.00211 -0.00652 0.00116
O16 -0.00918 -0.00477 0.00150
O17 0.00199 -0.00074 -0.00005
O18 -0.00595 -0.00139 -0.00051
O19 -0.00198 0.00193 -0.00221
O20 0.00029 0.00169 -0.00683
O21 0.00887 0.01225 -0.01199
O22 0.00145 -0.00005 0.00043
O23 0.00012 -0.00031 -0.00044
O24 -0.00039 0.00848 0.00583
O25 0.00010 0.00284 0.00176
O26 0.00566 0.00626 0.00578
O27 0.00048 0.00021 0.00002
O28 0.00053 -0.00186 0.00044
O29 0.00140 0.00054 -0.00009
O30 0.00304 -0.00430 0.00167
O31 0.00778 -0.00857 0.00845
O32 0.00329 -0.00488 0.00046
O33 -0.00152 -0.00170 0.00218
O34 -0.00012 0.00060 0.00072
O35 -0.00849 -0.00379 -0.00135
O36 -0.00077 0.00162 0.00170
K1 -0.00412 -0.00950 0.00130
V1 0.00165 -0.00156 0.00253
V2 -0.00337 0.00014 -0.00018
V3 -0.75151 0.08917 0.01430
V4 0.01983 -0.04478 0.02231
V5 0.03208 0.00740 0.00277
V6 0.01287 -0.00204 0.01605
V7 -0.00533 -0.00815 0.00462
V8 0.00287 -0.00212 -0.00128
V9 -0.00753 -0.00173 -0.00557
V10 0.00493 0.01464 -0.00254
V11 -0.00346 0.00216 -0.00563
V12 0.02065 0.02257 -0.04530
Ag1 0.01963 -0.00963 -0.01511
Ag2 0.00607 0.00618 0.00613
Au1 0.00032 -0.00059 -0.00261
Au2 0.00102 0.00134 0.00247
Au3 -0.00019 -0.00040 -0.00137
Au4 -0.00012 -0.00011 -0.00079
Au5 -0.00047 0.00076 0.00216
Au6 -0.00006 -0.00034 0.00010
Au7 -0.00070 -0.00273 -0.00234
Au8 0.00010 0.00307 0.00140
Au9 0.00687 0.00419 0.00530

V3 moved by -0.01500 0.00000 -0.00001; energy -190657.414943
O1 0.00195 0.00061 0.00082
O2 0.00164 0.00124 -0.00020
O3 0.00270 -0.00187 0.00623
O4 -0.00131 -0.00139 0.00131
O5 -0.42762 0.15446 0.11220
O6 0.00257 -0.00178 0.00282
O7 -0.08010 0.03220 -0.08746
O8 -0.00100 0.00073 0.00082
O9 -0.08773 -0.07825 0.01828
O10 -0.06828 -0.05593 -0.05774
O11 0.01016 0.00160 0.00376
O12 -0.00086 -0.00535 -0.00854
O13 0.00865 0.00172 0.00193
O14 0.01871 -0.00373 -0.00301
O15 0.00264 0.00518 -0.00149
O16 0.00892 0.00311 -0.00077
O17 -0.00225 0.00073 0.00035
O18 0.00628 0.00038 0.00152
O19 0.00123 -0.00102 0.00196
O20 0.00054 -0.00213 0.00683
O21 -0.00740 -0.01108 0.01009
O22 -0.00138 0.00032 -0.00076
O23 0.00063 0.00047 0.00027
O24 0.00007 -0.00870 -0.00491
O25 0.00065 -0.00266 -0.00244
O26 -0.00398 -0.00675 -0.00551
O27 -0.00017 0.00024 -0.00054
O28 0.00089 0.00205 0.00041
O29 -0.00180 -0.00035 -0.00010
O30 -0.00272 0.00257 -0.00143
O31 -0.00739 0.00927 -0.00873
O32 -0.00245 0.00497 -0.00076
O33 0.00176 0.00228 -0.00172
O34 -0.00101 -0.00164 -0.00090
O35 0.00937 0.00427 0.00141
O36 0.00056 -0.00069 -0.00187
K1 0.00212 0.00900 -0.00252
V1 -0.00153 0.00044 -0.00216
V2 0.00267 0.00042 0.00121
V3 0.72851 -0.06754 -0.00123
V4 -0.02276 0.04601 -0.02178
V5 -0.03190 -0.00662 -0.00388
V6 -0.01171 0.00309 -0.01496
V7 0.00488 0.00760 -0.00272
V8 -0.00314 0.00016 0.00123
V9 0.00605 0.00318 0.00510
V10 -0.00594 -0.01330 0.00099
V11 0.00408 -0.00272 0.00675
V12 -0.01943 -0.02292 0.04583
Ag1 -0.01953 0.01011 0.01573
Ag2 -0.00766 -0.00599 -0.00667
Au1 -0.00037 0.00011 0.00251
Au2 -0.00100 -0.00088 -0.00149
Au3 0.00001 0.00021 0.00124
Au4 0.00014 -0.00046 0.00025
Au5 0.00051 -0.00133 -0.00216
Au6 0.00015 0.00059 0.00020
Au7 0.00129 0.00293 0.00317
Au8 -0.00061 -0.00230 -0.00071
Au9 -0.00730 -0.00488 -0.00604

V3 moved by 0.00692 0.01331 0.00000; energy -190657.415820
O1 0.00021 -0.00597 -0.00287
O2 -0.00408 -0.00100 0.00089
O3 -0.00145 0.00214 0.00246
O4 0.00176 0.00160 -0.00221
O5 0.06162 0.03699 0.00130
O6 0.00047 -0.00141 0.00237
O7 0.00017 0.04175 -0.02629
O8 -0.00063 0.00027 0.00028
O9 0.08215 0.14808 -0.01090
O10 0.08488 0.25709 0.23348
O11 0.00495 -0.00002 0.00160
O12 -0.00050 0.01234 0.01374
O13 -0.00230 0.00479 0.00221
O14 0.00278 0.00473 0.00001
O15 -0.00062 -0.00137 0.00146
O16 -0.00140 0.00237 -0.00071
O17 -0.00060 -0.00013 0.00088
O18 -0.00476 0.00038 -0.00127
O19 -0.00007 -0.00004 0.00058
O20 0.00170 0.00474 0.00108
O21 -0.00183 -0.00404 0.00370
O22 -0.00004 -0.00109 -0.00103
O23 -0.00030 0.00005 -0.00064
O24 0.00218 -0.00250 0.00065
O25 0.00050 -0.00053 -0.00049
O26 0.00102 -0.00111 -0.00095
O27 0.00045 0.00066 0.00036
O28 -0.00246 -0.00709 0.00158
O29 0.00351 -0.00173 -0.00102
O30 0.00044 -0.00113 -0.00120
O31 0.01483 -0.01851 0.01684
O32 -0.00654 -0.00922 0.00270
O33 -0.00234 -0.00318 0.00326
O34 0.00009 0.00081 0.00189
O35 -0.01697 -0.00862 -0.00242
O36 -0.00033 0.00083 0.00055
K1 -0.00721 0.00966 0.00092
V1 0.00087 0.00607 0.00192
V2 -0.00035 -0.00241 0.00021
V3 -0.26338 -0.56024 -0.16076
V4 -0.01688 0.01732 -0.01399
V5 0.00672 -0.00939 -0.00175
V6 0.00280 -0.00465 -0.00240
V7 0.00156 0.00420 -0.00068
V8 0.00188 0.00017 -0.00257
V9 -0.00029 0.00400 0.00083
V10 0.01416 0.01166 -0.00628
V11 -0.00849 0.00785 -0.01222
V12 0.04085 0.03653 -0.08205
Ag1 0.00062 -0.00010 0.00088
Ag2 0.00684 0.00194 0.00984
Au1 0.00041 -0.00090 -0.00162
Au2 0.00008 -0.00062 0.00034
Au3 -0.00049 -0.00099 -0.00117
Au4 0.00032 -0.00032 -0.00073
Au5 0.00082 -0.00231 0.00160
Au6 -0.00035 -0.00027 -0.00004
Au7 -0.00278 0.00029 0.00127
Au8 0.00042 0.00772 0.00302
Au9 0.00539 0.02384 0.02358

V3 moved by -0.00692 -0.01331 0.00000; energy -190657.415720
O1 0.00062 0.00571 0.00335
O2 0.00416 0.00209 -0.00027
O3 -0.00027 -0.00157 -0.00203
O4 -0.00155 -0.00179 0.00136
O5 -0.06545 -0.03773 -0.00044
O6 -0.00147 0.00266 -0.00385
O7 -0.00039 -0.04338 0.02728
O8 0.00078 -0.00049 -0.00071
O9 -0.09359 -0.16354 0.01616
O10 -0.08272 -0.24480 -0.21428
O11 -0.00357 -0.00004 -0.00189
O12 -0.00022 -0.01292 -0.01479
O13 0.00276 -0.00503 -0.00207
O14 -0.00369 -0.00559 -0.00038
O15 0.00119 0.00026 -0.00170
O16 0.00120 -0.00407 0.00161
O17 0.00037 0.00012 -0.00057
O18 0.00495 -0.00114 0.00211
O19 -0.00071 0.00098 -0.00088
O20 -0.00103 -0.00518 -0.00094
O21 0.00339 0.00530 -0.00569
O22 0.00011 0.00138 0.00073
O23 0.00101 0.00011 0.00044
O24 -0.00247 0.00230 0.00044
O25 0.00024 0.00069 -0.00022
O26 0.00049 0.00049 0.00109
O27 -0.00014 -0.00023 -0.00091
O28 0.00376 0.00725 -0.00059
O29 -0.00393 0.00194 0.00085
O30 -0.00015 -0.00058 0.00142
O31 -0.01461 0.01940 -0.01736
O32 0.00687 0.00908 -0.00273
O33 0.00262 0.00380 -0.00286
O34 -0.00124 -0.00188 -0.00209
O35 0.01794 0.00904 0.00244
O36 0.00014 0.00005 -0.00077
K1 0.00546 -0.01025 -0.00219
V1 -0.00084 -0.00706 -0.00147
V2 -0.00039 0.00301 0.00090
V3 0.27979 0.56648 0.13170
V4 0.01396 -0.01696 0.01462
V5 -0.00650 0.00995 0.00052
V6 -0.00176 0.00578 0.00299
V7 -0.00207 -0.00481 0.00264
V8 -0.00214 -0.00211 0.00265
V9 -0.00096 -0.00247 -0.00132
V10 -0.01456 -0.01073 0.00452
V11 0.00924 -0.00848 0.01353
V12 -0.04033 -0.03744 0.08408
Ag1 -0.00095 0.00085 0.00023
Ag2 -0.00850 -0.00159 -0.01054
Au1 -0.00044 0.00045 0.00153
Au2 -0.00006 0.00109 0.00065
Au3 0.00033 0.00079 0.00103
Au4 -0.00030 -0.00025 0.00019
Au5 -0.00075 0.00173 -0.00160
Au6 0.00045 0.00052 0.00036
Au7 0.00330 -0.00014 -0.00050
Au8 -0.00095 -0.00685 -0.00225
Au9 -0.00641 -0.02425 -0.02352

V3 moved by 0.00007 0.00542 0.01399; energy -190657.414442
O1 0.00131 -0.00743 -0.00650
O2 -0.00524 -0.00161 -0.00213
O3 0.00098 0.00332 0.00759
O4 0.00546 0.00518 -0.00841
O5 -0.16755 0.10737 0.11816
O6 -0.00119 0.00083 -0.00188
O7 0.04563 -0.01262 0.15387
O8 0.00322 -0.00154 -0.00286
O9 -0.01262 0.00539 0.04548
O10 0.08415 0.31577 0.33389
O11 -0.01287 -0.00308 -0.00539
O12 0.00172 0.00445 -0.00081
O13 0.00105 0.00654 0.00938
O14 0.01523 0.00043 0.00547
O15 0.00122 0.00478 0.00251
O16 -0.00290 -0.00300 0.00579
O17 0.00320 -0.00124 -0.00219
O18 0.00184 -0.00322 0.00625
O19 -0.00456 0.00489 -0.00676
O20 -0.01136 0.00622 -0.00491
O21 0.01193 0.01438 -0.01569
O22 0.00024 0.00152 0.00104
O23 -0.00337 -0.00170 -0.00361
O24 -0.00033 0.00990 0.01326
O25 0.00043 -0.00147 -0.00399
O26 -0.00265 -0.00293 -0.00439
O27 0.00044 -0.00204 -0.00422
O28 -0.00249 -0.00333 0.00299
O29 0.00259 -0.00087 -0.00182
O30 -0.00250 0.00026 -0.00618
O31 0.00075 0.00027 -0.00034
O32 -0.00353 0.00020 0.00679
O33 0.00192 0.00245 -0.00321
O34 -0.00064 -0.00170 -0.00299
O35 -0.00018 -0.00042 0.00032
O36 0.00060 -0.00209 -0.00370
K1 -0.00056 0.00497 -0.00590
V1 0.00047 0.00542 0.01181
V2 -0.00390 -0.00171 0.01162
V3 0.02950 -0.41669 -0.70342
V4 0.02681 -0.05205 0.01726
V5 -0.00761 -0.00715 -0.02043
V6 0.01195 -0.00471 -0.00789
V7 -0.00768 -0.00997 0.01030
V8 0.00392 -0.00120 0.00911
V9 0.00521 0.00514 0.00551
V10 0.00492 -0.00346 -0.01290
V11 -0.00231 0.00059 0.00535
V12 -0.00624 -0.01227 0.00079
Ag1 -0.01081 0.00457 0.00759
Ag2 0.00485 0.00612 -0.00119
Au1 -0.00068 0.00042 0.00273
Au2 0.00029 0.00195 0.00347
Au3 -0.00124 0.00041 0.00373
Au4 0.00033 0.00078 0.00175
Au5 0.00160 -0.00016 0.00621
Au6 -0.00015 0.00018 0.00267
Au7 -0.00351 0.00176 0.00197
Au8 0.00009 0.00285 -0.00271
Au9 0.00478 0.03034 0.03181

V3 moved by -0.00007 -0.00542 -0.01399; energy -190657.414586
O1 -0.00050 0.00706 0.00708
O2 0.00527 0.00269 0.00278
O3 -0.00275 -0.00265 -0.00713
O4 -0.00524 -0.00535 0.00756
O5 0.17325 -0.10847 -0.11878
O6 0.00011 0.00046 0.00035
O7 -0.04927 0.01671 -0.16034
O8 -0.00308 0.00133 0.00243
O9 0.01039 -0.00704 -0.04495
O10 -0.07651 -0.28933 -0.31000
O11 0.01429 0.00294 0.00506
O12 -0.00233 -0.00472 -0.00003
O13 -0.00062 -0.00667 -0.00919
O14 -0.01582 -0.00117 -0.00581
O15 -0.00066 -0.00600 -0.00289
O16 0.00260 0.00122 -0.00481
O17 -0.00344 0.00123 0.00248
O18 -0.00152 0.00238 -0.00531
O19 0.00377 -0.00394 0.00644
O20 0.01172 -0.00634 0.00490
O21 -0.01043 -0.01320 0.01375
O22 -0.00018 -0.00124 -0.00139
O23 0.00403 0.00182 0.00336
O24 0.00009 -0.01019 -0.01221
O25 0.00032 0.00162 0.00326
O26 0.00424 0.00240 0.00460
O27 -0.00012 0.00247 0.00367
O28 0.00392 0.00354 -0.00219
O29 -0.00297 0.00107 0.00165
O30 0.00282 -0.00193 0.00642
O31 -0.00024 0.00026 0.00024
O32 0.00418 -0.00009 -0.00697
O33 -0.00170 -0.00192 0.00369
O34 -0.00048 0.00069 0.00284
O35 0.00092 0.00079 -0.00022
O36 -0.00080 0.00298 0.00348
K1 -0.00145 -0.00532 0.00470
V1 -0.00038 -0.00638 -0.01131
V2 0.00315 0.00227 -0.01058
V3 -0.03506 0.38658 0.68559
V4 -0.02995 0.05339 -0.01683
V5 0.00773 0.00764 0.01900
V6 -0.01048 0.00574 0.00841
V7 0.00722 0.00942 -0.00832
V8 -0.00409 -0.00070 -0.00908
V9 -0.00664 -0.00374 -0.00587
V10 -0.00580 0.00446 0.01139
V11 0.00286 -0.00107 -0.00435
V12 0.00767 0.01197 -0.00155
Ag1 0.01066 -0.00387 -0.00659
Ag2 -0.00635 -0.00585 0.00086
Au1 0.00064 -0.00085 -0.00282
Au2 -0.00025 -0.00148 -0.00243
Au3 0.00103 -0.00057 -0.00380
Au4 -0.00030 -0.00134 -0.00229
Au5 -0.00152 -0.00038 -0.00612
Au6 0.00024 0.00006 -0.00235
Au7 0.00400 -0.00158 -0.00118
Au8 -0.00061 -0.00204 0.00339
Au9 -0.00557 -0.02983 -0.03171

V4 moved by 0.01500 0.00000 0.00001; energy -190657.415923
O1 0.00088 -0.00127 -0.00127
O2 0.00051 0.00100 0.00063
O3 -0.00065 -0.00002 -0.00068
O4 0.00455 0.00458 -0.00543
O5 -0.00915 0.00548 0.00221
O6 -0.00042 0.00077 -0.00103
O7 0.06990 -0.07385 0.01125
O8 0.00714 -0.01166 -0.01046
O9 0.00593 0.00818 -0.01005
O10 -0.00112 -0.00433 -0.00872
O11 0.34836 0.03597 0.04549
O12 -0.00012 -0.00212 -0.00218
O13 -0.00351 -0.00446 0.00593
O14 0.00001 -0.00232 0.00491
O15 -0.00586 0.00341 0.00414
O16 -0.00316 -0.00389 0.00366
O17 -0.00921 0.00230 0.00505
O18 -0.00993 0.00348 -0.00060
O19 0.00738 -0.01013 0.01249
O20 -0.00074 0.00016 -0.00089
O21 0.06628 0.02033 -0.07501
O22 -0.00134 -0.01173 -0.00678
O23 0.00208 0.00073 0.00022
O24 0.06105 -0.02403 -0.02514
O25 -0.00219 0.00600 -0.00256
O26 0.00246 0.00501 -0.00060
O27 0.00064 -0.00399 -0.00373
O28 -0.00821 -0.00147 0.00497
O29 -0.00027 0.00048 -0.00029
O30 0.00085 -0.00188 0.00253
O31 -0.00221 0.00300 -0.00294
O32 -0.02306 -0.00363 -0.00309
O33 -0.00149 -0.00140 0.00150
O34 -0.00120 -0.00177 -0.00274
O35 0.00138 -0.00082 -0.00081
O36 -0.00004 -0.00187 -0.00180
K1 0.00073 -0.00521 -0.00414
V1 -0.00326 -0.00117 0.00438
V2 -0.01586 0.00531 0.00651
V3 0.02337 -0.02766 0.04051
V4 -0.59789 0.00813 0.01775
V5 0.01261 0.00464 -0.01790
V6 0.00227 0.00282 0.00092
V7 0.02658 0.04810 -0.02729
V8 -0.00514 0.00705 -0.00412
V9 0.00770 -0.00981 -0.00065
V10 0.03752 -0.00657 -0.00771
V11 0.00298 0.00090 0.00401
V12 -0.00116 -0.00182 0.00858
Ag1 0.00105 0.00090 0.00007
Ag2 -0.00287 0.00263 -0.00200
Au1 0.00186 -0.00071 -0.00104
Au2 0.01450 0.03580 0.03646
Au3 -0.00014 0.00040 0.00056
Au4 0.00120 -0.00092 -0.00203
Au5 -0.00011 -0.00042 0.00086
Au6 0.00076 -0.00041 0.00299
Au7 -0.00050 -0.00087 -0.00065
Au8 -0.00175 0.00388 0.00356
Au9 0.00000 0.00073 0.00219

V4 moved by -0.01500 0.00000 -0.00001; energy -190657.415813
O1 -0.00015 0.00088 0.00177
O2 -0.00048 0.00007 0.00001
O3 -0.00110 0.00070 0.00111
O4 -0.00439 -0.00480 0.00464
O5 0.00773 -0.00558 -0.00326
O6 -0.00055 0.00043 -0.00040
O7 -0.06841 0.06808 -0.00979
O8 -0.00696 0.01147 0.01004
O9 -0.00775 -0.00995 0.00978
O10 0.00097 0.00482 0.01041
O11 -0.37675 -0.04309 -0.05315
O12 -0.00060 0.00147 0.00118
O13 0.00393 0.00431 -0.00592
O14 -0.00112 0.00151 -0.00539
O15 0.00652 -0.00462 -0.00446
O16 0.00293 0.00219 -0.00281
O17 0.00917 -0.00238 -0.00481
O18 0.01022 -0.00423 0.00129
O19 -0.00827 0.01119 -0.01296
O20 0.00148 -0.00055 0.00105
O21 -0.06429 -0.01738 0.06887
O22 0.00145 0.01220 0.00658
O23 -0.00139 -0.00059 -0.00043
O24 -0.06276 0.02184 0.02390
O25 0.00300 -0.00597 0.00188
O26 -0.00099 -0.00564 0.00072
O27 -0.00033 0.00448 0.00323
O28 0.00964 0.00150 -0.00409
O29 -0.00017 -0.00025 0.00015
O30 -0.00055 0.00020 -0.00233
O31 0.00253 -0.00226 0.00264
O32 0.02322 0.00350 0.00259
O33 0.00175 0.00199 -0.00106
O34 0.00007 0.00075 0.00261
O35 -0.00043 0.00123 0.00088
O36 -0.00018 0.00282 0.00165
K1 -0.00259 0.00482 0.00294
V1 0.00334 0.00020 -0.00404
V2 0.01536 -0.00491 -0.00557
V3 -0.01920 0.02919 -0.04219
V4 0.62629 0.00563 -0.00356
V5 -0.01232 -0.00416 0.01708
V6 -0.00119 -0.00172 -0.00028
V7 -0.02738 -0.04895 0.02928
V8 0.00497 -0.00910 0.00416
V9 -0.00910 0.01159 0.00024
V10 -0.03834 0.00772 0.00630
V11 -0.00229 -0.00151 -0.00294
V12 0.00244 0.00168 -0.00819
Ag1 -0.00113 -0.00034 0.00081
Ag2 0.00128 -0.00238 0.00150
Au1 -0.00187 0.00024 0.00091
Au2 -0.01505 -0.03577 -0.03588
Au3 -0.00006 -0.00058 -0.00067
Au4 -0.00119 0.00038 0.00150
Au5 0.00018 -0.00020 -0.00085
Au6 -0.00064 0.00064 -0.00269
Au7 0.00102 0.00102 0.00136
Au8 0.00109 -0.00302 -0.00284
Au9 -0.00060 -0.00087 -0.00250

V4 moved by 0.00692 0.01331 0.00000; energy -190657.415420
O1 0.00035 0.00017 0.00055
O2 0.00166 0.00155 0.00150
O3 -0.00113 -0.00393 -0.00301
O4 0.00238 0.00229 -0.00328
O5 0.01085 -0.00824 -0.00352
O6 -0.00042 0.00057 -0.00035
O7 -0.02250 0.11370 -0.00198
O8 0.00364 -0.00781 -0.00461
O9 -0.00858 -0.01310 0.01041
O10 0.00221 0.01009 0.01118
O11 0.22281 0.06397 0.04475
O12 -0.00062 0.00014 0.00062
O13 -0.00262 -0.00138 0.00508
O14 -0.00128 0.00293 0.00461
O15 -0.00322 0.00637 0.00464
O16 -0.00186 -0.00355 0.00352
O17 -0.01330 0.00264 0.00672
O18 -0.00759 0.00628 -0.00221
O19 0.01013 -0.01359 0.01768
O20 0.00178 -0.00086 0.00075
O21 0.05748 0.05552 -0.09267
O22 -0.00334 -0.01285 -0.00711
O23 0.00280 0.00103 0.00159
O24 0.00551 0.27825 0.25105
O25 -0.00114 0.00569 0.00071
O26 0.01262 -0.00300 0.00523
O27 0.00011 -0.00340 -0.00263
O28 -0.00221 0.00040 0.00136
O29 -0.00005 0.00038 -0.00011
O30 0.00359 -0.00720 0.00295
O31 0.00113 -0.00134 0.00027
O32 -0.02416 0.00195 -0.00286
O33 -0.00202 -0.00238 0.00274
O34 -0.00095 -0.00128 -0.00155
O35 -0.00190 -0.00213 -0.00103
O36 0.00027 -0.00297 -0.00209
K1 -0.00759 0.00538 0.00290
V1 -0.00296 -0.00259 0.00038
V2 -0.00990 0.00672 0.00453
V3 -0.02827 0.02579 -0.04653
V4 -0.27817 -0.61250 -0.15729
V5 0.00927 -0.00169 -0.01398
V6 -0.00012 0.00562 0.00026
V7 0.04242 0.06444 -0.04064
V8 -0.00760 0.01044 -0.00776
V9 -0.00998 -0.00178 -0.00731
V10 0.02552 -0.01425 -0.00569
V11 0.00127 0.00223 0.00007
V12 0.00608 0.00600 -0.00701
Ag1 -0.00049 0.00673 0.00250
Ag2 0.00285 0.00984 0.00089
Au1 0.00078 -0.00018 -0.00013
Au2 0.01294 0.02735 0.02212
Au3 0.00021 -0.00012 -0.00025
Au4 0.00110 -0.00180 -0.00249
Au5 -0.00033 -0.00067 -0.00043
Au6 0.00021 -0.00126 0.00094
Au7 -0.00127 -0.00214 0.00135
Au8 0.00351 0.00478 0.00525
Au9 0.00006 -0.00130 -0.00053

V4 moved by -0.00692 -0.01331 0.00000; energy -190657.415427
O1 0.00038 -0.00056 -0.00005
O2 -0.00164 -0.00049 -0.00088
O3 -0.00064 0.00452 0.00335
O4 -0.00221 -0.00251 0.00247
O5 -0.01221 0.00805 0.00247
O6 -0.00058 0.00066 -0.00111
O7 0.02732 -0.12050 0.00429
O8 -0.00352 0.00765 0.00423
O9 0.00672 0.01127 -0.01067
O10 -0.00238 -0.00957 -0.00952
O11 -0.23300 -0.06461 -0.04822
O12 -0.00010 -0.00079 -0.00161
O13 0.00302 0.00120 -0.00501
O14 0.00031 -0.00374 -0.00510
O15 0.00383 -0.00758 -0.00495
O16 0.00163 0.00183 -0.00266
O17 0.01329 -0.00273 -0.00650
O18 0.00785 -0.00709 0.00303
O19 -0.01107 0.01467 -0.01817
O20 -0.00101 0.00047 -0.00059
O21 -0.05238 -0.05124 0.08354
O22 0.00337 0.01338 0.00715
O23 -0.00212 -0.00089 -0.00181
O24 -0.00900 -0.27021 -0.23691
O25 0.00188 -0.00552 -0.00139
O26 -0.01087 0.00237 -0.00495
O27 0.00021 0.00389 0.00212
O28 0.00362 -0.00025 -0.00050
O29 -0.00037 -0.00017 -0.00004
O30 -0.00329 0.00552 -0.00276
O31 -0.00081 0.00208 -0.00058
O32 0.02420 -0.00181 0.00246
O33 0.00229 0.00299 -0.00232
O34 -0.00018 0.00024 0.00139
O35 0.00283 0.00256 0.00110
O36 -0.00049 0.00392 0.00193
K1 0.00559 -0.00575 -0.00411
V1 0.00307 0.00162 0.00000
V2 0.00935 -0.00628 -0.00355
V3 0.03264 -0.02409 0.04479
V4 0.28324 0.60875 0.15393
V5 -0.00909 0.00228 0.01296
V6 0.00121 -0.00445 0.00046
V7 -0.04304 -0.06551 0.04222
V8 0.00744 -0.01251 0.00784
V9 0.00849 0.00320 0.00684
V10 -0.02621 0.01524 0.00413
V11 -0.00061 -0.00283 0.00105
V12 -0.00481 -0.00613 0.00739
Ag1 0.00041 -0.00607 -0.00162
Ag2 -0.00445 -0.00966 -0.00140
Au1 -0.00079 -0.00026 0.00002
Au2 -0.01318 -0.02692 -0.02122
Au3 -0.00040 -0.00006 0.00015
Au4 -0.00110 0.00127 0.00200
Au5 0.00040 0.00006 0.00044
Au6 -0.00011 0.00151 -0.00062
Au7 0.00178 0.00230 -0.00064
Au8 -0.00405 -0.00392 -0.00451
Au9 -0.00065 0.00115 0.00022

V4 moved by 0.00007 0.00542 0.01399; energy -190657.414067
O1 0.00050 -0.00216 -0.00270
O2 -0.00220 -0.00052 -0.00162
O3 -0.00177 -0.00582 -0.00588
O4 0.00237 0.00141 -0.00480
O5 -0.00050 -0.00096 -0.00142
O6 -0.00366 0.00377 -0.00633
O7 0.00145 0.01869 0.03771
O8 0.00223 -0.00019 -0.00205
O9 -0.00107 -0.00234 -0.00070
O10 -0.00125 0.00477 0.00128
O11 0.09637 0.04333 0.06737
O12 -0.00055 -0.00140 -0.00309
O13 -0.00119 0.00402 0.00735
O14 0.01275 0.00681 -0.00519
O15 -0.00038 0.00659 0.00943
O16 0.00223 0.00156 -0.00246
O17 0.01238 -0.00417 -0.00520
O18 0.00173 -0.00064 0.00400
O19 -0.01056 0.01106 -0.01529
O20 0.00259 -0.00088 -0.00163
O21 -0.04243 -0.00822 0.13472
O22 0.00136 0.01162 0.01210
O23 -0.00275 -0.00130 -0.00262
O24 -0.03284 0.40555 0.47025
O25 -0.00099 0.00408 0.00221
O26 0.00564 -0.00143 0.00792
O27 0.00032 -0.00133 -0.00351
O28 -0.00203 -0.00300 0.00695
O29 0.00272 -0.00116 -0.00254
O30 0.00310 -0.00415 0.00276
O31 -0.00119 0.00179 -0.00407
O32 -0.02128 0.00090 0.00509
O33 0.00387 0.00464 -0.00535
O34 -0.00058 -0.00264 -0.00335
O35 -0.00121 -0.00039 -0.00118
O36 -0.00084 0.00014 -0.00081
K1 -0.01115 0.00940 0.00403
V1 0.00231 -0.00095 0.00834
V2 -0.00639 0.00324 0.00446
V3 0.00624 -0.00947 -0.00065
V4 0.00684 -0.43781 -0.75203
V5 -0.01493 -0.00913 -0.00672
V6 -0.00095 0.00252 0.00948
V7 -0.03366 -0.04958 0.02421
V8 0.00645 -0.00870 0.01103
V9 -0.00484 -0.00235 -0.01244
V10 0.01147 -0.00720 -0.01949
V11 -0.00355 -0.00104 0.00871
V12 0.00279 0.00142 0.00495
Ag1 0.00128 0.00306 -0.00280
Ag2 -0.00176 0.00070 -0.00418
Au1 -0.00008 0.00012 -0.00095
Au2 0.01057 0.01105 0.01301
Au3 0.00014 -0.00020 0.00226
Au4 -0.00043 0.00068 0.00236
Au5 0.00035 0.00015 0.00164
Au6 0.00081 0.00004 0.00249
Au7 -0.00135 0.00127 0.00707
Au8 0.00661 0.00417 0.00414
Au9 0.00089 0.00056 0.00371

V4 moved by -0.00007 -0.00542 -0.01399; energy -190657.414250
O1 0.00023 0.00177 0.00319
O2 0.00223 0.00159 0.00225
O3 -0.00003 0.00628 0.00612
O4 -0.00215 -0.00157 0.00394
O5 -0.00082 0.00072 0.00039
O6 0.00264 -0.00252 0.00483
O7 0.00045 -0.02034 -0.03586
O8 -0.00209 -0.00010 0.00151
O9 -0.00084 0.00039 0.00057
O10 0.00100 -0.00402 0.00048
O11 -0.09734 -0.04235 -0.06662
O12 -0.00018 0.00077 0.00211
O13 0.00151 -0.00416 -0.00710
O14 -0.01331 -0.00729 0.00463
O15 0.00089 -0.00782 -0.00978
O16 -0.00246 -0.00329 0.00334
O17 -0.01249 0.00408 0.00542
O18 -0.00143 -0.00020 -0.00303
O19 0.00970 -0.01006 0.01487
O20 -0.00178 0.00047 0.00178
O21 0.04808 0.01404 -0.14266
O22 -0.00137 -0.01130 -0.01225
O23 0.00345 0.00145 0.00241
O24 0.02993 -0.37222 -0.43773
O25 0.00174 -0.00389 -0.00295
O26 -0.00397 0.00085 -0.00764
O27 0.00001 0.00177 0.00295
O28 0.00342 0.00321 -0.00607
O29 -0.00310 0.00136 0.00236
O30 -0.00280 0.00245 -0.00260
O31 0.00154 -0.00108 0.00376
O32 0.02141 -0.00074 -0.00526
O33 -0.00360 -0.00404 0.00576
O34 -0.00055 0.00158 0.00316
O35 0.00214 0.00083 0.00127
O36 0.00064 0.00080 0.00064
K1 0.00891 -0.00956 -0.00518
V1 -0.00222 -0.00006 -0.00793
V2 0.00565 -0.00274 -0.00334
V3 -0.00224 0.01119 -0.00210
V4 -0.00941 0.39897 0.72558
V5 0.01491 0.00958 0.00523
V6 0.00203 -0.00126 -0.00869
V7 0.03333 0.04921 -0.02245
V8 -0.00665 0.00669 -0.01097
V9 0.00339 0.00374 0.01203
V10 -0.01209 0.00811 0.01778
V11 0.00417 0.00049 -0.00754
V12 -0.00150 -0.00150 -0.00466
Ag1 -0.00133 -0.00240 0.00368
Ag2 0.00020 -0.00037 0.00369
Au1 0.00010 -0.00053 0.00089
Au2 -0.01036 -0.01022 -0.01156
Au3 -0.00033 0.00002 -0.00236
Au4 0.00045 -0.00120 -0.00286
Au5 -0.00027 -0.00075 -0.00163
Au6 -0.00073 0.00021 -0.00218
Au7 0.00182 -0.00109 -0.00622
Au8 -0.00706 -0.00329 -0.00342
Au9 -0.00146 -0.00068 -0.00397

V5 moved by 0.01500 0.00000 0.00001; energy -190657.415422
O1 0.00027 -0.00307 -0.00189
O2 0.00241 0.00124 0.00060
O3 -0.00068 -0.01033 -0.00521
O4 -0.00182 -0.00194 0.00141
O5 -0.01574 0.00114 -0.00057
O6 0.00857 -0.01115 0.01453
O7 -0.00791 0.00344 0.00039
O8 0.00003 0.00038 -0.00040
O9 -0.00753 0.00154 0.00291
O10 -0.00725 0.00247 0.00311
O11 0.00224 -0.00251 0.00626
O12 -0.00350 0.00678 -0.00190
O13 0.06467 -0.03088 -0.03001
O14 0.38925 0.05780 0.08328
O15 -0.00059 -0.00497 -0.00995
O16 0.09103 0.02518 -0.08697
O17 -0.00123 0.00050 -0.00076
O18 0.07008 -0.06544 0.00897
O19 -0.00020 0.00035 -0.00018
O20 -0.01168 0.00147 0.00509
O21 -0.00314 -0.00311 0.00288
O22 -0.00085 -0.00049 -0.00149
O23 0.00102 0.00072 0.00042
O24 -0.00388 -0.00301 0.00786
O25 0.00102 -0.00165 -0.00206
O26 0.00193 -0.00040 0.00009
O27 -0.00056 -0.00138 -0.00328
O28 0.00796 0.01210 -0.00937
O29 0.00596 -0.01103 -0.00968
O30 -0.00182 0.00169 -0.00252
O31 0.00095 -0.00119 0.00242
O32 -0.00973 0.00454 0.00301
O33 0.00459 0.00507 -0.00457
O34 -0.00032 -0.00502 -0.00345
O35 0.00573 0.00463 -0.00032
O36 0.00057 -0.00072 -0.00198
K1 -0.00286 0.00203 -0.00232
V1 -0.00590 0.00941 -0.00458
V2 0.00235 0.00189 0.00376
V3 0.03428 -0.00847 -0.00559
V4 0.01089 0.00464 -0.01750
V5 -0.67639 -0.02557 -0.01115
V6 0.02549 0.05376 -0.03121
V7 0.00238 0.00255 0.00162
V8 -0.00408 -0.00185 0.00383
V9 -0.00484 -0.00206 0.00817
V10 0.02959 -0.02981 0.04515
V11 -0.01455 0.00612 0.00605
V12 0.00491 -0.01433 0.00113
Ag1 -0.00203 0.00287 0.00297
Ag2 0.00047 -0.00432 -0.00353
Au1 0.00064 0.00010 0.00251
Au2 -0.00101 -0.00089 -0.00125
Au3 0.00093 -0.00057 0.00263
Au4 -0.00036 -0.00040 0.00050
Au5 0.00149 -0.00130 -0.00196
Au6 0.00006 0.00079 0.00063
Au7 0.01714 0.03494 0.03547
Au8 -0.00026 -0.00168 -0.00151
Au9 0.00182 -0.00064 -0.00048

V5 moved by -0.01500 0.00000 -0.00001; energy -190657.415561
O1 0.00048 0.00261 0.00233
O2 -0.00236 -0.00016 0.00004
O3 -0.00110 0.01072 0.00542
O4 0.00204 0.00176 -0.00228
O5 0.01436 -0.00110 -0.00033
O6 -0.00945 0.01225 -0.01580
O7 0.00900 -0.00488 0.00028
O8 0.00014 -0.00059 -0.00004
O9 0.00583 -0.00302 -0.00333
O10 0.00695 -0.00213 -0.00162
O11 -0.00046 0.00249 -0.00637
O12 0.00275 -0.00731 0.00087
O13 -0.06350 0.03136 0.03096
O14 -0.36045 -0.05083 -0.07392
O15 0.00114 0.00356 0.00938
O16 -0.09265 -0.02941 0.09367
O17 0.00098 -0.00050 0.00104
O18 -0.07115 0.06945 -0.00953
O19 -0.00058 0.00058 -0.00012
O20 0.01220 -0.00179 -0.00491
O21 0.00443 0.00408 -0.00458
O22 0.00083 0.00060 0.00099
O23 -0.00031 -0.00056 -0.00063
O24 0.00351 0.00260 -0.00687
O25 -0.00026 0.00178 0.00134
O26 -0.00027 -0.00012 0.00014
O27 0.00087 0.00179 0.00269
O28 -0.00643 -0.01176 0.01008
O29 -0.00638 0.01124 0.00947
O30 0.00211 -0.00337 0.00270
O31 -0.00063 0.00192 -0.00273
O32 0.01027 -0.00438 -0.00319
O33 -0.00428 -0.00444 0.00494
O34 -0.00082 0.00391 0.00322
O35 -0.00460 -0.00411 0.00047
O36 -0.00076 0.00160 0.00175
K1 0.00087 -0.00240 0.00106
V1 0.00588 -0.01026 0.00499
V2 -0.00309 -0.00130 -0.00260
V3 -0.02971 0.00989 0.00408
V4 -0.01404 -0.00308 0.01764
V5 0.64804 0.01443 -0.00600
V6 -0.02405 -0.05226 0.03188
V7 -0.00273 -0.00288 0.00038
V8 0.00380 -0.00010 -0.00375
V9 0.00334 0.00352 -0.00848
V10 -0.03020 0.03094 -0.04634
V11 0.01501 -0.00652 -0.00475
V12 -0.00380 0.01384 -0.00060
Ag1 0.00226 -0.00211 -0.00193
Ag2 -0.00234 0.00469 0.00316
Au1 -0.00066 -0.00053 -0.00257
Au2 0.00100 0.00132 0.00225
Au3 -0.00114 0.00042 -0.00272
Au4 0.00039 -0.00015 -0.00103
Au5 -0.00140 0.00066 0.00197
Au6 0.00003 -0.00053 -0.00031
Au7 -0.01622 -0.03452 -0.03426
Au8 -0.00026 0.00250 0.00215
Au9 -0.00244 0.00055 0.00025

V5 moved by 0.00692 0.01331 0.00000; energy -190657.415457
O1 0.00047 -0.00430 -0.00239
O2 0.00276 0.00140 0.00160
O3 -0.00213 -0.01114 -0.00535
O4 -0.00211 -0.00257 0.00228
O5 -0.01812 0.00442 0.00011
O6 0.01025 -0.01367 0.01817
O7 -0.00560 0.00728 -0.00199
O8 0.00063 0.00032 -0.00045
O9 -0.00207 0.00103 0.00177
O10 -0.00362 0.00671 0.00437
O11 -0.00073 0.00339 0.00714
O12 -0.00257 0.00584 0.00020
O13 0.00285 0.22436 0.17810
O14 0.24638 0.07391 0.06516
O15 0.00189 0.00744 0.00840
O16 0.08121 0.06534 -0.10589
O17 0.00206 -0.00067 0.00039
O18 -0.01631 0.10710 -0.00193
O19 -0.00074 0.00067 -0.00045
O20 -0.01465 0.00120 0.00645
O21 -0.00261 -0.00392 0.00395
O22 -0.00012 -0.00564 -0.00462
O23 0.00181 0.00122 0.00110
O24 -0.00262 -0.00064 0.00723
O25 0.00030 0.00068 0.00098
O26 0.00045 -0.00063 0.00036
O27 -0.00036 -0.00114 -0.00251
O28 -0.00577 -0.01142 0.00798
O29 0.00323 -0.00783 -0.00447
O30 0.00108 -0.00230 0.00101
O31 0.00336 -0.00557 0.00302
O32 0.01157 -0.00547 -0.00366
O33 0.00284 0.00309 -0.00304
O34 -0.00071 -0.00456 -0.00268
O35 0.01149 -0.00332 0.00238
O36 -0.00042 0.00049 0.00001
K1 0.00164 0.00821 0.00007
V1 -0.00751 0.01215 -0.00698
V2 0.00029 0.00328 0.00045
V3 0.02317 -0.01632 -0.00495
V4 0.00815 -0.00151 -0.01529
V5 -0.32668 -0.58168 -0.11198
V6 0.03785 0.06574 -0.04234
V7 -0.00010 0.00678 0.00175
V8 -0.00289 -0.00344 0.00072
V9 0.00261 0.00521 -0.00692
V10 -0.03412 0.02307 -0.04081
V11 -0.00993 0.00738 0.00424
V12 -0.00800 -0.00335 -0.00455
Ag1 0.00960 0.00957 0.01451
Ag2 -0.01105 0.00907 0.00727
Au1 0.00028 -0.00054 -0.00099
Au2 -0.00165 -0.00224 -0.00005
Au3 0.00057 -0.00108 0.00123
Au4 -0.00045 -0.00075 -0.00044
Au5 0.00134 -0.00212 -0.00216
Au6 0.00033 0.00013 -0.00011
Au7 0.01406 0.02680 0.02109
Au8 -0.00159 0.00459 0.00288
Au9 0.00073 -0.00007 0.00062

V5 moved by -0.00692 -0.01331 0.00000; energy -190657.415438
O1 0.00029 0.00385 0.00283
O2 -0.00270 -0.00031 -0.00096
O3 0.00040 0.01149 0.00533
O4 0.00230 0.00238 -0.00312
O5 0.01683 -0.00449 -0.00103
O6 -0.01111 0.01477 -0.01944
O7 0.00669 -0.00865 0.00252
O8 -0.00049 -0.00052 0.00002
O9 0.00039 -0.00266 -0.00216
O10 0.00336 -0.00640 -0.00291
O11 0.00236 -0.00342 -0.00721
O12 0.00186 -0.00649 -0.00121
O13 0.00075 -0.23299 -0.18935
O14 -0.23475 -0.07393 -0.06130
O15 -0.00135 -0.00887 -0.00897
O16 -0.08607 -0.07030 0.11524
O17 -0.00233 0.00067 -0.00011
O18 0.01334 -0.10363 0.00104
O19 -0.00002 0.00024 0.00017
O20 0.01515 -0.00154 -0.00623
O21 0.00391 0.00490 -0.00566
O22 0.00015 0.00584 0.00421
O23 -0.00109 -0.00105 -0.00130
O24 0.00224 0.00026 -0.00631
O25 0.00047 -0.00055 -0.00171
O26 0.00120 0.00010 -0.00013
O27 0.00067 0.00156 0.00194
O28 0.00734 0.01182 -0.00729
O29 -0.00359 0.00800 0.00422
O30 -0.00080 0.00062 -0.00084
O31 -0.00304 0.00630 -0.00332
O32 -0.01109 0.00571 0.00349
O33 -0.00254 -0.00245 0.00342
O34 -0.00043 0.00346 0.00247
O35 -0.01062 0.00387 -0.00234
O36 0.00022 0.00038 -0.00024
K1 -0.00363 -0.00851 -0.00133
V1 0.00750 -0.01300 0.00736
V2 -0.00098 -0.00271 0.00068
V3 -0.01877 0.01794 0.00363
V4 -0.01117 0.00296 0.01562
V5 0.31875 0.58849 0.11057
V6 -0.03662 -0.06406 0.04343
V7 -0.00025 -0.00717 0.00020
V8 0.00260 0.00151 -0.00066
V9 -0.00413 -0.00377 0.00663
V10 0.03346 -0.02215 0.03979
V11 0.01042 -0.00783 -0.00300
V12 0.00924 0.00322 0.00504
Ag1 -0.00965 -0.00896 -0.01378
Ag2 0.00939 -0.00881 -0.00774
Au1 -0.00029 0.00011 0.00095
Au2 0.00163 0.00264 0.00107
Au3 -0.00076 0.00091 -0.00134
Au4 0.00047 0.00020 -0.00009
Au5 -0.00124 0.00149 0.00213
Au6 -0.00023 0.00012 0.00043
Au7 -0.01337 -0.02673 -0.02022
Au8 0.00108 -0.00385 -0.00228
Au9 -0.00134 -0.00005 -0.00087

V5 moved by 0.00007 0.00542 0.01399; energy -190657.414864
O1 -0.00065 -0.00051 -0.00058
O2 -0.00366 -0.00095 -0.00221
O3 -0.00084 0.01134 0.01158
O4 0.00427 0.00439 -0.00698
O5 -0.01411 0.00228 0.00626
O6 -0.01130 0.01164 -0.01748
O7 0.00431 -0.00256 0.00538
O8 0.00390 -0.00180 -0.00356
O9 -0.00234 -0.00261 0.00952
O10 0.00012 0.00655 0.01028
O11 0.01375 0.00784 -0.00620
O12 -0.00095 0.00425 0.00132
O13 -0.03904 0.29744 0.32535
O14 0.12533 0.04635 0.07869
O15 -0.00161 0.00363 -0.00009
O16 -0.06484 -0.02234 0.16032
O17 0.00384 -0.00123 -0.00228
O18 0.00602 0.01165 0.03567
O19 -0.00510 0.00479 -0.00759
O20 0.01434 -0.00296 -0.00452
O21 0.00280 0.00258 -0.00375
O22 -0.00012 -0.00785 -0.00763
O23 -0.00268 -0.00162 -0.00263
O24 -0.00174 0.00315 0.00768
O25 0.00077 -0.00069 -0.00307
O26 0.00138 0.00153 -0.00010
O27 0.00023 -0.00245 -0.00440
O28 0.00075 0.00063 -0.00013
O29 0.00337 -0.00104 -0.00359
O30 -0.00113 0.00077 -0.00348
O31 0.00340 -0.00230 0.00245
O32 0.00022 0.00006 -0.00006
O33 0.00343 0.00324 -0.00532
O34 -0.00038 -0.00298 -0.00457
O35 0.00170 0.00245 0.00503
O36 0.00042 -0.00270 -0.00483
K1 -0.00206 0.00064 -0.00488
V1 0.00785 -0.00893 0.01183
V2 -0.00559 -0.00004 0.00997
V3 0.00794 -0.00725 -0.02008
V4 -0.01609 -0.00651 -0.00637
V5 -0.01315 -0.33266 -0.66498
V6 -0.02803 -0.05128 0.02604
V7 -0.00203 0.00253 0.01210
V8 0.00225 -0.00148 0.01119
V9 -0.00033 0.00068 0.00368
V10 0.00658 -0.01038 0.00335
V11 -0.00837 0.00270 0.00658
V12 -0.00183 -0.00408 -0.01088
Ag1 0.01566 0.01396 0.01595
Ag2 -0.01646 0.01482 0.01096
Au1 0.00120 0.00046 0.00342
Au2 -0.00122 0.00228 0.00699
Au3 0.00072 -0.00024 0.00282
Au4 -0.00007 0.00055 0.00190
Au5 -0.00041 0.00087 0.00263
Au6 -0.00001 0.00022 0.00263
Au7 0.01010 0.01201 0.01339
Au8 -0.00045 0.00089 -0.00218
Au9 -0.00006 0.00025 -0.00052

V5 moved by -0.00007 -0.00542 -0.01399; energy -190657.414721
O1 0.00140 0.00006 0.00103
O2 0.00370 0.00203 0.00286
O3 -0.00090 -0.01083 -0.01147
O4 -0.00408 -0.00459 0.00615
O5 0.01280 -0.00240 -0.00732
O6 0.01041 -0.01049 0.01619
O7 -0.00323 0.00120 -0.00495
O8 -0.00381 0.00162 0.00316
O9 0.00066 0.00092 -0.00999
O10 -0.00028 -0.00623 -0.00880
O11 -0.01248 -0.00820 0.00614
O12 0.00024 -0.00493 -0.00227
O13 0.04325 -0.32592 -0.34965
O14 -0.12208 -0.04807 -0.07986
O15 0.00223 -0.00525 -0.00055
O16 0.05947 0.01503 -0.15303
O17 -0.00415 0.00125 0.00257
O18 -0.00648 -0.01255 -0.03598
O19 0.00437 -0.00390 0.00735
O20 -0.01379 0.00264 0.00476
O21 -0.00148 -0.00155 0.00199
O22 0.00015 0.00820 0.00734
O23 0.00340 0.00177 0.00242
O24 0.00147 -0.00359 -0.00700
O25 0.00000 0.00080 0.00233
O26 0.00026 -0.00207 0.00031
O27 0.00009 0.00290 0.00386
O28 0.00088 -0.00012 0.00071
O29 -0.00376 0.00130 0.00350
O30 0.00140 -0.00243 0.00366
O31 -0.00306 0.00303 -0.00273
O32 0.00024 0.00018 -0.00013
O33 -0.00319 -0.00267 0.00577
O34 -0.00077 0.00193 0.00441
O35 -0.00074 -0.00198 -0.00493
O36 -0.00062 0.00360 0.00461
K1 0.00003 -0.00110 0.00364
V1 -0.00784 0.00805 -0.01146
V2 0.00495 0.00056 -0.00890
V3 -0.00364 0.00898 0.01892
V4 0.01322 0.00810 0.00718
V5 0.01112 0.36933 0.68324
V6 0.02921 0.05250 -0.02522
V7 0.00167 -0.00302 -0.01024
V8 -0.00253 -0.00042 -0.01118
V9 -0.00122 0.00071 -0.00388
V10 -0.00694 0.01130 -0.00355
V11 0.00902 -0.00320 -0.00546
V12 0.00298 0.00400 0.01135
Ag1 -0.01596 -0.01355 -0.01533
Ag2 0.01510 -0.01487 -0.01160
Au1 -0.00123 -0.00093 -0.00348
Au2 0.00124 -0.00190 -0.00607
Au3 -0.00090 0.00006 -0.00293
Au4 0.00010 -0.00111 -0.00243
Au5 0.00051 -0.00152 -0.00265
Au6 0.00010 0.00003 -0.00233
Au7 -0.00984 -0.01226 -0.01309
Au8 -0.00005 -0.00007 0.00279
Au9 -0.00060 -0.00039 0.00021

V6 moved by 0.01500 0.00000 0.00001; energy -190657.415974
O1 -0.00171 0.01044 0.00362
O2 -0.00787 -0.00232 -0.00408
O3 0.05780 0.01236 0.01136
O4 0.00710 0.00913 -0.01070
O5 -0.00119 0.00235 -0.00541
O6 0.05749 -0.00841 0.07048
O7 -0.00225 0.00188 -0.00220
O8 0.00182 -0.00047 -0.00020
O9 -0.00986 -0.00443 0.00101
O10 -0.00273 0.00373 -0.00546
O11 -0.00025 -0.00044 0.00085
O12 -0.00675 -0.00553 -0.00543
O13 -0.00023 0.00464 0.00844
O14 -0.00951 -0.00551 -0.00326
O15 0.00050 0.00088 0.00166
O16 0.06025 0.07030 -0.01591
O17 0.00028 -0.00038 0.00003
O18 0.00710 -0.01046 0.00958
O19 0.00332 -0.00334 0.00445
O20 0.36347 -0.03740 -0.03392
O21 0.00067 0.00020 -0.00046
O22 0.00017 0.00163 0.00157
O23 0.00654 0.00952 0.00744
O24 -0.00005 0.00001 0.00120
O25 -0.00033 0.00149 0.00237
O26 0.00086 -0.00059 0.00030
O27 -0.00032 0.00218 0.00131
O28 -0.00124 -0.00243 0.00274
O29 0.00152 -0.00563 0.00072
O30 -0.00107 0.00040 -0.00094
O31 -0.01111 0.00238 -0.00501
O32 0.00163 0.00119 0.00061
O33 -0.00010 -0.00007 -0.00073
O34 -0.00340 -0.00660 0.00206
O35 -0.02873 0.00440 0.00387
O36 -0.00129 0.00472 0.00325
K1 0.00109 0.00477 0.00417
V1 0.02613 -0.04145 0.03371
V2 -0.00471 -0.00702 0.00325
V3 0.01454 -0.00298 0.01258
V4 0.00012 -0.00088 -0.00065
V5 0.02469 0.02936 -0.04250
V6 -0.59274 -0.00728 -0.00246
V7 -0.00271 0.00045 -0.00287
V8 -0.01086 -0.00635 -0.00684
V9 0.00143 -0.00044 -0.00338
V10 -0.00363 0.00319 -0.00887
V11 0.00948 0.01393 -0.00061
V12 0.04267 0.00773 0.00854
Ag1 -0.00163 -0.00018 0.00001
Ag2 0.00060 -0.00038 -0.00117
Au1 0.00033 -0.00079 -0.00058
Au2 -0.00019 0.00016 -0.00042
Au3 0.00214 0.00041 0.00050
Au4 0.00107 0.00063 0.00112
Au5 0.01086 -0.03695 -0.03541
Au6 0.00078 0.00045 -0.00223
Au7 0.00080 0.00302 0.00262
Au8 -0.00152 -0.00480 -0.00339
Au9 0.00073 -0.00446 -0.00030

V6 moved by -0.01500 0.00000 -0.00001; energy -190657.415785
O1 0.00253 -0.01111 -0.00330
O2 0.00812 0.00348 0.00476
O3 -0.06127 -0.00979 -0.00919
O4 -0.00698 -0.00944 0.00999
O5 -0.00052 -0.00235 0.00452
O6 -0.05835 0.00862 -0.06794
O7 0.00341 -0.00335 0.00275
O8 -0.00171 0.00028 -0.00022
O9 0.00812 0.00267 -0.00121
O10 0.00258 -0.00345 0.00707
O11 0.00188 0.00037 -0.00109
O12 0.00613 0.00478 0.00436
O13 0.00065 -0.00503 -0.00854
O14 0.00878 0.00481 0.00296
O15 0.00006 -0.00214 -0.00205
O16 -0.06035 -0.06818 0.01537
O17 -0.00054 0.00038 0.00027
O18 -0.00694 0.00977 -0.00884
O19 -0.00413 0.00430 -0.00479
O20 -0.39432 0.04395 0.04081
O21 0.00071 0.00087 -0.00134
O22 -0.00011 -0.00143 -0.00199
O23 -0.00577 -0.00934 -0.00760
O24 -0.00022 -0.00047 -0.00049
O25 0.00109 -0.00137 -0.00313
O26 0.00072 0.00003 -0.00012
O27 0.00063 -0.00177 -0.00189
O28 0.00268 0.00266 -0.00195
O29 -0.00209 0.00594 -0.00083
O30 0.00137 -0.00210 0.00114
O31 0.01142 -0.00141 0.00458
O32 -0.00097 -0.00100 -0.00080
O33 0.00036 0.00067 0.00115
O34 0.00231 0.00564 -0.00228
O35 0.02893 -0.00365 -0.00349
O36 0.00110 -0.00387 -0.00349
K1 -0.00295 -0.00524 -0.00545
V1 -0.02658 0.04093 -0.03339
V2 0.00406 0.00768 -0.00217
V3 -0.01004 0.00465 -0.01430
V4 -0.00335 0.00243 0.00127
V5 -0.02486 -0.02880 0.04169
V6 0.62836 -0.00426 -0.00890
V7 0.00234 -0.00090 0.00488
V8 0.01077 0.00455 0.00701
V9 -0.00285 0.00195 0.00308
V10 0.00286 -0.00218 0.00749
V11 -0.00873 -0.01485 0.00190
V12 -0.04135 -0.00790 -0.00813
Ag1 0.00159 0.00081 0.00093
Ag2 -0.00226 0.00061 0.00067
Au1 -0.00036 0.00036 0.00049
Au2 0.00021 0.00030 0.00142
Au3 -0.00231 -0.00056 -0.00057
Au4 -0.00106 -0.00120 -0.00166
Au5 -0.01131 0.03678 0.03586
Au6 -0.00067 -0.00017 0.00255
Au7 -0.00032 -0.00287 -0.00190
Au8 0.00082 0.00552 0.00398
Au9 -0.00130 0.00437 0.00008

V6 moved by 0.00692 0.01331 0.00000; energy -190657.415295
O1 0.00180 -0.00139 0.00066
O2 0.00322 0.00062 0.00180
O3 0.03866 0.31756 0.24500
O4 -0.00164 -0.00258 0.00294
O5 0.00001 0.00522 -0.00258
O6 0.01120 0.02948 -0.00782
O7 -0.00116 -0.00017 -0.00009
O8 -0.00041 0.00015 0.00084
O9 -0.00272 0.00197 -0.00284
O10 -0.00031 0.00150 -0.00131
O11 -0.00198 -0.00118 0.00133
O12 -0.00279 0.00336 0.00049
O13 -0.00275 0.01446 0.01864
O14 -0.02234 -0.01129 -0.00708
O15 0.00091 0.00057 0.00217
O16 0.07947 0.19237 -0.03144
O17 -0.00070 0.00020 0.00084
O18 0.01564 -0.02369 0.01904
O19 0.00117 -0.00113 0.00178
O20 0.11298 0.03228 0.00319
O21 0.00061 0.00020 -0.00032
O22 0.00017 0.00183 0.00143
O23 0.00281 0.00286 0.00385
O24 0.00007 -0.00468 -0.00184
O25 0.00009 0.00053 0.00059
O26 0.00012 -0.00069 -0.00056
O27 0.00018 -0.00052 -0.00037
O28 -0.00190 -0.00406 0.00203
O29 -0.00910 -0.00871 0.00398
O30 0.00047 -0.00141 0.00117
O31 -0.00528 0.00237 -0.00242
O32 0.00483 -0.00181 -0.00125
O33 -0.00312 -0.00481 0.00283
O34 -0.00132 -0.00085 0.00255
O35 0.00387 0.00743 0.00152
O36 -0.00007 0.00112 0.00128
K1 0.00790 0.00661 0.00835
V1 -0.01173 0.00927 -0.01246
V2 0.00099 0.00257 -0.00229
V3 0.00569 -0.00502 0.00221
V4 0.00124 0.00394 0.00004
V5 0.05911 0.05471 -0.08620
V6 -0.28730 -0.62973 -0.13947
V7 -0.00034 -0.00049 -0.00192
V8 -0.00261 0.00038 -0.00337
V9 0.00103 0.00152 -0.00254
V10 -0.01136 0.01077 -0.01420
V11 0.01617 0.00849 -0.00628
V12 0.01079 -0.00917 0.00215
Ag1 -0.00170 -0.00218 0.00194
Ag2 0.00109 -0.00192 -0.00149
Au1 -0.00020 -0.00061 -0.00089
Au2 0.00016 -0.00037 -0.00038
Au3 0.00044 0.00031 0.00046
Au4 -0.00004 -0.00097 -0.00073
Au5 -0.00177 -0.00891 -0.00962
Au6 0.00026 -0.00075 -0.00109
Au7 0.00184 0.00821 0.00453
Au8 -0.00846 0.00253 0.00234
Au9 -0.00186 0.00368 0.00090

V6 moved by -0.00692 -0.01331 0.00000; energy -190657.415331
O1 -0.00101 0.00066 -0.00043
O2 -0.00291 0.00052 -0.00106
O3 -0.03811 -0.32936 -0.26293
O4 0.00159 0.00216 -0.00350
O5 -0.00154 -0.00525 0.00156
O6 -0.01114 -0.02840 0.00626
O7 0.00221 -0.00119 0.00055
O8 0.00049 -0.00033 -0.00124
O9 0.00092 -0.00366 0.00238
O10 0.00007 -0.00111 0.00270
O11 0.00359 0.00110 -0.00152
O12 0.00198 -0.00398 -0.00149
O13 0.00304 -0.01471 -0.01842
O14 0.02136 0.01056 0.00680
O15 -0.00034 -0.00181 -0.00250
O16 -0.07175 -0.17744 0.02508
O17 0.00041 -0.00019 -0.00052
O18 -0.01524 0.02265 -0.01791
O19 -0.00192 0.00204 -0.00203
O20 -0.11374 -0.03048 -0.00380
O21 0.00073 0.00083 -0.00142
O22 -0.00011 -0.00159 -0.00180
O23 -0.00197 -0.00253 -0.00391
O24 -0.00038 0.00432 0.00268
O25 0.00066 -0.00037 -0.00129
O26 0.00149 0.00013 0.00078
O27 0.00012 0.00092 -0.00022
O28 0.00332 0.00423 -0.00116
O29 0.00914 0.00921 -0.00441
O30 -0.00014 -0.00033 -0.00091
O31 0.00566 -0.00173 0.00217
O32 -0.00410 0.00195 0.00101
O33 0.00350 0.00549 -0.00252
O34 0.00015 -0.00031 -0.00281
O35 -0.00295 -0.00683 -0.00141
O36 -0.00011 -0.00023 -0.00146
K1 -0.00996 -0.00703 -0.00972
V1 0.01122 -0.00898 0.01234
V2 -0.00154 -0.00181 0.00327
V3 -0.00108 0.00656 -0.00339
V4 -0.00438 -0.00251 0.00045
V5 -0.05787 -0.05301 0.08325
V6 0.27784 0.62287 0.16924
V7 -0.00001 0.00005 0.00381
V8 0.00216 -0.00235 0.00345
V9 -0.00245 0.00000 0.00211
V10 0.01035 -0.00961 0.01254
V11 -0.01599 -0.00887 0.00766
V12 -0.00944 0.00908 -0.00164
Ag1 0.00165 0.00280 -0.00104
Ag2 -0.00270 0.00211 0.00098
Au1 0.00016 0.00017 0.00078
Au2 -0.00013 0.00081 0.00136
Au3 -0.00057 -0.00051 -0.00056
Au4 0.00005 0.00038 0.00016
Au5 0.00206 0.00758 0.00900
Au6 -0.00016 0.00100 0.00138
Au7 -0.00132 -0.00817 -0.00387
Au8 0.00784 -0.00172 -0.00169
Au9 0.00127 -0.00379 -0.00115

V6 moved by 0.00007 0.00542 0.01399; energy -190657.414455
O1 -0.00300 0.01415 0.01094
O2 -0.01485 -0.00540 -0.00625
O3 0.01514 0.37625 0.38562
O4 0.01193 0.01275 -0.01673
O5 -0.01479 0.00961 -0.00416
O6 0.04723 0.00237 0.15312
O7 -0.00178 0.00169 -0.00321
O8 0.00335 -0.00114 -0.00229
O9 -0.00173 -0.00068 0.00228
O10 0.00138 0.00455 0.00749
O11 -0.00155 -0.00099 -0.00224
O12 0.00076 0.00677 0.00859
O13 0.00153 0.00210 -0.00068
O14 0.00198 0.00083 0.00017
O15 0.00020 -0.00271 -0.00387
O16 -0.00247 0.00688 0.03447
O17 0.00224 -0.00093 -0.00212
O18 -0.00121 0.00097 -0.00251
O19 -0.00264 0.00233 -0.00431
O20 -0.08552 0.04173 0.05845
O21 0.00372 0.00415 -0.00580
O22 0.00026 -0.00207 -0.00376
O23 -0.00163 0.00003 -0.00162
O24 0.00070 -0.00635 -0.00548
O25 0.00066 -0.00183 -0.00353
O26 -0.00167 -0.00080 -0.00320
O27 0.00129 0.00040 -0.00021
O28 0.00204 0.00204 -0.00460
O29 -0.00432 0.00095 0.00647
O30 -0.00304 0.00331 -0.00562
O31 0.00430 -0.00205 0.00668
O32 0.00217 -0.00094 -0.00148
O33 -0.00305 -0.00294 0.00341
O34 0.00027 0.00333 0.00247
O35 0.02363 0.00235 0.00692
O36 0.00016 -0.00070 -0.00282
K1 0.01007 0.00669 0.00745
V1 0.04300 -0.05719 0.03871
V2 -0.00798 -0.01006 0.01047
V3 0.01572 -0.01111 -0.00609
V4 -0.00023 0.00193 0.00958
V5 -0.01032 -0.01294 0.01061
V6 -0.00132 -0.39860 -0.69920
V7 -0.00299 -0.00077 0.00907
V8 0.00543 0.00190 0.00296
V9 0.00161 -0.00104 0.00839
V10 -0.00157 0.00198 0.00713
V11 0.00382 -0.00405 -0.01036
V12 -0.01326 -0.00853 -0.01706
Ag1 -0.00067 -0.00035 0.00861
Ag2 -0.00133 0.00046 0.00213
Au1 0.00014 0.00009 0.00240
Au2 0.00001 0.00120 0.00217
Au3 -0.00091 0.00030 -0.00139
Au4 0.00074 0.00135 0.00273
Au5 -0.01013 0.00985 0.01043
Au6 -0.00075 0.00027 0.00255
Au7 0.00105 0.00212 -0.00187
Au8 -0.01055 0.00651 0.00352
Au9 -0.00125 -0.00006 -0.00351

V6 moved by -0.00007 -0.00542 -0.01399; energy -190657.414287
O1 0.00372 -0.01464 -0.01064
O2 0.01498 0.00656 0.00695
O3 -0.01755 -0.40921 -0.41098
O4 -0.01177 -0.01295 0.01593
O5 0.01357 -0.00996 0.00331
O6 -0.04297 -0.00529 -0.14508
O7 0.00292 -0.00311 0.00372
O8 -0.00323 0.00094 0.00187
O9 0.00001 -0.00100 -0.00275
O10 -0.00165 -0.00426 -0.00611
O11 0.00324 0.00094 0.00200
O12 -0.00154 -0.00744 -0.00956
O13 -0.00119 -0.00277 0.00048
O14 -0.00263 -0.00145 -0.00049
O15 0.00035 0.00142 0.00346
O16 0.00318 -0.00849 -0.03472
O17 -0.00251 0.00093 0.00241
O18 0.00127 -0.00148 0.00314
O19 0.00187 -0.00142 0.00403
O20 0.08471 -0.04325 -0.05901
O21 -0.00237 -0.00311 0.00404
O22 -0.00021 0.00227 0.00336
O23 0.00234 0.00017 0.00149
O24 -0.00101 0.00610 0.00635
O25 0.00009 0.00199 0.00283
O26 0.00331 0.00026 0.00344
O27 -0.00097 0.00001 -0.00035
O28 -0.00056 -0.00177 0.00541
O29 0.00396 -0.00072 -0.00664
O30 0.00335 -0.00501 0.00582
O31 -0.00406 0.00277 -0.00706
O32 -0.00153 0.00110 0.00126
O33 0.00326 0.00348 -0.00291
O34 -0.00143 -0.00441 -0.00260
O35 -0.02322 -0.00194 -0.00687
O36 -0.00035 0.00159 0.00262
K1 -0.01232 -0.00726 -0.00884
V1 -0.04267 0.05584 -0.03788
V2 0.00728 0.01064 -0.00937
V3 -0.01146 0.01290 0.00498
V4 -0.00299 -0.00053 -0.00907
V5 0.00995 0.01335 -0.01041
V6 -0.00110 0.43969 0.71696
V7 0.00262 0.00035 -0.00711
V8 -0.00565 -0.00377 -0.00296
V9 -0.00307 0.00250 -0.00877
V10 0.00083 -0.00106 -0.00842
V11 -0.00310 0.00361 0.01148
V12 0.01479 0.00851 0.01769
Ag1 0.00066 0.00100 -0.00784
Ag2 -0.00032 -0.00022 -0.00261
Au1 -0.00017 -0.00052 -0.00249
Au2 0.00002 -0.00075 -0.00118
Au3 0.00077 -0.00051 0.00125
Au4 -0.00072 -0.00194 -0.00329
Au5 0.01028 -0.01085 -0.01091
Au6 0.00083 -0.00002 -0.00223
Au7 -0.00059 -0.00203 0.00259
Au8 0.01009 -0.00580 -0.00291
Au9 0.00066 -0.00004 0.00324

V7 moved by 0.01500 0.00000 0.00001; energy -190657.415392
O1 0.00018 0.00373 0.00297
O2 0.00544 0.01023 0.00828
O3 -0.00059 0.00116 0.00129
O4 0.00017 -0.00042 -0.00163
O5 0.00087 -0.00082 -0.00061
O6 0.00291 -0.00311 0.00378
O7 0.00938 -0.01558 0.01159
O8 0.00334 -0.00564 -0.00036
O9 -0.00309 -0.00341 0.00276
O10 0.00061 0.00200 0.00306
O11 -0.01211 -0.00592 -0.00353
O12 -0.00097 0.00105 0.00218
O13 -0.00085 -0.00008 0.00091
O14 -0.00161 -0.00086 0.00093
O15 -0.00278 0.00251 -0.00683
O16 -0.00036 -0.00149 0.00101
O17 0.39049 -0.07481 -0.06736
O18 -0.00305 0.00195 -0.00198
O19 0.06953 -0.01189 0.06858
O20 0.00109 -0.00063 -0.00014
O21 0.09064 0.08718 -0.02417
O22 0.06407 0.03124 0.02883
O23 -0.00890 -0.00419 -0.00576
O24 -0.00011 0.00481 0.00989
O25 -0.00687 -0.00242 -0.00284
O26 -0.01455 0.00051 -0.00145
O27 -0.00259 -0.00669 0.00120
O28 -0.00629 -0.00201 -0.00222
O29 0.00163 -0.00016 -0.00022
O30 -0.00723 -0.00152 -0.00364
O31 -0.00134 0.00193 -0.00122
O32 0.00288 0.00190 -0.00403
O33 0.00793 0.01199 -0.01092
O34 -0.00102 0.00165 0.00185
O35 0.00043 -0.00003 0.00049
O36 -0.00438 0.01452 0.00444
K1 0.00042 -0.00091 -0.00147
V1 -0.01244 -0.00562 -0.00561
V2 0.00520 0.01513 0.00054
V3 -0.00289 0.00551 -0.01052
V4 0.02555 0.03484 -0.04913
V5 0.00270 -0.00096 -0.00216
V6 -0.00197 0.00173 -0.00311
V7 -0.68011 0.00393 0.02552
V8 0.03459 -0.04715 0.03881
V9 0.03207 0.00695 0.00911
V10 0.00883 -0.00427 0.01563
V11 -0.00407 -0.00926 0.00341
V12 0.00284 -0.00145 -0.00363
Ag1 -0.00218 -0.00296 -0.00131
Ag2 0.00066 0.00433 0.00292
Au1 0.00084 -0.00689 0.00040
Au2 0.00084 0.00385 0.00347
Au3 0.00114 0.00053 -0.00301
Au4 0.01304 -0.03536 -0.03665
Au5 0.00131 0.00065 0.00169
Au6 0.00222 0.00065 0.00054
Au7 -0.00002 0.00003 -0.00085
Au8 -0.00125 0.00060 0.00104
Au9 -0.00022 -0.00056 -0.00075

V7 moved by -0.01500 0.00000 -0.00001; energy -190657.415542
O1 0.00056 -0.00409 -0.00246
O2 -0.00547 -0.00922 -0.00772
O3 -0.00119 -0.00054 -0.00093
O4 0.00004 0.00025 0.00078
O5 -0.00239 0.00073 -0.00042
O6 -0.00386 0.00430 -0.00517
O7 -0.00818 0.01402 -0.01097
O8 -0.00304 0.00538 -0.00013
O9 0.00135 0.00172 -0.00313
O10 -0.00082 -0.00164 -0.00155
O11 0.01354 0.00581 0.00322
O12 0.00025 -0.00168 -0.00313
O13 0.00114 -0.00002 -0.00071
O14 0.00066 0.00012 -0.00130
O15 0.00331 -0.00370 0.00633
O16 0.00007 -0.00030 -0.00007
O17 -0.36107 0.06565 0.05910
O18 0.00330 -0.00275 0.00284
O19 -0.07137 0.01435 -0.07391
O20 -0.00035 0.00024 0.00028
O21 -0.09066 -0.09196 0.02460
O22 -0.06314 -0.03172 -0.02990
O23 0.00942 0.00425 0.00548
O24 -0.00019 -0.00505 -0.00892
O25 0.00753 0.00259 0.00214
O26 0.01641 -0.00115 0.00156
O27 0.00286 0.00699 -0.00171
O28 0.00775 0.00228 0.00282
O29 -0.00202 0.00037 0.00005
O30 0.00754 -0.00036 0.00387
O31 0.00165 -0.00116 0.00090
O32 -0.00204 -0.00181 0.00371
O33 -0.00758 -0.01128 0.01124
O34 -0.00011 -0.00267 -0.00200
O35 0.00059 0.00050 -0.00036
O36 0.00409 -0.01337 -0.00446
K1 -0.00238 0.00050 0.00026
V1 0.01236 0.00452 0.00588
V2 -0.00599 -0.01423 0.00051
V3 0.00732 -0.00389 0.00905
V4 -0.02844 -0.03339 0.04944
V5 -0.00240 0.00152 0.00087
V6 0.00308 -0.00052 0.00375
V7 0.65085 0.01090 -0.01056
V8 -0.03446 0.04488 -0.03882
V9 -0.03347 -0.00534 -0.00935
V10 -0.00977 0.00522 -0.01672
V11 0.00470 0.00859 -0.00226
V12 -0.00169 0.00123 0.00403
Ag1 0.00243 0.00338 0.00207
Ag2 -0.00252 -0.00428 -0.00355
Au1 -0.00088 0.00643 -0.00055
Au2 -0.00082 -0.00339 -0.00245
Au3 -0.00135 -0.00074 0.00290
Au4 -0.01263 0.03446 0.03576
Au5 -0.00122 -0.00124 -0.00166
Au6 -0.00216 -0.00043 -0.00027
Au7 0.00050 0.00010 0.00160
Au8 0.00071 0.00020 -0.00040
Au9 -0.00036 0.00043 0.00048

V7 moved by 0.00692 0.01331 0.00000; energy -190657.415420
O1 0.00054 0.00001 0.00073
O2 0.00186 0.00245 0.00382
O3 -0.00049 0.00123 0.00105
O4 -0.00294 -0.00495 0.00171
O5 0.00169 -0.00219 0.00022
O6 0.00048 -0.00055 0.00038
O7 0.01634 -0.02799 0.01962
O8 -0.00765 -0.01033 0.00240
O9 -0.00401 -0.00474 0.00352
O10 0.00080 0.00266 0.00457
O11 -0.02444 -0.01172 -0.00649
O12 -0.00047 -0.00010 0.00005
O13 -0.00067 -0.00606 -0.00327
O14 -0.00433 -0.00179 0.00102
O15 -0.00034 -0.00086 -0.00189
O16 0.00008 -0.00098 0.00061
O17 0.08939 0.02777 -0.00286
O18 -0.00065 -0.00134 0.00153
O19 0.00843 0.03143 -0.01171
O20 0.00047 -0.00032 0.00059
O21 0.10930 0.20276 -0.03962
O22 0.05934 0.26300 0.21408
O23 0.00276 -0.00003 0.00170
O24 -0.00210 0.01167 0.01778
O25 -0.00248 0.00410 0.00075
O26 0.00169 0.00508 -0.00036
O27 -0.00068 -0.00016 0.00191
O28 -0.00137 0.00434 -0.00159
O29 -0.00038 0.00014 0.00070
O30 -0.00549 0.00052 -0.00178
O31 0.00044 -0.00020 0.00072
O32 0.00468 0.00426 0.00136
O33 -0.00136 -0.00229 0.00326
O34 -0.00056 -0.00148 -0.00043
O35 -0.00052 -0.00002 -0.00017
O36 0.00086 -0.00057 0.00061
K1 0.00069 -0.00200 -0.00147
V1 -0.00209 0.00093 -0.00166
V2 0.01479 0.01036 -0.00558
V3 -0.00704 0.01104 -0.01745
V4 0.05358 0.05860 -0.08541
V5 0.00370 0.00548 -0.00087
V6 -0.00001 0.00053 -0.00152
V7 -0.30340 -0.59630 -0.10547
V8 -0.00980 0.00862 -0.01106
V9 0.01034 -0.00819 0.00106
V10 -0.00074 -0.00450 0.00120
V11 0.00129 0.00228 -0.00161
V12 0.00254 0.00116 -0.00310
Ag1 -0.01316 0.01216 0.00957
Ag2 0.01121 0.01327 0.01093
Au1 -0.00139 0.00337 0.00077
Au2 0.00143 0.00824 0.00666
Au3 0.00022 -0.00087 -0.00144
Au4 -0.00097 -0.00495 -0.00791
Au5 -0.00007 -0.00065 -0.00032
Au6 0.00091 0.00079 0.00136
Au7 0.00057 -0.00023 -0.00067
Au8 -0.00022 -0.00111 0.00062
Au9 -0.00057 -0.00075 -0.00114

V7 moved by -0.00692 -0.01331 0.00000; energy -190657.415353
O1 0.00018 -0.00041 -0.00025
O2 -0.00194 -0.00153 -0.00331
O3 -0.00128 -0.00064 -0.00072
O4 0.00303 0.00469 -0.00241
O5 -0.00326 0.00213 -0.00122
O6 -0.00148 0.00178 -0.00185
O7 -0.01533 0.02677 -0.01933
O8 0.00738 0.00985 -0.00260
O9 0.00232 0.00311 -0.00399
O10 -0.00102 -0.00234 -0.00313
O11 0.02606 0.01161 0.00613
O12 -0.00025 -0.00057 -0.00106
O13 0.00105 0.00584 0.00333
O14 0.00339 0.00105 -0.00143
O15 0.00094 -0.00041 0.00161
O16 -0.00034 -0.00076 0.00026
O17 -0.08943 -0.02957 0.00412
O18 0.00099 0.00048 -0.00062
O19 -0.01016 -0.03052 0.01188
O20 0.00028 -0.00008 -0.00046
O21 -0.11943 -0.22027 0.04691
O22 -0.05944 -0.25113 -0.19793
O23 -0.00229 0.00010 -0.00203
O24 0.00186 -0.01196 -0.01707
O25 0.00333 -0.00398 -0.00143
O26 -0.00004 -0.00570 0.00060
O27 0.00102 0.00072 -0.00236
O28 0.00288 -0.00409 0.00245
O29 0.00000 0.00007 -0.00087
O30 0.00572 -0.00213 0.00191
O31 -0.00015 0.00100 -0.00109
O32 -0.00409 -0.00418 -0.00163
O33 0.00187 0.00312 -0.00308
O34 -0.00056 0.00048 0.00031
O35 0.00151 0.00048 0.00027
O36 -0.00114 0.00174 -0.00060
K1 -0.00269 0.00161 0.00026
V1 0.00235 -0.00186 0.00197
V2 -0.01501 -0.00994 0.00642
V3 0.01164 -0.00955 0.01627
V4 -0.05749 -0.05805 0.08753
V5 -0.00347 -0.00483 -0.00028
V6 0.00111 0.00066 0.00227
V7 0.31615 0.60598 0.07794
V8 0.01005 -0.01158 0.01159
V9 -0.01190 0.00955 -0.00151
V10 -0.00020 0.00556 -0.00285
V11 -0.00074 -0.00306 0.00284
V12 -0.00137 -0.00138 0.00364
Ag1 0.01308 -0.01154 -0.00871
Ag2 -0.01281 -0.01306 -0.01132
Au1 0.00135 -0.00385 -0.00086
Au2 -0.00144 -0.00772 -0.00557
Au3 -0.00042 0.00069 0.00135
Au4 0.00075 0.00507 0.00805
Au5 0.00017 0.00007 0.00036
Au6 -0.00087 -0.00051 -0.00106
Au7 -0.00009 0.00037 0.00144
Au8 -0.00030 0.00195 0.00002
Au9 -0.00001 0.00064 0.00089

V7 moved by 0.00007 0.00542 0.01399; energy -190657.414903
O1 0.00029 -0.00166 -0.00280
O2 -0.00241 -0.00025 -0.00224
O3 -0.00056 -0.00160 -0.00337
O4 -0.00334 -0.00361 0.00305
O5 -0.00180 0.00036 0.00088
O6 -0.00240 0.00219 -0.00510
O7 -0.00047 0.00133 -0.00212
O8 -0.00480 0.00038 0.00672
O9 0.00047 0.00071 -0.00434
O10 -0.00055 -0.00122 -0.00260
O11 0.00234 0.00093 0.00008
O12 -0.00069 -0.00281 -0.00416
O13 0.00028 -0.00834 -0.00775
O14 -0.00446 -0.00176 -0.00265
O15 0.00151 0.00206 0.00569
O16 0.00393 0.00381 -0.00562
O17 -0.11280 0.05330 0.06775
O18 -0.00152 0.00080 -0.00170
O19 0.04571 -0.00145 0.13610
O20 0.00224 -0.00065 -0.00196
O21 -0.01090 0.00277 0.04100
O22 0.04402 0.31434 0.33182
O23 -0.01253 -0.00623 -0.00825
O24 0.00074 0.00296 0.00129
O25 0.00032 0.00670 0.00900
O26 0.01600 0.00297 0.00620
O27 0.00145 0.00535 0.00259
O28 -0.00192 0.00112 0.00402
O29 0.00274 -0.00073 -0.00209
O30 0.00163 -0.00300 0.00791
O31 -0.00377 0.00477 -0.00630
O32 -0.01068 0.00595 -0.00448
O33 0.01187 0.01434 -0.01504
O34 0.00042 -0.00089 -0.00034
O35 -0.00263 -0.00112 -0.00276
O36 -0.00535 0.01432 0.01003
K1 -0.00138 -0.00013 0.00153
V1 0.00685 0.00270 0.00340
V2 0.00395 -0.00375 -0.01199
V3 0.00274 0.00066 0.00480
V4 -0.01006 -0.01147 0.00849
V5 0.00172 0.00320 0.01053
V6 -0.00283 -0.00077 0.00876
V7 0.01198 -0.36749 -0.65768
V8 0.04295 -0.05298 0.04221
V9 -0.00814 -0.00777 -0.01988
V10 0.01245 -0.00830 -0.00566
V11 -0.00655 -0.01060 0.01070
V12 0.00539 -0.00062 0.00901
Ag1 -0.01646 0.02003 0.00996
Ag2 0.01437 0.01446 0.01211
Au1 -0.00102 -0.00052 -0.00290
Au2 0.00055 0.00058 -0.00112
Au3 -0.00082 -0.00016 0.00272
Au4 -0.00947 0.01161 0.01427
Au5 0.00100 0.00080 0.00322
Au6 -0.00026 0.00104 -0.00059
Au7 0.00040 0.00090 0.00202
Au8 0.00051 0.00198 0.00530
Au9 -0.00023 0.00041 0.00237

V7 moved by -0.00007 -0.00542 -0.01399; energy -190657.415014
O1 0.00045 0.00126 0.00327
O2 0.00246 0.00130 0.00283
O3 -0.00121 0.00220 0.00370
O4 0.00359 0.00346 -0.00396
O5 0.00027 -0.00046 -0.00187
O6 0.00141 -0.00096 0.00365
O7 0.00177 -0.00307 0.00286
O8 0.00488 -0.00062 -0.00712
O9 -0.00222 -0.00241 0.00395
O10 0.00035 0.00159 0.00413
O11 -0.00100 -0.00113 -0.00035
O12 -0.00004 0.00214 0.00315
O13 0.00007 0.00800 0.00779
O14 0.00347 0.00100 0.00227
O15 -0.00093 -0.00326 -0.00597
O16 -0.00419 -0.00557 0.00652
O17 0.11584 -0.05241 -0.06657
O18 0.00178 -0.00163 0.00260
O19 -0.05186 0.00697 -0.14443
O20 -0.00149 0.00025 0.00210
O21 0.01164 -0.00127 -0.04187
O22 -0.04027 -0.28640 -0.30976
O23 0.01310 0.00624 0.00795
O24 -0.00099 -0.00296 -0.00025
O25 0.00049 -0.00654 -0.00972
O26 -0.01415 -0.00347 -0.00592
O27 -0.00113 -0.00488 -0.00317
O28 0.00334 -0.00092 -0.00312
O29 -0.00314 0.00095 0.00192
O30 -0.00130 0.00133 -0.00767
O31 0.00406 -0.00399 0.00595
O32 0.01112 -0.00560 0.00412
O33 -0.01150 -0.01365 0.01535
O34 -0.00156 -0.00012 0.00019
O35 0.00358 0.00155 0.00284
O36 0.00514 -0.01326 -0.01004
K1 -0.00059 -0.00030 -0.00277
V1 -0.00684 -0.00374 -0.00297
V2 -0.00467 0.00420 0.01309
V3 0.00164 0.00103 -0.00636
V4 0.00734 0.01314 -0.00915
V5 -0.00141 -0.00249 -0.01172
V6 0.00393 0.00196 -0.00805
V7 -0.01332 0.33206 0.64416
V8 -0.04334 0.05125 -0.04244
V9 0.00652 0.00911 0.01931
V10 -0.01310 0.00922 0.00396
V11 0.00721 0.00993 -0.00952
V12 -0.00415 0.00046 -0.00853
Ag1 0.01617 -0.01909 -0.00901
Ag2 -0.01575 -0.01401 -0.01245
Au1 0.00101 -0.00001 0.00283
Au2 -0.00051 -0.00012 0.00218
Au3 0.00064 -0.00001 -0.00282
Au4 0.00932 -0.01175 -0.01435
Au5 -0.00092 -0.00138 -0.00317
Au6 0.00030 -0.00077 0.00095
Au7 0.00008 -0.00077 -0.00127
Au8 -0.00103 -0.00113 -0.00461
Au9 -0.00035 -0.00053 -0.00263

V8 moved by 0.01500 0.00000 0.00001; energy -190657.415297
O1 -0.00309 0.00702 -0.00132
O2 0.00291 0.00440 -0.00031
O3 -0.00045 -0.00274 -0.00223
O4 -0.00676 -0.00225 0.00358
O5 -0.00126 0.00030 -0.00039
O6 -0.00027 0.00005 0.00008
O7 -0.00205 0.00289 -0.00255
O8 -0.01386 -0.00324 -0.00283
O9 -0.00214 -0.00195 0.00068
O10 -0.00103 -0.00125 -0.00252
O11 0.00381 0.00012 -0.00004
O12 -0.00143 -0.00267 -0.00254
O13 0.00037 -0.00158 -0.00166
O14 0.00071 0.00056 0.00043
O15 -0.00040 0.00313 0.00167
O16 0.00359 0.00345 -0.00365
O17 -0.01233 0.00611 0.00359
O18 0.00123 -0.00092 0.00133
O19 0.10262 -0.08905 0.04376
O20 0.00248 -0.00840 -0.00689
O21 0.00941 0.01363 -0.01383
O22 -0.00146 -0.00784 -0.01153
O23 0.33900 0.11791 0.08181
O24 0.00007 -0.00133 -0.00117
O25 -0.00273 -0.00163 0.00667
O26 0.00313 -0.00145 0.00287
O27 -0.00556 0.00210 0.00153
O28 -0.00081 -0.00046 0.00115
O29 -0.00998 0.00280 0.00467
O30 -0.00573 0.00131 -0.00040
O31 0.00819 -0.01128 0.01149
O32 -0.00166 0.00064 -0.00099
O33 0.08313 0.01546 -0.08102
O34 -0.00273 -0.01455 -0.00584
O35 0.00260 0.00064 -0.00012
O36 0.09116 -0.08656 -0.07468
K1 -0.00080 0.00045 -0.00090
V1 0.00533 -0.01229 -0.00231
V2 0.02445 -0.00206 -0.00368
V3 0.00527 0.00147 0.00329
V4 -0.00659 -0.00508 0.00956
V5 -0.00380 -0.00071 0.00234
V6 -0.01023 0.00349 0.00515
V7 0.03425 -0.02936 0.05830
V8 -0.68471 0.00906 -0.00275
V9 0.00619 0.00118 -0.01120
V10 0.00067 -0.00089 -0.00178
V11 0.03247 0.05385 -0.03318
V12 -0.00395 0.00884 -0.00196
Ag1 -0.00183 0.00186 0.00029
Ag2 0.00064 0.00096 0.00084
Au1 0.00185 -0.01134 -0.00670
Au2 -0.00148 0.00264 0.00208
Au3 0.00353 0.00007 0.00022
Au4 0.00106 -0.00374 -0.00219
Au5 0.01504 0.03258 0.03118
Au6 0.00176 0.00628 -0.00026
Au7 0.00160 -0.00086 -0.00105
Au8 -0.00060 0.00026 0.00163
Au9 0.00116 -0.00010 0.00426

V8 moved by -0.01500 0.00000 -0.00001; energy -190657.415203
O1 0.00392 -0.00762 0.00185
O2 -0.00302 -0.00334 0.00088
O3 -0.00132 0.00336 0.00260
O4 0.00694 0.00199 -0.00441
O5 -0.00035 -0.00036 -0.00056
O6 -0.00072 0.00118 -0.00150
O7 0.00315 -0.00432 0.00307
O8 0.01376 0.00288 0.00225
O9 0.00043 0.00028 -0.00108
O10 0.00082 0.00163 0.00406
O11 -0.00222 -0.00023 -0.00022
O12 0.00071 0.00205 0.00158
O13 0.00000 0.00138 0.00179
O14 -0.00166 -0.00131 -0.00081
O15 0.00105 -0.00416 -0.00184
O16 -0.00391 -0.00526 0.00462
O17 0.01224 -0.00616 -0.00338
O18 -0.00087 0.00001 -0.00037
O19 -0.10052 0.08384 -0.04003
O20 -0.00165 0.00790 0.00691
O21 -0.00819 -0.01273 0.01218
O22 0.00154 0.00824 0.01132
O23 -0.36233 -0.13111 -0.09182
O24 -0.00037 0.00096 0.00197
O25 0.00356 0.00183 -0.00754
O26 -0.00163 0.00085 -0.00269
O27 0.00594 -0.00169 -0.00211
O28 0.00232 0.00076 -0.00040
O29 0.00975 -0.00265 -0.00488
O30 0.00598 -0.00293 0.00046
O31 -0.00801 0.01217 -0.01196
O32 0.00230 -0.00049 0.00077
O33 -0.08080 -0.01272 0.07595
O34 0.00164 0.01375 0.00587
O35 -0.00164 -0.00019 0.00022
O36 -0.09121 0.08939 0.07625
K1 -0.00118 -0.00086 -0.00034
V1 -0.00518 0.01161 0.00279
V2 -0.02509 0.00272 0.00492
V3 -0.00074 0.00007 -0.00473
V4 0.00352 0.00661 -0.00908
V5 0.00407 0.00139 -0.00364
V6 0.01141 -0.00238 -0.00457
V7 -0.03477 0.02884 -0.05649
V8 0.70408 0.00537 0.01299
V9 -0.00759 0.00031 0.01114
V10 -0.00161 0.00181 0.00016
V11 -0.03203 -0.05474 0.03427
V12 0.00518 -0.00914 0.00242
Ag1 0.00178 -0.00122 0.00049
Ag2 -0.00230 -0.00077 -0.00133
Au1 -0.00217 0.01051 0.00633
Au2 0.00142 -0.00213 -0.00104
Au3 -0.00371 -0.00029 -0.00036
Au4 -0.00103 0.00317 0.00169
Au5 -0.01528 -0.03344 -0.03137
Au6 -0.00166 -0.00609 0.00049
Au7 -0.00113 0.00100 0.00181
Au8 0.00010 0.00053 -0.00099
Au9 -0.00173 -0.00009 -0.00456

V8 moved by 0.00692 0.01331 0.00000; energy -190657.415281
O1 -0.00063 0.00507 0.00073
O2 0.00721 -0.00310 0.00221
O3 -0.00062 -0.00262 -0.00172
O4 0.00013 -0.00070 0.00120
O5 0.00011 -0.00015 -0.00140
O6 0.00263 -0.00430 0.00282
O7 0.00103 -0.00198 0.00053
O8 -0.01424 0.00148 -0.00301
O9 -0.00243 -0.00246 0.00169
O10 -0.00069 -0.00053 -0.00164
O11 -0.00179 -0.00224 -0.00102
O12 -0.00156 -0.00411 -0.00330
O13 0.00001 0.00030 -0.00005
O14 0.00070 0.00055 0.00085
O15 0.00106 -0.00606 -0.00256
O16 0.00280 0.00229 -0.00315
O17 0.00906 -0.00501 -0.00209
O18 -0.00099 0.00084 -0.00074
O19 -0.01871 0.09439 -0.02243
O20 0.00108 -0.00763 -0.00409
O21 -0.00585 -0.00974 0.00759
O22 0.00205 0.00672 0.00668
O23 0.28196 0.15394 0.08558
O24 -0.00035 0.00019 0.00150
O25 -0.00317 -0.00010 0.00701
O26 0.00155 0.00182 0.00125
O27 -0.00378 0.00628 0.00299
O28 -0.00142 -0.00324 0.00374
O29 -0.01215 0.00239 0.00605
O30 -0.00266 0.00408 -0.00258
O31 0.00971 -0.01403 0.01469
O32 0.00353 -0.00058 -0.00040
O33 0.06819 0.04839 -0.08907
O34 -0.00412 -0.01558 -0.00531
O35 0.00245 0.00044 0.00056
O36 -0.04534 0.20464 0.14719
K1 -0.00034 0.00015 -0.00150
V1 -0.00882 0.00080 -0.00795
V2 0.01278 -0.01206 -0.00347
V3 0.00262 0.00277 0.00024
V4 0.00332 0.00585 -0.00588
V5 -0.00244 -0.00222 0.00102
V6 -0.00917 0.00579 0.00376
V7 -0.02536 0.01785 -0.03455
V8 -0.30834 -0.61464 -0.09688
V9 0.00394 -0.00607 -0.01100
V10 -0.00136 0.00672 0.00177
V11 0.04299 0.06539 -0.04449
V12 -0.00471 0.01215 -0.00380
Ag1 0.00044 -0.00177 0.00249
Ag2 -0.00122 -0.00081 -0.00077
Au1 -0.00362 0.02418 0.01615
Au2 0.00036 0.00306 0.00250
Au3 0.00314 0.00098 0.00141
Au4 -0.00017 0.00353 0.00120
Au5 0.01705 0.03223 0.02637
Au6 0.00320 0.00940 0.00092
Au7 0.00152 -0.00143 -0.00105
Au8 -0.00103 0.00001 0.00116
Au9 0.00045 -0.00151 0.00205

V8 moved by -0.00692 -0.01331 0.00000; energy -190657.415257
O1 0.00137 -0.00551 -0.00024
O2 -0.00711 0.00410 -0.00158
O3 -0.00116 0.00328 0.00211
O4 0.00007 0.00051 -0.00207
O5 -0.00171 0.00009 0.00043
O6 -0.00364 0.00556 -0.00429
O7 0.00010 0.00053 0.00001
O8 0.01408 -0.00169 0.00247
O9 0.00071 0.00079 -0.00209
O10 0.00049 0.00090 0.00318
O11 0.00336 0.00214 0.00077
O12 0.00085 0.00349 0.00235
O13 0.00036 -0.00048 0.00020
O14 -0.00165 -0.00131 -0.00123
O15 -0.00049 0.00486 0.00228
O16 -0.00315 -0.00414 0.00414
O17 -0.00901 0.00486 0.00230
O18 0.00132 -0.00173 0.00168
O19 0.02037 -0.09561 0.02443
O20 -0.00038 0.00723 0.00427
O21 0.00698 0.01050 -0.00913
O22 -0.00194 -0.00626 -0.00684
O23 -0.30153 -0.16048 -0.09367
O24 0.00004 -0.00056 -0.00068
O25 0.00405 0.00025 -0.00792
O26 -0.00007 -0.00241 -0.00107
O27 0.00417 -0.00584 -0.00355
O28 0.00291 0.00350 -0.00295
O29 0.01193 -0.00224 -0.00628
O30 0.00293 -0.00574 0.00272
O31 -0.00952 0.01493 -0.01515
O32 -0.00284 0.00072 0.00019
O33 -0.06426 -0.04547 0.08236
O34 0.00297 0.01482 0.00549
O35 -0.00149 0.00001 -0.00046
O36 0.03980 -0.19816 -0.14044
K1 -0.00164 -0.00056 0.00026
V1 0.00885 -0.00180 0.00839
V2 -0.01341 0.01258 0.00461
V3 0.00188 -0.00121 -0.00170
V4 -0.00635 -0.00426 0.00626
V5 0.00275 0.00289 -0.00234
V6 0.01048 -0.00468 -0.00315
V7 0.02447 -0.01792 0.03561
V8 0.32818 0.61392 0.10395
V9 -0.00536 0.00766 0.01088
V10 0.00041 -0.00566 -0.00330
V11 -0.04243 -0.06647 0.04526
V12 0.00592 -0.01245 0.00424
Ag1 -0.00047 0.00239 -0.00169
Ag2 -0.00044 0.00099 0.00025
Au1 0.00353 -0.02469 -0.01631
Au2 -0.00036 -0.00258 -0.00147
Au3 -0.00334 -0.00115 -0.00153
Au4 0.00018 -0.00404 -0.00167
Au5 -0.01712 -0.03295 -0.02666
Au6 -0.00313 -0.00923 -0.00064
Au7 -0.00106 0.00158 0.00184
Au8 0.00052 0.00079 -0.00052
Au9 -0.00102 0.00136 -0.00232

V8 moved by 0.00007 0.00542 0.01399; energy -190657.414885
O1 -0.00202 0.00711 0.00383
O2 0.00605 0.00018 0.00742
O3 -0.00052 -0.00084 -0.00289
O4 -0.00062 -0.00414 0.00693
O5 0.00176 -0.00068 -0.00327
O6 0.00377 -0.00319 0.00395
O7 -0.00227 0.00353 -0.00474
O8 -0.01321 -0.00032 0.00301
O9 0.00187 0.00262 -0.00612
O10 -0.00064 -0.00231 -0.00382
O11 0.00027 -0.00035 -0.00133
O12 -0.00194 -0.00122 -0.00098
O13 -0.00034 -0.00299 -0.00491
O14 -0.00363 -0.00162 -0.00290
O15 0.00101 -0.00879 -0.00765
O16 0.00333 0.00260 -0.00550
O17 -0.00527 0.00233 0.00101
O18 -0.00528 0.00492 -0.00713
O19 0.02866 -0.02152 0.05748
O20 0.00217 -0.00088 -0.00378
O21 0.00423 0.00691 -0.00772
O22 -0.00159 -0.00167 -0.00500
O23 0.15527 0.09757 0.09287
O24 0.00034 -0.00179 -0.00311
O25 -0.00081 0.00427 0.00673
O26 0.01001 0.00445 -0.00255
O27 -0.00162 0.00624 0.00826
O28 0.00070 -0.00065 -0.00093
O29 0.01182 -0.00382 -0.00572
O30 0.00390 -0.00132 0.00207
O31 -0.01061 0.01253 -0.01455
O32 0.00486 -0.00121 -0.00291
O33 -0.04982 -0.00016 0.13338
O34 0.00103 0.01073 0.01052
O35 -0.00239 -0.00080 -0.00182
O36 -0.11732 0.30060 0.27884
K1 -0.00116 0.00026 0.00280
V1 -0.00789 -0.00403 -0.01790
V2 0.00461 -0.00648 -0.01639
V3 0.00067 -0.00066 0.00889
V4 -0.00249 -0.00226 0.00943
V5 0.00334 -0.00162 0.01111
V6 -0.00789 0.00193 0.00395
V7 0.01927 -0.01823 0.02966
V8 -0.00341 -0.36729 -0.65757
V9 -0.01189 -0.00910 -0.00289
V10 -0.00085 0.00576 0.01273
V11 -0.03495 -0.05457 0.02984
V12 0.00860 -0.00860 0.00923
Ag1 0.00066 0.00065 0.00768
Ag2 -0.00015 0.00099 0.00234
Au1 -0.00476 0.03453 0.02760
Au2 0.00113 0.00178 0.00115
Au3 0.00228 0.00160 -0.00069
Au4 0.00026 0.00004 -0.00266
Au5 0.01210 0.01488 0.01919
Au6 0.00092 0.00087 -0.00357
Au7 -0.00015 0.00142 0.00254
Au8 -0.00070 0.00136 0.00256
Au9 0.00128 0.00043 0.00400

V8 moved by -0.00007 -0.00542 -0.01399; energy -190657.414993
O1 0.00278 -0.00751 -0.00337
O2 -0.00599 0.00085 -0.00675
O3 -0.00125 0.00147 0.00325
O4 0.00086 0.00395 -0.00775
O5 -0.00332 0.00061 0.00226
O6 -0.00476 0.00443 -0.00542
O7 0.00341 -0.00498 0.00527
O8 0.01313 0.00012 -0.00343
O9 -0.00358 -0.00428 0.00570
O10 0.00043 0.00266 0.00532
O11 0.00130 0.00025 0.00109
O12 0.00123 0.00061 0.00002
O13 0.00070 0.00278 0.00502
O14 0.00267 0.00087 0.00252
O15 -0.00050 0.00749 0.00734
O16 -0.00362 -0.00438 0.00644
O17 0.00528 -0.00245 -0.00077
O18 0.00559 -0.00579 0.00805
O19 -0.02827 0.02155 -0.05662
O20 -0.00143 0.00049 0.00388
O21 -0.00307 -0.00613 0.00619
O22 0.00165 0.00221 0.00484
O23 -0.16149 -0.09866 -0.09299
O24 -0.00065 0.00143 0.00393
O25 0.00155 -0.00408 -0.00740
O26 -0.00825 -0.00490 0.00269
O27 0.00193 -0.00577 -0.00880
O28 0.00079 0.00091 0.00172
O29 -0.01204 0.00394 0.00546
O30 -0.00356 -0.00035 -0.00187
O31 0.01078 -0.01164 0.01405
O32 -0.00414 0.00135 0.00268
O33 0.05483 0.00541 -0.13941
O34 -0.00218 -0.01160 -0.01045
O35 0.00335 0.00126 0.00193
O36 0.10625 -0.27612 -0.26283
K1 -0.00082 -0.00067 -0.00402
V1 0.00793 0.00304 0.01828
V2 -0.00531 0.00692 0.01738
V3 0.00381 0.00224 -0.01029
V4 -0.00056 0.00385 -0.00905
V5 -0.00305 0.00229 -0.01236
V6 0.00907 -0.00079 -0.00326
V7 -0.02013 0.01790 -0.02880
V8 0.01510 0.33838 0.64708
V9 0.01025 0.01039 0.00245
V10 -0.00010 -0.00462 -0.01415
V11 0.03562 0.05391 -0.02874
V12 -0.00737 0.00829 -0.00875
Ag1 -0.00069 -0.00001 -0.00676
Ag2 -0.00149 -0.00080 -0.00285
Au1 0.00500 -0.03440 -0.02762
Au2 -0.00112 -0.00130 -0.00015
Au3 -0.00245 -0.00177 0.00061
Au4 -0.00024 -0.00058 0.00217
Au5 -0.01193 -0.01525 -0.01889
Au6 -0.00084 -0.00065 0.00386
Au7 0.00061 -0.00126 -0.00174
Au8 0.00020 -0.00057 -0.00192
Au9 -0.00188 -0.00056 -0.00428

V9 moved by 0.01500 0.00000 0.00001; energy -190657.414805
O1 0.00083 -0.00107 -0.00049
O2 0.00189 0.00037 0.00044
O3 -0.00168 -0.00044 -0.00150
O4 0.00711 0.00861 -0.01014
O5 0.00441 -0.00721 -0.00615
O6 -0.00194 0.00222 -0.00275
O7 -0.00044 0.00157 0.00035
O8 -0.00886 0.00419 0.00245
O9 0.00228 0.00194 -0.00164
O10 -0.00054 -0.00296 -0.00185
O11 0.00267 0.00689 -0.00080
O12 -0.00005 -0.00035 -0.00063
O13 0.00169 -0.00016 0.00029
O14 0.00088 0.00002 -0.00017
O15 -0.00028 -0.01027 -0.00584
O16 -0.00097 -0.00194 0.00129
O17 -0.01963 -0.00334 -0.00307
O18 0.00754 -0.00950 0.00906
O19 -0.00690 0.00140 0.00023
O20 0.00000 0.00003 0.00012
O21 -0.00800 0.00002 0.00204
O22 -0.00865 0.00226 0.00160
O23 0.00133 -0.00010 0.00327
O24 -0.00358 0.00650 -0.00076
O25 0.06740 -0.05443 -0.05163
O26 0.47399 0.11829 0.17034
O27 -0.00069 -0.00410 -0.00832
O28 0.08278 0.02073 -0.07436
O29 -0.00190 0.00069 -0.00025
O30 0.07099 -0.07359 0.01927
O31 0.00155 -0.00077 0.00072
O32 -0.00706 0.00133 0.00318
O33 -0.00224 -0.00192 0.00275
O34 -0.00220 0.00030 0.00037
O35 0.00147 0.00088 0.00078
O36 -0.00252 -0.00164 0.00568
K1 -0.00534 -0.00217 0.00898
V1 -0.00399 -0.00336 0.00689
V2 0.02469 -0.02538 0.04326
V3 -0.00456 0.00471 0.00424
V4 0.00681 -0.01421 0.00158
V5 -0.00397 0.00628 -0.00237
V6 0.00269 0.00145 0.00256
V7 0.03253 -0.00475 -0.00540
V8 0.00672 0.00070 -0.01273
V9 -0.75798 -0.02439 -0.07897
V10 0.02095 0.04591 -0.02308
V11 0.00204 0.00038 -0.00109
V12 -0.00242 0.00019 0.00145
Ag1 0.01928 0.01695 0.00916
Ag2 0.00522 -0.00585 -0.00589
Au1 0.00075 0.00355 0.00118
Au2 0.00000 -0.00331 -0.00170
Au3 -0.00021 0.00060 0.00100
Au4 -0.00082 0.00286 0.00233
Au5 -0.00045 -0.00086 -0.00115
Au6 0.00688 -0.00445 -0.00411
Au7 0.00027 0.00021 0.00077
Au8 0.00062 -0.00003 -0.00085
Au9 -0.00039 0.00046 0.00006

V9 moved by -0.01500 0.00000 -0.00001; energy -190657.414975
O1 -0.00007 0.00065 0.00095
O2 -0.00184 0.00074 0.00023
O3 -0.00011 0.00102 0.00179
O4 -0.00678 -0.00867 0.00915
O5 -0.00592 0.00708 0.00511
O6 0.00093 -0.00097 0.00126
O7 0.00150 -0.00292 0.00011
O8 0.00885 -0.00438 -0.00280
O9 -0.00396 -0.00357 0.00118
O10 0.00032 0.00326 0.00329
O11 -0.00093 -0.00685 0.00064
O12 -0.00067 -0.00033 -0.00039
O13 -0.00132 -0.00010 -0.00022
O14 -0.00184 -0.00077 -0.00024
O15 0.00082 0.00886 0.00534
O16 0.00071 0.00020 -0.00042
O17 0.01979 0.00355 0.00361
O18 -0.00715 0.00857 -0.00808
O19 0.00620 -0.00062 -0.00027
O20 0.00077 -0.00043 -0.00001
O21 0.00935 0.00119 -0.00389
O22 0.00856 -0.00200 -0.00192
O23 -0.00047 0.00034 -0.00345
O24 0.00323 -0.00673 0.00154
O25 -0.06668 0.05347 0.05003
O26 -0.44056 -0.10704 -0.15349
O27 0.00097 0.00440 0.00761
O28 -0.08293 -0.02212 0.08016
O29 0.00151 -0.00047 0.00007
O30 -0.07187 0.07626 -0.02045
O31 -0.00128 0.00157 -0.00111
O32 0.00764 -0.00115 -0.00342
O33 0.00241 0.00241 -0.00221
O34 0.00101 -0.00144 -0.00065
O35 -0.00050 -0.00042 -0.00069
O36 0.00225 0.00251 -0.00574
K1 0.00331 0.00176 -0.01008
V1 0.00394 0.00233 -0.00639
V2 -0.02520 0.02598 -0.04199
V3 0.00902 -0.00311 -0.00551
V4 -0.01000 0.01534 -0.00095
V5 0.00421 -0.00556 0.00122
V6 -0.00159 -0.00025 -0.00178
V7 -0.03302 0.00425 0.00718
V8 -0.00707 -0.00259 0.01237
V9 0.72685 0.01151 0.05819
V10 -0.02175 -0.04476 0.02171
V11 -0.00130 -0.00084 0.00233
V12 0.00360 -0.00038 -0.00089
Ag1 -0.01916 -0.01606 -0.00818
Ag2 -0.00680 0.00610 0.00540
Au1 -0.00078 -0.00396 -0.00122
Au2 0.00002 0.00374 0.00263
Au3 0.00004 -0.00076 -0.00107
Au4 0.00095 -0.00350 -0.00295
Au5 0.00050 0.00025 0.00117
Au6 -0.00662 0.00520 0.00496
Au7 0.00021 -0.00007 0.00001
Au8 -0.00112 0.00083 0.00152
Au9 -0.00019 -0.00059 -0.00031

V9 moved by 0.00692 0.01331 0.00000; energy -190657.415331
O1 -0.00007 0.00050 0.00170
O2 -0.00261 -0.00197 -0.00071
O3 -0.00138 0.00023 -0.00047
O4 -0.00916 -0.01226 0.01125
O5 0.00216 -0.00601 -0.00496
O6 0.00084 -0.00116 0.00134
O7 0.00264 -0.00542 0.00138
O8 0.01142 -0.00602 -0.00303
O9 0.00108 0.00097 -0.00237
O10 -0.00057 -0.00259 -0.00117
O11 0.00999 -0.00450 0.00233
O12 -0.00040 0.00014 -0.00013
O13 0.00113 -0.00124 -0.00042
O14 0.00084 -0.00025 0.00053
O15 -0.00194 -0.01127 -0.00482
O16 -0.00125 -0.00257 0.00191
O17 -0.01973 0.00221 -0.00237
O18 0.00802 -0.01112 0.01083
O19 -0.00432 0.00371 -0.00141
O20 0.00086 -0.00024 -0.00038
O21 -0.00194 0.00216 -0.00048
O22 -0.00411 0.00656 0.00345
O23 0.00347 0.00364 0.00090
O24 -0.00258 0.00464 0.00048
O25 -0.01967 0.19689 0.16853
O26 0.32441 0.13839 0.13598
O27 0.00192 0.00806 0.00801
O28 0.06713 0.05326 -0.07826
O29 0.00222 -0.00044 0.00013
O30 -0.01530 0.11514 -0.00679
O31 -0.00041 0.00124 -0.00106
O32 -0.00852 0.00096 0.00391
O33 -0.00215 -0.00273 0.00362
O34 -0.00108 -0.00370 -0.00190
O35 0.00174 0.00099 0.00104
O36 -0.00486 0.00128 0.00699
K1 -0.00420 -0.00437 0.00505
V1 0.00622 0.00539 -0.00876
V2 -0.03061 0.02380 -0.04363
V3 -0.00308 0.00697 0.00416
V4 -0.00717 -0.00361 -0.00290
V5 -0.00424 0.00887 -0.00367
V6 0.00050 0.00229 -0.00082
V7 0.02025 -0.01395 -0.00542
V8 0.00346 -0.00732 -0.01242
V9 -0.36550 -0.58187 -0.19072
V10 0.03054 0.05245 -0.03299
V11 0.00001 0.00437 0.00179
V12 -0.00154 -0.00234 0.00061
Ag1 0.01594 0.01301 0.00735
Ag2 -0.00265 -0.00344 0.00390
Au1 0.00249 0.00643 0.00256
Au2 -0.00019 0.00513 0.00220
Au3 0.00026 -0.00102 -0.00017
Au4 0.00173 0.00279 0.00275
Au5 -0.00070 -0.00105 0.00016
Au6 0.00051 0.02052 0.01835
Au7 0.00004 0.00014 0.00015
Au8 0.00021 -0.00062 -0.00068
Au9 -0.00011 -0.00008 -0.00042

V9 moved by -0.00692 -0.01331 0.00000; energy -190657.415352
O1 0.00082 -0.00092 -0.00125
O2 0.00269 0.00307 0.00138
O3 -0.00041 0.00037 0.00080
O4 0.00956 0.01229 -0.01228
O5 -0.00370 0.00590 0.00392
O6 -0.00185 0.00241 -0.00282
O7 -0.00156 0.00404 -0.00092
O8 -0.01154 0.00594 0.00267
O9 -0.00276 -0.00259 0.00193
O10 0.00035 0.00290 0.00263
O11 -0.00853 0.00454 -0.00261
O12 -0.00032 -0.00081 -0.00089
O13 -0.00076 0.00100 0.00049
O14 -0.00180 -0.00050 -0.00093
O15 0.00256 0.00985 0.00413
O16 0.00098 0.00080 -0.00101
O17 0.01997 -0.00222 0.00280
O18 -0.00762 0.01017 -0.00984
O19 0.00359 -0.00283 0.00119
O20 -0.00012 -0.00015 0.00052
O21 0.00334 -0.00108 -0.00131
O22 0.00408 -0.00638 -0.00386
O23 -0.00268 -0.00347 -0.00110
O24 0.00228 -0.00503 0.00027
O25 0.02422 -0.20251 -0.17843
O26 -0.30594 -0.13679 -0.12687
O27 -0.00163 -0.00783 -0.00875
O28 -0.06915 -0.05478 0.08511
O29 -0.00264 0.00067 -0.00030
O30 0.01196 -0.11201 0.00491
O31 0.00072 -0.00047 0.00072
O32 0.00908 -0.00081 -0.00413
O33 0.00234 0.00326 -0.00311
O34 -0.00006 0.00263 0.00167
O35 -0.00076 -0.00052 -0.00094
O36 0.00453 -0.00037 -0.00703
K1 0.00219 0.00394 -0.00627
V1 -0.00629 -0.00644 0.00929
V2 0.03012 -0.02344 0.04527
V3 0.00754 -0.00537 -0.00542
V4 0.00407 0.00512 0.00351
V5 0.00448 -0.00815 0.00248
V6 0.00064 -0.00111 0.00156
V7 -0.02087 0.01360 0.00741
V8 -0.00369 0.00530 0.01222
V9 0.35014 0.58371 0.18595
V10 -0.03147 -0.05092 0.03201
V11 0.00072 -0.00494 -0.00064
V12 0.00270 0.00216 -0.00008
Ag1 -0.01584 -0.01231 -0.00642
Ag2 0.00113 0.00359 -0.00447
Au1 -0.00252 -0.00685 -0.00262
Au2 0.00022 -0.00477 -0.00129
Au3 -0.00044 0.00087 0.00010
Au4 -0.00169 -0.00339 -0.00336
Au5 0.00076 0.00043 -0.00014
Au6 -0.00041 -0.02020 -0.01795
Au7 0.00044 -0.00001 0.00062
Au8 -0.00071 0.00142 0.00133
Au9 -0.00047 -0.00004 0.00016

V9 moved by 0.00007 0.00542 0.01399; energy -190657.414557
O1 0.00070 -0.00154 -0.00235
O2 -0.00222 -0.00073 -0.00122
O3 -0.00141 -0.00259 -0.00396
O4 0.00022 0.00070 -0.00216
O5 0.00279 -0.00477 -0.00468
O6 -0.00209 0.00253 -0.00463
O7 0.00328 -0.00368 0.00248
O8 -0.00075 -0.00014 0.00001
O9 0.00169 -0.00035 -0.00677
O10 -0.00012 -0.00163 -0.00318
O11 0.00535 0.00133 0.00685
O12 -0.00079 -0.00246 -0.00398
O13 -0.00006 0.00082 0.00187
O14 -0.00299 -0.00152 -0.00219
O15 0.00059 0.00967 0.01175
O16 0.00275 0.00309 -0.00433
O17 -0.01805 0.00076 0.00526
O18 -0.01060 0.01137 -0.01174
O19 0.00275 -0.00060 0.00407
O20 0.00278 -0.00097 -0.00260
O21 -0.00275 -0.00190 0.00582
O22 -0.00115 0.00682 0.00882
O23 0.00857 0.00476 -0.00465
O24 -0.00170 0.00677 0.00338
O25 -0.06951 0.28453 0.30927
O26 0.19877 0.09223 0.14313
O27 -0.00150 0.00347 -0.00097
O28 -0.04068 0.00428 0.12486
O29 0.00447 -0.00118 -0.00212
O30 0.00923 0.00783 0.04160
O31 -0.00445 0.00518 -0.00780
O32 0.01080 -0.00235 -0.00496
O33 0.00021 -0.00006 -0.00038
O34 -0.00077 -0.00589 -0.00655
O35 -0.00185 -0.00069 -0.00200
O36 -0.00140 0.00451 0.00525
K1 0.00400 -0.00085 0.01566
V1 0.00137 0.00019 0.00551
V2 0.00783 -0.01147 0.00670
V3 -0.00366 0.00635 0.00465
V4 -0.00583 -0.00553 -0.01068
V5 0.00684 -0.00839 0.00652
V6 -0.00284 0.00025 0.00842
V7 0.01070 -0.00807 -0.01883
V8 -0.01020 -0.00978 -0.00292
V9 -0.07968 -0.38347 -0.69032
V10 -0.02690 -0.05330 0.01794
V11 -0.00024 0.00409 0.01249
V12 0.00359 -0.00134 0.01044
Ag1 0.01102 0.00899 0.00396
Ag2 -0.00582 0.00607 -0.00092
Au1 0.00067 0.00044 -0.00312
Au2 -0.00040 0.00211 -0.00249
Au3 0.00122 0.00034 0.00380
Au4 0.00325 0.00201 0.00154
Au5 -0.00013 0.00094 0.00374
Au6 -0.00379 0.02998 0.03016
Au7 -0.00029 0.00116 0.00170
Au8 -0.00058 0.00131 0.00262
Au9 -0.00020 0.00034 0.00224

V9 moved by -0.00007 -0.00542 -0.01399; energy -190657.414425
O1 0.00006 0.00110 0.00279
O2 0.00229 0.00182 0.00186
O3 -0.00038 0.00319 0.00429
O4 0.00022 -0.00061 0.00102
O5 -0.00434 0.00464 0.00366
O6 0.00106 -0.00126 0.00312
O7 -0.00216 0.00225 -0.00195
O8 0.00061 0.00005 -0.00039
O9 -0.00338 -0.00133 0.00631
O10 -0.00009 0.00196 0.00467
O11 -0.00375 -0.00139 -0.00711
O12 0.00007 0.00181 0.00298
O13 0.00043 -0.00108 -0.00180
O14 0.00205 0.00077 0.00181
O15 0.00001 -0.01105 -0.01238
O16 -0.00305 -0.00488 0.00527
O17 0.01821 -0.00077 -0.00498
O18 0.01105 -0.01236 0.01281
O19 -0.00353 0.00152 -0.00439
O20 -0.00207 0.00060 0.00277
O21 0.00416 0.00296 -0.00766
O22 0.00120 -0.00664 -0.00922
O23 -0.00815 -0.00476 0.00458
O24 0.00139 -0.00717 -0.00257
O25 0.07740 -0.31047 -0.33238
O26 -0.18817 -0.09212 -0.14224
O27 0.00189 -0.00341 0.00021
O28 0.03767 -0.00800 -0.11791
O29 -0.00488 0.00139 0.00195
O30 -0.00962 -0.00947 -0.04255
O31 0.00475 -0.00440 0.00743
O32 -0.01028 0.00255 0.00481
O33 -0.00004 0.00055 0.00089
O34 -0.00033 0.00475 0.00622
O35 0.00283 0.00116 0.00210
O36 0.00125 -0.00369 -0.00555
K1 -0.00586 0.00039 -0.01657
V1 -0.00144 -0.00128 -0.00490
V2 -0.00806 0.01197 -0.00433
V3 0.00813 -0.00468 -0.00601
V4 0.00265 0.00707 0.01126
V5 -0.00662 0.00915 -0.00777
V6 0.00404 0.00093 -0.00768
V7 -0.01127 0.00776 0.02094
V8 0.01024 0.00814 0.00305
V9 0.06669 0.41541 0.70588
V10 0.02597 0.05448 -0.01925
V11 0.00096 -0.00467 -0.01137
V12 -0.00244 0.00113 -0.00990
Ag1 -0.01115 -0.00848 -0.00320
Ag2 0.00432 -0.00590 0.00027
Au1 -0.00070 -0.00087 0.00304
Au2 0.00043 -0.00168 0.00343
Au3 -0.00143 -0.00052 -0.00393
Au4 -0.00320 -0.00262 -0.00211
Au5 0.00019 -0.00160 -0.00373
Au6 0.00368 -0.03036 -0.03012
Au7 0.00076 -0.00102 -0.00094
Au8 0.00009 -0.00052 -0.00201
Au9 -0.00038 -0.00046 -0.00252

V10 moved by 0.01500 0.00000 0.00001; energy -190657.415585
O1 -0.00045 0.00162 0.00331
O2 -0.00002 0.00031 0.00073
O3 -0.00347 0.00286 0.00224
O4 -0.00226 -0.00267 0.00277
O5 0.00311 -0.00500 -0.00105
O6 -0.00229 0.00209 -0.00222
O7 -0.00822 -0.00088 -0.00253
O8 0.00105 0.00078 0.00038
O9 0.00066 0.00027 -0.00310
O10 -0.00330 -0.00689 0.00267
O11 -0.02255 0.00309 0.00254
O12 0.00038 0.00412 0.00294
O13 -0.00194 0.01220 0.00711
O14 -0.00984 -0.00227 -0.00502
O15 0.04597 0.02524 0.02750
O16 0.00783 0.01277 -0.01174
O17 0.00091 0.00172 -0.00464
O18 0.09063 -0.02030 0.09333
O19 -0.00276 0.00243 -0.00297
O20 0.00272 -0.00051 0.00024
O21 -0.00786 -0.00148 -0.00168
O22 -0.00295 0.00461 -0.00499
O23 0.00000 -0.00030 0.00075
O24 -0.00782 -0.00371 -0.00308
O25 -0.00068 0.00396 0.00772
O26 -0.00637 -0.00425 -0.00193
O27 0.00052 0.00178 0.00148
O28 0.07262 0.07643 -0.01692
O29 0.00086 -0.00066 -0.00092
O30 0.00670 -0.00995 0.01000
O31 0.00541 -0.00481 0.00427
O32 0.37488 -0.04804 -0.06795
O33 0.00053 0.00047 0.00001
O34 -0.00023 -0.00013 0.00097
O35 0.00740 0.01202 0.01018
O36 -0.00130 0.00105 0.00057
K1 0.00571 0.00839 0.00623
V1 0.00305 -0.00210 -0.00343
V2 -0.00312 0.00290 -0.00770
V3 0.00774 0.01395 -0.00011
V4 0.03625 0.01007 0.00892
V5 0.02988 -0.05315 0.02730
V6 -0.00266 -0.00989 0.00318
V7 0.00914 -0.00523 0.01640
V8 0.00097 -0.00249 0.00026
V9 0.02045 0.02456 -0.03768
V10 -0.64435 -0.00040 -0.01594
V11 -0.00339 0.00085 -0.00275
V12 -0.01681 -0.00587 -0.00488
Ag1 0.00064 -0.00024 0.00039
Ag2 -0.00321 -0.00229 0.00171
Au1 0.00357 0.00175 0.00257
Au2 -0.00057 -0.00327 -0.00280
Au3 -0.00003 -0.00055 -0.00070
Au4 -0.00038 0.00029 0.00104
Au5 -0.00051 -0.00006 -0.00094
Au6 0.00029 -0.00050 -0.00187
Au7 0.00136 0.00076 0.00194
Au8 0.01795 -0.03576 -0.03841
Au9 0.00016 0.00027 -0.00367

V10 moved by -0.01500 0.00000 -0.00001; energy -190657.415449
O1 0.00121 -0.00208 -0.00289
O2 0.00000 0.00074 -0.00013
O3 0.00169 -0.00232 -0.00196
O4 0.00250 0.00252 -0.00367
O5 -0.00485 0.00502 0.00015
O6 0.00131 -0.00086 0.00076
O7 0.00931 -0.00026 0.00293
O8 -0.00095 -0.00094 -0.00075
O9 -0.00237 -0.00194 0.00270
O10 0.00315 0.00738 -0.00123
O11 0.02371 -0.00290 -0.00251
O12 -0.00110 -0.00483 -0.00399
O13 0.00236 -0.01262 -0.00717
O14 0.00908 0.00159 0.00468
O15 -0.04534 -0.02586 -0.02698
O16 -0.00822 -0.01471 0.01280
O17 -0.00133 -0.00166 0.00502
O18 -0.08831 0.01702 -0.08617
O19 0.00208 -0.00159 0.00280
O20 -0.00201 0.00013 -0.00010
O21 0.00918 0.00234 0.00020
O22 0.00305 -0.00447 0.00470
O23 0.00067 0.00043 -0.00098
O24 0.00777 0.00337 0.00392
O25 0.00149 -0.00396 -0.00862
O26 0.00814 0.00371 0.00222
O27 -0.00021 -0.00136 -0.00204
O28 -0.07076 -0.07189 0.01672
O29 -0.00126 0.00088 0.00076
O30 -0.00652 0.00842 -0.00999
O31 -0.00517 0.00562 -0.00468
O32 -0.40516 0.05616 0.07729
O33 -0.00024 0.00016 0.00039
O34 -0.00091 -0.00093 -0.00118
O35 -0.00638 -0.01158 -0.01010
O36 0.00124 -0.00027 -0.00093
K1 -0.00763 -0.00864 -0.00738
V1 -0.00298 0.00117 0.00394
V2 0.00253 -0.00241 0.00890
V3 -0.00313 -0.01277 -0.00120
V4 -0.03959 -0.00882 -0.00864
V5 -0.02994 0.05411 -0.02850
V6 0.00383 0.01122 -0.00246
V7 -0.00946 0.00503 -0.01489
V8 -0.00130 0.00069 -0.00017
V9 -0.02227 -0.02309 0.03772
V10 0.67339 -0.01041 -0.00267
V11 0.00409 -0.00144 0.00399
V12 0.01823 0.00583 0.00552
Ag1 -0.00074 0.00096 0.00043
Ag2 0.00162 0.00242 -0.00220
Au1 -0.00399 -0.00178 -0.00210
Au2 0.00049 0.00363 0.00369
Au3 -0.00016 0.00037 0.00061
Au4 0.00044 -0.00086 -0.00156
Au5 0.00059 -0.00055 0.00096
Au6 -0.00022 0.00077 0.00222
Au7 -0.00090 -0.00064 -0.00118
Au8 -0.01906 0.03705 0.03960
Au9 -0.00071 -0.00034 0.00341

V10 moved by 0.00692 0.01331 0.00000; energy -190657.415366
O1 0.00004 0.00021 0.00087
O2 -0.00105 0.00035 -0.00026
O3 -0.00139 -0.00225 -0.00180
O4 -0.00298 -0.00402 0.00339
O5 -0.00680 -0.00702 0.00245
O6 -0.00038 0.00020 -0.00012
O7 -0.00514 -0.00004 -0.00142
O8 0.00430 -0.00200 -0.00113
O9 -0.00303 -0.00590 -0.00108
O10 -0.00193 -0.00118 0.00333
O11 0.00046 0.00534 -0.00018
O12 0.00007 -0.00036 -0.00042
O13 0.00194 -0.00122 0.00077
O14 0.00192 -0.00062 0.00111
O15 0.04775 0.25047 0.21397
O16 -0.00152 -0.00414 0.00385
O17 0.00224 0.00499 0.00115
O18 0.01077 0.04277 -0.01480
O19 0.00082 -0.00147 0.00224
O20 0.00040 -0.00051 0.00076
O21 -0.00108 0.00358 -0.00268
O22 0.00078 0.00286 0.00106
O23 -0.00305 -0.00176 -0.00004
O24 -0.00270 0.00332 0.00136
O25 -0.00274 0.01344 0.01697
O26 -0.01715 -0.00981 -0.00379
O27 0.00085 0.00207 0.00233
O28 0.09497 0.21209 -0.03452
O29 -0.00080 0.00035 0.00044
O30 0.01456 -0.02184 0.02079
O31 0.00136 -0.00077 -0.00019
O32 0.10757 0.02623 -0.00720
O33 0.00165 0.00190 -0.00115
O34 -0.00026 0.00003 0.00093
O35 0.00356 0.00325 0.00486
O36 0.00122 -0.00518 -0.00459
K1 0.00928 0.00502 0.01037
V1 0.00269 0.00059 -0.00304
V2 -0.00979 0.00957 -0.01432
V3 0.01699 0.01173 -0.00599
V4 0.00961 -0.00631 0.00155
V5 -0.01322 0.01279 -0.01225
V6 0.00151 0.00477 -0.00040
V7 -0.00011 -0.00542 0.00102
V8 -0.00079 0.00514 0.00239
V9 0.04977 0.04287 -0.08176
V10 -0.30519 -0.60995 -0.11537
V11 -0.00027 -0.00250 -0.00092
V12 -0.00389 0.00119 0.00102
Ag1 0.00073 0.00827 0.00149
Ag2 -0.00687 0.00910 0.00227
Au1 0.00302 0.02178 0.02466
Au2 -0.00297 0.00057 0.00107
Au3 -0.00042 -0.00060 -0.00049
Au4 0.00070 -0.00179 0.00077
Au5 0.00015 -0.00028 -0.00040
Au6 0.00008 -0.00145 -0.00218
Au7 0.00039 -0.00036 0.00007
Au8 0.00312 -0.00705 -0.01458
Au9 0.00028 -0.00107 -0.00220

V10 moved by -0.00692 -0.01331 0.00000; energy -190657.415439
O1 0.00070 -0.00062 -0.00039
O2 0.00107 0.00072 0.00089
O3 -0.00041 0.00279 0.00208
O4 0.00317 0.00380 -0.00420
O5 0.00544 0.00706 -0.00357
O6 -0.00060 0.00100 -0.00130
O7 0.00631 -0.00143 0.00194
O8 -0.00417 0.00180 0.00073
O9 0.00141 0.00427 0.00052
O10 0.00172 0.00145 -0.00193
O11 0.00117 -0.00530 -0.00008
O12 -0.00078 -0.00032 -0.00058
O13 -0.00155 0.00082 -0.00092
O14 -0.00267 -0.00012 -0.00142
O15 -0.04641 -0.26241 -0.23058
O16 0.00105 0.00218 -0.00273
O17 -0.00242 -0.00492 -0.00082
O18 -0.00948 -0.04339 0.01499
O19 -0.00157 0.00237 -0.00249
O20 0.00031 0.00013 -0.00061
O21 0.00239 -0.00256 0.00088
O22 -0.00074 -0.00260 -0.00151
O23 0.00372 0.00189 -0.00017
O24 0.00230 -0.00370 -0.00060
O25 0.00346 -0.01336 -0.01763
O26 0.01877 0.00927 0.00415
O27 -0.00053 -0.00161 -0.00284
O28 -0.08452 -0.19325 0.02818
O29 0.00036 -0.00012 -0.00058
O30 -0.01420 0.02003 -0.02041
O31 -0.00103 0.00153 -0.00015
O32 -0.10732 -0.02347 0.00636
O33 -0.00140 -0.00131 0.00159
O34 -0.00087 -0.00108 -0.00111
O35 -0.00242 -0.00267 -0.00464
O36 -0.00145 0.00592 0.00439
K1 -0.01101 -0.00535 -0.01134
V1 -0.00262 -0.00154 0.00340
V2 0.00904 -0.00896 0.01525
V3 -0.01282 -0.01010 0.00485
V4 -0.01270 0.00789 -0.00094
V5 0.01314 -0.01103 0.01080
V6 -0.00027 -0.00341 0.00108
V7 -0.00026 0.00499 0.00102
V8 0.00055 -0.00703 -0.00240
V9 -0.05044 -0.04063 0.07987
V10 0.29308 0.59857 0.14073
V11 0.00098 0.00188 0.00204
V12 0.00490 -0.00138 -0.00042
Ag1 -0.00076 -0.00766 -0.00066
Ag2 0.00513 -0.00880 -0.00270
Au1 -0.00292 -0.02192 -0.02512
Au2 0.00293 -0.00013 -0.00009
Au3 0.00022 0.00042 0.00039
Au4 -0.00066 0.00120 -0.00130
Au5 -0.00008 -0.00033 0.00041
Au6 -0.00001 0.00173 0.00253
Au7 0.00009 0.00048 0.00068
Au8 -0.00351 0.00728 0.01452
Au9 -0.00085 0.00097 0.00193

V10 moved by 0.00007 0.00542 0.01399; energy -190657.414670
O1 0.00058 -0.00259 -0.00347
O2 -0.00394 -0.00120 -0.00329
O3 0.00111 -0.00215 -0.00237
O4 0.00208 0.00205 -0.00447
O5 -0.00470 -0.00038 0.00501
O6 -0.00436 0.00500 -0.00795
O7 0.00333 -0.00393 0.00685
O8 0.00299 -0.00108 -0.00183
O9 -0.00403 -0.00417 0.00249
O10 0.00185 0.00458 0.00315
O11 0.01504 0.00064 0.00627
O12 -0.00069 -0.00265 -0.00471
O13 -0.00057 0.01002 0.01262
O14 -0.01084 -0.00374 -0.00503
O15 0.03816 0.31094 0.34165
O16 0.00851 0.01058 -0.01167
O17 -0.01106 0.00667 -0.00526
O18 0.06479 -0.01156 0.15968
O19 -0.00125 0.00081 -0.00172
O20 0.00391 -0.00106 -0.00212
O21 -0.00199 -0.00167 0.00409
O22 0.00182 0.00352 0.00673
O23 -0.00485 -0.00267 -0.00334
O24 0.00116 0.00593 0.00914
O25 0.00181 0.00359 -0.00081
O26 0.00097 -0.00066 0.00010
O27 0.00015 -0.00093 -0.00323
O28 -0.00418 0.01195 0.04112
O29 0.00265 -0.00081 -0.00239
O30 0.00011 -0.00077 -0.00067
O31 -0.00302 0.00266 -0.00607
O32 -0.12217 0.04583 0.07625
O33 0.00541 0.00596 -0.00718
O34 -0.00039 -0.00269 -0.00403
O35 -0.00208 -0.00064 -0.00239
O36 0.00332 -0.00759 -0.00958
K1 0.00675 0.00623 -0.00047
V1 0.00479 -0.00104 0.00960
V2 -0.00284 0.00121 0.00596
V3 0.00570 -0.00200 -0.01326
V4 -0.01038 -0.00558 -0.01861
V5 0.03195 -0.04945 0.01789
V6 -0.00610 -0.00581 0.01126
V7 0.01306 -0.00702 -0.00446
V8 -0.00152 0.00494 0.01314
V9 -0.00536 -0.00991 0.00216
V10 -0.00738 -0.35982 -0.68195
V11 -0.00283 -0.00240 0.01132
V12 0.00880 0.00390 0.00563
Ag1 -0.00178 0.00482 -0.00431
Ag2 0.00021 0.00060 -0.00482
Au1 0.00183 0.02921 0.03479
Au2 -0.00405 0.00228 0.00235
Au3 -0.00021 -0.00024 0.00252
Au4 0.00088 0.00081 0.00543
Au5 0.00069 0.00057 0.00209
Au6 -0.00110 0.00071 0.00387
Au7 0.00028 0.00082 0.00245
Au8 -0.00968 0.00950 0.01255
Au9 -0.00133 -0.00018 0.00332

V10 moved by -0.00007 -0.00542 -0.01399; energy -190657.414523
O1 0.00016 0.00219 0.00395
O2 0.00400 0.00230 0.00396
O3 -0.00283 0.00268 0.00264
O4 -0.00183 -0.00219 0.00357
O5 0.00314 0.00032 -0.00601
O6 0.00339 -0.00378 0.00652
O7 -0.00228 0.00251 -0.00639
O8 -0.00291 0.00090 0.00143
O9 0.00229 0.00249 -0.00282
O10 -0.00207 -0.00428 -0.00162
O11 -0.01376 -0.00076 -0.00655
O12 -0.00002 0.00199 0.00371
O13 0.00087 -0.01039 -0.01278
O14 0.01004 0.00305 0.00474
O15 -0.04085 -0.34125 -0.36737
O16 -0.00891 -0.01248 0.01274
O17 0.01116 -0.00694 0.00574
O18 -0.05889 0.00546 -0.15189
O19 0.00056 0.00004 0.00151
O20 -0.00317 0.00066 0.00226
O21 0.00337 0.00274 -0.00594
O22 -0.00181 -0.00336 -0.00723
O23 0.00555 0.00282 0.00312
O24 -0.00152 -0.00635 -0.00840
O25 -0.00109 -0.00382 -0.00013
O26 0.00089 0.00024 0.00015
O27 0.00015 0.00134 0.00266
O28 0.00627 -0.01190 -0.04140
O29 -0.00307 0.00103 0.00223
O30 0.00000 -0.00065 0.00059
O31 0.00331 -0.00190 0.00571
O32 0.11942 -0.04680 -0.07738
O33 -0.00517 -0.00537 0.00761
O34 -0.00075 0.00165 0.00385
O35 0.00307 0.00112 0.00257
O36 -0.00358 0.00839 0.00928
K1 -0.00866 -0.00657 -0.00083
V1 -0.00480 0.00004 -0.00918
V2 0.00227 -0.00078 -0.00469
V3 -0.00117 0.00365 0.01189
V4 0.00747 0.00722 0.01942
V5 -0.03169 0.05023 -0.01901
V6 0.00725 0.00715 -0.01055
V7 -0.01376 0.00677 0.00662
V8 0.00126 -0.00688 -0.01319
V9 0.00342 0.01137 -0.00126
V10 0.00707 0.39793 0.70083
V11 0.00354 0.00182 -0.01013
V12 -0.00756 -0.00400 -0.00516
Ag1 0.00173 -0.00419 0.00516
Ag2 -0.00175 -0.00052 0.00432
Au1 -0.00184 -0.03022 -0.03539
Au2 0.00405 -0.00189 -0.00140
Au3 0.00002 0.00007 -0.00263
Au4 -0.00085 -0.00145 -0.00601
Au5 -0.00061 -0.00117 -0.00206
Au6 0.00119 -0.00047 -0.00357
Au7 0.00018 -0.00071 -0.00173
Au8 0.00935 -0.00915 -0.01243
Au9 0.00074 0.00005 -0.00359

V11 moved by 0.01500 0.00000 0.00001; energy -190657.415476
O1 -0.00617 -0.00173 -0.00144
O2 -0.01389 0.00212 0.00234
O3 -0.00451 -0.00574 0.00273
O4 -0.00572 -0.00164 -0.00106
O5 0.00074 -0.00008 -0.00042
O6 -0.00961 0.00087 -0.00563
O7 -0.00049 0.00045 -0.00007
O8 0.00213 0.00043 -0.00351
O9 0.00519 0.00835 -0.01136
O10 -0.00029 0.00260 0.00324
O11 0.00039 -0.00050 0.00028
O12 -0.00133 0.01199 0.00518
O13 0.00024 0.00449 0.00456
O14 0.00561 0.01098 0.00923
O15 0.00067 0.00024 0.00102
O16 0.00001 -0.00033 -0.00067
O17 0.00172 0.00017 0.00017
O18 0.00487 -0.00581 0.00509
O19 0.00819 -0.00869 0.01294
O20 0.00255 -0.00649 0.00206
O21 -0.00135 -0.00224 0.00188
O22 0.00054 0.00182 0.00133
O23 -0.00994 -0.00701 -0.00430
O24 -0.00093 0.00052 0.00320
O25 -0.00087 0.00005 0.00020
O26 -0.00031 -0.00090 0.00041
O27 -0.00260 0.00095 -0.00736
O28 0.00102 -0.00008 0.00047
O29 0.39728 -0.07767 -0.06790
O30 -0.00225 0.00141 -0.00276
O31 0.07283 -0.00991 0.06907
O32 0.00132 -0.00080 -0.00076
O33 0.07974 0.07841 -0.01985
O34 0.05248 0.03494 0.03451
O35 -0.00881 -0.00177 -0.00354
O36 -0.00320 0.00566 0.00974
K1 -0.00473 0.00207 -0.00297
V1 0.02966 0.00380 0.00659
V2 0.00564 -0.00081 0.01436
V3 -0.00153 -0.00731 -0.00034
V4 0.00105 0.00042 -0.00380
V5 -0.01476 -0.00352 -0.00850
V6 0.00967 0.01415 -0.00122
V7 -0.00463 0.00323 -0.00776
V8 0.03231 0.03038 -0.05034
V9 0.00099 -0.00057 -0.00039
V10 -0.00421 0.00179 -0.00467
V11 -0.66935 0.01241 0.01973
V12 0.03069 -0.05011 0.02809
Ag1 -0.00042 0.00012 -0.00067
Ag2 -0.00035 -0.00084 0.00015
Au1 -0.00002 -0.00155 -0.00175
Au2 -0.00027 0.00084 0.00120
Au3 0.00147 -0.00479 0.00040
Au4 -0.00108 -0.00277 -0.00190
Au5 0.00102 0.00371 0.00229
Au6 0.00377 0.00297 0.00294
Au7 0.01676 -0.04004 -0.03211
Au8 0.00104 0.00143 0.00120
Au9 0.00203 -0.00009 0.00042

V11 moved by -0.01500 0.00000 -0.00001; energy -190657.415607
O1 0.00682 0.00131 0.00188
O2 0.01409 -0.00121 -0.00187
O3 0.00267 0.00619 -0.00235
O4 0.00597 0.00156 0.00001
O5 -0.00231 0.00002 -0.00055
O6 0.00855 0.00022 0.00422
O7 0.00159 -0.00185 0.00059
O8 -0.00184 -0.00069 0.00306
O9 -0.00682 -0.00989 0.01080
O10 0.00009 -0.00222 -0.00170
O11 0.00127 0.00043 -0.00047
O12 0.00059 -0.01241 -0.00602
O13 0.00012 -0.00463 -0.00436
O14 -0.00659 -0.01167 -0.00962
O15 -0.00011 -0.00147 -0.00135
O16 -0.00029 -0.00143 0.00159
O17 -0.00195 -0.00020 0.00010
O18 -0.00449 0.00489 -0.00410
O19 -0.00881 0.00948 -0.01303
O20 -0.00167 0.00595 -0.00196
O21 0.00270 0.00326 -0.00362
O22 -0.00047 -0.00158 -0.00170
O23 0.01048 0.00709 0.00401
O24 0.00062 -0.00088 -0.00236
O25 0.00152 0.00019 -0.00082
O26 0.00194 0.00034 -0.00019
O27 0.00287 -0.00049 0.00666
O28 0.00038 0.00024 0.00039
O29 -0.36784 0.06805 0.05901
O30 0.00247 -0.00304 0.00289
O31 -0.07393 0.01232 -0.07446
O32 -0.00062 0.00094 0.00053
O33 -0.08076 -0.08315 0.02244
O34 -0.05384 -0.03654 -0.03518
O35 0.00961 0.00217 0.00362
O36 0.00292 -0.00457 -0.00973
K1 0.00270 -0.00244 0.00167
V1 -0.02948 -0.00465 -0.00594
V2 -0.00645 0.00130 -0.01288
V3 0.00601 0.00877 -0.00107
V4 -0.00423 0.00104 0.00426
V5 0.01479 0.00405 0.00707
V6 -0.00853 -0.01262 0.00183
V7 0.00414 -0.00360 0.00960
V8 -0.03221 -0.03232 0.04998
V9 -0.00235 0.00197 -0.00008
V10 0.00327 -0.00069 0.00309
V11 0.64185 0.00242 -0.00532
V12 -0.02916 0.04956 -0.02761
Ag1 0.00036 0.00052 0.00150
Ag2 -0.00127 0.00105 -0.00066
Au1 -0.00001 0.00109 0.00162
Au2 0.00027 -0.00039 -0.00025
Au3 -0.00167 0.00456 -0.00056
Au4 0.00120 0.00225 0.00141
Au5 -0.00096 -0.00431 -0.00222
Au6 -0.00332 -0.00320 -0.00305
Au7 -0.01572 0.03959 0.03256
Au8 -0.00153 -0.00062 -0.00055
Au9 -0.00262 -0.00008 -0.00072

V11 moved by 0.00692 0.01331 0.00000; energy -190657.415505
O1 -0.00285 0.00506 0.00198
O2 0.00323 0.00348 -0.00034
O3 -0.00155 0.00007 0.00245
O4 -0.00167 0.00212 -0.00228
O5 -0.00048 -0.00062 0.00031
O6 -0.00691 0.00335 -0.00554
O7 0.00092 -0.00178 0.00113
O8 0.00064 0.00379 -0.00133
O9 -0.00206 -0.00299 0.00288
O10 -0.00009 -0.00143 0.00008
O11 -0.00028 -0.00024 -0.00043
O12 0.00116 -0.00203 -0.00031
O13 0.00074 0.00029 0.00090
O14 0.00057 0.00079 0.00286
O15 0.00069 0.00097 0.00123
O16 -0.00393 -0.00716 0.00376
O17 0.00410 -0.00203 -0.00076
O18 0.00151 -0.00194 0.00151
O19 0.01686 -0.01841 0.02464
O20 -0.01076 -0.01113 0.00634
O21 -0.00217 -0.00379 0.00289
O22 0.00099 0.00247 0.00260
O23 -0.02024 -0.01585 -0.00796
O24 -0.00042 0.00040 0.00108
O25 0.00052 -0.00421 -0.00256
O26 -0.00270 -0.00161 -0.00006
O27 0.00021 0.00173 -0.00026
O28 0.00211 0.00151 -0.00038
O29 0.08637 0.02746 0.00037
O30 0.00006 -0.00155 0.00078
O31 0.00914 0.03292 -0.01114
O32 -0.00019 0.00032 0.00045
O33 0.09071 0.18807 -0.03150
O34 0.05836 0.27109 0.23281
O35 0.00251 0.00019 0.00087
O36 -0.00635 0.01269 0.01652
K1 -0.00121 -0.00121 -0.00288
V1 0.00982 -0.01138 0.00109
V2 0.00102 -0.00491 0.00163
V3 0.00263 0.00403 -0.00247
V4 0.00070 0.00256 -0.00307
V5 -0.00097 0.00329 -0.00330
V6 0.01783 0.00873 -0.00497
V7 -0.01013 0.00812 -0.01534
V8 0.06252 0.05398 -0.09009
V9 0.00060 0.00452 0.00221
V10 -0.00118 -0.00159 -0.00348
V11 -0.29111 -0.59039 -0.13198
V12 -0.01172 0.01062 -0.01116
Ag1 -0.00009 0.00025 -0.00097
Ag2 -0.00127 -0.00050 -0.00093
Au1 -0.00064 -0.00296 -0.00137
Au2 0.00039 -0.00020 0.00177
Au3 -0.00122 0.00320 0.00092
Au4 -0.00204 0.00054 0.00043
Au5 0.00239 0.01034 0.00334
Au6 0.00336 0.02575 0.02265
Au7 0.00097 -0.00546 -0.00741
Au8 0.00012 -0.00039 0.00034
Au9 0.00052 0.00103 0.00145

V11 moved by -0.00692 -0.01331 0.00000; energy -190657.415441
O1 0.00369 -0.00550 -0.00149
O2 -0.00323 -0.00244 0.00099
O3 -0.00021 0.00068 -0.00200
O4 0.00195 -0.00224 0.00139
O5 -0.00107 0.00056 -0.00129
O6 0.00582 -0.00203 0.00399
O7 0.00016 0.00041 -0.00065
O8 -0.00056 -0.00402 0.00091
O9 0.00053 0.00150 -0.00354
O10 -0.00009 0.00182 0.00149
O11 0.00192 0.00016 0.00020
O12 -0.00184 0.00159 -0.00042
O13 -0.00039 -0.00047 -0.00078
O14 -0.00168 -0.00168 -0.00337
O15 -0.00012 -0.00223 -0.00160
O16 0.00350 0.00526 -0.00268
O17 -0.00436 0.00202 0.00104
O18 -0.00120 0.00106 -0.00061
O19 -0.01760 0.01936 -0.02504
O20 0.01100 0.01036 -0.00586
O21 0.00355 0.00486 -0.00470
O22 -0.00094 -0.00226 -0.00301
O23 0.02088 0.01590 0.00760
O24 0.00013 -0.00080 -0.00030
O25 0.00027 0.00452 0.00190
O26 0.00434 0.00107 0.00026
O27 0.00013 -0.00130 -0.00020
O28 -0.00069 -0.00133 0.00122
O29 -0.08699 -0.02919 0.00046
O30 0.00023 -0.00012 -0.00060
O31 -0.00997 -0.03199 0.01119
O32 0.00091 -0.00020 -0.00071
O33 -0.10075 -0.20487 0.04082
O34 -0.05937 -0.26005 -0.21593
O35 -0.00178 0.00025 -0.00082
O36 0.00620 -0.01162 -0.01675
K1 -0.00082 0.00081 0.00172
V1 -0.00980 0.01031 -0.00065
V2 -0.00176 0.00537 -0.00062
V3 0.00177 -0.00264 0.00110
V4 -0.00387 -0.00111 0.00366
V5 0.00144 -0.00260 0.00196
V6 -0.01612 -0.00771 0.00544
V7 0.00975 -0.00858 0.01739
V8 -0.06365 -0.05671 0.09162
V9 -0.00202 -0.00305 -0.00258
V10 0.00024 0.00271 0.00203
V11 0.30424 0.59850 0.10307
V12 0.01332 -0.01201 0.01188
Ag1 0.00004 0.00039 0.00183
Ag2 -0.00034 0.00071 0.00046
Au1 0.00062 0.00251 0.00122
Au2 -0.00037 0.00066 -0.00079
Au3 0.00101 -0.00335 -0.00105
Au4 0.00210 -0.00108 -0.00096
Au5 -0.00235 -0.01079 -0.00315
Au6 -0.00343 -0.02567 -0.02204
Au7 -0.00060 0.00623 0.00876
Au8 -0.00061 0.00123 0.00031
Au9 -0.00116 -0.00116 -0.00174

V11 moved by 0.00007 0.00542 0.01399; energy -190657.414693
O1 0.00070 0.00607 0.00816
O2 0.01487 0.00111 0.00380
O3 -0.00055 0.00573 0.00267
O4 -0.00325 -0.00132 0.00316
O5 0.00169 -0.00053 -0.00253
O6 0.00246 -0.00142 0.00676
O7 -0.00289 0.00384 -0.00517
O8 -0.00983 0.00399 -0.00590
O9 0.00752 0.00837 -0.01441
O10 0.00071 -0.00077 -0.00001
O11 -0.00198 -0.00111 -0.00325
O12 -0.00050 0.01028 0.01070
O13 0.00028 -0.00225 -0.00440
O14 -0.00326 -0.00104 -0.00338
O15 0.00052 -0.00305 -0.00419
O16 -0.00268 -0.00318 0.00246
O17 0.00135 -0.00062 -0.00121
O18 -0.00282 0.00142 -0.00473
O19 -0.00150 0.00264 -0.00359
O20 -0.00191 0.00228 0.00727
O21 0.00242 0.00310 -0.00459
O22 -0.00036 -0.00080 -0.00297
O23 0.00243 0.00103 0.00068
O24 0.00023 -0.00271 -0.00370
O25 0.00218 -0.00594 -0.00669
O26 -0.00285 -0.00143 -0.00312
O27 0.00097 0.00383 0.00554
O28 0.00500 0.00440 -0.00657
O29 -0.11674 0.05592 0.07174
O30 -0.00002 -0.00062 -0.00125
O31 0.04331 0.00470 0.13720
O32 0.00308 -0.00111 -0.00242
O33 -0.00878 0.00411 0.04110
O34 0.05046 0.33384 0.35100
O35 -0.01200 -0.00354 -0.00399
O36 0.00097 0.00177 -0.00192
K1 -0.00367 -0.00011 0.00720
V1 -0.00744 -0.00847 -0.01736
V2 0.01214 -0.00747 -0.00225
V3 -0.00266 -0.00696 0.00749
V4 0.00213 -0.00065 0.00859
V5 0.00736 0.00338 0.00529
V6 0.00465 -0.00529 -0.00980
V7 -0.00087 -0.00110 0.00733
V8 -0.01147 -0.01485 0.01293
V9 -0.00206 0.00462 0.01195
V10 -0.00321 -0.00048 0.00954
V11 0.00977 -0.39125 -0.67854
V12 0.03636 -0.05282 0.02277
Ag1 0.00008 0.00074 0.00271
Ag2 -0.00052 0.00000 0.00371
Au1 -0.00135 0.00063 0.00351
Au2 0.00020 0.00214 0.00517
Au3 -0.00132 0.00117 -0.00334
Au4 -0.00195 0.00178 0.00085
Au5 0.00072 0.00190 -0.00363
Au6 0.00236 0.03338 0.02962
Au7 -0.00813 0.00957 0.01301
Au8 0.00053 0.00194 0.00205
Au9 -0.00086 0.00120 -0.00107

V11 moved by -0.00007 -0.00542 -0.01399; energy -190657.414828
O1 0.00006 -0.00644 -0.00768
O2 -0.01452 -0.00003 -0.00316
O3 -0.00123 -0.00509 -0.00236
O4 0.00344 0.00114 -0.00397
O5 -0.00327 0.00047 0.00155
O6 -0.00340 0.00266 -0.00815
O7 0.00396 -0.00522 0.00564
O8 0.00967 -0.00403 0.00530
O9 -0.00916 -0.00996 0.01385
O10 -0.00092 0.00115 0.00153
O11 0.00358 0.00101 0.00300
O12 -0.00018 -0.01079 -0.01146
O13 0.00009 0.00205 0.00451
O14 0.00232 0.00028 0.00294
O15 0.00006 0.00179 0.00382
O16 0.00242 0.00146 -0.00160
O17 -0.00157 0.00059 0.00150
O18 0.00314 -0.00227 0.00565
O19 0.00098 -0.00196 0.00363
O20 0.00259 -0.00268 -0.00711
O21 -0.00109 -0.00211 0.00287
O22 0.00044 0.00106 0.00261
O23 -0.00198 -0.00105 -0.00097
O24 -0.00053 0.00232 0.00450
O25 -0.00141 0.00620 0.00617
O26 0.00446 0.00087 0.00334
O27 -0.00063 -0.00333 -0.00600
O28 -0.00356 -0.00420 0.00741
O29 0.11976 -0.05495 -0.07109
O30 0.00024 -0.00098 0.00140
O31 -0.04795 0.00059 -0.14478
O32 -0.00238 0.00125 0.00218
O33 0.00826 -0.00336 -0.03954
O34 -0.04715 -0.30619 -0.32749
O35 0.01282 0.00392 0.00402
O36 -0.00121 -0.00054 0.00193
K1 0.00173 -0.00025 -0.00854
V1 0.00731 0.00734 0.01758
V2 -0.01255 0.00781 0.00321
V3 0.00716 0.00843 -0.00885
V4 -0.00524 0.00214 -0.00807
V5 -0.00714 -0.00280 -0.00649
V6 -0.00352 0.00636 0.01050
V7 0.00034 0.00077 -0.00560
V8 0.01186 0.01314 -0.01420
V9 0.00068 -0.00315 -0.01231
V10 0.00228 0.00156 -0.01106
V11 -0.01147 0.35493 0.66184
V12 -0.03524 0.05267 -0.02249
Ag1 -0.00015 -0.00011 -0.00187
Ag2 -0.00111 0.00020 -0.00419
Au1 0.00129 -0.00107 -0.00358
Au2 -0.00018 -0.00163 -0.00415
Au3 0.00115 -0.00137 0.00323
Au4 0.00200 -0.00230 -0.00137
Au5 -0.00064 -0.00250 0.00370
Au6 -0.00231 -0.03246 -0.02906
Au7 0.00843 -0.00893 -0.01175
Au8 -0.00102 -0.00111 -0.00136
Au9 0.00021 -0.00132 0.00084

V12 moved by 0.01500 0.00000 0.00001; energy -190657.415699
O1 -0.00215 -0.00226 0.00643
O2 0.00152 0.00030 0.00501
O3 -0.00928 0.00515 0.00519
O4 -0.00259 -0.00251 0.00257
O5 -0.00631 0.00084 0.00275
O6 -0.00875 0.00183 0.00050
O7 0.00513 -0.01030 0.00724
O8 -0.00082 0.00025 -0.00092
O9 0.06382 0.01350 -0.06955
O10 -0.00183 -0.00893 -0.00290
O11 0.00220 0.00004 -0.00037
O12 0.04478 -0.01733 -0.01487
O13 -0.00167 0.00433 -0.00272
O14 0.00207 0.00541 -0.00027
O15 0.00115 -0.00464 -0.00433
O16 -0.00846 -0.00043 0.00250
O17 -0.00010 0.00036 -0.00033
O18 0.00244 -0.00176 0.00294
O19 -0.00271 0.00291 -0.00372
O20 -0.02738 -0.00343 -0.00242
O21 -0.00057 -0.00049 -0.00047
O22 -0.00141 -0.00191 -0.00405
O23 0.00142 -0.00031 -0.00052
O24 -0.00198 -0.00166 -0.00123
O25 0.00091 -0.00089 -0.00192
O26 0.00138 0.00033 0.00092
O27 -0.00101 -0.00017 -0.00101
O28 0.00555 0.00568 -0.00373
O29 -0.00991 0.00492 0.00260
O30 0.00024 -0.00061 0.00003
O31 0.08184 -0.08493 0.01430
O32 0.00758 -0.01160 -0.01046
O33 0.00856 0.01174 -0.01168
O34 -0.00177 -0.00512 -0.00890
O35 0.38184 0.06352 0.03570
O36 0.00092 -0.00145 -0.00222
K1 0.00561 -0.00720 -0.00882
V1 0.00825 0.00258 -0.01508
V2 0.00152 0.00223 0.00096
V3 0.02203 0.03582 -0.02192
V4 -0.00337 0.00774 -0.00017
V5 0.00457 -0.01149 0.00134
V6 0.04248 -0.00973 -0.01075
V7 0.00207 0.00080 0.00564
V8 -0.00462 -0.00454 0.00995
V9 -0.00371 -0.00007 0.00335
V10 -0.01786 0.00463 0.00641
V11 0.03010 -0.02994 0.05017
V12 -0.62980 0.00425 -0.00024
Ag1 0.00197 0.00014 0.00075
Ag2 -0.00536 -0.00191 0.00129
Au1 -0.00027 0.00040 0.00092
Au2 -0.00006 0.00055 0.00113
Au3 0.00271 -0.00133 -0.00138
Au4 -0.00051 -0.00111 -0.00111
Au5 -0.00007 0.00411 0.00327
Au6 0.00037 0.00094 0.00186
Au7 0.00089 -0.00320 -0.00140
Au8 0.01789 0.04147 0.03418
Au9 0.00050 0.00445 -0.00043

V12 moved by -0.01500 0.00000 -0.00001; energy -190657.415518
O1 0.00293 0.00189 -0.00608
O2 -0.00168 0.00067 -0.00444
O3 0.00777 -0.00456 -0.00486
O4 0.00290 0.00243 -0.00354
O5 0.00490 -0.00096 -0.00375
O6 0.00771 -0.00042 -0.00232
O7 -0.00410 0.00909 -0.00687
O8 0.00092 -0.00044 0.00052
O9 -0.06558 -0.01452 0.06554
O10 0.00170 0.00949 0.00455
O11 -0.00059 -0.00012 0.00015
O12 -0.04577 0.01567 0.01316
O13 0.00206 -0.00461 0.00290
O14 -0.00322 -0.00624 -0.00019
O15 -0.00060 0.00344 0.00402
O16 0.00816 -0.00164 -0.00140
O17 -0.00020 -0.00036 0.00067
O18 -0.00214 0.00091 -0.00203
O19 0.00196 -0.00201 0.00347
O20 0.02749 0.00279 0.00232
O21 0.00194 0.00154 -0.00129
O22 0.00149 0.00217 0.00371
O23 -0.00076 0.00040 0.00026
O24 0.00169 0.00132 0.00206
O25 -0.00016 0.00105 0.00123
O26 0.00023 -0.00089 -0.00071
O27 0.00143 0.00069 0.00054
O28 -0.00418 -0.00556 0.00464
O29 0.00967 -0.00472 -0.00285
O30 0.00009 -0.00112 0.00021
O31 -0.07991 0.07992 -0.01261
O32 -0.00684 0.01178 0.01023
O33 -0.00846 -0.01132 0.01230
O34 0.00067 0.00424 0.00892
O35 -0.41295 -0.07274 -0.04220
O36 -0.00113 0.00237 0.00203
K1 -0.00755 0.00670 0.00745
V1 -0.00807 -0.00371 0.01597
V2 -0.00229 -0.00180 0.00006
V3 -0.01803 -0.03477 0.02058
V4 0.00023 -0.00640 0.00070
V5 -0.00414 0.01248 -0.00274
V6 -0.04156 0.01115 0.01169
V7 -0.00245 -0.00126 -0.00377
V8 0.00451 0.00269 -0.01003
V9 0.00231 0.00158 -0.00379
V10 0.01720 -0.00367 -0.00809
V11 -0.02972 0.02934 -0.04931
V12 0.66352 0.01298 0.01081
Ag1 -0.00206 0.00051 0.00009
Ag2 0.00383 0.00212 -0.00170
Au1 0.00023 -0.00083 -0.00103
Au2 0.00009 -0.00011 -0.00015
Au3 -0.00331 0.00066 0.00086
Au4 0.00056 0.00056 0.00056
Au5 0.00006 -0.00461 -0.00316
Au6 -0.00030 -0.00071 -0.00158
Au7 -0.00041 0.00333 0.00220
Au8 -0.01903 -0.04128 -0.03398
Au9 -0.00106 -0.00459 0.00010

V12 moved by 0.00692 0.01331 0.00000; energy -190657.415368
O1 -0.00244 -0.00051 0.00584
O2 0.00140 0.00488 0.00357
O3 -0.00647 0.00802 0.00548
O4 -0.00239 -0.00331 0.00324
O5 -0.00883 0.00050 0.00378
O6 -0.00607 0.00381 -0.00041
O7 0.00623 -0.01238 0.00953
O8 0.00282 -0.00074 -0.00014
O9 0.05140 0.05216 -0.08260
O10 -0.00388 -0.01069 -0.00200
O11 0.00210 -0.00025 0.00049
O12 -0.00006 0.26508 0.21238
O13 -0.00081 0.00369 -0.00004
O14 0.01001 -0.00537 0.00386
O15 0.00070 -0.00414 -0.00351
O16 -0.00227 0.00200 -0.00024
O17 0.00077 0.00010 -0.00071
O18 0.00477 -0.00674 0.00402
O19 0.00058 -0.00073 0.00102
O20 -0.02269 0.00411 -0.00204
O21 -0.00079 -0.00120 0.00032
O22 -0.00103 -0.00131 -0.00311
O23 -0.00278 -0.00284 -0.00153
O24 -0.00168 -0.00357 -0.00225
O25 0.00025 0.00014 -0.00051
O26 0.00156 0.00051 0.00100
O27 -0.00085 -0.00375 -0.00269
O28 0.00376 0.00410 -0.00301
O29 0.01045 -0.00573 -0.00298
O30 -0.00117 0.00079 -0.00116
O31 -0.02085 0.11369 -0.00891
O32 0.00457 -0.00819 -0.00547
O33 -0.00777 -0.01109 0.01034
O34 0.00114 0.00674 0.00709
O35 0.26079 0.09008 0.03749
O36 -0.00030 0.00061 0.00049
K1 -0.00310 -0.00396 0.00196
V1 0.00553 -0.00257 -0.01338
V2 -0.00069 0.00596 0.00286
V3 0.03152 0.04315 -0.03264
V4 -0.00396 0.01079 -0.00121
V5 -0.01038 -0.00203 -0.00475
V6 0.02691 -0.01695 -0.00801
V7 -0.00035 0.00215 0.00187
V8 0.00581 0.00556 -0.00669
V9 -0.00183 -0.00200 0.00117
V10 -0.01360 0.00639 0.00476
V11 -0.03027 0.02044 -0.04009
V12 -0.29397 -0.61206 -0.14043
Ag1 0.00147 -0.00059 -0.00015
Ag2 -0.00537 -0.00278 -0.00202
Au1 0.00009 -0.00036 0.00040
Au2 -0.00011 0.00033 0.00043
Au3 0.00216 0.02394 0.02130
Au4 -0.00104 -0.00178 0.00024
Au5 0.00333 0.00343 0.00355
Au6 0.00023 -0.00066 0.00041
Au7 -0.00018 0.00570 0.00150
Au8 0.01546 0.03141 0.02136
Au9 0.00212 0.00796 0.00091

V12 moved by -0.00692 -0.01331 0.00000; energy -190657.415357
O1 0.00324 0.00009 -0.00546
O2 -0.00143 -0.00384 -0.00297
O3 0.00482 -0.00740 -0.00513
O4 0.00268 0.00320 -0.00418
O5 0.00742 -0.00058 -0.00481
O6 0.00505 -0.00252 -0.00116
O7 -0.00521 0.01120 -0.00917
O8 -0.00271 0.00053 -0.00026
O9 -0.05139 -0.05252 0.07703
O10 0.00362 0.01120 0.00389
O11 -0.00048 0.00018 -0.00071
O12 -0.00375 -0.25466 -0.19951
O13 0.00113 -0.00383 0.00022
O14 -0.01078 0.00448 -0.00416
O15 -0.00014 0.00295 0.00319
O16 0.00197 -0.00385 0.00119
O17 -0.00103 -0.00011 0.00102
O18 -0.00449 0.00590 -0.00313
O19 -0.00132 0.00163 -0.00126
O20 0.02288 -0.00445 0.00208
O21 0.00217 0.00226 -0.00210
O22 0.00110 0.00154 0.00275
O23 0.00344 0.00297 0.00129
O24 0.00141 0.00324 0.00309
O25 0.00049 0.00002 -0.00017
O26 0.00004 -0.00107 -0.00080
O27 0.00119 0.00428 0.00225
O28 -0.00239 -0.00401 0.00390
O29 -0.01061 0.00582 0.00274
O30 0.00148 -0.00250 0.00138
O31 0.02474 -0.11730 0.01105
O32 -0.00392 0.00839 0.00532
O33 0.00783 0.01144 -0.00969
O34 -0.00226 -0.00759 -0.00710
O35 -0.27520 -0.09119 -0.04042
O36 0.00009 0.00031 -0.00067
K1 0.00105 0.00363 -0.00316
V1 -0.00551 0.00158 0.01403
V2 -0.00006 -0.00545 -0.00178
V3 -0.02736 -0.04242 0.03080
V4 0.00082 -0.00949 0.00174
V5 0.01060 0.00260 0.00342
V6 -0.02569 0.01813 0.00873
V7 -0.00007 -0.00258 0.00002
V8 -0.00593 -0.00740 0.00657
V9 0.00044 0.00351 -0.00160
V10 0.01295 -0.00541 -0.00640
V11 0.03058 -0.02077 0.04059
V12 0.30929 0.60576 0.13328
Ag1 -0.00155 0.00124 0.00101
Ag2 0.00386 0.00300 0.00167
Au1 -0.00012 -0.00008 -0.00051
Au2 0.00013 0.00011 0.00055
Au3 -0.00248 -0.02414 -0.02138
Au4 0.00109 0.00125 -0.00080
Au5 -0.00327 -0.00399 -0.00344
Au6 -0.00015 0.00089 -0.00014
Au7 0.00064 -0.00549 -0.00066
Au8 -0.01622 -0.03064 -0.02087
Au9 -0.00269 -0.00806 -0.00119

V12 moved by 0.00007 0.00542 0.01399; energy -190657.414644
O1 -0.00111 0.00386 0.00554
O2 0.01202 0.00665 -0.00663
O3 -0.00293 0.00650 0.00844
O4 0.00129 0.00078 -0.00235
O5 0.01096 -0.00284 -0.00600
O6 0.00143 -0.00072 0.00446
O7 -0.00888 0.01295 -0.01235
O8 0.00455 -0.00154 -0.00256
O9 -0.04421 -0.00390 0.16227
O10 0.00180 0.01161 0.01494
O11 -0.00271 -0.00117 -0.00246
O12 -0.02693 0.34830 0.34101
O13 -0.00169 0.00580 0.00348
O14 0.00384 0.00122 0.00731
O15 0.00042 -0.00311 -0.00443
O16 -0.00339 -0.00325 0.00639
O17 0.00322 -0.00136 -0.00310
O18 0.00331 -0.00400 0.00303
O19 -0.00262 0.00288 -0.00437
O20 -0.01490 0.00121 0.00582
O21 0.00421 0.00538 -0.00677
O22 -0.00050 -0.00159 -0.00379
O23 -0.00197 -0.00118 -0.00148
O24 -0.00112 -0.00172 -0.00063
O25 0.00061 -0.00196 -0.00406
O26 -0.00140 -0.00136 -0.00286
O27 -0.00086 -0.00475 -0.00560
O28 0.00334 0.00056 -0.00504
O29 -0.00038 0.00011 -0.00019
O30 -0.00371 0.00341 -0.00748
O31 0.00655 0.00790 0.04346
O32 0.00286 -0.00010 -0.00242
O33 0.00041 0.00150 -0.00152
O34 -0.00210 0.00193 -0.00108
O35 0.09933 0.05003 0.05598
O36 0.00040 -0.00059 -0.00263
K1 -0.01022 0.00739 0.00119
V1 -0.01321 -0.00947 -0.00362
V2 -0.00175 0.00372 0.01246
V3 -0.03186 -0.05340 0.01685
V4 0.00559 -0.00810 0.00902
V5 -0.00413 -0.00395 -0.01163
V6 0.01152 -0.00679 -0.01774
V7 -0.00428 -0.00111 0.00991
V8 0.00114 -0.00076 0.00559
V9 0.00047 -0.00043 0.00994
V10 -0.00748 0.00542 0.00436
V11 0.00815 -0.01199 0.00676
V12 -0.00983 -0.40775 -0.67818
Ag1 -0.00095 0.00051 0.00305
Ag2 0.00414 0.00044 0.01084
Au1 0.00013 0.00002 0.00229
Au2 -0.00022 0.00153 0.00241
Au3 0.00122 0.03201 0.02971
Au4 -0.00060 0.00158 0.00485
Au5 0.00424 0.00247 0.00174
Au6 0.00110 0.00105 0.00365
Au7 -0.00015 0.00210 -0.00233
Au8 0.00752 0.00789 0.01014
Au9 0.00031 0.00014 -0.00357

V12 moved by -0.00007 -0.00542 -0.01399; energy -190657.414768
O1 0.00181 -0.00421 -0.00499
O2 -0.01160 -0.00534 0.00704
O3 0.00107 -0.00587 -0.00808
O4 -0.00098 -0.00086 0.00141
O5 -0.01245 0.00269 0.00495
O6 -0.00241 0.00191 -0.00580
O7 0.00991 -0.01426 0.01275
O8 -0.00444 0.00135 0.00216
O9 0.04777 0.00723 -0.17303
O10 -0.00203 -0.01114 -0.01324
O11 0.00434 0.00110 0.00223
O12 0.02439 -0.31949 -0.31976
O13 0.00204 -0.00598 -0.00340
O14 -0.00472 -0.00199 -0.00767
O15 0.00015 0.00187 0.00405
O16 0.00306 0.00154 -0.00547
O17 -0.00346 0.00133 0.00338
O18 -0.00304 0.00318 -0.00218
O19 0.00190 -0.00201 0.00416
O20 0.01532 -0.00152 -0.00562
O21 -0.00283 -0.00432 0.00498
O22 0.00055 0.00181 0.00341
O23 0.00264 0.00131 0.00126
O24 0.00085 0.00138 0.00147
O25 0.00014 0.00210 0.00336
O26 0.00301 0.00081 0.00308
O27 0.00115 0.00533 0.00525
O28 -0.00191 -0.00036 0.00589
O29 0.00022 0.00000 0.00000
O30 0.00402 -0.00511 0.00772
O31 -0.00530 -0.00698 -0.04276
O32 -0.00214 0.00019 0.00212
O33 -0.00039 -0.00120 0.00225
O34 0.00091 -0.00262 0.00112
O35 -0.10024 -0.04846 -0.05499
O36 -0.00061 0.00154 0.00247
K1 0.00837 -0.00788 -0.00241
V1 0.01292 0.00827 0.00384
V2 0.00100 -0.00320 -0.01137
V3 0.03647 0.05508 -0.01843
V4 -0.00876 0.00948 -0.00849
V5 0.00439 0.00447 0.01045
V6 -0.01007 0.00779 0.01822
V7 0.00382 0.00071 -0.00800
V8 -0.00124 -0.00105 -0.00579
V9 -0.00188 0.00192 -0.01037
V10 0.00662 -0.00442 -0.00584
V11 -0.00802 0.01153 -0.00698
V12 0.00850 0.37017 0.66538
Ag1 0.00088 0.00015 -0.00218
Ag2 -0.00578 -0.00024 -0.01135
Au1 -0.00016 -0.00046 -0.00238
Au2 0.00024 -0.00109 -0.00143
Au3 -0.00133 -0.03159 -0.02952
Au4 0.00064 -0.00206 -0.00535
Au5 -0.00418 -0.00304 -0.00169
Au6 -0.00100 -0.00079 -0.00331
Au7 0.00062 -0.00195 0.00314
Au8 -0.00782 -0.00646 -0.00894
Au9 -0.00091 -0.00030 0.00331

Ag1 moved by 0.01500 0.00000 0.00001; energy -190657.419798
O1 0.00030 -0.00006 0.00021
O2 0.00000 0.00057 0.00030
O3 -0.00007 0.00068 0.00090
O4 -0.00022 -0.00025 -0.00024
O5 0.00635 -0.00684 -0.01530
O6 -0.00043 0.00062 -0.00073
O7 -0.00244 0.00185 -0.00208
O8 -0.00104 -0.00032 0.00013
O9 -0.00357 -0.00286 0.00194
O10 -0.00002 0.00285 0.00354
O11 0.00000 -0.00086 0.00007
O12 -0.00048 -0.00028 -0.00043
O13 0.01713 0.00600 0.00870
O14 -0.00285 -0.00120 -0.00120
O15 0.00062 -0.00025 0.00050
O16 0.00185 0.00065 -0.00156
O17 -0.00240 0.00119 0.00110
O18 0.00193 -0.00254 0.00172
O19 0.00156 -0.00058 0.00231
O20 0.00075 -0.00039 0.00041
O21 0.00247 0.00254 -0.00239
O22 0.02151 -0.01236 -0.00626
O23 0.00031 0.00008 -0.00022
O24 0.00038 -0.00097 0.00002
O25 0.00043 -0.00283 -0.00284
O26 0.00304 0.01117 0.00319
O27 0.00000 0.00033 -0.00022
O28 -0.00169 -0.00185 0.00229
O29 -0.00003 -0.00006 -0.00019
O30 -0.00296 0.00146 -0.00210
O31 0.00000 0.00038 -0.00004
O32 -0.00078 0.00096 -0.00007
O33 0.00042 0.00051 -0.00001
O34 -0.00056 -0.00054 0.00003
O35 -0.00050 0.00014 -0.00043
O36 0.00073 -0.00029 -0.00065
K1 0.00048 0.00255 -0.00332
V1 0.00014 -0.00062 0.00002
V2 0.00231 -0.00064 0.00150
V3 0.02180 -0.00848 -0.00863
V4 -0.00049 -0.00034 0.00208
V5 -0.00202 0.01230 0.01173
V6 -0.00105 -0.00046 0.00006
V7 -0.00250 -0.01379 -0.01123
V8 -0.00192 0.00047 0.00017
V9 0.01847 0.00860 0.00851
V10 0.00024 0.00102 -0.00280
V11 -0.00004 -0.00015 0.00065
V12 0.00261 0.00057 -0.00100
Ag1 -0.08803 0.00710 0.00561
Ag2 0.01047 -0.00017 0.00047
Au1 -0.00018 -0.00488 0.00501
Au2 -0.00022 0.00040 0.00055
Au3 -0.00006 -0.00012 -0.00004
Au4 0.00006 -0.00042 -0.00057
Au5 0.00012 -0.00030 -0.00007
Au6 0.00012 0.00062 0.00039
Au7 0.00054 0.00027 0.00066
Au8 -0.00034 0.00031 0.00028
Au9 -0.00023 -0.00049 -0.00043

Ag1 moved by -0.01500 0.00000 -0.00001; energy -190657.419800
O1 0.00044 -0.00034 0.00026
O2 0.00003 0.00050 0.00034
O3 -0.00171 -0.00008 -0.00054
O4 0.00043 0.00007 -0.00062
O5 -0.00890 0.00773 0.01566
O6 -0.00055 0.00060 -0.00072
O7 0.00353 -0.00322 0.00252
O8 0.00117 0.00012 -0.00055
O9 0.00184 0.00115 -0.00235
O10 -0.00020 -0.00247 -0.00201
O11 0.00162 0.00079 -0.00029
O12 -0.00023 -0.00039 -0.00058
O13 -0.01598 -0.00521 -0.00746
O14 0.00191 0.00045 0.00081
O15 -0.00004 -0.00103 -0.00087
O16 -0.00213 -0.00242 0.00248
O17 0.00217 -0.00120 -0.00081
O18 -0.00165 0.00172 -0.00085
O19 -0.00236 0.00153 -0.00264
O20 0.00000 0.00000 -0.00027
O21 -0.00114 -0.00152 0.00064
O22 -0.02042 0.01109 0.00485
O23 0.00041 0.00008 0.00002
O24 -0.00067 0.00059 0.00076
O25 0.00032 0.00295 0.00209
O26 -0.00217 -0.01285 -0.00366
O27 0.00032 0.00012 -0.00032
O28 0.00313 0.00206 -0.00143
O29 -0.00039 0.00028 0.00003
O30 0.00325 -0.00310 0.00230
O31 0.00031 0.00038 -0.00029
O32 0.00148 -0.00081 -0.00017
O33 -0.00018 0.00007 0.00046
O34 -0.00058 -0.00052 -0.00022
O35 0.00147 0.00032 0.00053
O36 -0.00093 0.00120 0.00048
K1 -0.00247 -0.00300 0.00214
V1 -0.00008 -0.00035 0.00038
V2 -0.00301 0.00118 -0.00042
V3 -0.01735 0.01010 0.00738
V4 -0.00267 0.00180 -0.00154
V5 0.00228 -0.01166 -0.01294
V6 0.00217 0.00165 0.00065
V7 0.00210 0.01338 0.01319
V8 0.00169 -0.00243 -0.00017
V9 -0.01997 -0.00726 -0.00895
V10 -0.00114 0.00006 0.00134
V11 0.00074 -0.00042 0.00050
V12 -0.00143 -0.00074 0.00148
Ag1 0.08774 -0.00572 -0.00563
Ag2 -0.01181 0.00037 -0.00094
Au1 0.00022 0.00444 -0.00509
Au2 0.00026 0.00006 0.00043
Au3 -0.00013 -0.00005 -0.00006
Au4 -0.00004 -0.00013 0.00004
Au5 -0.00004 -0.00031 0.00008
Au6 -0.00002 -0.00036 -0.00007
Au7 -0.00006 -0.00014 0.00010
Au8 -0.00017 0.00049 0.00038
Au9 -0.00035 0.00036 0.00016

Ag1 moved by 0.00692 0.01331 0.00000; energy -190657.419976
O1 0.00038 -0.00016 0.00018
O2 0.00025 0.00065 0.00049
O3 -0.00037 0.00167 0.00208
O4 0.00040 0.00037 -0.00087
O5 -0.00554 0.00172 0.00256
O6 -0.00052 0.00074 -0.00089
O7 0.00101 -0.00171 0.00092
O8 -0.00028 0.00018 -0.00047
O9 -0.00153 -0.00087 0.00006
O10 0.00004 0.00047 0.00109
O11 -0.00104 -0.00133 0.00002
O12 -0.00044 -0.00020 -0.00041
O13 0.01838 0.00618 0.00823
O14 -0.00272 -0.00145 -0.00129
O15 0.00034 -0.00263 -0.00092
O16 0.00164 0.00119 -0.00230
O17 0.00097 -0.00102 -0.00058
O18 0.00128 -0.00364 0.00098
O19 -0.00114 0.00148 -0.00219
O20 0.00051 -0.00024 0.00001
O21 0.00082 -0.00122 -0.00084
O22 -0.00407 -0.00042 -0.00187
O23 0.00061 0.00023 -0.00036
O24 0.00026 -0.00412 -0.00042
O25 0.00058 -0.00383 -0.00395
O26 0.00491 0.01591 0.00347
O27 0.00004 0.00004 -0.00067
O28 -0.00292 -0.00427 0.00427
O29 0.00004 -0.00005 -0.00029
O30 -0.00280 0.00265 -0.00281
O31 -0.00008 0.00063 -0.00013
O32 0.00164 -0.00047 -0.00013
O33 0.00034 0.00054 -0.00010
O34 -0.00062 -0.00055 -0.00008
O35 0.00010 0.00050 -0.00021
O36 -0.00022 0.00190 0.00042
K1 0.00167 0.00187 -0.00416
V1 -0.00031 -0.00081 0.00060
V2 0.00128 -0.00146 0.00282
V3 0.00264 0.00052 -0.00193
V4 -0.00052 0.00630 0.00132
V5 0.00136 0.01399 0.01510
V6 -0.00062 -0.00215 0.00045
V7 -0.00402 0.00694 0.00886
V8 0.00041 -0.00309 0.00147
V9 0.02266 0.00941 0.01005
V10 -0.00068 0.00905 -0.00057
V11 0.00000 -0.00020 0.00101
V12 0.00136 -0.00061 0.00015
Ag1 -0.03444 -0.05456 -0.02483
Ag2 0.00351 -0.00288 -0.00208
Au1 -0.00478 0.00779 -0.01346
Au2 0.00012 0.00013 0.00060
Au3 -0.00001 0.00009 0.00002
Au4 0.00002 -0.00034 0.00012
Au5 0.00008 -0.00022 0.00007
Au6 0.00029 0.00079 0.00059
Au7 0.00047 0.00033 0.00068
Au8 -0.00033 0.00021 0.00026
Au9 -0.00036 -0.00002 -0.00014

Ag1 moved by -0.00692 -0.01331 0.00000; energy -190657.419962
O1 0.00036 -0.00024 0.00029
O2 -0.00022 0.00042 0.00016
O3 -0.00140 -0.00107 -0.00175
O4 -0.00018 -0.00055 0.00001
O5 0.00380 -0.00182 -0.00354
O6 -0.00047 0.00049 -0.00057
O7 0.00005 0.00037 -0.00048
O8 0.00041 -0.00038 0.00004
O9 -0.00021 -0.00083 -0.00045
O10 -0.00024 -0.00008 0.00045
O11 0.00267 0.00127 -0.00023
O12 -0.00028 -0.00047 -0.00059
O13 -0.01692 -0.00587 -0.00714
O14 0.00178 0.00071 0.00089
O15 0.00023 0.00135 0.00052
O16 -0.00190 -0.00296 0.00320
O17 -0.00120 0.00097 0.00087
O18 -0.00099 0.00280 -0.00014
O19 0.00035 -0.00056 0.00188
O20 0.00024 -0.00016 0.00013
O21 0.00050 0.00224 -0.00088
O22 0.00430 0.00042 0.00132
O23 0.00012 -0.00006 0.00016
O24 -0.00057 0.00379 0.00122
O25 0.00019 0.00394 0.00321
O26 -0.00502 -0.01802 -0.00430
O27 0.00028 0.00040 0.00013
O28 0.00436 0.00445 -0.00341
O29 -0.00046 0.00027 0.00014
O30 0.00308 -0.00432 0.00300
O31 0.00040 0.00012 -0.00020
O32 -0.00092 0.00061 -0.00012
O33 -0.00010 0.00004 0.00056
O34 -0.00052 -0.00050 -0.00010
O35 0.00087 -0.00005 0.00030
O36 0.00001 -0.00098 -0.00059
K1 -0.00370 -0.00230 0.00301
V1 0.00037 -0.00017 -0.00019
V2 -0.00199 0.00199 -0.00172
V3 0.00209 0.00095 0.00050
V4 -0.00261 -0.00494 -0.00080
V5 -0.00107 -0.01328 -0.01612
V6 0.00173 0.00335 0.00026
V7 0.00374 -0.00715 -0.00681
V8 -0.00066 0.00115 -0.00146
V9 -0.02434 -0.00800 -0.01055
V10 -0.00026 -0.00788 -0.00085
V11 0.00070 -0.00036 0.00014
V12 -0.00017 0.00045 0.00031
Ag1 0.03523 0.05621 0.02625
Ag2 -0.00511 0.00303 0.00155
Au1 0.00452 -0.00802 0.01291
Au2 -0.00009 0.00031 0.00038
Au3 -0.00017 -0.00026 -0.00013
Au4 0.00000 -0.00020 -0.00066
Au5 0.00000 -0.00040 -0.00007
Au6 -0.00020 -0.00054 -0.00028
Au7 0.00001 -0.00020 0.00008
Au8 -0.00017 0.00059 0.00040
Au9 -0.00022 -0.00011 -0.00013

Ag1 moved by 0.00007 0.00542 0.01399; energy -190657.419840
O1 0.00043 -0.00060 -0.00055
O2 -0.00118 0.00004 -0.00068
O3 -0.00096 -0.00049 -0.00426
O4 0.00083 0.00090 -0.00176
O5 -0.01197 0.00724 0.01734
O6 -0.00216 0.00229 -0.00353
O7 0.00342 -0.00443 0.00425
O8 0.00103 0.00039 -0.00045
O9 0.00100 0.00144 -0.00247
O10 -0.00042 -0.00270 -0.00207
O11 0.00049 -0.00080 0.00075
O12 -0.00031 -0.00084 -0.00155
O13 0.01588 0.00286 0.00508
O14 -0.00229 -0.00164 -0.00132
O15 0.00041 -0.00016 0.00189
O16 0.00020 -0.00080 -0.00218
O17 0.00100 -0.00091 -0.00058
O18 0.00233 -0.00445 0.00304
O19 -0.00093 0.00031 -0.00306
O20 0.00153 -0.00054 -0.00119
O21 -0.00116 -0.00313 0.00181
O22 -0.01678 0.00806 0.00473
O23 -0.00109 -0.00075 -0.00130
O24 -0.00023 -0.00049 0.00138
O25 0.00035 -0.00183 -0.00215
O26 0.00684 0.01161 0.00394
O27 0.00009 0.00004 -0.00099
O28 -0.00134 -0.00250 0.00336
O29 0.00063 -0.00004 -0.00075
O30 -0.00140 0.00096 -0.00123
O31 -0.00073 0.00157 -0.00160
O32 0.00001 -0.00042 0.00075
O33 0.00165 0.00199 -0.00190
O34 -0.00056 -0.00090 -0.00097
O35 -0.00031 0.00060 -0.00030
O36 0.00060 -0.00026 -0.00207
K1 -0.00222 -0.00224 -0.00102
V1 0.00169 -0.00115 0.00320
V2 -0.00072 -0.00064 0.00286
V3 -0.01564 0.01022 0.00441
V4 -0.00170 0.00554 -0.00376
V5 0.00336 0.01743 0.01383
V6 -0.00006 0.00149 0.00804
V7 -0.00289 0.01553 0.01185
V8 0.00033 0.00013 0.00687
V9 0.01339 0.00587 0.00477
V10 -0.00068 0.00505 -0.00547
V11 -0.00073 -0.00122 0.00339
V12 0.00084 -0.00118 0.00334
Ag1 0.00743 -0.05324 -0.06846
Ag2 -0.00005 -0.00323 -0.00412
Au1 0.00318 -0.01191 0.00786
Au2 0.00009 0.00001 -0.00036
Au3 -0.00011 -0.00005 0.00056
Au4 -0.00018 0.00040 -0.00002
Au5 0.00016 0.00018 0.00080
Au6 0.00011 0.00040 0.00074
Au7 0.00029 0.00039 0.00088
Au8 -0.00031 0.00013 -0.00019
Au9 -0.00045 0.00041 0.00059

Ag1 moved by -0.00007 -0.00542 -0.01399; energy -190657.419831
O1 0.00031 0.00020 0.00103
O2 0.00122 0.00103 0.00132
O3 -0.00082 0.00109 0.00454
O4 -0.00061 -0.00108 0.00090
O5 0.00858 -0.00652 -0.01723
O6 0.00117 -0.00106 0.00207
O7 -0.00235 0.00306 -0.00379
O8 -0.00091 -0.00060 0.00003
O9 -0.00274 -0.00315 0.00209
O10 0.00025 0.00308 0.00362
O11 0.00114 0.00072 -0.00097
O12 -0.00040 0.00018 0.00055
O13 -0.01430 -0.00241 -0.00434
O14 0.00139 0.00090 0.00095
O15 0.00015 -0.00112 -0.00229
O16 -0.00052 -0.00105 0.00310
O17 -0.00124 0.00089 0.00086
O18 -0.00206 0.00362 -0.00217
O19 0.00014 0.00065 0.00276
O20 -0.00077 0.00014 0.00132
O21 0.00252 0.00419 -0.00358
O22 0.01788 -0.00854 -0.00536
O23 0.00183 0.00092 0.00110
O24 -0.00007 0.00010 -0.00059
O25 0.00043 0.00194 0.00142
O26 -0.00615 -0.01283 -0.00384
O27 0.00023 0.00041 0.00045
O28 0.00276 0.00269 -0.00250
O29 -0.00105 0.00026 0.00059
O30 0.00168 -0.00263 0.00142
O31 0.00104 -0.00081 0.00128
O32 0.00070 0.00056 -0.00100
O33 -0.00142 -0.00142 0.00237
O34 -0.00058 -0.00015 0.00079
O35 0.00127 -0.00014 0.00039
O36 -0.00081 0.00119 0.00190
K1 0.00023 0.00182 -0.00022
V1 -0.00163 0.00017 -0.00279
V2 0.00001 0.00118 -0.00177
V3 0.02007 -0.00863 -0.00579
V4 -0.00147 -0.00411 0.00433
V5 -0.00296 -0.01666 -0.01502
V6 0.00118 -0.00025 -0.00722
V7 0.00260 -0.01605 -0.00990
V8 -0.00057 -0.00211 -0.00696
V9 -0.01488 -0.00439 -0.00515
V10 -0.00023 -0.00395 0.00400
V11 0.00144 0.00065 -0.00226
V12 0.00035 0.00102 -0.00288
Ag1 -0.00696 0.05340 0.06810
Ag2 -0.00157 0.00344 0.00362
Au1 -0.00331 0.01186 -0.00810
Au2 -0.00006 0.00044 0.00135
Au3 -0.00008 -0.00013 -0.00066
Au4 0.00021 -0.00094 -0.00051
Au5 -0.00008 -0.00079 -0.00079
Au6 -0.00002 -0.00015 -0.00042
Au7 0.00019 -0.00027 -0.00013
Au8 -0.00020 0.00067 0.00085
Au9 -0.00014 -0.00055 -0.00086

Ag2 moved by 0.01500 0.00000 0.00001; energy -190657.420127
O1 0.00036 -0.00023 0.00023
O2 -0.00015 0.00040 0.00012
O3 -0.00110 0.00007 0.00021
O4 -0.00052 -0.00099 0.00050
O5 -0.00341 0.00010 -0.00046
O6 -0.00015 0.00022 -0.00023
O7 0.00112 -0.00517 -0.00078
O8 0.00180 -0.00032 -0.00049
O9 0.00011 -0.00187 -0.00514
O10 -0.00037 -0.00151 -0.00096
O11 0.00149 0.00034 -0.00006
O12 -0.00016 -0.00123 -0.00146
O13 0.01357 -0.00649 -0.00463
O14 0.00292 0.00014 0.00054
O15 0.00034 0.00015 0.00037
O16 -0.00234 -0.00308 0.00308
O17 0.00313 -0.00064 -0.00053
O18 -0.00222 0.00253 -0.00197
O19 -0.00255 0.00221 -0.00285
O20 -0.00073 -0.00005 -0.00012
O21 -0.00201 -0.00289 0.00198
O22 0.01246 0.00567 0.00455
O23 -0.00035 -0.00023 -0.00022
O24 -0.00024 -0.00064 -0.00002
O25 0.00023 0.00174 0.00121
O26 -0.00149 -0.00023 -0.00002
O27 0.00044 0.00099 0.00058
O28 0.00172 0.00466 0.00082
O29 -0.00036 0.00023 0.00009
O30 0.00061 0.00050 0.00514
O31 -0.00053 0.00139 -0.00113
O32 0.00105 -0.00031 -0.00029
O33 0.00052 0.00083 -0.00025
O34 -0.00060 -0.00055 -0.00007
O35 0.00246 0.00074 0.00027
O36 -0.00033 0.00057 -0.00007
K1 0.00044 -0.00110 0.00015
V1 0.00046 0.00022 -0.00036
V2 -0.00512 0.00312 -0.00463
V3 0.00914 0.00589 0.00335
V4 -0.00367 0.00593 -0.00280
V5 0.00154 -0.01191 -0.01276
V6 0.00199 0.00200 -0.00073
V7 0.00139 0.01249 0.01218
V8 0.00135 -0.00217 0.00118
V9 0.00531 -0.00455 -0.00364
V10 -0.00288 -0.00497 0.00247
V11 0.00080 -0.00105 0.00119
V12 -0.00402 -0.00291 0.00669
Ag1 0.01097 -0.00059 0.00153
Ag2 -0.04304 0.00378 -0.00367
Au1 0.00012 -0.00028 0.00006
Au2 0.00066 -0.00194 0.00237
Au3 -0.00018 -0.00010 -0.00002
Au4 -0.00024 -0.00010 0.00001
Au5 0.00009 -0.00026 0.00012
Au6 0.00010 -0.00005 -0.00010
Au7 -0.00010 -0.00011 0.00010
Au8 0.00042 0.00147 -0.00079
Au9 -0.00023 0.00011 0.00016

Ag2 moved by -0.01500 0.00000 -0.00001; energy -190657.420143
O1 0.00038 -0.00017 0.00025
O2 0.00018 0.00066 0.00052
O3 -0.00068 0.00052 0.00011
O4 0.00073 0.00080 -0.00135
O5 0.00184 -0.00018 -0.00053
O6 -0.00084 0.00100 -0.00122
O7 0.00001 0.00380 0.00126
O8 -0.00165 0.00012 0.00006
O9 -0.00175 0.00021 0.00485
O10 0.00015 0.00184 0.00244
O11 0.00016 -0.00040 -0.00016
O12 -0.00055 0.00057 0.00046
O13 -0.01400 0.00733 0.00562
O14 -0.00385 -0.00087 -0.00091
O15 0.00023 -0.00141 -0.00075
O16 0.00205 0.00130 -0.00216
O17 -0.00336 0.00062 0.00082
O18 0.00250 -0.00335 0.00285
O19 0.00177 -0.00128 0.00256
O20 0.00148 -0.00034 0.00026
O21 0.00336 0.00392 -0.00373
O22 -0.01317 -0.00643 -0.00586
O23 0.00106 0.00038 0.00002
O24 -0.00006 0.00026 0.00081
O25 0.00052 -0.00157 -0.00190
O26 0.00311 -0.00031 0.00023
O27 -0.00012 -0.00055 -0.00112
O28 -0.00024 -0.00451 0.00000
O29 -0.00006 -0.00001 -0.00025
O30 -0.00027 -0.00219 -0.00497
O31 0.00084 -0.00063 0.00080
O32 -0.00033 0.00044 0.00005
O33 -0.00028 -0.00025 0.00070
O34 -0.00054 -0.00050 -0.00011
O35 -0.00146 -0.00028 -0.00017
O36 0.00013 0.00034 -0.00012
K1 -0.00241 0.00068 -0.00137
V1 -0.00039 -0.00120 0.00077
V2 0.00436 -0.00256 0.00568
V3 -0.00459 -0.00428 -0.00466
V4 0.00047 -0.00445 0.00332
V5 -0.00128 0.01258 0.01158
V6 -0.00086 -0.00079 0.00145
V7 -0.00179 -0.01295 -0.01026
V8 -0.00159 0.00023 -0.00118
V9 -0.00671 0.00596 0.00322
V10 0.00195 0.00602 -0.00392
V11 -0.00011 0.00048 -0.00004
V12 0.00516 0.00272 -0.00619
Ag1 -0.01132 0.00126 -0.00071
Ag2 0.04307 -0.00367 0.00316
Au1 -0.00015 -0.00015 -0.00016
Au2 -0.00063 0.00244 -0.00143
Au3 -0.00001 -0.00008 -0.00009
Au4 0.00027 -0.00045 -0.00054
Au5 -0.00001 -0.00035 -0.00010
Au6 -0.00001 0.00030 0.00041
Au7 0.00058 0.00024 0.00065
Au8 -0.00093 -0.00070 0.00149
Au9 -0.00035 -0.00023 -0.00042

Ag2 moved by 0.00692 0.01331 0.00000; energy -190657.420264
O1 0.00025 0.00002 0.00060
O2 -0.00030 0.00025 -0.00001
O3 -0.00112 0.00076 0.00045
O4 -0.00048 -0.00060 0.00033
O5 -0.00239 0.00061 -0.00025
O6 -0.00081 0.00088 -0.00113
O7 -0.00087 -0.00549 -0.00216
O8 -0.00045 0.00068 -0.00040
O9 0.00074 0.00061 -0.00250
O10 -0.00078 -0.00228 -0.00182
O11 -0.00010 -0.00069 0.00085
O12 -0.00027 -0.00016 -0.00076
O13 -0.00106 -0.00274 -0.00176
O14 -0.00003 -0.00095 -0.00096
O15 0.00066 -0.00218 -0.00124
O16 0.00053 -0.00014 -0.00063
O17 0.00252 -0.00114 -0.00131
O18 0.00254 -0.00326 0.00270
O19 -0.00308 0.00264 -0.00379
O20 0.00008 -0.00015 -0.00024
O21 -0.00403 -0.00549 0.00409
O22 0.01087 0.00151 0.00114
O23 -0.00027 -0.00025 -0.00039
O24 -0.00041 -0.00206 -0.00102
O25 0.00082 -0.00084 -0.00125
O26 0.00001 -0.00008 0.00034
O27 0.00028 0.00118 0.00034
O28 0.00245 -0.00117 -0.00054
O29 -0.00004 -0.00007 -0.00028
O30 -0.00060 0.00170 0.00205
O31 0.00020 0.00075 -0.00023
O32 0.00199 -0.00069 0.00080
O33 0.00081 0.00106 -0.00056
O34 -0.00046 -0.00034 0.00025
O35 0.00262 0.00121 0.00014
O36 -0.00014 0.00084 -0.00004
K1 -0.00121 -0.00058 -0.00090
V1 0.00107 -0.00037 -0.00005
V2 -0.00072 -0.00049 -0.00094
V3 0.01090 0.00205 0.00733
V4 -0.00035 0.01181 -0.00400
V5 -0.00323 0.00563 0.00360
V6 0.00079 -0.00054 0.00087
V7 0.00431 0.01679 0.01526
V8 0.00132 -0.00282 0.00189
V9 -0.00326 -0.00242 0.00424
V10 -0.00361 0.00801 -0.00261
V11 -0.00028 -0.00081 0.00083
V12 -0.00332 -0.00334 0.00429
Ag1 0.00486 -0.00291 -0.00112
Ag2 -0.01679 -0.01983 -0.01519
Au1 -0.00033 -0.00016 0.00006
Au2 -0.00052 0.00228 -0.00321
Au3 -0.00013 -0.00008 -0.00002
Au4 -0.00046 0.00029 0.00041
Au5 0.00008 -0.00008 0.00011
Au6 0.00005 0.00028 0.00046
Au7 0.00048 0.00044 0.00085
Au8 0.00091 0.00272 -0.00333
Au9 -0.00025 0.00015 0.00036

Ag2 moved by -0.00692 -0.01331 0.00000; energy -190657.420266
O1 0.00049 -0.00043 -0.00012
O2 0.00032 0.00082 0.00065
O3 -0.00066 -0.00017 -0.00012
O4 0.00070 0.00044 -0.00120
O5 0.00076 -0.00065 -0.00072
O6 -0.00018 0.00035 -0.00033
O7 0.00200 0.00415 0.00258
O8 0.00058 -0.00088 0.00000
O9 -0.00240 -0.00228 0.00217
O10 0.00056 0.00260 0.00327
O11 0.00175 0.00064 -0.00105
O12 -0.00045 -0.00050 -0.00024
O13 0.00142 0.00258 0.00194
O14 -0.00087 0.00021 0.00057
O15 -0.00010 0.00093 0.00088
O16 -0.00082 -0.00164 0.00155
O17 -0.00275 0.00112 0.00160
O18 -0.00227 0.00244 -0.00183
O19 0.00232 -0.00171 0.00352
O20 0.00067 -0.00024 0.00038
O21 0.00536 0.00650 -0.00581
O22 -0.01193 -0.00190 -0.00241
O23 0.00099 0.00040 0.00018
O24 0.00012 0.00166 0.00179
O25 -0.00007 0.00098 0.00054
O26 0.00163 -0.00047 -0.00012
O27 0.00003 -0.00075 -0.00088
O28 -0.00097 0.00127 0.00137
O29 -0.00038 0.00029 0.00012
O30 0.00092 -0.00339 -0.00190
O31 0.00011 0.00001 -0.00010
O32 -0.00134 0.00080 -0.00105
O33 -0.00056 -0.00048 0.00101
O34 -0.00068 -0.00072 -0.00043
O35 -0.00164 -0.00076 -0.00004
O36 -0.00005 0.00006 -0.00016
K1 -0.00077 0.00018 -0.00033
V1 -0.00101 -0.00060 0.00047
V2 0.00002 0.00100 0.00207
V3 -0.00622 -0.00056 -0.00850
V4 -0.00287 -0.01017 0.00448
V5 0.00347 -0.00512 -0.00491
V6 0.00034 0.00175 -0.00016
V7 -0.00478 -0.01730 -0.01346
V8 -0.00158 0.00089 -0.00189
V9 0.00180 0.00395 -0.00463
V10 0.00280 -0.00698 0.00113
V11 0.00098 0.00024 0.00032
V12 0.00449 0.00317 -0.00382
Ag1 -0.00494 0.00361 0.00200
Ag2 0.01630 0.02086 0.01541
Au1 0.00030 -0.00028 -0.00016
Au2 0.00044 -0.00171 0.00402
Au3 -0.00006 -0.00010 -0.00008
Au4 0.00049 -0.00085 -0.00094
Au5 0.00000 -0.00053 -0.00010
Au6 0.00004 -0.00003 -0.00014
Au7 -0.00001 -0.00031 -0.00009
Au8 -0.00153 -0.00218 0.00433
Au9 -0.00033 -0.00026 -0.00063

Ag2 moved by 0.00007 0.00542 0.01399; energy -190657.420188
O1 0.00055 -0.00105 -0.00115
O2 -0.00044 0.00025 -0.00056
O3 -0.00059 0.00023 -0.00026
O4 0.00243 0.00264 -0.00373
O5 -0.00178 0.00057 0.00042
O6 -0.00171 0.00206 -0.00310
O7 0.00201 -0.00365 0.00298
O8 0.00163 0.00154 -0.00009
O9 -0.00146 -0.00181 -0.00321
O10 -0.00069 -0.00131 -0.00046
O11 0.00148 -0.00027 0.00158
O12 -0.00048 -0.00226 -0.00310
O13 -0.00954 0.00126 -0.00011
O14 -0.00171 -0.00211 -0.00127
O15 0.00032 -0.00034 0.00114
O16 0.00218 0.00119 -0.00242
O17 0.00155 -0.00173 -0.00112
O18 0.00330 -0.00439 0.00402
O19 -0.00319 0.00261 -0.00382
O20 0.00035 -0.00039 -0.00090
O21 -0.00250 -0.00385 0.00287
O22 0.00877 0.00075 0.00028
O23 -0.00027 -0.00038 -0.00102
O24 -0.00026 -0.00006 0.00164
O25 0.00090 -0.00155 -0.00167
O26 0.00152 0.00001 0.00122
O27 0.00009 -0.00147 -0.00278
O28 -0.00052 -0.00300 0.00328
O29 0.00026 -0.00011 -0.00092
O30 0.00125 -0.00213 -0.00338
O31 -0.00214 0.00316 -0.00320
O32 -0.00065 0.00004 0.00156
O33 0.00133 0.00183 -0.00171
O34 -0.00068 -0.00132 -0.00155
O35 -0.00070 0.00189 0.00008
O36 0.00002 0.00041 -0.00059
K1 -0.00036 -0.00099 -0.00149
V1 -0.00004 -0.00140 0.00470
V2 -0.00107 -0.00333 0.01149
V3 0.01052 0.00804 -0.00221
V4 -0.00232 0.00630 -0.00562
V5 -0.00469 0.01429 0.01097
V6 -0.00047 -0.00097 0.00347
V7 0.00431 0.01449 0.01309
V8 0.00121 -0.00256 0.00356
V9 -0.00806 0.00749 -0.00108
V10 0.00051 0.00626 -0.00731
V11 0.00039 -0.00128 0.00488
V12 0.00124 -0.00359 0.01292
Ag1 0.00060 -0.00309 -0.00341
Ag2 -0.00219 -0.02329 -0.02928
Au1 0.00011 -0.00047 -0.00034
Au2 0.00053 -0.00318 0.00098
Au3 -0.00007 0.00032 0.00108
Au4 -0.00030 0.00055 0.00075
Au5 0.00017 0.00005 0.00075
Au6 -0.00010 0.00044 0.00068
Au7 0.00057 0.00084 0.00131
Au8 -0.00100 -0.00254 0.00077
Au9 -0.00010 0.00036 0.00040

Ag2 moved by -0.00007 -0.00542 -0.01399; energy -190657.420194
O1 0.00018 0.00065 0.00164
O2 0.00047 0.00082 0.00120
O3 -0.00119 0.00037 0.00060
O4 -0.00222 -0.00284 0.00289
O5 0.00018 -0.00063 -0.00139
O6 0.00072 -0.00084 0.00165
O7 -0.00087 0.00232 -0.00248
O8 -0.00152 -0.00176 -0.00036
O9 -0.00005 0.00014 0.00303
O10 0.00047 0.00163 0.00194
O11 0.00016 0.00019 -0.00180
O12 -0.00024 0.00159 0.00209
O13 0.00912 -0.00096 0.00045
O14 0.00083 0.00136 0.00089
O15 0.00025 -0.00092 -0.00152
O16 -0.00246 -0.00297 0.00333
O17 -0.00174 0.00172 0.00141
O18 -0.00300 0.00354 -0.00313
O19 0.00242 -0.00168 0.00354
O20 0.00039 0.00000 0.00104
O21 0.00386 0.00490 -0.00464
O22 -0.00959 -0.00106 -0.00103
O23 0.00098 0.00054 0.00081
O24 -0.00004 -0.00032 -0.00084
O25 -0.00015 0.00172 0.00097
O26 0.00008 -0.00056 -0.00103
O27 0.00022 0.00193 0.00225
O28 0.00200 0.00313 -0.00245
O29 -0.00068 0.00033 0.00076
O30 -0.00084 0.00046 0.00346
O31 0.00243 -0.00238 0.00286
O32 0.00137 0.00011 -0.00180
O33 -0.00108 -0.00124 0.00216
O34 -0.00047 0.00027 0.00137
O35 0.00166 -0.00141 0.00006
O36 -0.00022 0.00050 0.00040
K1 -0.00161 0.00058 0.00026
V1 0.00011 0.00042 -0.00430
V2 0.00037 0.00393 -0.01055
V3 -0.00588 -0.00637 0.00081
V4 -0.00085 -0.00484 0.00616
V5 0.00481 -0.01360 -0.01217
V6 0.00159 0.00217 -0.00276
V7 -0.00484 -0.01499 -0.01119
V8 -0.00146 0.00063 -0.00355
V9 0.00674 -0.00612 0.00073
V10 -0.00141 -0.00518 0.00584
V11 0.00031 0.00071 -0.00371
V12 -0.00004 0.00336 -0.01227
Ag1 -0.00063 0.00374 0.00427
Ag2 0.00184 0.02352 0.02878
Au1 -0.00015 0.00003 0.00025
Au2 -0.00055 0.00374 -0.00004
Au3 -0.00012 -0.00049 -0.00118
Au4 0.00033 -0.00110 -0.00129
Au5 -0.00009 -0.00067 -0.00074
Au6 0.00019 -0.00019 -0.00037
Au7 -0.00009 -0.00071 -0.00055
Au8 0.00044 0.00323 -0.00006
Au9 -0.00048 -0.00049 -0.00066

Au1 moved by 0.01500 0.00000 0.00001; energy -190657.420042
O1 0.00030 -0.00034 0.00004
O2 -0.00030 0.00107 0.00109
O3 -0.00094 0.00037 0.00016
O4 -0.00116 -0.00065 -0.00065
O5 -0.00062 -0.00033 -0.00053
O6 -0.00096 0.00105 -0.00132
O7 -0.00023 -0.00060 0.00069
O8 0.00066 -0.00221 -0.00227
O9 -0.00090 -0.00087 -0.00018
O10 -0.00018 0.00009 0.00084
O11 0.00137 0.00155 0.00132
O12 -0.00028 -0.00056 -0.00072
O13 0.00038 0.00022 0.00001
O14 -0.00085 -0.00043 -0.00042
O15 0.01810 0.01443 0.01537
O16 0.00001 -0.00068 0.00023
O17 -0.00051 -0.00044 -0.00008
O18 -0.00039 -0.00044 -0.00072
O19 -0.00012 0.00117 0.00018
O20 0.00038 -0.00005 0.00030
O21 0.00014 0.00093 -0.00073
O22 0.00041 0.00032 -0.00019
O23 0.00101 0.00102 0.00041
O24 -0.00019 0.00000 0.00061
O25 0.00044 0.00002 0.00009
O26 0.00059 -0.00047 0.00038
O27 0.00034 0.00025 -0.00014
O28 0.00029 -0.00083 0.00060
O29 -0.00049 0.00018 0.00000
O30 -0.00062 -0.00156 0.00016
O31 0.00039 0.00015 0.00010
O32 -0.00139 0.00063 0.00037
O33 0.00081 0.00112 0.00018
O34 -0.00043 -0.00094 -0.00011
O35 0.00058 0.00026 0.00005
O36 0.01846 0.01838 0.01547
K1 -0.00102 -0.00017 -0.00053
V1 0.00146 -0.00067 0.00217
V2 0.00299 0.00024 -0.00015
V3 0.00262 0.00108 -0.00148
V4 0.00032 0.00068 0.00022
V5 0.00076 0.00034 0.00071
V6 0.00090 0.00022 0.00067
V7 0.00064 -0.00218 0.00058
V8 0.00175 -0.00584 -0.00312
V9 0.00004 0.00314 -0.00036
V10 0.00325 0.00187 0.00063
V11 0.00030 -0.00105 -0.00055
V12 0.00033 0.00015 0.00031
Ag1 -0.00028 -0.00483 0.00591
Ag2 -0.00068 -0.00033 0.00007
Au1 -0.05543 -0.02184 -0.03979
Au2 0.00857 0.00067 0.00240
Au3 -0.00007 0.00029 -0.00051
Au4 0.00084 -0.00408 0.00250
Au5 -0.00063 -0.00038 0.00021
Au6 -0.00051 0.00073 -0.00074
Au7 0.00030 0.00000 0.00046
Au8 -0.00040 0.00017 -0.00010
Au9 -0.00018 -0.00002 -0.00011

Au1 moved by -0.01500 0.00000 -0.00001; energy -190657.420045
O1 0.00044 -0.00004 0.00045
O2 0.00033 0.00002 -0.00043
O3 -0.00084 0.00024 0.00018
O4 0.00133 0.00044 -0.00015
O5 -0.00095 0.00026 -0.00049
O6 -0.00002 0.00016 -0.00012
O7 0.00130 -0.00079 -0.00025
O8 -0.00057 0.00203 0.00188
O9 -0.00081 -0.00078 -0.00025
O10 -0.00004 0.00023 0.00063
O11 0.00024 -0.00163 -0.00155
O12 -0.00044 -0.00011 -0.00028
O13 -0.00001 -0.00045 0.00005
O14 -0.00011 -0.00032 0.00002
O15 -0.01808 -0.01590 -0.01581
O16 -0.00028 -0.00108 0.00067
O17 0.00026 0.00041 0.00036
O18 0.00081 -0.00050 0.00172
O19 -0.00048 -0.00042 -0.00027
O20 0.00037 -0.00035 -0.00017
O21 0.00118 0.00006 -0.00100
O22 -0.00036 -0.00005 -0.00018
O23 -0.00036 -0.00092 -0.00066
O24 -0.00012 -0.00041 0.00015
O25 0.00031 0.00013 -0.00080
O26 0.00103 -0.00006 -0.00017
O27 -0.00002 0.00023 -0.00037
O28 0.00126 0.00118 0.00012
O29 0.00009 0.00004 -0.00016
O30 0.00088 -0.00007 0.00001
O31 -0.00009 0.00063 -0.00044
O32 0.00209 -0.00046 -0.00059
O33 -0.00044 -0.00041 0.00011
O34 -0.00069 -0.00008 -0.00004
O35 0.00041 0.00020 0.00005
O36 -0.01839 -0.01764 -0.01567
K1 -0.00097 -0.00023 -0.00070
V1 -0.00135 -0.00029 -0.00181
V2 -0.00360 0.00022 0.00116
V3 0.00192 0.00048 0.00017
V4 -0.00341 0.00085 0.00037
V5 -0.00054 0.00038 -0.00191
V6 0.00021 0.00097 0.00004
V7 -0.00108 0.00180 0.00122
V8 -0.00226 0.00428 0.00340
V9 -0.00149 -0.00172 0.00007
V10 -0.00430 -0.00093 -0.00222
V11 0.00031 0.00037 0.00173
V12 0.00083 -0.00035 0.00018
Ag1 0.00012 0.00545 -0.00503
Ag2 -0.00094 0.00052 -0.00054
Au1 0.05492 0.02147 0.03950
Au2 -0.00761 -0.00017 -0.00128
Au3 -0.00012 -0.00047 0.00041
Au4 -0.00081 0.00355 -0.00304
Au5 0.00071 -0.00023 -0.00019
Au6 0.00057 -0.00046 0.00102
Au7 0.00018 0.00013 0.00030
Au8 -0.00013 0.00064 0.00077
Au9 -0.00040 -0.00010 -0.00015

Au1 moved by 0.00692 0.01331 0.00000; energy -190657.418519
O1 0.00016 0.00007 -0.00011
O2 0.00029 0.00183 -0.00041
O3 -0.00088 0.00026 0.00017
O4 -0.00080 0.00040 -0.00123
O5 -0.00011 0.00040 -0.00143
O6 -0.00062 0.00078 -0.00096
O7 0.00044 -0.00020 0.00025
O8 0.00083 -0.00046 -0.00032
O9 -0.00081 -0.00076 -0.00044
O10 -0.00012 0.00009 0.00045
O11 0.00029 0.00125 0.00118
O12 -0.00038 -0.00030 -0.00039
O13 -0.00026 -0.00005 -0.00084
O14 -0.00057 -0.00041 -0.00039
O15 0.01546 0.10361 0.09239
O16 0.00018 -0.00043 -0.00004
O17 0.00179 0.00025 0.00139
O18 -0.00038 -0.00042 -0.00036
O19 0.00530 -0.00654 0.00392
O20 0.00040 -0.00023 -0.00005
O21 0.00074 -0.00027 -0.00041
O22 0.00023 0.00016 0.00074
O23 -0.00206 -0.00237 -0.00158
O24 0.00003 -0.00034 0.00030
O25 -0.00019 -0.00076 0.00043
O26 0.00049 0.00021 0.00091
O27 -0.00001 -0.00071 -0.00093
O28 -0.00082 -0.00337 0.00107
O29 -0.00010 0.00008 -0.00025
O30 -0.00097 -0.00207 0.00063
O31 -0.00026 0.00089 -0.00070
O32 0.00057 -0.00092 -0.00124
O33 0.00251 0.00231 -0.00233
O34 -0.00038 -0.00057 -0.00043
O35 0.00044 0.00014 -0.00013
O36 0.03287 0.10562 0.07706
K1 -0.00081 -0.00006 -0.00051
V1 0.00012 -0.00268 0.00201
V2 0.00178 0.00099 0.00109
V3 0.00209 0.00042 -0.00023
V4 -0.00113 0.00098 0.00048
V5 0.00069 -0.00009 0.00084
V6 0.00020 0.00031 0.00083
V7 -0.00575 0.00555 -0.00203
V8 -0.00894 0.02620 0.01985
V9 0.00292 0.00675 -0.00151
V10 0.00281 0.02225 0.02010
V11 -0.00086 -0.00281 0.00169
V12 0.00100 -0.00041 0.00066
Ag1 -0.00413 0.00787 -0.01197
Ag2 -0.00080 -0.00001 -0.00037
Au1 -0.04420 -0.26779 -0.18728
Au2 0.00517 -0.00209 -0.00020
Au3 -0.00044 0.00019 0.00015
Au4 -0.00362 0.00620 -0.00999
Au5 0.00030 0.00001 0.00081
Au6 0.00081 0.00034 -0.00139
Au7 0.00020 0.00016 0.00041
Au8 -0.00051 0.00043 0.00049
Au9 -0.00021 0.00008 0.00017

Au1 moved by -0.00692 -0.01331 0.00000; energy -190657.418513
O1 0.00057 -0.00044 0.00061
O2 -0.00021 -0.00074 0.00111
O3 -0.00090 0.00034 0.00017
O4 0.00102 -0.00059 0.00039
O5 -0.00142 -0.00048 0.00039
O6 -0.00034 0.00042 -0.00045
O7 0.00065 -0.00120 0.00023
O8 -0.00075 0.00029 -0.00007
O9 -0.00089 -0.00088 0.00001
O10 -0.00010 0.00021 0.00101
O11 0.00133 -0.00131 -0.00141
O12 -0.00034 -0.00036 -0.00060
O13 0.00061 -0.00021 0.00089
O14 -0.00039 -0.00034 0.00000
O15 -0.01531 -0.10028 -0.08575
O16 -0.00046 -0.00134 0.00095
O17 -0.00200 -0.00025 -0.00108
O18 0.00086 -0.00060 0.00144
O19 -0.00588 0.00733 -0.00392
O20 0.00035 -0.00017 0.00018
O21 0.00061 0.00130 -0.00136
O22 -0.00018 0.00008 -0.00116
O23 0.00255 0.00243 0.00131
O24 -0.00034 -0.00007 0.00046
O25 0.00092 0.00089 -0.00111
O26 0.00113 -0.00079 -0.00071
O27 0.00032 0.00117 0.00042
O28 0.00242 0.00374 -0.00046
O29 -0.00031 0.00014 0.00009
O30 0.00127 0.00040 -0.00045
O31 0.00056 -0.00012 0.00037
O32 -0.00005 0.00109 0.00104
O33 -0.00211 -0.00155 0.00258
O34 -0.00075 -0.00044 0.00029
O35 0.00056 0.00033 0.00024
O36 -0.03346 -0.11166 -0.08496
K1 -0.00118 -0.00035 -0.00072
V1 -0.00011 0.00169 -0.00167
V2 -0.00248 -0.00048 -0.00004
V3 0.00239 0.00117 -0.00108
V4 -0.00201 0.00054 0.00013
V5 -0.00048 0.00087 -0.00204
V6 0.00090 0.00090 -0.00013
V7 0.00527 -0.00597 0.00387
V8 0.00864 -0.02809 -0.01996
V9 -0.00445 -0.00531 0.00127
V10 -0.00377 -0.02111 -0.02141
V11 0.00148 0.00210 -0.00053
V12 0.00015 0.00020 -0.00018
Ag1 0.00432 -0.00750 0.01337
Ag2 -0.00082 0.00020 -0.00011
Au1 0.04477 0.26968 0.18769
Au2 -0.00487 0.00244 0.00119
Au3 0.00025 -0.00035 -0.00027
Au4 0.00340 -0.00646 0.00902
Au5 -0.00021 -0.00061 -0.00077
Au6 -0.00066 -0.00005 0.00161
Au7 0.00028 -0.00003 0.00035
Au8 0.00000 0.00036 0.00015
Au9 -0.00037 -0.00020 -0.00043

Au1 moved by 0.00007 0.00542 0.01399; energy -190657.417395
O1 0.00035 -0.00075 -0.00094
O2 -0.00150 0.00255 0.00171
O3 -0.00077 -0.00024 -0.00083
O4 -0.00160 -0.00045 -0.00027
O5 -0.00029 0.00082 -0.00006
O6 -0.00164 0.00176 -0.00257
O7 0.00156 -0.00035 -0.00036
O8 0.00039 0.00083 0.00089
O9 -0.00020 -0.00011 -0.00151
O10 -0.00007 -0.00026 -0.00050
O11 -0.00023 0.00113 0.00107
O12 -0.00048 -0.00093 -0.00145
O13 0.00011 0.00062 0.00005
O14 -0.00116 -0.00066 -0.00095
O15 0.01033 0.11866 0.13488
O16 0.00101 0.00056 -0.00132
O17 0.00059 -0.00075 0.00185
O18 -0.00347 0.00132 -0.00485
O19 0.00226 -0.00282 0.00207
O20 0.00064 -0.00031 -0.00051
O21 0.00054 -0.00096 0.00065
O22 0.00053 -0.00034 0.00086
O23 -0.00157 -0.00245 -0.00244
O24 0.00030 -0.00017 0.00038
O25 -0.00030 -0.00066 0.00065
O26 0.00029 -0.00102 0.00140
O27 -0.00015 -0.00015 -0.00044
O28 -0.00196 -0.00437 0.00267
O29 0.00040 -0.00011 -0.00062
O30 0.00050 -0.00249 0.00226
O31 -0.00079 0.00139 -0.00171
O32 0.00379 -0.00251 -0.00254
O33 0.00271 0.00139 -0.00417
O34 0.00007 0.00016 -0.00046
O35 -0.00011 -0.00009 -0.00066
O36 0.03221 0.12494 0.12410
K1 -0.00083 -0.00003 -0.00018
V1 0.00422 -0.00117 0.00443
V2 0.00061 0.00219 -0.00073
V3 -0.00028 0.00016 0.00264
V4 -0.00263 0.00127 -0.00067
V5 0.00260 -0.00206 0.00408
V6 -0.00016 -0.00006 0.00317
V7 -0.00222 0.00317 -0.00335
V8 -0.01020 0.03111 0.02838
V9 0.00171 0.00485 -0.00456
V10 0.00239 0.03433 0.03300
V11 -0.00173 -0.00178 0.00498
V12 0.00170 -0.00027 0.00273
Ag1 0.00306 -0.01215 0.00867
Ag2 -0.00073 0.00019 -0.00067
Au1 -0.04456 -0.28361 -0.32809
Au2 0.00313 -0.00258 -0.00247
Au3 0.00012 0.00001 0.00010
Au4 0.00147 -0.00809 0.00016
Au5 0.00060 0.00025 0.00036
Au6 0.00006 -0.00045 -0.00094
Au7 0.00017 0.00031 0.00076
Au8 -0.00053 0.00090 0.00120
Au9 -0.00027 0.00030 0.00065

Au1 moved by -0.00007 -0.00542 -0.01399; energy -190657.417409
O1 0.00038 0.00039 0.00146
O2 0.00156 -0.00151 -0.00114
O3 -0.00101 0.00085 0.00117
O4 0.00184 0.00027 -0.00057
O5 -0.00130 -0.00086 -0.00091
O6 0.00069 -0.00057 0.00117
O7 -0.00046 -0.00104 0.00082
O8 -0.00027 -0.00102 -0.00129
O9 -0.00149 -0.00153 0.00108
O10 -0.00015 0.00057 0.00196
O11 0.00182 -0.00122 -0.00131
O12 -0.00024 0.00027 0.00046
O13 0.00027 -0.00082 0.00001
O14 0.00021 -0.00008 0.00055
O15 -0.00842 -0.10752 -0.12378
O16 -0.00129 -0.00234 0.00224
O17 -0.00079 0.00071 -0.00156
O18 0.00397 -0.00242 0.00589
O19 -0.00275 0.00350 -0.00200
O20 0.00011 -0.00009 0.00065
O21 0.00081 0.00197 -0.00241
O22 -0.00049 0.00059 -0.00124
O23 0.00200 0.00251 0.00217
O24 -0.00061 -0.00025 0.00036
O25 0.00104 0.00078 -0.00137
O26 0.00138 0.00052 -0.00120
O27 0.00046 0.00063 -0.00006
O28 0.00360 0.00483 -0.00207
O29 -0.00079 0.00032 0.00046
O30 -0.00021 0.00084 -0.00209
O31 0.00108 -0.00060 0.00136
O32 -0.00336 0.00267 0.00233
O33 -0.00227 -0.00054 0.00442
O34 -0.00122 -0.00118 0.00034
O35 0.00111 0.00056 0.00077
O36 -0.03463 -0.13678 -0.13373
K1 -0.00117 -0.00038 -0.00105
V1 -0.00427 0.00017 -0.00418
V2 -0.00131 -0.00173 0.00177
V3 0.00475 0.00140 -0.00390
V4 -0.00049 0.00027 0.00130
V5 -0.00237 0.00283 -0.00523
V6 0.00125 0.00128 -0.00248
V7 0.00170 -0.00351 0.00515
V8 0.00988 -0.03333 -0.02864
V9 -0.00324 -0.00345 0.00432
V10 -0.00325 -0.03290 -0.03414
V11 0.00236 0.00105 -0.00387
V12 -0.00055 0.00005 -0.00225
Ag1 -0.00299 0.01231 -0.00756
Ag2 -0.00089 0.00000 0.00019
Au1 0.04524 0.28368 0.32569
Au2 -0.00302 0.00302 0.00342
Au3 -0.00030 -0.00017 -0.00022
Au4 -0.00150 0.00778 -0.00070
Au5 -0.00050 -0.00083 -0.00033
Au6 0.00007 0.00075 0.00123
Au7 0.00031 -0.00018 0.00000
Au8 0.00003 -0.00012 -0.00057
Au9 -0.00031 -0.00043 -0.00092

Au2 moved by 0.01500 0.00000 0.00001; energy -190657.419915
O1 0.00031 -0.00014 0.00032
O2 -0.00047 0.00035 0.00002
O3 -0.00090 0.00023 0.00013
O4 0.00016 -0.00067 -0.00121
O5 -0.00129 0.00017 -0.00020
O6 -0.00038 0.00047 -0.00053
O7 0.00205 0.00129 0.00188
O8 0.01346 0.01056 0.00809
O9 -0.00095 -0.00093 -0.00013
O10 -0.00014 0.00022 0.00079
O11 0.01771 -0.00575 -0.00752
O12 -0.00032 -0.00023 -0.00045
O13 -0.00028 0.00061 -0.00014
O14 0.00008 -0.00015 -0.00036
O15 0.00276 -0.00236 -0.00179
O16 -0.00018 -0.00099 0.00061
O17 -0.00046 0.00053 0.00023
O18 0.00124 -0.00055 0.00056
O19 0.00035 0.00045 0.00012
O20 0.00044 -0.00035 -0.00002
O21 -0.00008 0.00011 0.00028
O22 -0.00046 0.00001 -0.00083
O23 0.00009 0.00007 -0.00009
O24 -0.00135 -0.00114 -0.00072
O25 0.00039 -0.00075 -0.00030
O26 0.00088 -0.00072 0.00021
O27 -0.00066 0.00177 0.00110
O28 0.00143 0.00039 0.00020
O29 0.00004 0.00000 0.00009
O30 0.00107 -0.00239 -0.00170
O31 0.00012 0.00042 -0.00021
O32 -0.00068 0.00045 0.00025
O33 0.00056 0.00035 0.00032
O34 -0.00059 -0.00055 0.00050
O35 0.00063 0.00028 0.00011
O36 0.00181 0.00130 0.00074
K1 -0.00115 0.00024 -0.00039
V1 0.00092 -0.00001 -0.00032
V2 0.01432 -0.00760 -0.00492
V3 0.00327 0.00034 -0.00022
V4 0.01295 0.00784 0.00871
V5 -0.00085 -0.00100 -0.00139
V6 0.00036 0.00085 0.00025
V7 0.00064 0.00096 0.00107
V8 -0.00158 0.00017 0.00074
V9 -0.00071 0.00053 -0.00056
V10 -0.00100 -0.00246 -0.00384
V11 0.00009 0.00028 0.00056
V12 0.00051 -0.00018 0.00004
Ag1 -0.00027 0.00055 0.00042
Ag2 -0.00017 -0.00080 0.00069
Au1 0.00760 0.00121 0.00257
Au2 -0.07244 -0.00033 -0.00679
Au3 -0.00035 -0.00029 -0.00018
Au4 0.00055 -0.00057 -0.00010
Au5 0.00036 -0.00001 -0.00039
Au6 0.00067 -0.00246 0.00336
Au7 0.00023 0.00007 0.00035
Au8 -0.00005 0.00041 0.00016
Au9 -0.00026 -0.00011 -0.00015

Au2 moved by -0.01500 0.00000 -0.00001; energy -190657.419916
O1 0.00043 -0.00027 0.00016
O2 0.00052 0.00073 0.00063
O3 -0.00087 0.00038 0.00021
O4 0.00014 0.00057 0.00025
O5 -0.00029 -0.00023 -0.00079
O6 -0.00061 0.00077 -0.00094
O7 -0.00088 -0.00279 -0.00133
O8 -0.01227 -0.01054 -0.00829
O9 -0.00077 -0.00074 -0.00029
O10 -0.00008 0.00012 0.00070
O11 -0.01511 0.00548 0.00711
O12 -0.00039 -0.00045 -0.00056
O13 0.00069 -0.00085 0.00020
O14 -0.00107 -0.00060 -0.00003
O15 -0.00227 0.00110 0.00140
O16 -0.00009 -0.00076 0.00028
O17 0.00019 -0.00054 0.00008
O18 -0.00096 -0.00029 0.00029
O19 -0.00112 0.00048 -0.00040
O20 0.00031 -0.00004 0.00016
O21 0.00152 0.00101 -0.00212
O22 0.00055 0.00023 0.00046
O23 0.00065 0.00010 -0.00011
O24 0.00110 0.00093 0.00173
O25 0.00036 0.00087 -0.00044
O26 0.00071 0.00017 -0.00001
O27 0.00109 -0.00157 -0.00186
O28 -0.00002 -0.00023 0.00065
O29 -0.00047 0.00023 -0.00025
O30 -0.00070 0.00062 0.00202
O31 0.00020 0.00034 -0.00011
O32 0.00144 -0.00032 -0.00051
O33 -0.00033 0.00022 0.00014
O34 -0.00055 -0.00047 -0.00065
O35 0.00034 0.00017 -0.00002
O36 -0.00205 -0.00038 -0.00093
K1 -0.00081 -0.00066 -0.00084
V1 -0.00089 -0.00099 0.00076
V2 -0.01564 0.00815 0.00600
V3 0.00125 0.00123 -0.00114
V4 -0.01664 -0.00627 -0.00814
V5 0.00117 0.00165 0.00021
V6 0.00076 0.00032 0.00047
V7 -0.00103 -0.00142 0.00087
V8 0.00132 -0.00216 -0.00079
V9 -0.00069 0.00097 0.00016
V10 0.00005 0.00364 0.00247
V11 0.00063 -0.00085 0.00059
V12 0.00067 0.00002 0.00046
Ag1 0.00021 0.00007 0.00045
Ag2 -0.00146 0.00096 -0.00114
Au1 -0.00858 -0.00171 -0.00282
Au2 0.07215 0.00079 0.00784
Au3 0.00010 0.00014 0.00010
Au4 -0.00053 0.00003 -0.00045
Au5 -0.00028 -0.00060 0.00041
Au6 -0.00055 0.00275 -0.00310
Au7 0.00025 0.00006 0.00041
Au8 -0.00047 0.00039 0.00051
Au9 -0.00032 -0.00001 -0.00011

Au2 moved by 0.00692 0.01331 0.00000; energy -190657.418874
O1 0.00052 -0.00033 -0.00020
O2 0.00005 0.00064 0.00027
O3 -0.00096 0.00004 -0.00022
O4 0.00285 0.00190 -0.00257
O5 -0.00111 0.00022 -0.00043
O6 -0.00094 0.00116 -0.00146
O7 -0.00127 0.00224 -0.00030
O8 0.03295 0.09475 0.06894
O9 -0.00037 -0.00028 -0.00085
O10 -0.00025 0.00007 0.00024
O11 -0.00850 0.09464 0.07123
O12 -0.00032 -0.00050 -0.00097
O13 0.00116 0.00037 -0.00176
O14 -0.00021 -0.00014 -0.00133
O15 0.00176 -0.00078 -0.00022
O16 0.00034 -0.00020 -0.00026
O17 -0.00074 -0.00032 0.00064
O18 0.00167 -0.00025 -0.00045
O19 -0.00028 -0.00100 0.00090
O20 0.00057 -0.00022 -0.00015
O21 -0.00277 -0.00270 0.00424
O22 0.00036 0.00100 0.00030
O23 0.00002 -0.00040 -0.00036
O24 -0.00227 -0.00310 -0.00075
O25 0.00080 0.00095 0.00088
O26 0.00101 -0.00130 0.00056
O27 0.00154 -0.00204 -0.00054
O28 0.00175 -0.00139 0.00078
O29 -0.00020 0.00006 -0.00069
O30 0.00109 -0.00254 0.00618
O31 -0.00015 0.00069 -0.00080
O32 -0.00023 -0.00022 -0.00027
O33 -0.00014 0.00034 -0.00040
O34 -0.00107 -0.00040 -0.00162
O35 0.00020 0.00017 -0.00014
O36 0.00043 0.00120 0.00095
K1 -0.00132 0.00069 0.00004
V1 -0.00075 -0.00157 0.00221
V2 -0.02977 0.00949 0.00151
V3 0.00369 -0.00077 0.00165
V4 0.03693 0.01469 0.01013
V5 -0.00130 -0.00220 0.00181
V6 0.00041 0.00015 0.00145
V7 0.00337 0.00653 -0.00109
V8 0.00131 0.00125 0.00112
V9 -0.00386 0.00728 -0.00108
V10 -0.00378 0.00110 -0.00093
V11 0.00077 -0.00074 0.00261
V12 0.00084 -0.00016 0.00140
Ag1 0.00000 0.00025 0.00029
Ag2 -0.00240 0.00262 -0.00417
Au1 0.00395 -0.00195 -0.00051
Au2 -0.03410 -0.22060 -0.15258
Au3 -0.00037 -0.00005 0.00042
Au4 0.00001 -0.00018 -0.00044
Au5 -0.00013 -0.00024 0.00036
Au6 -0.00066 0.00097 -0.00528
Au7 0.00023 0.00043 0.00094
Au8 -0.00007 0.00062 0.00061
Au9 -0.00030 0.00006 0.00019

Au2 moved by -0.00692 -0.01331 0.00000; energy -190657.418871
O1 0.00022 -0.00007 0.00067
O2 -0.00001 0.00044 0.00038
O3 -0.00081 0.00058 0.00057
O4 -0.00259 -0.00193 0.00164
O5 -0.00046 -0.00029 -0.00056
O6 -0.00006 0.00008 -0.00001
O7 0.00244 -0.00382 0.00090
O8 -0.03170 -0.09921 -0.07469
O9 -0.00137 -0.00140 0.00045
O10 0.00004 0.00028 0.00127
O11 0.00999 -0.09023 -0.06590
O12 -0.00039 -0.00017 -0.00004
O13 -0.00075 -0.00059 0.00178
O14 -0.00079 -0.00062 0.00094
O15 -0.00117 -0.00054 -0.00022
O16 -0.00060 -0.00154 0.00114
O17 0.00049 0.00031 -0.00035
O18 -0.00137 -0.00061 0.00135
O19 -0.00052 0.00197 -0.00121
O20 0.00018 -0.00017 0.00029
O21 0.00435 0.00404 -0.00619
O22 -0.00030 -0.00081 -0.00066
O23 0.00072 0.00056 0.00016
O24 0.00199 0.00294 0.00180
O25 -0.00005 -0.00081 -0.00160
O26 0.00058 0.00074 -0.00036
O27 -0.00116 0.00230 -0.00017
O28 -0.00033 0.00158 0.00005
O29 -0.00024 0.00016 0.00053
O30 -0.00066 0.00074 -0.00586
O31 0.00047 0.00006 0.00049
O32 0.00099 0.00036 0.00002
O33 0.00038 0.00024 0.00086
O34 -0.00006 -0.00062 0.00149
O35 0.00077 0.00029 0.00024
O36 -0.00062 -0.00027 -0.00113
K1 -0.00064 -0.00110 -0.00128
V1 0.00078 0.00056 -0.00175
V2 0.02883 -0.00903 -0.00044
V3 0.00079 0.00237 -0.00309
V4 -0.04018 -0.01309 -0.00931
V5 0.00159 0.00289 -0.00294
V6 0.00071 0.00102 -0.00074
V7 -0.00381 -0.00718 0.00308
V8 -0.00158 -0.00326 -0.00116
V9 0.00241 -0.00566 0.00070
V10 0.00283 0.00002 -0.00051
V11 -0.00007 0.00016 -0.00151
V12 0.00033 0.00000 -0.00092
Ag1 -0.00008 0.00037 0.00058
Ag2 0.00089 -0.00258 0.00388
Au1 -0.00424 0.00162 0.00043
Au2 0.03327 0.22074 0.15309
Au3 0.00016 -0.00010 -0.00050
Au4 0.00001 -0.00037 -0.00010
Au5 0.00021 -0.00037 -0.00036
Au6 0.00066 -0.00065 0.00536
Au7 0.00025 -0.00030 -0.00018
Au8 -0.00045 0.00017 0.00005
Au9 -0.00029 -0.00019 -0.00046

Au2 moved by 0.00007 0.00542 0.01399; energy -190657.417832
O1 0.00055 -0.00050 -0.00038
O2 0.00005 0.00077 0.00022
O3 -0.00092 -0.00020 -0.00069
O4 0.00257 0.00396 -0.00221
O5 -0.00092 0.00028 -0.00063
O6 -0.00097 0.00144 -0.00218
O7 0.00024 0.00646 -0.00018
O8 0.03310 0.10634 0.11193
O9 -0.00025 0.00034 -0.00212
O10 -0.00032 -0.00029 -0.00030
O11 -0.02586 0.11731 0.12671
O12 -0.00033 -0.00079 -0.00119
O13 -0.00075 0.00054 0.00157
O14 -0.00061 -0.00045 -0.00190
O15 0.00093 0.00042 0.00078
O16 0.00106 0.00048 -0.00132
O17 -0.00116 -0.00062 0.00108
O18 0.00150 -0.00033 -0.00093
O19 -0.00048 -0.00160 0.00145
O20 0.00099 -0.00045 -0.00064
O21 -0.00489 -0.00457 0.00580
O22 -0.00073 -0.00151 0.00043
O23 0.00049 -0.00010 -0.00022
O24 -0.00171 -0.00184 -0.00354
O25 0.00088 -0.00078 0.00159
O26 0.00197 -0.00132 0.00129
O27 0.00241 -0.00125 -0.00220
O28 0.00113 -0.00214 0.00163
O29 0.00034 -0.00020 -0.00111
O30 0.00329 -0.00299 0.00460
O31 -0.00091 0.00153 -0.00178
O32 -0.00007 -0.00044 -0.00051
O33 -0.00063 -0.00001 -0.00036
O34 -0.00092 0.00020 -0.00022
O35 -0.00015 0.00005 -0.00048
O36 -0.00056 0.00123 0.00095
K1 -0.00143 0.00084 0.00039
V1 -0.00193 -0.00178 0.00395
V2 -0.04749 0.01205 0.01172
V3 0.00450 -0.00085 0.00351
V4 0.04525 0.01049 0.01291
V5 -0.00191 -0.00020 0.00705
V6 -0.00031 -0.00011 0.00270
V7 0.00385 0.00725 -0.00349
V8 0.00216 0.00102 0.00042
V9 -0.00403 0.00639 -0.00457
V10 -0.00479 0.00355 0.00084
V11 0.00124 0.00041 0.00563
V12 0.00130 -0.00046 0.00281
Ag1 0.00007 0.00032 -0.00050
Ag2 0.00021 -0.00348 0.00033
Au1 0.00186 -0.00282 -0.00303
Au2 -0.00783 -0.24700 -0.28044
Au3 -0.00047 0.00038 0.00028
Au4 0.00031 -0.00041 -0.00028
Au5 0.00022 0.00005 0.00020
Au6 0.00087 -0.00617 0.00208
Au7 0.00019 0.00069 0.00124
Au8 0.00001 0.00079 0.00082
Au9 -0.00025 0.00007 0.00050

Au2 moved by -0.00007 -0.00542 -0.01399; energy -190657.417819
O1 0.00020 0.00007 0.00082
O2 0.00003 0.00032 0.00044
O3 -0.00085 0.00081 0.00104
O4 -0.00214 -0.00391 0.00107
O5 -0.00063 -0.00035 -0.00037
O6 -0.00007 -0.00017 0.00068
O7 0.00111 -0.00806 0.00090
O8 -0.03284 -0.11700 -0.12072
O9 -0.00151 -0.00203 0.00172
O10 0.00011 0.00065 0.00183
O11 0.02793 -0.10683 -0.11813
O12 -0.00038 0.00011 0.00018
O13 0.00109 -0.00078 -0.00141
O14 -0.00039 -0.00031 0.00149
O15 -0.00036 -0.00173 -0.00122
O16 -0.00130 -0.00221 0.00219
O17 0.00088 0.00061 -0.00078
O18 -0.00120 -0.00052 0.00179
O19 -0.00031 0.00256 -0.00176
O20 -0.00025 0.00007 0.00079
O21 0.00636 0.00580 -0.00778
O22 0.00081 0.00183 -0.00078
O23 0.00028 0.00027 0.00003
O24 0.00142 0.00166 0.00456
O25 -0.00011 0.00087 -0.00232
O26 -0.00038 0.00075 -0.00109
O27 -0.00208 0.00140 0.00139
O28 0.00029 0.00230 -0.00078
O29 -0.00080 0.00043 0.00096
O30 -0.00289 0.00115 -0.00414
O31 0.00124 -0.00080 0.00148
O32 0.00085 0.00057 0.00025
O33 0.00087 0.00059 0.00083
O34 -0.00022 -0.00127 0.00004
O35 0.00112 0.00040 0.00057
O36 0.00038 -0.00028 -0.00110
K1 -0.00053 -0.00125 -0.00162
V1 0.00192 0.00072 -0.00338
V2 0.04698 -0.01184 -0.01083
V3 -0.00001 0.00250 -0.00500
V4 -0.04819 -0.00876 -0.01209
V5 0.00217 0.00086 -0.00805
V6 0.00145 0.00127 -0.00196
V7 -0.00428 -0.00788 0.00544
V8 -0.00246 -0.00305 -0.00049
V9 0.00256 -0.00473 0.00417
V10 0.00377 -0.00237 -0.00223
V11 -0.00055 -0.00101 -0.00460
V12 -0.00012 0.00032 -0.00233
Ag1 -0.00016 0.00029 0.00138
Ag2 -0.00176 0.00352 -0.00071
Au1 -0.00194 0.00241 0.00298
Au2 0.00653 0.24732 0.28080
Au3 0.00026 -0.00052 -0.00036
Au4 -0.00030 -0.00014 -0.00027
Au5 -0.00016 -0.00066 -0.00020
Au6 -0.00089 0.00674 -0.00195
Au7 0.00030 -0.00056 -0.00048
Au8 -0.00053 0.00001 -0.00016
Au9 -0.00034 -0.00019 -0.00077

Au3 moved by 0.01500 0.00000 0.00001; energy -190657.420040
O1 0.00042 -0.00027 0.00072
O2 -0.00073 0.00124 0.00073
O3 -0.00093 0.00052 0.00028
O4 0.00019 -0.00080 -0.00064
O5 -0.00097 0.00000 -0.00031
O6 -0.00135 0.00069 -0.00090
O7 0.00075 -0.00094 0.00046
O8 -0.00169 0.00046 0.00023
O9 -0.00072 -0.00051 -0.00009
O10 0.00005 -0.00040 0.00051
O11 0.00082 -0.00001 -0.00025
O12 0.01476 -0.00517 -0.00466
O13 0.00018 -0.00010 -0.00005
O14 -0.00066 -0.00004 0.00056
O15 0.00034 -0.00037 0.00001
O16 -0.00104 -0.00125 0.00062
O17 -0.00044 -0.00021 -0.00046
O18 -0.00010 -0.00025 0.00019
O19 -0.00173 0.00122 -0.00066
O20 0.00078 -0.00160 -0.00137
O21 0.00054 0.00045 -0.00073
O22 0.00002 0.00003 -0.00012
O23 0.00103 0.00227 0.00241
O24 -0.00005 -0.00034 0.00004
O25 0.00058 0.00068 -0.00034
O26 0.00061 -0.00032 -0.00010
O27 0.01564 0.00157 0.00129
O28 0.00087 0.00027 0.00023
O29 -0.00078 -0.00063 -0.00034
O30 0.00043 -0.00126 -0.00022
O31 0.00010 0.00101 0.00012
O32 0.00033 0.00004 0.00000
O33 -0.00103 0.00030 0.00075
O34 -0.00056 -0.00053 -0.00060
O35 -0.00152 -0.00061 -0.00057
O36 0.00048 -0.00031 -0.00090
K1 -0.00090 -0.00048 -0.00044
V1 0.00143 0.00167 0.00088
V2 0.00243 0.00062 0.00063
V3 0.00213 0.00032 -0.00174
V4 -0.00163 0.00109 0.00039
V5 0.00117 0.00052 0.00015
V6 0.00284 -0.00003 -0.00035
V7 0.00105 -0.00049 0.00032
V8 0.00355 0.00086 0.00188
V9 -0.00087 0.00126 0.00104
V10 -0.00040 0.00015 -0.00071
V11 0.00188 -0.00231 -0.00001
V12 0.00354 0.00112 0.00131
Ag1 0.00000 0.00039 0.00038
Ag2 -0.00089 0.00011 -0.00022
Au1 0.00001 -0.00062 0.00033
Au2 -0.00022 0.00004 0.00017
Au3 -0.05584 0.00371 0.00310
Au4 0.00082 0.00238 -0.00318
Au5 0.01628 -0.00454 -0.00341
Au6 -0.00055 -0.00079 0.00130
Au7 0.00075 -0.00177 0.00290
Au8 -0.00040 0.00065 0.00066
Au9 -0.00082 0.00130 -0.00122

Au3 moved by -0.01500 0.00000 -0.00001; energy -190657.420048
O1 0.00033 -0.00015 -0.00025
O2 0.00080 -0.00013 -0.00005
O3 -0.00086 0.00010 0.00009
O4 0.00019 0.00080 -0.00039
O5 -0.00060 -0.00005 -0.00068
O6 0.00031 0.00060 -0.00058
O7 0.00034 -0.00044 0.00003
O8 0.00173 -0.00062 -0.00061
O9 -0.00088 -0.00105 -0.00048
O10 -0.00025 0.00077 0.00102
O11 0.00083 -0.00006 0.00003
O12 -0.01566 0.00450 0.00364
O13 0.00018 -0.00008 0.00019
O14 -0.00028 -0.00068 -0.00092
O15 0.00022 -0.00088 -0.00038
O16 0.00073 -0.00052 0.00032
O17 0.00019 0.00017 0.00072
O18 0.00041 -0.00061 0.00073
O19 0.00092 -0.00027 0.00033
O20 -0.00006 0.00122 0.00152
O21 0.00084 0.00062 -0.00107
O22 0.00003 0.00016 -0.00029
O23 -0.00035 -0.00214 -0.00263
O24 -0.00025 -0.00004 0.00076
O25 0.00018 -0.00056 -0.00041
O26 0.00100 -0.00024 0.00030
O27 -0.01553 -0.00117 -0.00189
O28 0.00056 -0.00009 0.00061
O29 0.00041 0.00081 0.00014
O30 0.00000 -0.00057 0.00058
O31 0.00038 -0.00042 -0.00030
O32 0.00038 0.00010 -0.00024
O33 0.00122 0.00022 -0.00026
O34 -0.00057 -0.00051 0.00042
O35 0.00242 0.00102 0.00064
O36 -0.00066 0.00118 0.00067
K1 -0.00110 0.00009 -0.00080
V1 -0.00145 -0.00272 -0.00035
V2 -0.00325 -0.00033 0.00024
V3 0.00233 0.00114 0.00037
V4 -0.00155 0.00035 0.00017
V5 -0.00090 0.00010 -0.00142
V6 -0.00162 0.00115 0.00100
V7 -0.00143 0.00008 0.00167
V8 -0.00369 -0.00269 -0.00179
V9 -0.00062 0.00034 -0.00144
V10 -0.00052 0.00094 -0.00078
V11 -0.00126 0.00183 0.00106
V12 -0.00247 -0.00103 -0.00060
Ag1 -0.00006 0.00024 0.00047
Ag2 -0.00072 0.00010 -0.00027
Au1 -0.00004 0.00019 -0.00043
Au2 0.00023 0.00040 0.00081
Au3 0.05452 -0.00359 -0.00292
Au4 -0.00078 -0.00297 0.00268
Au5 -0.01475 0.00365 0.00320
Au6 0.00062 0.00102 -0.00094
Au7 -0.00026 0.00191 -0.00216
Au8 -0.00012 0.00016 0.00000
Au9 0.00023 -0.00138 0.00091

Au3 moved by 0.00692 0.01331 0.00000; energy -190657.418863
O1 -0.00019 -0.00106 0.00106
O2 -0.00247 0.00187 0.00208
O3 -0.00123 0.00003 0.00009
O4 -0.00250 -0.00495 0.00110
O5 -0.00094 0.00006 -0.00043
O6 -0.00129 0.00008 -0.00058
O7 0.00038 -0.00045 0.00001
O8 0.00094 -0.00143 -0.00153
O9 -0.00022 -0.00036 -0.00119
O10 0.00015 -0.00027 0.00007
O11 0.00079 -0.00013 -0.00032
O12 0.00936 0.08149 0.06418
O13 0.00020 -0.00001 -0.00002
O14 -0.00079 0.00045 -0.00069
O15 0.00035 -0.00033 0.00026
O16 -0.00057 -0.00057 0.00017
O17 -0.00018 0.00064 -0.00091
O18 0.00015 -0.00031 0.00046
O19 -0.00110 0.00135 -0.00094
O20 0.00126 -0.00016 0.00025
O21 0.00054 0.00056 -0.00071
O22 0.00007 0.00011 -0.00030
O23 0.00002 0.00125 0.00149
O24 -0.00021 -0.00020 0.00050
O25 0.00032 0.00034 -0.00070
O26 0.00063 -0.00029 -0.00010
O27 0.00304 0.09432 0.07518
O28 0.00106 0.00056 0.00001
O29 0.00112 0.00125 0.00122
O30 -0.00056 -0.00034 -0.00142
O31 0.00259 -0.00341 0.00142
O32 0.00034 -0.00002 -0.00015
O33 0.00003 -0.00032 0.00061
O34 -0.00004 -0.00140 0.00011
O35 -0.00227 -0.00174 -0.00149
O36 0.00047 -0.00090 -0.00120
K1 -0.00116 0.00006 -0.00069
V1 0.00537 0.00639 -0.00049
V2 0.00267 0.02447 0.02212
V3 0.00191 -0.00023 -0.00041
V4 -0.00118 0.00062 0.00033
V5 0.00016 -0.00037 -0.00011
V6 0.00205 0.00048 0.00032
V7 0.00091 -0.00140 0.00104
V8 0.00174 0.00088 0.00209
V9 -0.00020 -0.00023 0.00126
V10 -0.00084 0.00007 -0.00075
V11 -0.00313 0.00423 -0.00061
V12 0.00108 0.02493 0.02142
Ag1 -0.00004 0.00054 0.00037
Ag2 -0.00085 0.00012 0.00014
Au1 0.00033 -0.00031 0.00018
Au2 -0.00028 0.00025 0.00072
Au3 -0.02189 -0.22808 -0.16333
Au4 0.00382 0.00463 -0.01039
Au5 0.00397 -0.00485 -0.00253
Au6 -0.00112 -0.00034 -0.00056
Au7 -0.00266 0.00145 -0.00679
Au8 -0.00017 0.00060 0.00083
Au9 0.00028 0.00033 -0.00177

Au3 moved by -0.00692 -0.01331 0.00000; energy -190657.418864
O1 0.00092 0.00066 -0.00054
O2 0.00260 -0.00082 -0.00144
O3 -0.00057 0.00060 0.00029
O4 0.00296 0.00498 -0.00226
O5 -0.00063 -0.00011 -0.00055
O6 0.00029 0.00116 -0.00086
O7 0.00071 -0.00092 0.00048
O8 -0.00105 0.00127 0.00115
O9 -0.00135 -0.00116 0.00054
O10 -0.00034 0.00065 0.00147
O11 0.00086 0.00007 0.00011
O12 -0.00927 -0.08682 -0.07131
O13 0.00016 -0.00016 0.00016
O14 -0.00014 -0.00117 0.00034
O15 0.00021 -0.00093 -0.00065
O16 0.00028 -0.00119 0.00076
O17 -0.00002 -0.00069 0.00114
O18 0.00016 -0.00056 0.00046
O19 0.00032 -0.00043 0.00064
O20 -0.00054 -0.00019 -0.00007
O21 0.00086 0.00053 -0.00110
O22 -0.00002 0.00005 -0.00013
O23 0.00070 -0.00111 -0.00169
O24 -0.00008 -0.00019 0.00029
O25 0.00043 -0.00024 -0.00006
O26 0.00100 -0.00026 0.00031
O27 -0.00378 -0.08907 -0.06954
O28 0.00035 -0.00040 0.00083
O29 -0.00149 -0.00102 -0.00139
O30 0.00103 -0.00154 0.00185
O31 -0.00206 0.00394 -0.00152
O32 0.00038 0.00015 -0.00010
O33 0.00017 0.00084 -0.00012
O34 -0.00112 0.00037 -0.00029
O35 0.00302 0.00214 0.00156
O36 -0.00066 0.00178 0.00098
K1 -0.00083 -0.00045 -0.00054
V1 -0.00551 -0.00742 0.00101
V2 -0.00345 -0.02397 -0.02094
V3 0.00254 0.00165 -0.00095
V4 -0.00202 0.00080 0.00024
V5 0.00009 0.00097 -0.00115
V6 -0.00086 0.00065 0.00032
V7 -0.00136 0.00102 0.00098
V8 -0.00192 -0.00272 -0.00204
V9 -0.00129 0.00186 -0.00167
V10 -0.00009 0.00104 -0.00073
V11 0.00372 -0.00471 0.00163
V12 0.00010 -0.02506 -0.02097
Ag1 -0.00001 0.00009 0.00049
Ag2 -0.00076 0.00009 -0.00064
Au1 -0.00036 -0.00013 -0.00027
Au2 0.00031 0.00017 0.00026
Au3 0.02219 0.22826 0.16267
Au4 -0.00406 -0.00559 0.01063
Au5 -0.00383 0.00412 0.00250
Au6 0.00125 0.00058 0.00091
Au7 0.00301 -0.00130 0.00733
Au8 -0.00034 0.00022 -0.00016
Au9 -0.00083 -0.00044 0.00141

Au3 moved by 0.00007 0.00542 0.01399; energy -190657.417665
O1 -0.00009 -0.00059 0.00105
O2 -0.00052 -0.00005 0.00169
O3 -0.00127 0.00054 0.00037
O4 -0.00221 -0.00328 0.00172
O5 -0.00016 -0.00028 -0.00114
O6 -0.00015 -0.00053 0.00097
O7 -0.00046 0.00053 -0.00130
O8 0.00188 -0.00222 -0.00203
O9 0.00088 -0.00026 -0.00434
O10 0.00053 0.00094 0.00016
O11 0.00035 -0.00028 -0.00080
O12 0.00330 0.10207 0.10985
O13 0.00028 -0.00047 -0.00100
O14 -0.00165 0.00152 0.00070
O15 0.00035 -0.00134 -0.00128
O16 -0.00086 -0.00094 0.00021
O17 0.00111 0.00201 0.00126
O18 -0.00073 0.00050 -0.00078
O19 0.00049 0.00034 -0.00030
O20 0.00132 0.00090 0.00139
O21 0.00162 0.00165 -0.00223
O22 -0.00011 -0.00016 -0.00114
O23 -0.00020 0.00071 0.00075
O24 -0.00010 -0.00069 -0.00075
O25 -0.00017 0.00090 -0.00103
O26 0.00035 -0.00041 -0.00058
O27 -0.00490 0.12044 0.12286
O28 0.00165 0.00108 -0.00116
O29 0.00010 -0.00049 0.00131
O30 -0.00136 -0.00036 -0.00400
O31 0.00270 -0.00302 0.00204
O32 0.00098 -0.00024 -0.00081
O33 -0.00059 -0.00131 0.00208
O34 -0.00014 -0.00100 0.00070
O35 -0.00210 -0.00202 -0.00167
O36 0.00024 -0.00005 -0.00032
K1 -0.00109 -0.00021 0.00002
V1 0.00169 0.00256 -0.00366
V2 0.00208 0.03267 0.03010
V3 0.00091 -0.00012 0.00356
V4 -0.00085 0.00011 0.00278
V5 0.00242 0.00004 0.00226
V6 0.00128 0.00090 -0.00098
V7 -0.00275 -0.00067 0.00395
V8 0.00026 0.00089 -0.00066
V9 0.00047 -0.00033 0.00432
V10 -0.00124 0.00028 0.00188
V11 -0.00096 0.00277 -0.00346
V12 -0.00082 0.03272 0.02927
Ag1 -0.00003 0.00047 0.00100
Ag2 -0.00078 0.00013 0.00103
Au1 -0.00031 0.00026 -0.00004
Au2 -0.00019 0.00081 0.00074
Au3 0.00419 -0.26696 -0.29602
Au4 -0.00269 -0.00865 0.00248
Au5 -0.00442 -0.00248 -0.00356
Au6 0.00059 -0.00107 -0.00062
Au7 0.00316 -0.00741 0.00323
Au8 -0.00005 0.00107 0.00062
Au9 -0.00123 -0.00194 -0.00071

Au3 moved by -0.00007 -0.00542 -0.01399; energy -190657.417667
O1 0.00082 0.00014 -0.00058
O2 0.00063 0.00118 -0.00105
O3 -0.00052 0.00010 0.00001
O4 0.00267 0.00336 -0.00288
O5 -0.00142 0.00022 0.00016
O6 -0.00086 0.00180 -0.00245
O7 0.00154 -0.00190 0.00178
O8 -0.00203 0.00205 0.00164
O9 -0.00242 -0.00120 0.00372
O10 -0.00076 -0.00059 0.00141
O11 0.00130 0.00023 0.00059
O12 -0.00409 -0.11439 -0.12052
O13 0.00007 0.00031 0.00115
O14 0.00073 -0.00230 -0.00110
O15 0.00022 0.00008 0.00090
O16 0.00059 -0.00081 0.00072
O17 -0.00134 -0.00198 -0.00093
O18 0.00106 -0.00138 0.00171
O19 -0.00125 0.00058 0.00000
O20 -0.00061 -0.00129 -0.00124
O21 -0.00023 -0.00056 0.00042
O22 0.00015 0.00033 0.00072
O23 0.00087 -0.00057 -0.00097
O24 -0.00020 0.00031 0.00155
O25 0.00090 -0.00077 0.00024
O26 0.00127 -0.00014 0.00079
O27 0.00496 -0.10806 -0.11377
O28 -0.00023 -0.00092 0.00200
O29 -0.00044 0.00066 -0.00148
O30 0.00185 -0.00159 0.00439
O31 -0.00214 0.00352 -0.00212
O32 -0.00026 0.00036 0.00056
O33 0.00082 0.00185 -0.00161
O34 -0.00101 -0.00002 -0.00088
O35 0.00281 0.00244 0.00175
O36 -0.00042 0.00091 0.00008
K1 -0.00091 -0.00018 -0.00126
V1 -0.00177 -0.00361 0.00423
V2 -0.00280 -0.03179 -0.02870
V3 0.00356 0.00154 -0.00500
V4 -0.00235 0.00132 -0.00222
V5 -0.00221 0.00056 -0.00357
V6 -0.00009 0.00021 0.00163
V7 0.00230 0.00027 -0.00191
V8 -0.00045 -0.00273 0.00072
V9 -0.00195 0.00198 -0.00464
V10 0.00030 0.00082 -0.00337
V11 0.00151 -0.00324 0.00446
V12 0.00201 -0.03323 -0.02907
Ag1 -0.00003 0.00017 -0.00014
Ag2 -0.00083 0.00008 -0.00153
Au1 0.00028 -0.00070 -0.00005
Au2 0.00023 -0.00039 0.00023
Au3 -0.00392 0.26646 0.29596
Au4 0.00257 0.00773 -0.00284
Au5 0.00456 0.00189 0.00363
Au6 -0.00044 0.00126 0.00097
Au7 -0.00283 0.00792 -0.00267
Au8 -0.00045 -0.00023 0.00005
Au9 0.00073 0.00191 0.00039

Au4 moved by 0.01500 0.00000 0.00001; energy -190657.419923
O1 -0.00022 -0.00359 -0.00208
O2 0.01006 -0.00783 -0.00599
O3 -0.00091 0.00020 0.00006
O4 -0.00038 -0.00014 0.00053
O5 -0.00041 -0.00023 -0.00073
O6 -0.00160 0.00169 -0.00160
O7 0.00053 -0.00080 0.00030
O8 -0.00015 0.00043 -0.00016
O9 -0.00104 -0.00106 0.00004
O10 -0.00014 -0.00008 0.00057
O11 0.00009 -0.00024 -0.00051
O12 -0.00036 0.00013 -0.00088
O13 0.00031 0.00005 0.00013
O14 -0.00027 -0.00018 -0.00003
O15 0.00028 -0.00108 0.00045
O16 0.00003 -0.00060 0.00021
O17 0.01320 0.00979 0.00968
O18 0.00008 -0.00031 0.00036
O19 -0.00032 -0.00005 -0.00116
O20 -0.00029 -0.00001 0.00044
O21 0.00033 -0.00040 -0.00103
O22 -0.00092 0.00247 0.00190
O23 -0.00028 -0.00058 -0.00027
O24 -0.00021 -0.00014 0.00053
O25 0.00234 0.00092 0.00025
O26 -0.00026 -0.00065 -0.00036
O27 0.00005 0.00052 -0.00079
O28 0.00139 0.00009 0.00050
O29 -0.00095 0.00011 -0.00005
O30 0.00072 -0.00090 0.00013
O31 0.00069 0.00020 -0.00021
O32 0.00079 -0.00008 -0.00002
O33 0.00089 0.00075 -0.00024
O34 0.00123 -0.00160 -0.00093
O35 0.00100 0.00042 -0.00016
O36 -0.00037 0.00004 0.00035
K1 -0.00097 -0.00015 -0.00063
V1 0.01498 0.00872 0.00681
V2 0.00055 0.00155 0.00085
V3 0.00213 0.00121 -0.00050
V4 -0.00038 0.00136 -0.00046
V5 -0.00024 -0.00002 -0.00057
V6 0.00164 -0.00002 0.00140
V7 0.01293 -0.00790 -0.00623
V8 0.00093 -0.00173 0.00057
V9 -0.00160 0.00320 0.00241
V10 -0.00089 0.00152 -0.00018
V11 -0.00079 -0.00207 -0.00091
V12 0.00004 -0.00102 -0.00007
Ag1 0.00003 0.00030 0.00023
Ag2 -0.00107 -0.00030 -0.00043
Au1 0.00079 -0.00462 0.00325
Au2 0.00056 -0.00006 0.00093
Au3 0.00069 0.00396 -0.00447
Au4 -0.07138 -0.00089 -0.00172
Au5 0.00078 0.00002 -0.00045
Au6 0.01652 -0.00075 -0.00028
Au7 0.00072 -0.00027 0.00073
Au8 -0.00027 0.00038 0.00039
Au9 -0.00061 0.00030 0.00010

Au4 moved by -0.01500 0.00000 -0.00001; energy -190657.419925
O1 0.00088 0.00296 0.00240
O2 -0.01094 0.00900 0.00680
O3 -0.00087 0.00040 0.00028
O4 0.00049 -0.00016 -0.00124
O5 -0.00117 0.00017 -0.00026
O6 0.00052 -0.00040 0.00003
O7 0.00057 -0.00060 0.00020
O8 0.00028 -0.00061 -0.00026
O9 -0.00068 -0.00061 -0.00043
O10 -0.00009 0.00040 0.00091
O11 0.00152 0.00017 0.00028
O12 -0.00036 -0.00076 -0.00007
O13 0.00006 -0.00024 0.00000
O14 -0.00068 -0.00056 -0.00035
O15 0.00028 -0.00021 -0.00088
O16 -0.00030 -0.00115 0.00068
O17 -0.01447 -0.00989 -0.00942
O18 0.00021 -0.00053 0.00053
O19 -0.00055 0.00106 0.00076
O20 0.00101 -0.00038 -0.00029
O21 0.00093 0.00136 -0.00064
O22 0.00097 -0.00202 -0.00209
O23 0.00099 0.00072 0.00007
O24 -0.00009 -0.00024 0.00026
O25 -0.00153 -0.00083 -0.00102
O26 0.00182 0.00007 0.00053
O27 0.00026 -0.00014 0.00020
O28 0.00007 0.00011 0.00030
O29 0.00049 0.00012 -0.00010
O30 -0.00039 -0.00083 0.00009
O31 -0.00036 0.00056 -0.00009
O32 -0.00006 0.00022 -0.00022
O33 -0.00063 -0.00014 0.00068
O34 -0.00234 0.00058 0.00078
O35 0.00001 0.00004 0.00026
O36 0.00017 0.00092 -0.00052
K1 -0.00100 -0.00025 -0.00060
V1 -0.01427 -0.00951 -0.00638
V2 -0.00124 -0.00094 0.00020
V3 0.00239 0.00037 -0.00085
V4 -0.00276 0.00012 0.00098
V5 0.00051 0.00063 -0.00065
V6 -0.00049 0.00119 -0.00063
V7 -0.01272 0.00738 0.00811
V8 -0.00117 -0.00024 -0.00055
V9 0.00018 -0.00160 -0.00267
V10 -0.00007 -0.00044 -0.00129
V11 0.00149 0.00141 0.00198
V12 0.00110 0.00083 0.00053
Ag1 -0.00007 0.00033 0.00063
Ag2 -0.00057 0.00050 -0.00007
Au1 -0.00086 0.00414 -0.00332
Au2 -0.00052 0.00050 0.00006
Au3 -0.00090 -0.00406 0.00429
Au4 0.07095 0.00034 0.00115
Au5 -0.00068 -0.00062 0.00044
Au6 -0.01494 0.00093 0.00056
Au7 -0.00024 0.00040 0.00003
Au8 -0.00024 0.00042 0.00028
Au9 0.00007 -0.00040 -0.00035

Au4 moved by 0.00692 0.01331 0.00000; energy -190657.418912
O1 -0.00069 -0.00420 -0.00136
O2 -0.01557 0.08062 0.06499
O3 -0.00095 0.00006 -0.00028
O4 -0.00283 -0.00234 0.00512
O5 -0.00045 -0.00017 -0.00078
O6 -0.00358 0.00280 -0.00304
O7 0.00008 -0.00014 -0.00025
O8 0.00013 -0.00059 0.00005
O9 -0.00073 -0.00071 -0.00069
O10 -0.00022 -0.00027 0.00009
O11 0.00061 -0.00001 -0.00033
O12 0.00011 0.00046 -0.00211
O13 0.00029 -0.00027 -0.00031
O14 -0.00054 -0.00028 -0.00028
O15 -0.00033 -0.00021 -0.00175
O16 0.00045 0.00000 -0.00036
O17 0.02797 0.09049 0.07441
O18 -0.00010 -0.00005 -0.00001
O19 0.00158 -0.00070 0.00369
O20 -0.00016 0.00003 0.00025
O21 0.00242 0.00178 -0.00189
O22 0.00055 -0.00092 0.00005
O23 -0.00006 -0.00075 0.00010
O24 -0.00014 -0.00022 0.00014
O25 0.00046 0.00107 0.00058
O26 -0.00006 -0.00088 -0.00036
O27 -0.00011 0.00179 0.00052
O28 0.00058 0.00046 -0.00082
O29 -0.00025 -0.00052 -0.00041
O30 -0.00017 -0.00197 0.00040
O31 0.00080 0.00044 -0.00103
O32 0.00037 0.00010 -0.00084
O33 0.00086 -0.00070 0.00071
O34 0.00088 -0.00069 0.00003
O35 0.00099 0.00040 -0.00088
O36 0.00066 0.00189 0.00133
K1 -0.00096 -0.00002 -0.00034
V1 0.03877 0.01798 0.00767
V2 0.00311 0.00801 -0.00035
V3 0.00236 0.00087 0.00045
V4 -0.00159 -0.00020 0.00129
V5 -0.00016 -0.00027 0.00036
V6 0.00188 -0.00079 0.00285
V7 -0.02511 0.00733 0.00466
V8 -0.00268 0.00398 -0.00149
V9 0.00172 0.00351 0.00259
V10 -0.00015 -0.00076 0.00129
V11 -0.00241 0.00085 0.00109
V12 -0.00041 -0.00167 0.00224
Ag1 -0.00013 0.00030 0.00097
Ag2 -0.00078 0.00040 0.00026
Au1 -0.00291 0.00570 -0.00900
Au2 0.00000 0.00033 0.00048
Au3 0.00278 0.00586 -0.01177
Au4 -0.03315 -0.21455 -0.13801
Au5 0.00068 -0.00002 -0.00040
Au6 0.00622 -0.00368 -0.00185
Au7 0.00086 -0.00006 0.00103
Au8 -0.00025 0.00071 0.00081
Au9 -0.00055 0.00033 0.00050

Au4 moved by -0.00692 -0.01331 0.00000; energy -190657.418915
O1 0.00140 0.00353 0.00163
O2 0.01579 -0.08400 -0.06985
O3 -0.00082 0.00053 0.00061
O4 0.00277 0.00184 -0.00573
O5 -0.00113 0.00011 -0.00020
O6 0.00251 -0.00146 0.00145
O7 0.00101 -0.00127 0.00074
O8 0.00001 0.00039 -0.00047
O9 -0.00101 -0.00097 0.00031
O10 0.00000 0.00059 0.00139
O11 0.00100 -0.00007 0.00010
O12 -0.00084 -0.00106 0.00120
O13 0.00008 0.00008 0.00045
O14 -0.00040 -0.00047 -0.00011
O15 0.00089 -0.00107 0.00131
O16 -0.00070 -0.00174 0.00124
O17 -0.02930 -0.08694 -0.06894
O18 0.00039 -0.00079 0.00089
O19 -0.00249 0.00177 -0.00419
O20 0.00088 -0.00042 -0.00010
O21 -0.00114 -0.00092 0.00020
O22 -0.00049 0.00136 -0.00026
O23 0.00075 0.00089 -0.00032
O24 -0.00016 -0.00016 0.00066
O25 0.00031 -0.00096 -0.00132
O26 0.00162 0.00031 0.00054
O27 0.00042 -0.00139 -0.00111
O28 0.00086 -0.00026 0.00163
O29 -0.00019 0.00073 0.00024
O30 0.00049 0.00023 -0.00019
O31 -0.00049 0.00033 0.00070
O32 0.00036 0.00003 0.00060
O33 -0.00057 0.00133 -0.00030
O34 -0.00203 -0.00030 -0.00015
O35 0.00004 0.00007 0.00098
O36 -0.00087 -0.00095 -0.00152
K1 -0.00101 -0.00038 -0.00090
V1 -0.03854 -0.01895 -0.00745
V2 -0.00376 -0.00718 0.00142
V3 0.00218 0.00072 -0.00181
V4 -0.00154 0.00170 -0.00080
V5 0.00041 0.00087 -0.00158
V6 -0.00072 0.00195 -0.00206
V7 0.02499 -0.00779 -0.00266
V8 0.00249 -0.00609 0.00155
V9 -0.00310 -0.00194 -0.00287
V10 -0.00079 0.00186 -0.00273
V11 0.00309 -0.00148 0.00004
V12 0.00157 0.00144 -0.00182
Ag1 0.00009 0.00032 -0.00012
Ag2 -0.00086 -0.00021 -0.00076
Au1 0.00311 -0.00644 0.00933
Au2 0.00003 0.00012 0.00051
Au3 -0.00271 -0.00560 0.01090
Au4 0.03329 0.21504 0.13830
Au5 -0.00059 -0.00059 0.00040
Au6 -0.00593 0.00382 0.00212
Au7 -0.00037 0.00020 -0.00026
Au8 -0.00026 0.00009 -0.00015
Au9 0.00000 -0.00043 -0.00073

Au4 moved by 0.00007 0.00542 0.01399; energy -190657.417898
O1 -0.00166 -0.00278 -0.00232
O2 -0.02784 0.10245 0.11543
O3 -0.00101 -0.00010 -0.00063
O4 -0.00333 -0.00261 0.00399
O5 0.00010 -0.00028 -0.00126
O6 -0.00424 0.00424 -0.00437
O7 -0.00012 0.00071 -0.00117
O8 -0.00075 -0.00080 0.00045
O9 0.00004 0.00011 -0.00195
O10 -0.00036 -0.00051 -0.00026
O11 0.00099 0.00023 -0.00029
O12 -0.00013 0.00096 0.00026
O13 0.00017 -0.00076 -0.00097
O14 -0.00122 -0.00070 -0.00096
O15 0.00028 0.00069 0.00119
O16 0.00073 0.00062 -0.00129
O17 0.03284 0.10761 0.12081
O18 -0.00117 0.00089 -0.00128
O19 0.00333 -0.00181 0.00488
O20 0.00016 0.00005 -0.00008
O21 0.00328 0.00475 -0.00247
O22 0.00152 -0.00184 -0.00299
O23 0.00108 -0.00009 0.00061
O24 0.00007 -0.00045 -0.00035
O25 -0.00079 0.00097 0.00077
O26 0.00083 -0.00059 -0.00012
O27 -0.00059 -0.00064 0.00129
O28 -0.00008 0.00004 -0.00114
O29 -0.00034 -0.00031 -0.00029
O30 -0.00016 -0.00283 0.00129
O31 0.00083 0.00030 -0.00100
O32 0.00077 -0.00018 -0.00152
O33 0.00014 -0.00128 0.00142
O34 0.00036 0.00018 0.00090
O35 0.00022 -0.00005 -0.00118
O36 0.00058 -0.00043 0.00164
K1 -0.00098 -0.00003 0.00010
V1 0.04458 0.01563 0.01168
V2 0.00284 0.00564 -0.00368
V3 0.00183 0.00053 0.00185
V4 -0.00344 -0.00122 0.00397
V5 0.00080 -0.00043 0.00217
V6 0.00222 -0.00103 0.00468
V7 -0.04663 0.01357 0.01480
V8 -0.00314 0.00358 -0.00405
V9 0.00293 0.00340 0.00157
V10 0.00096 0.00030 0.00560
V11 -0.00209 0.00199 0.00154
V12 -0.00050 0.00038 0.00579
Ag1 -0.00036 0.00086 0.00072
Ag2 -0.00051 0.00087 0.00078
Au1 0.00123 -0.00841 0.00045
Au2 0.00007 0.00006 0.00051
Au3 -0.00178 -0.00792 0.00245
Au4 -0.00130 -0.23233 -0.27569
Au5 -0.00023 -0.00044 -0.00003
Au6 -0.00103 -0.00315 -0.00425
Au7 0.00013 0.00056 0.00062
Au8 -0.00024 0.00106 0.00119
Au9 0.00012 0.00075 0.00019

Au4 moved by -0.00007 -0.00542 -0.01399; energy -190657.417909
O1 0.00243 0.00209 0.00258
O2 0.02745 -0.11180 -0.12355
O3 -0.00075 0.00068 0.00095
O4 0.00339 0.00225 -0.00457
O5 -0.00166 0.00022 0.00025
O6 0.00310 -0.00282 0.00265
O7 0.00126 -0.00215 0.00169
O8 0.00088 0.00061 -0.00087
O9 -0.00179 -0.00181 0.00158
O10 0.00014 0.00083 0.00174
O11 0.00059 -0.00032 0.00004
O12 -0.00060 -0.00165 -0.00128
O13 0.00019 0.00058 0.00110
O14 0.00027 -0.00004 0.00058
O15 0.00029 -0.00193 -0.00154
O16 -0.00097 -0.00233 0.00216
O17 -0.03306 -0.09756 -0.11156
O18 0.00144 -0.00171 0.00214
O19 -0.00425 0.00290 -0.00543
O20 0.00054 -0.00043 0.00024
O21 -0.00212 -0.00393 0.00097
O22 -0.00142 0.00234 0.00286
O23 -0.00036 0.00024 -0.00081
O24 -0.00036 0.00009 0.00117
O25 0.00153 -0.00087 -0.00153
O26 0.00071 0.00002 0.00029
O27 0.00089 0.00100 -0.00186
O28 0.00151 0.00015 0.00193
O29 -0.00013 0.00053 0.00014
O30 0.00048 0.00108 -0.00106
O31 -0.00052 0.00046 0.00070
O32 -0.00001 0.00031 0.00126
O33 0.00013 0.00190 -0.00101
O34 -0.00153 -0.00119 -0.00103
O35 0.00081 0.00052 0.00129
O36 -0.00080 0.00142 -0.00180
K1 -0.00098 -0.00037 -0.00133
V1 -0.04466 -0.01684 -0.01143
V2 -0.00349 -0.00489 0.00471
V3 0.00268 0.00108 -0.00323
V4 0.00032 0.00277 -0.00355
V5 -0.00054 0.00102 -0.00337
V6 -0.00105 0.00215 -0.00384
V7 0.04603 -0.01372 -0.01266
V8 0.00296 -0.00569 0.00411
V9 -0.00428 -0.00181 -0.00186
V10 -0.00187 0.00080 -0.00691
V11 0.00283 -0.00266 -0.00046
V12 0.00168 -0.00060 -0.00545
Ag1 0.00032 -0.00025 0.00015
Ag2 -0.00114 -0.00068 -0.00129
Au1 -0.00119 0.00769 -0.00050
Au2 -0.00004 0.00039 0.00049
Au3 0.00174 0.00812 -0.00273
Au4 0.00215 0.23203 0.27495
Au5 0.00032 -0.00016 0.00003
Au6 0.00112 0.00342 0.00458
Au7 0.00035 -0.00043 0.00013
Au8 -0.00028 -0.00026 -0.00052
Au9 -0.00069 -0.00084 -0.00043

Au5 moved by 0.01500 0.00000 0.00001; energy -190657.419902
O1 0.00021 -0.00046 0.00068
O2 -0.00034 0.00000 0.00029
O3 -0.00193 0.00052 0.00032
O4 0.00037 -0.00010 -0.00044
O5 -0.00011 -0.00041 -0.00051
O6 0.00046 -0.00066 -0.00137
O7 0.00032 -0.00036 -0.00010
O8 -0.00039 -0.00017 -0.00024
O9 -0.00027 -0.00071 -0.00045
O10 -0.00024 -0.00034 0.00120
O11 0.00082 0.00007 -0.00008
O12 0.00279 0.00158 0.00157
O13 0.00003 0.00001 0.00014
O14 -0.00129 -0.00067 -0.00063
O15 0.00044 -0.00093 -0.00046
O16 0.00029 -0.00172 -0.00029
O17 -0.00074 0.00025 0.00054
O18 0.00009 -0.00042 0.00040
O19 -0.00200 0.00155 -0.00171
O20 0.01919 0.00966 0.00976
O21 0.00094 0.00093 -0.00132
O22 -0.00012 -0.00010 -0.00050
O23 0.00730 -0.00903 -0.00737
O24 -0.00015 -0.00022 0.00025
O25 0.00035 0.00041 -0.00087
O26 0.00115 -0.00009 0.00001
O27 0.00193 -0.00093 -0.00121
O28 0.00076 -0.00002 0.00034
O29 -0.00053 0.00065 0.00010
O30 0.00054 -0.00099 0.00001
O31 0.00118 -0.00016 0.00017
O32 0.00086 -0.00020 -0.00048
O33 -0.00116 -0.00101 0.00168
O34 -0.00064 0.00028 -0.00049
O35 -0.00035 -0.00002 -0.00010
O36 0.00084 -0.00420 -0.00374
K1 -0.00114 -0.00050 -0.00087
V1 0.00121 -0.00154 0.00026
V2 -0.00117 -0.00055 -0.00029
V3 0.00179 0.00191 0.00055
V4 -0.00173 0.00040 0.00073
V5 0.00156 0.00101 -0.00137
V6 0.01135 -0.00736 -0.00761
V7 0.00105 -0.00098 0.00226
V8 0.01476 0.01030 0.00835
V9 -0.00117 0.00018 -0.00012
V10 -0.00101 0.00094 -0.00021
V11 0.00133 0.00182 0.00049
V12 0.00050 0.00359 0.00324
Ag1 0.00005 0.00032 0.00055
Ag2 -0.00077 0.00012 -0.00011
Au1 -0.00070 0.00041 0.00030
Au2 0.00033 -0.00013 0.00083
Au3 0.01470 -0.00362 -0.00342
Au4 0.00074 0.00005 -0.00069
Au5 -0.07400 0.00266 0.00192
Au6 0.00060 0.00253 -0.00377
Au7 0.00086 -0.00025 0.00065
Au8 0.00018 0.00089 0.00008
Au9 0.00010 -0.00422 0.00315

Au5 moved by -0.01500 0.00000 -0.00001; energy -190657.419899
O1 0.00053 0.00001 -0.00024
O2 0.00038 0.00109 0.00034
O3 0.00021 -0.00014 -0.00018
O4 -0.00016 -0.00008 -0.00042
O5 -0.00151 0.00037 -0.00047
O6 -0.00135 0.00180 0.00003
O7 0.00078 -0.00105 0.00060
O8 0.00055 -0.00003 -0.00018
O9 -0.00147 -0.00096 0.00007
O10 0.00004 0.00072 0.00035
O11 0.00081 -0.00014 -0.00014
O12 -0.00359 -0.00221 -0.00254
O13 0.00035 -0.00021 -0.00002
O14 0.00036 -0.00007 0.00026
O15 0.00014 -0.00030 0.00011
O16 -0.00046 0.00005 0.00110
O17 0.00050 -0.00026 -0.00025
O18 0.00020 -0.00043 0.00050
O19 0.00135 -0.00072 0.00159
O20 -0.01740 -0.00995 -0.00953
O21 0.00041 0.00010 -0.00043
O22 0.00018 0.00032 0.00012
O23 -0.00574 0.00915 0.00710
O24 -0.00015 -0.00017 0.00053
O25 0.00041 -0.00030 0.00011
O26 0.00043 -0.00047 0.00019
O27 -0.00164 0.00136 0.00066
O28 0.00068 0.00023 0.00048
O29 0.00012 -0.00045 -0.00027
O30 -0.00025 -0.00070 0.00018
O31 -0.00091 0.00099 -0.00053
O32 -0.00016 0.00034 0.00024
O33 0.00153 0.00176 -0.00139
O34 -0.00049 -0.00126 0.00036
O35 0.00140 0.00049 0.00021
O36 -0.00100 0.00530 0.00368
K1 -0.00083 0.00011 -0.00035
V1 -0.00117 0.00058 0.00015
V2 0.00045 0.00115 0.00143
V3 0.00278 -0.00037 -0.00193
V4 -0.00144 0.00107 -0.00019
V5 -0.00133 -0.00040 0.00017
V6 -0.01080 0.00849 0.00823
V7 -0.00148 0.00059 -0.00040
V8 -0.01560 -0.01248 -0.00847
V9 -0.00022 0.00133 -0.00024
V10 0.00010 0.00011 -0.00129
V11 -0.00065 -0.00249 0.00071
V12 0.00063 -0.00393 -0.00288
Ag1 -0.00011 0.00032 0.00030
Ag2 -0.00086 0.00009 -0.00038
Au1 0.00064 -0.00087 -0.00040
Au2 -0.00031 0.00058 0.00015
Au3 -0.01634 0.00371 0.00354
Au4 -0.00073 -0.00062 0.00016
Au5 0.07447 -0.00329 -0.00188
Au6 -0.00049 -0.00232 0.00413
Au7 -0.00040 0.00039 0.00011
Au8 -0.00070 -0.00009 0.00058
Au9 -0.00065 0.00413 -0.00345

Au5 moved by 0.00692 0.01331 0.00000; energy -190657.418921
O1 0.00082 0.00024 0.00133
O2 -0.00039 -0.00028 0.00056
O3 0.00016 -0.00144 0.00033
O4 0.00079 -0.00076 -0.00007
O5 -0.00124 0.00043 -0.00122
O6 0.00125 -0.00058 0.00363
O7 0.00035 -0.00029 -0.00017
O8 0.00014 -0.00066 -0.00051
O9 -0.00112 -0.00035 -0.00165
O10 -0.00042 0.00095 -0.00032
O11 0.00075 0.00004 -0.00019
O12 0.00078 0.00091 0.00108
O13 0.00016 -0.00021 -0.00029
O14 -0.00057 -0.00028 -0.00038
O15 0.00034 -0.00108 -0.00075
O16 0.00229 0.00171 -0.00133
O17 -0.00057 0.00020 0.00040
O18 -0.00038 0.00013 -0.00009
O19 -0.00316 0.00166 -0.00222
O20 0.03087 0.09034 0.06921
O21 0.00105 0.00108 -0.00145
O22 -0.00013 -0.00006 -0.00054
O23 -0.01417 0.08338 0.06902
O24 -0.00005 -0.00040 0.00010
O25 0.00082 0.00084 -0.00190
O26 0.00105 -0.00008 -0.00031
O27 0.00137 0.00013 -0.00008
O28 0.00085 0.00022 -0.00002
O29 -0.00009 -0.00076 0.00016
O30 0.00064 -0.00090 -0.00038
O31 -0.00055 -0.00123 0.00021
O32 0.00069 -0.00005 -0.00033
O33 -0.00409 -0.00380 0.00555
O34 -0.00052 0.00190 0.00067
O35 -0.00001 -0.00061 -0.00055
O36 -0.00010 -0.00429 -0.00253
K1 -0.00076 0.00033 0.00007
V1 -0.00270 0.00489 -0.00096
V2 -0.00236 0.00114 0.00093
V3 0.00297 -0.00121 0.00094
V4 -0.00174 0.00028 0.00103
V5 -0.00009 -0.00073 0.00073
V6 -0.02717 0.00568 0.00327
V7 0.00120 -0.00135 0.00287
V8 0.03606 0.02163 0.01138
V9 -0.00141 0.00002 0.00126
V10 -0.00050 0.00062 0.00037
V11 0.00431 0.00926 -0.00076
V12 0.00439 0.00329 0.00355
Ag1 0.00002 0.00041 0.00091
Ag2 -0.00075 0.00031 0.00008
Au1 -0.00040 0.00040 0.00049
Au2 0.00042 -0.00001 0.00101
Au3 0.00338 -0.00433 -0.00269
Au4 0.00063 0.00001 -0.00065
Au5 -0.03156 -0.21436 -0.14373
Au6 0.00136 0.00177 -0.00876
Au7 0.00003 0.00024 0.00043
Au8 -0.00070 0.00064 0.00089
Au9 -0.00222 0.00501 -0.00762

Au5 moved by -0.00692 -0.01331 0.00000; energy -190657.418934
O1 -0.00008 -0.00067 -0.00086
O2 0.00044 0.00137 0.00009
O3 -0.00190 0.00185 -0.00014
O4 -0.00063 0.00054 -0.00075
O5 -0.00038 -0.00047 0.00024
O6 -0.00208 0.00165 -0.00487
O7 0.00074 -0.00111 0.00067
O8 0.00001 0.00047 0.00010
O9 -0.00061 -0.00132 0.00126
O10 0.00022 -0.00059 0.00188
O11 0.00087 -0.00012 -0.00004
O12 -0.00155 -0.00154 -0.00207
O13 0.00022 0.00001 0.00041
O14 -0.00037 -0.00046 -0.00001
O15 0.00024 -0.00015 0.00040
O16 -0.00250 -0.00329 0.00216
O17 0.00033 -0.00022 -0.00010
O18 0.00068 -0.00097 0.00099
O19 0.00251 -0.00091 0.00214
O20 -0.02909 -0.09450 -0.07432
O21 0.00029 -0.00005 -0.00029
O22 0.00019 0.00028 0.00016
O23 0.01478 -0.07861 -0.06353
O24 -0.00025 0.00001 0.00068
O25 -0.00006 -0.00075 0.00111
O26 0.00051 -0.00049 0.00050
O27 -0.00103 0.00026 -0.00051
O28 0.00061 0.00000 0.00083
O29 -0.00034 0.00098 -0.00032
O30 -0.00035 -0.00080 0.00058
O31 0.00085 0.00205 -0.00054
O32 0.00001 0.00019 0.00009
O33 0.00457 0.00471 -0.00537
O34 -0.00062 -0.00295 -0.00077
O35 0.00104 0.00108 0.00065
O36 -0.00014 0.00544 0.00254
K1 -0.00120 -0.00072 -0.00128
V1 0.00271 -0.00570 0.00130
V2 0.00166 -0.00053 0.00017
V3 0.00158 0.00275 -0.00234
V4 -0.00141 0.00121 -0.00049
V5 0.00031 0.00132 -0.00189
V6 0.02801 -0.00451 -0.00265
V7 -0.00165 0.00097 -0.00104
V8 -0.03649 -0.02361 -0.01128
V9 0.00001 0.00152 -0.00159
V10 -0.00042 0.00042 -0.00186
V11 -0.00371 -0.01017 0.00195
V12 -0.00329 -0.00357 -0.00317
Ag1 -0.00007 0.00023 -0.00006
Ag2 -0.00088 -0.00010 -0.00057
Au1 0.00035 -0.00087 -0.00060
Au2 -0.00040 0.00046 -0.00002
Au3 -0.00366 0.00424 0.00262
Au4 -0.00062 -0.00057 0.00012
Au5 0.03135 0.21278 0.14299
Au6 -0.00140 -0.00168 0.00960
Au7 0.00045 -0.00010 0.00032
Au8 0.00018 0.00017 -0.00023
Au9 0.00143 -0.00487 0.00702

Au5 moved by 0.00007 0.00542 0.01399; energy -190657.417887
O1 0.00112 -0.00162 0.00141
O2 0.00065 0.00029 0.00098
O3 0.00142 -0.00029 -0.00151
O4 0.00010 -0.00110 0.00054
O5 -0.00073 0.00016 -0.00189
O6 0.00258 -0.00108 0.00493
O7 -0.00076 0.00077 -0.00151
O8 -0.00013 -0.00041 -0.00036
O9 -0.00203 -0.00091 -0.00148
O10 -0.00035 0.00168 0.00223
O11 0.00024 -0.00030 -0.00078
O12 -0.00067 0.00037 0.00049
O13 0.00044 -0.00036 -0.00074
O14 -0.00049 -0.00015 -0.00046
O15 0.00028 -0.00126 -0.00098
O16 0.00193 0.00387 -0.00082
O17 -0.00020 0.00016 0.00003
O18 -0.00033 0.00056 -0.00084
O19 -0.00449 0.00378 -0.00428
O20 0.03107 0.10154 0.11248
O21 0.00129 0.00167 -0.00231
O22 -0.00021 -0.00025 -0.00099
O23 -0.02354 0.11103 0.11993
O24 -0.00010 -0.00057 -0.00033
O25 0.00102 0.00129 0.00018
O26 0.00060 -0.00040 -0.00078
O27 0.00067 0.00107 0.00077
O28 0.00151 0.00088 -0.00089
O29 -0.00119 -0.00088 0.00065
O30 0.00065 -0.00084 -0.00035
O31 -0.00066 -0.00192 0.00124
O32 0.00115 -0.00028 -0.00092
O33 -0.00367 -0.00308 0.00381
O34 -0.00125 -0.00150 0.00140
O35 0.00072 -0.00034 -0.00028
O36 -0.00085 -0.00241 -0.00314
K1 -0.00065 0.00071 0.00063
V1 -0.00297 0.00417 -0.00312
V2 -0.00178 0.00178 0.00112
V3 0.00464 0.00039 0.00558
V4 -0.00083 -0.00025 0.00246
V5 -0.00208 -0.00158 0.00329
V6 -0.04578 0.01143 0.01082
V7 0.00169 -0.00168 0.00510
V8 0.04110 0.01900 0.01715
V9 -0.00200 0.00128 0.00389
V10 -0.00124 0.00051 0.00169
V11 0.00387 0.00548 -0.00450
V12 0.00511 0.00268 0.00188
Ag1 -0.00009 0.00047 0.00135
Ag2 -0.00070 0.00025 0.00058
Au1 0.00013 0.00064 0.00016
Au2 -0.00026 0.00077 0.00062
Au3 -0.00462 -0.00223 -0.00371
Au4 -0.00029 -0.00043 -0.00028
Au5 0.00224 -0.23984 -0.27474
Au6 -0.00178 -0.00759 0.00490
Au7 0.00033 0.00007 0.00051
Au8 -0.00034 0.00105 0.00060
Au9 0.00050 -0.00626 -0.00140

Au5 moved by -0.00007 -0.00542 -0.01399; energy -190657.417893
O1 -0.00036 0.00112 -0.00098
O2 -0.00062 0.00079 -0.00035
O3 -0.00320 0.00064 0.00159
O4 0.00009 0.00089 -0.00138
O5 -0.00091 -0.00020 0.00093
O6 -0.00342 0.00213 -0.00611
O7 0.00189 -0.00220 0.00204
O8 0.00032 0.00020 -0.00007
O9 0.00033 -0.00075 0.00110
O10 0.00013 -0.00133 -0.00077
O11 0.00138 0.00022 0.00055
O12 -0.00003 -0.00097 -0.00142
O13 -0.00006 0.00013 0.00082
O14 -0.00041 -0.00057 0.00010
O15 0.00029 0.00003 0.00063
O16 -0.00197 -0.00540 0.00143
O17 -0.00003 -0.00018 0.00025
O18 0.00058 -0.00136 0.00170
O19 0.00387 -0.00306 0.00425
O20 -0.03046 -0.11190 -0.12080
O21 0.00003 -0.00066 0.00058
O22 0.00027 0.00049 0.00063
O23 0.02483 -0.10032 -0.11123
O24 -0.00019 0.00018 0.00111
O25 -0.00026 -0.00111 -0.00089
O26 0.00097 -0.00017 0.00097
O27 -0.00031 -0.00067 -0.00136
O28 -0.00005 -0.00065 0.00169
O29 0.00077 0.00109 -0.00081
O30 -0.00036 -0.00085 0.00053
O31 0.00094 0.00274 -0.00160
O32 -0.00048 0.00044 0.00070
O33 0.00408 0.00387 -0.00365
O34 0.00013 0.00055 -0.00155
O35 0.00033 0.00080 0.00039
O36 0.00056 0.00357 0.00314
K1 -0.00131 -0.00111 -0.00185
V1 0.00297 -0.00496 0.00349
V2 0.00102 -0.00115 0.00004
V3 -0.00013 0.00114 -0.00712
V4 -0.00234 0.00175 -0.00194
V5 0.00228 0.00211 -0.00436
V6 0.04724 -0.01061 -0.01036
V7 -0.00213 0.00132 -0.00329
V8 -0.04121 -0.02070 -0.01695
V9 0.00058 0.00023 -0.00417
V10 0.00036 0.00051 -0.00316
V11 -0.00324 -0.00628 0.00571
V12 -0.00403 -0.00298 -0.00149
Ag1 0.00004 0.00018 -0.00050
Ag2 -0.00094 -0.00003 -0.00108
Au1 -0.00017 -0.00112 -0.00027
Au2 0.00027 -0.00032 0.00037
Au3 0.00435 0.00201 0.00353
Au4 0.00030 -0.00013 -0.00024
Au5 -0.00309 0.23900 0.27428
Au6 0.00169 0.00743 -0.00424
Au7 0.00013 0.00006 0.00024
Au8 -0.00017 -0.00024 0.00004
Au9 -0.00114 0.00632 0.00114

Au6 moved by 0.01500 0.00000 0.00001; energy -190657.420042
O1 0.00063 -0.00035 0.00006
O2 0.00059 0.00278 0.00274
O3 -0.00093 0.00033 0.00030
O4 -0.00046 0.00057 -0.00053
O5 -0.00083 -0.00007 -0.00044
O6 -0.00122 0.00091 -0.00063
O7 0.00034 -0.00047 0.00011
O8 -0.00026 -0.00084 -0.00048
O9 -0.00065 -0.00060 -0.00050
O10 0.00001 0.00046 0.00103
O11 0.00086 0.00024 0.00056
O12 -0.00025 0.00042 -0.00012
O13 0.00025 -0.00015 0.00001
O14 -0.00048 -0.00037 -0.00030
O15 0.00035 -0.00142 -0.00069
O16 -0.00040 -0.00109 0.00079
O17 0.00048 -0.00217 -0.00218
O18 0.00036 -0.00063 0.00069
O19 -0.00109 0.00005 -0.00022
O20 0.00034 -0.00033 -0.00050
O21 -0.00012 0.00032 -0.00115
O22 0.00003 -0.00014 -0.00032
O23 -0.00040 0.00111 0.00031
O24 -0.00018 -0.00013 0.00027
O25 0.01299 0.00087 -0.00008
O26 -0.00156 0.00023 0.00085
O27 0.00017 0.00006 -0.00083
O28 0.00033 0.00016 0.00154
O29 -0.00172 0.00056 0.00006
O30 -0.00031 0.00017 -0.00011
O31 -0.00027 0.00050 -0.00125
O32 0.00007 0.00007 -0.00001
O33 -0.00055 -0.00114 0.00075
O34 0.01579 0.00370 0.00437
O35 0.00021 0.00020 -0.00001
O36 0.00011 0.00055 0.00023
K1 -0.00108 -0.00022 -0.00058
V1 0.00240 0.00004 0.00094
V2 0.00075 -0.00189 0.00074
V3 0.00216 0.00037 -0.00074
V4 -0.00089 0.00055 0.00119
V5 0.00016 0.00063 -0.00079
V6 0.00128 0.00045 -0.00046
V7 0.00195 -0.00031 0.00074
V8 0.00161 0.00174 -0.00015
V9 0.00608 -0.00233 -0.00314
V10 -0.00017 0.00050 -0.00194
V11 0.00395 0.00181 0.00238
V12 0.00095 -0.00009 0.00136
Ag1 0.00004 0.00056 0.00040
Ag2 -0.00075 0.00008 -0.00039
Au1 -0.00055 0.00087 -0.00047
Au2 0.00062 -0.00083 0.00184
Au3 -0.00067 -0.00110 0.00088
Au4 0.01497 -0.00154 -0.00097
Au5 0.00058 0.00097 -0.00235
Au6 -0.05522 -0.00442 -0.00312
Au7 0.00007 -0.00012 0.00008
Au8 -0.00018 0.00047 0.00025
Au9 -0.00031 -0.00055 0.00001

Au6 moved by -0.01500 0.00000 -0.00001; energy -190657.420034
O1 0.00010 -0.00003 0.00044
O2 -0.00053 -0.00169 -0.00210
O3 -0.00085 0.00029 0.00006
O4 0.00072 -0.00069 -0.00037
O5 -0.00077 0.00002 -0.00054
O6 0.00026 0.00030 -0.00078
O7 0.00075 -0.00091 0.00037
O8 0.00036 0.00067 0.00009
O9 -0.00106 -0.00105 0.00008
O10 -0.00022 -0.00012 0.00047
O11 0.00077 -0.00034 -0.00081
O12 -0.00047 -0.00106 -0.00086
O13 0.00012 -0.00006 0.00010
O14 -0.00049 -0.00038 -0.00009
O15 0.00021 0.00014 0.00030
O16 0.00012 -0.00069 0.00013
O17 -0.00071 0.00216 0.00247
O18 -0.00005 -0.00024 0.00022
O19 0.00036 0.00083 -0.00003
O20 0.00040 -0.00004 0.00066
O21 0.00151 0.00075 -0.00066
O22 0.00003 0.00033 -0.00010
O23 0.00107 -0.00100 -0.00055
O24 -0.00011 -0.00027 0.00051
O25 -0.01210 -0.00084 -0.00073
O26 0.00325 -0.00078 -0.00064
O27 0.00014 0.00037 0.00029
O28 0.00097 -0.00008 -0.00057
O29 0.00133 -0.00038 -0.00025
O30 0.00046 -0.00170 0.00017
O31 0.00046 0.00037 0.00080
O32 0.00062 0.00007 -0.00023
O33 0.00066 0.00157 -0.00016
O34 -0.01673 -0.00467 -0.00447
O35 0.00076 0.00026 0.00011
O36 -0.00031 0.00037 -0.00042
K1 -0.00091 -0.00018 -0.00066
V1 -0.00243 -0.00109 -0.00058
V2 -0.00141 0.00237 0.00045
V3 0.00237 0.00117 -0.00063
V4 -0.00229 0.00092 -0.00060
V5 0.00012 0.00002 -0.00043
V6 -0.00016 0.00073 0.00113
V7 -0.00243 -0.00005 0.00126
V8 -0.00180 -0.00361 0.00006
V9 -0.00742 0.00362 0.00260
V10 -0.00068 0.00067 0.00045
V11 -0.00314 -0.00219 -0.00108
V12 0.00028 -0.00018 -0.00087
Ag1 -0.00010 0.00007 0.00045
Ag2 -0.00086 0.00012 -0.00010
Au1 0.00053 -0.00135 0.00041
Au2 -0.00060 0.00129 -0.00086
Au3 0.00050 0.00096 -0.00103
Au4 -0.01648 0.00109 0.00048
Au5 -0.00051 -0.00157 0.00236
Au6 0.05660 0.00467 0.00345
Au7 0.00043 0.00025 0.00069
Au8 -0.00032 0.00034 0.00040
Au9 -0.00027 0.00043 -0.00027

Au6 moved by 0.00692 0.01331 0.00000; energy -190657.418804
O1 0.00076 -0.00115 -0.00039
O2 -0.00082 0.00203 0.00208
O3 -0.00091 0.00038 0.00006
O4 0.00031 -0.00060 -0.00015
O5 -0.00065 -0.00023 -0.00069
O6 -0.00084 0.00124 -0.00130
O7 0.00053 -0.00049 0.00027
O8 0.00163 0.00083 0.00117
O9 -0.00043 -0.00037 -0.00087
O10 -0.00003 0.00040 0.00112
O11 0.00077 0.00093 -0.00053
O12 -0.00041 -0.00020 -0.00098
O13 0.00011 -0.00003 0.00029
O14 -0.00066 -0.00055 -0.00048
O15 0.00051 -0.00111 -0.00104
O16 -0.00032 -0.00078 0.00067
O17 0.00092 -0.00017 0.00003
O18 -0.00010 -0.00009 0.00013
O19 -0.00142 -0.00021 0.00003
O20 0.00069 0.00047 -0.00092
O21 0.00022 0.00098 -0.00142
O22 -0.00043 -0.00056 -0.00062
O23 -0.00197 0.00254 0.00140
O24 -0.00017 0.00002 0.00025
O25 0.01111 0.09811 0.07529
O26 -0.00205 -0.00145 -0.00118
O27 0.00082 -0.00051 0.00012
O28 0.00162 0.00086 -0.00043
O29 0.00122 -0.00134 -0.00160
O30 0.00307 -0.00500 0.00217
O31 -0.00117 0.00150 -0.00237
O32 0.00023 0.00008 -0.00019
O33 -0.00350 -0.00565 0.00291
O34 0.00716 0.08701 0.06407
O35 0.00020 0.00016 -0.00015
O36 -0.00025 -0.00019 0.00050
K1 -0.00105 -0.00020 -0.00009
V1 0.00108 0.00070 0.00146
V2 -0.00443 0.00487 -0.00098
V3 0.00181 0.00040 -0.00058
V4 -0.00172 -0.00048 0.00107
V5 0.00074 0.00018 -0.00049
V6 0.00120 -0.00051 0.00049
V7 0.00128 0.00014 0.00159
V8 0.00625 0.00678 -0.00189
V9 -0.00187 0.02193 0.01845
V10 -0.00087 -0.00072 -0.00024
V11 0.00472 0.02492 0.02319
V12 0.00151 -0.00129 0.00208
Ag1 0.00042 0.00086 0.00050
Ag2 -0.00093 0.00031 -0.00010
Au1 0.00024 0.00020 -0.00075
Au2 -0.00195 0.00171 -0.00567
Au3 -0.00119 -0.00060 -0.00071
Au4 0.00640 -0.00417 -0.00239
Au5 0.00252 0.00095 -0.00874
Au6 -0.02954 -0.23340 -0.16429
Au7 -0.00012 0.00015 0.00070
Au8 -0.00015 0.00059 0.00026
Au9 -0.00009 -0.00020 -0.00012

Au6 moved by -0.00692 -0.01331 0.00000; energy -190657.418800
O1 -0.00002 0.00077 0.00089
O2 0.00086 -0.00096 -0.00144
O3 -0.00086 0.00027 0.00031
O4 -0.00005 0.00047 -0.00075
O5 -0.00095 0.00019 -0.00027
O6 -0.00014 -0.00001 -0.00014
O7 0.00055 -0.00088 0.00021
O8 -0.00155 -0.00104 -0.00159
O9 -0.00128 -0.00128 0.00044
O10 -0.00018 -0.00005 0.00040
O11 0.00084 -0.00103 0.00027
O12 -0.00030 -0.00043 0.00002
O13 0.00026 -0.00018 -0.00019
O14 -0.00032 -0.00021 0.00008
O15 0.00006 -0.00018 0.00063
O16 0.00002 -0.00101 0.00028
O17 -0.00115 0.00013 0.00022
O18 0.00042 -0.00079 0.00078
O19 0.00065 0.00112 -0.00031
O20 0.00001 -0.00082 0.00111
O21 0.00116 0.00008 -0.00037
O22 0.00050 0.00074 0.00019
O23 0.00261 -0.00231 -0.00164
O24 -0.00012 -0.00044 0.00052
O25 -0.01116 -0.09286 -0.06961
O26 0.00389 0.00096 0.00145
O27 -0.00049 0.00093 -0.00066
O28 -0.00037 -0.00084 0.00148
O29 -0.00144 0.00151 0.00140
O30 -0.00299 0.00354 -0.00220
O31 0.00131 -0.00056 0.00184
O32 0.00046 0.00007 -0.00005
O33 0.00354 0.00605 -0.00220
O34 -0.00764 -0.09328 -0.07057
O35 0.00076 0.00029 0.00025
O36 0.00007 0.00108 -0.00075
K1 -0.00095 -0.00020 -0.00116
V1 -0.00108 -0.00176 -0.00109
V2 0.00383 -0.00441 0.00220
V3 0.00273 0.00113 -0.00079
V4 -0.00143 0.00197 -0.00048
V5 -0.00044 0.00049 -0.00073
V6 -0.00002 0.00165 0.00016
V7 -0.00170 -0.00053 0.00042
V8 -0.00631 -0.00861 0.00181
V9 0.00049 -0.02051 -0.01882
V10 0.00002 0.00195 -0.00126
V11 -0.00399 -0.02550 -0.02217
V12 -0.00026 0.00099 -0.00158
Ag1 -0.00050 -0.00024 0.00035
Ag2 -0.00068 -0.00013 -0.00039
Au1 -0.00032 -0.00067 0.00073
Au2 0.00210 -0.00133 0.00691
Au3 0.00096 0.00044 0.00058
Au4 -0.00661 0.00377 0.00190
Au5 -0.00230 -0.00143 0.00822
Au6 0.02977 0.23356 0.16487
Au7 0.00059 0.00000 0.00007
Au8 -0.00035 0.00022 0.00039
Au9 -0.00049 0.00008 -0.00016

Au6 moved by 0.00007 0.00542 0.01399; energy -190657.417741
O1 0.00069 -0.00050 0.00016
O2 -0.00107 0.00150 0.00151
O3 -0.00090 0.00014 -0.00061
O4 -0.00056 -0.00174 0.00160
O5 -0.00019 -0.00037 -0.00123
O6 0.00040 0.00038 -0.00090
O7 -0.00058 0.00074 -0.00115
O8 0.00057 -0.00080 0.00119
O9 -0.00006 -0.00004 -0.00182
O10 -0.00023 -0.00055 -0.00047
O11 -0.00019 0.00212 0.00079
O12 -0.00094 0.00021 -0.00108
O13 0.00022 -0.00056 -0.00094
O14 -0.00105 -0.00071 -0.00090
O15 0.00099 0.00028 -0.00074
O16 0.00089 0.00031 -0.00100
O17 0.00102 0.00124 0.00158
O18 -0.00099 0.00084 -0.00121
O19 0.00000 -0.00102 0.00188
O20 0.00122 0.00161 0.00096
O21 -0.00038 0.00032 -0.00101
O22 -0.00056 -0.00021 -0.00042
O23 0.00006 -0.00084 0.00102
O24 -0.00012 -0.00031 -0.00052
O25 0.00740 0.12035 0.11962
O26 -0.00202 -0.00230 -0.00220
O27 0.00061 -0.00024 0.00062
O28 0.00382 0.00183 -0.00467
O29 0.00199 -0.00194 -0.00176
O30 0.00343 -0.00488 0.00283
O31 -0.00211 0.00147 -0.00443
O32 0.00113 -0.00024 -0.00084
O33 -0.00276 -0.00367 0.00281
O34 -0.00024 0.10144 0.10389
O35 -0.00011 -0.00001 -0.00047
O36 -0.00059 0.00014 0.00087
K1 -0.00097 -0.00004 0.00061
V1 -0.00008 0.00108 -0.00079
V2 -0.00212 0.00381 -0.00398
V3 0.00206 0.00050 0.00196
V4 0.00090 -0.00028 0.00301
V5 0.00082 -0.00030 0.00215
V6 -0.00153 0.00003 0.00298
V7 0.00037 0.00107 0.00010
V8 0.00184 0.00273 -0.00492
V9 -0.00668 0.03138 0.02997
V10 -0.00257 -0.00141 0.00402
V11 0.00424 0.03150 0.03012
V12 0.00252 -0.00118 0.00444
Ag1 0.00036 0.00084 0.00091
Ag2 -0.00110 0.00063 0.00020
Au1 -0.00065 -0.00143 -0.00089
Au2 0.00214 -0.00628 0.00256
Au3 0.00059 -0.00139 -0.00080
Au4 -0.00061 -0.00355 -0.00470
Au5 -0.00267 -0.00757 0.00439
Au6 -0.00475 -0.26602 -0.28564
Au7 -0.00007 0.00068 0.00059
Au8 -0.00023 0.00069 0.00076
Au9 -0.00059 0.00050 -0.00002

Au6 moved by -0.00007 -0.00542 -0.01399; energy -190657.417737
O1 0.00005 0.00015 0.00035
O2 0.00116 -0.00041 -0.00086
O3 -0.00087 0.00049 0.00097
O4 0.00080 0.00161 -0.00248
O5 -0.00141 0.00034 0.00026
O6 -0.00138 0.00085 -0.00052
O7 0.00164 -0.00210 0.00161
O8 -0.00051 0.00065 -0.00162
O9 -0.00165 -0.00161 0.00139
O10 0.00002 0.00089 0.00197
O11 0.00180 -0.00216 -0.00099
O12 0.00024 -0.00086 0.00015
O13 0.00015 0.00035 0.00103
O14 0.00008 -0.00005 0.00050
O15 -0.00041 -0.00154 0.00030
O16 -0.00118 -0.00210 0.00193
O17 -0.00124 -0.00125 -0.00129
O18 0.00130 -0.00171 0.00211
O19 -0.00074 0.00190 -0.00213
O20 -0.00049 -0.00204 -0.00084
O21 0.00174 0.00073 -0.00078
O22 0.00062 0.00038 -0.00002
O23 0.00057 0.00092 -0.00121
O24 -0.00017 -0.00011 0.00127
O25 -0.00643 -0.10839 -0.11103
O26 0.00390 0.00179 0.00248
O27 -0.00029 0.00065 -0.00117
O28 -0.00257 -0.00186 0.00566
O29 -0.00214 0.00212 0.00157
O30 -0.00336 0.00343 -0.00287
O31 0.00224 -0.00047 0.00393
O32 -0.00044 0.00038 0.00059
O33 0.00277 0.00398 -0.00209
O34 -0.00127 -0.11398 -0.11314
O35 0.00107 0.00047 0.00057
O36 0.00040 0.00079 -0.00105
K1 -0.00102 -0.00036 -0.00184
V1 0.00008 -0.00215 0.00114
V2 0.00154 -0.00336 0.00521
V3 0.00248 0.00103 -0.00331
V4 -0.00402 0.00176 -0.00237
V5 -0.00053 0.00097 -0.00337
V6 0.00270 0.00114 -0.00236
V7 -0.00080 -0.00141 0.00191
V8 -0.00195 -0.00455 0.00476
V9 0.00525 -0.02957 -0.03009
V10 0.00170 0.00262 -0.00544
V11 -0.00358 -0.03240 -0.02929
V12 -0.00129 0.00085 -0.00401
Ag1 -0.00043 -0.00022 -0.00005
Ag2 -0.00051 -0.00043 -0.00069
Au1 0.00056 0.00093 0.00082
Au2 -0.00201 0.00641 -0.00138
Au3 -0.00084 0.00129 0.00066
Au4 0.00062 0.00298 0.00416
Au5 0.00294 0.00738 -0.00474
Au6 0.00484 0.26588 0.28588
Au7 0.00053 -0.00052 0.00019
Au8 -0.00027 0.00011 -0.00011
Au9 0.00001 -0.00063 -0.00024

Au7 moved by 0.01500 0.00000 0.00001; energy -190657.419951
O1 0.00218 -0.00018 0.00073
O2 -0.00102 0.00026 0.00014
O3 -0.00083 -0.00060 -0.00051
O4 0.00087 0.00030 -0.00084
O5 -0.00224 0.00060 0.00009
O6 0.00039 0.00034 -0.00026
O7 0.00142 -0.00084 0.00044
O8 0.00047 -0.00025 -0.00004
O9 -0.00006 -0.00082 -0.00043
O10 0.00184 0.00003 0.00072
O11 0.00145 0.00025 -0.00023
O12 -0.00028 -0.00132 -0.00041
O13 -0.00093 -0.00279 -0.00254
O14 0.00958 -0.00659 -0.00950
O15 0.00022 -0.00049 -0.00011
O16 -0.00093 -0.00123 0.00184
O17 0.00003 -0.00020 0.00001
O18 0.00023 0.00084 0.00125
O19 -0.00026 0.00032 0.00005
O20 0.00010 0.00046 0.00003
O21 0.00049 0.00023 -0.00057
O22 0.00016 -0.00018 -0.00036
O23 -0.00042 -0.00026 -0.00066
O24 -0.00004 0.00076 0.00160
O25 0.00031 0.00038 -0.00007
O26 0.00103 -0.00018 0.00033
O27 0.00022 0.00017 0.00049
O28 0.00053 -0.00002 0.00067
O29 0.00931 0.00970 0.00631
O30 0.00004 -0.00071 -0.00002
O31 -0.00052 0.00017 -0.00178
O32 -0.00030 0.00018 0.00026
O33 -0.00010 -0.00106 -0.00026
O34 -0.00169 0.00206 0.00248
O35 0.00025 -0.00030 0.00007
O36 -0.00017 0.00055 -0.00004
K1 -0.00095 -0.00180 0.00099
V1 -0.00108 0.00208 0.00205
V2 -0.00095 0.00061 0.00072
V3 0.00127 -0.00218 -0.00363
V4 -0.00236 -0.00060 -0.00091
V5 0.01709 0.00712 0.00741
V6 0.00112 0.00212 0.00064
V7 -0.00046 0.00030 0.00095
V8 0.00126 -0.00020 -0.00072
V9 -0.00068 0.00049 -0.00067
V10 0.00069 0.00010 -0.00052
V11 0.01687 -0.00783 -0.00547
V12 0.00124 -0.00090 0.00014
Ag1 0.00028 0.00043 0.00044
Ag2 -0.00116 0.00056 -0.00006
Au1 0.00005 -0.00029 -0.00009
Au2 0.00000 0.00022 0.00044
Au3 0.00039 -0.00357 0.00454
Au4 0.00050 0.00016 -0.00056
Au5 0.00068 -0.00088 0.00033
Au6 -0.00011 -0.00020 -0.00005
Au7 -0.06778 0.00298 -0.00461
Au8 0.00001 0.00095 -0.00015
Au9 0.01275 0.00070 -0.00009

Au7 moved by -0.01500 0.00000 -0.00001; energy -190657.419945
O1 -0.00140 -0.00028 -0.00030
O2 0.00100 0.00080 0.00049
O3 -0.00095 0.00118 0.00084
O4 -0.00063 -0.00046 -0.00005
O5 0.00060 -0.00063 -0.00105
O6 -0.00137 0.00085 -0.00117
O7 -0.00031 -0.00057 0.00009
O8 -0.00031 0.00004 -0.00038
O9 -0.00164 -0.00081 0.00001
O10 -0.00199 0.00038 0.00084
O11 0.00021 -0.00031 0.00000
O12 -0.00044 0.00070 -0.00056
O13 0.00130 0.00239 0.00245
O14 -0.01156 0.00610 0.00925
O15 0.00035 -0.00076 -0.00026
O16 0.00057 -0.00063 -0.00084
O17 -0.00029 0.00020 0.00029
O18 -0.00001 -0.00160 -0.00043
O19 -0.00049 0.00060 -0.00032
O20 0.00064 -0.00084 0.00010
O21 0.00087 0.00081 -0.00120
O22 -0.00010 0.00038 -0.00004
O23 0.00112 0.00041 0.00044
O24 -0.00026 -0.00113 -0.00077
O25 0.00043 -0.00022 -0.00063
O26 0.00058 -0.00038 -0.00012
O27 0.00009 0.00024 -0.00107
O28 0.00091 0.00022 0.00016
O29 -0.01078 -0.00967 -0.00673
O30 0.00025 -0.00097 0.00021
O31 0.00075 0.00069 0.00136
O32 0.00099 -0.00004 -0.00049
O33 0.00025 0.00153 0.00083
O34 0.00043 -0.00291 -0.00246
O35 0.00073 0.00075 0.00004
O36 -0.00003 0.00035 -0.00016
K1 -0.00101 0.00140 -0.00223
V1 0.00115 -0.00296 -0.00156
V2 0.00021 -0.00006 0.00038
V3 0.00326 0.00363 0.00215
V4 -0.00085 0.00205 0.00144
V5 -0.01631 -0.00647 -0.00857
V6 0.00000 -0.00088 0.00005
V7 0.00007 -0.00071 0.00100
V8 -0.00148 -0.00170 0.00069
V9 -0.00074 0.00097 0.00028
V10 -0.00157 0.00094 -0.00094
V11 -0.01557 0.00727 0.00657
V12 -0.00006 0.00069 0.00036
Ag1 -0.00032 0.00022 0.00042
Ag2 -0.00048 -0.00034 -0.00043
Au1 -0.00007 -0.00015 0.00000
Au2 0.00002 0.00023 0.00055
Au3 -0.00061 0.00334 -0.00456
Au4 -0.00046 -0.00072 0.00002
Au5 -0.00058 0.00025 -0.00031
Au6 0.00025 0.00042 0.00035
Au7 0.06817 -0.00292 0.00533
Au8 -0.00051 -0.00013 0.00079
Au9 -0.01196 -0.00081 -0.00012

Au7 moved by 0.00692 0.01331 0.00000; energy -190657.418915
O1 0.00054 -0.00010 0.00090
O2 -0.00085 -0.00022 -0.00019
O3 -0.00166 -0.00240 -0.00057
O4 0.00023 0.00037 -0.00152
O5 -0.00144 0.00003 -0.00025
O6 -0.00082 -0.00061 -0.00017
O7 0.00159 -0.00058 -0.00053
O8 0.00018 -0.00020 -0.00080
O9 0.00008 -0.00204 -0.00007
O10 0.00151 0.00095 0.00167
O11 0.00126 0.00030 -0.00109
O12 -0.00013 0.00065 0.00047
O13 -0.00145 -0.00340 -0.00167
O14 -0.01362 0.08767 0.06418
O15 0.00020 -0.00052 -0.00034
O16 -0.00321 -0.00372 0.00510
O17 0.00013 -0.00011 -0.00003
O18 -0.00124 0.00120 0.00022
O19 -0.00074 0.00087 -0.00068
O20 0.00033 -0.00081 0.00030
O21 0.00087 0.00078 -0.00121
O22 0.00005 -0.00027 -0.00064
O23 0.00012 0.00002 -0.00039
O24 0.00005 0.00141 0.00138
O25 0.00049 -0.00003 -0.00076
O26 0.00058 -0.00032 -0.00009
O27 -0.00025 0.00059 -0.00139
O28 0.00085 0.00034 0.00018
O29 0.02884 0.10078 0.07122
O30 -0.00010 -0.00054 -0.00051
O31 0.00229 -0.00181 0.00387
O32 0.00007 0.00013 -0.00001
O33 0.00213 0.00142 -0.00102
O34 0.00083 -0.00189 0.00026
O35 0.00019 -0.00077 0.00032
O36 -0.00001 0.00037 -0.00043
K1 -0.00313 0.00224 -0.00455
V1 0.00204 0.00253 0.00258
V2 -0.00027 -0.00052 0.00253
V3 -0.00070 0.00093 -0.00103
V4 -0.00279 -0.00169 0.00151
V5 0.03867 0.01418 0.01019
V6 0.00345 0.00824 -0.00022
V7 -0.00035 -0.00025 0.00187
V8 -0.00030 -0.00168 0.00135
V9 -0.00057 0.00064 0.00063
V10 0.00071 -0.00042 0.00040
V11 -0.02735 0.00878 0.00190
V12 -0.00199 0.00656 -0.00062
Ag1 0.00030 0.00055 0.00068
Ag2 -0.00113 0.00078 0.00040
Au1 -0.00004 -0.00013 0.00012
Au2 0.00001 0.00058 0.00092
Au3 -0.00145 0.00052 -0.00600
Au4 -0.00006 -0.00006 0.00007
Au5 0.00005 -0.00026 0.00004
Au6 -0.00019 0.00013 0.00057
Au7 -0.02795 -0.21752 -0.14682
Au8 0.00005 0.00081 0.00001
Au9 0.00507 -0.00253 -0.00226

Au7 moved by -0.00692 -0.01331 0.00000; energy -190657.418909
O1 0.00020 -0.00033 -0.00044
O2 0.00084 0.00129 0.00082
O3 -0.00012 0.00296 0.00087
O4 -0.00001 -0.00054 0.00064
O5 -0.00019 -0.00007 -0.00072
O6 -0.00014 0.00179 -0.00124
O7 -0.00050 -0.00080 0.00103
O8 -0.00002 -0.00001 0.00038
O9 -0.00179 0.00039 -0.00034
O10 -0.00174 -0.00054 -0.00011
O11 0.00041 -0.00036 0.00087
O12 -0.00058 -0.00129 -0.00144
O13 0.00184 0.00297 0.00155
O14 0.01286 -0.09270 -0.07014
O15 0.00037 -0.00073 -0.00004
O16 0.00272 0.00167 -0.00402
O17 -0.00039 0.00010 0.00033
O18 0.00147 -0.00191 0.00058
O19 -0.00001 0.00004 0.00042
O20 0.00040 0.00042 -0.00016
O21 0.00047 0.00025 -0.00054
O22 0.00000 0.00046 0.00022
O23 0.00057 0.00013 0.00017
O24 -0.00037 -0.00176 -0.00049
O25 0.00026 0.00019 0.00006
O26 0.00103 -0.00023 0.00030
O27 0.00056 -0.00020 0.00079
O28 0.00060 -0.00013 0.00063
O29 -0.03055 -0.09584 -0.06607
O30 0.00038 -0.00114 0.00068
O31 -0.00211 0.00271 -0.00435
O32 0.00061 0.00001 -0.00023
O33 -0.00197 -0.00104 0.00155
O34 -0.00202 0.00103 -0.00025
O35 0.00080 0.00123 -0.00021
O36 -0.00019 0.00053 0.00023
K1 0.00109 -0.00259 0.00325
V1 -0.00195 -0.00341 -0.00211
V2 -0.00047 0.00109 -0.00139
V3 0.00524 0.00057 -0.00038
V4 -0.00040 0.00310 -0.00103
V5 -0.03833 -0.01359 -0.01162
V6 -0.00228 -0.00681 0.00088
V7 -0.00004 -0.00015 0.00008
V8 0.00009 -0.00021 -0.00141
V9 -0.00084 0.00082 -0.00100
V10 -0.00158 0.00145 -0.00182
V11 0.02833 -0.00928 -0.00078
V12 0.00321 -0.00691 0.00110
Ag1 -0.00034 0.00011 0.00018
Ag2 -0.00051 -0.00055 -0.00089
Au1 0.00002 -0.00031 -0.00021
Au2 0.00000 -0.00013 0.00006
Au3 0.00135 -0.00073 0.00610
Au4 0.00009 -0.00051 -0.00060
Au5 0.00003 -0.00036 -0.00003
Au6 0.00030 0.00009 -0.00027
Au7 0.02919 0.21746 0.14798
Au8 -0.00056 0.00000 0.00063
Au9 -0.00538 0.00229 0.00196

Au7 moved by 0.00007 0.00542 0.01399; energy -190657.417940
O1 -0.00049 0.00028 0.00108
O2 -0.00015 0.00015 0.00004
O3 -0.00145 -0.00060 0.00119
O4 -0.00039 -0.00010 -0.00128
O5 -0.00088 -0.00044 -0.00055
O6 -0.00100 -0.00099 0.00041
O7 0.00176 -0.00130 -0.00045
O8 0.00078 -0.00052 -0.00134
O9 -0.00049 -0.00293 0.00101
O10 0.00099 0.00120 0.00203
O11 0.00016 -0.00020 -0.00164
O12 0.00033 -0.00097 0.00097
O13 -0.00104 -0.00229 -0.00348
O14 -0.03082 0.10414 0.11304
O15 0.00011 -0.00080 -0.00078
O16 -0.00429 -0.00423 0.00532
O17 0.00074 -0.00040 -0.00063
O18 -0.00113 0.00418 -0.00019
O19 -0.00073 0.00119 -0.00144
O20 -0.00027 -0.00130 0.00083
O21 0.00188 0.00189 -0.00268
O22 0.00005 -0.00033 -0.00095
O23 0.00011 0.00018 -0.00037
O24 0.00045 -0.00088 -0.00190
O25 0.00054 -0.00025 -0.00096
O26 0.00019 -0.00032 -0.00038
O27 -0.00011 0.00102 -0.00005
O28 0.00110 0.00082 -0.00056
O29 0.02884 0.11813 0.11434
O30 -0.00077 0.00017 -0.00145
O31 0.00307 -0.00155 0.00279
O32 0.00043 0.00032 -0.00021
O33 0.00173 0.00365 -0.00021
O34 0.00139 -0.00119 -0.00148
O35 0.00111 -0.00061 0.00062
O36 0.00004 0.00032 -0.00055
K1 0.00012 -0.00316 0.00005
V1 0.00280 0.00175 0.00145
V2 0.00015 0.00101 0.00562
V3 -0.00130 0.00360 0.00037
V4 -0.00287 0.00152 0.00698
V5 0.04517 0.00947 0.01346
V6 0.00376 0.00681 -0.00347
V7 -0.00136 -0.00082 0.00318
V8 -0.00175 -0.00219 0.00309
V9 -0.00030 0.00030 0.00172
V10 0.00129 -0.00089 0.00224
V11 -0.04423 0.01213 0.01206
V12 -0.00225 0.00471 -0.00359
Ag1 0.00032 0.00058 0.00096
Ag2 -0.00115 0.00092 0.00068
Au1 0.00004 -0.00018 0.00041
Au2 -0.00001 0.00098 0.00131
Au3 0.00167 -0.00802 0.00303
Au4 0.00022 0.00024 -0.00003
Au5 0.00019 -0.00026 0.00014
Au6 -0.00030 0.00065 0.00037
Au7 -0.00273 -0.24174 -0.26650
Au8 -0.00023 0.00035 0.00025
Au9 0.00095 -0.00319 -0.00390

Au7 moved by -0.00007 -0.00542 -0.01399; energy -190657.417922
O1 0.00121 -0.00074 -0.00066
O2 0.00012 0.00091 0.00059
O3 -0.00035 0.00112 -0.00087
O4 0.00060 -0.00008 0.00039
O5 -0.00077 0.00041 -0.00040
O6 0.00004 0.00217 -0.00182
O7 -0.00066 -0.00010 0.00098
O8 -0.00060 0.00031 0.00091
O9 -0.00121 0.00129 -0.00143
O10 -0.00122 -0.00080 -0.00048
O11 0.00151 0.00014 0.00144
O12 -0.00106 0.00040 -0.00193
O13 0.00145 0.00183 0.00334
O14 0.02947 -0.11541 -0.12246
O15 0.00045 -0.00046 0.00039
O16 0.00389 0.00226 -0.00417
O17 -0.00099 0.00039 0.00091
O18 0.00120 -0.00482 0.00085
O19 0.00001 -0.00031 0.00121
O20 0.00101 0.00091 -0.00068
O21 -0.00054 -0.00086 0.00094
O22 0.00001 0.00052 0.00054
O23 0.00055 -0.00004 0.00014
O24 -0.00073 0.00053 0.00269
O25 0.00020 0.00041 0.00026
O26 0.00142 -0.00023 0.00059
O27 0.00042 -0.00057 -0.00051
O28 0.00037 -0.00057 0.00136
O29 -0.02965 -0.10746 -0.10690
O30 0.00103 -0.00183 0.00160
O31 -0.00288 0.00246 -0.00334
O32 0.00023 -0.00016 -0.00002
O33 -0.00171 -0.00331 0.00094
O34 -0.00253 0.00039 0.00155
O35 -0.00012 0.00107 -0.00051
O36 -0.00025 0.00061 0.00038
K1 -0.00214 0.00281 -0.00133
V1 -0.00268 -0.00261 -0.00096
V2 -0.00087 -0.00042 -0.00438
V3 0.00590 -0.00215 -0.00185
V4 -0.00030 -0.00009 -0.00661
V5 -0.04510 -0.00900 -0.01493
V6 -0.00259 -0.00540 0.00414
V7 0.00095 0.00044 -0.00126
V8 0.00157 0.00035 -0.00323
V9 -0.00111 0.00114 -0.00208
V10 -0.00213 0.00187 -0.00359
V11 0.04472 -0.01235 -0.01075
V12 0.00347 -0.00508 0.00408
Ag1 -0.00036 0.00008 -0.00010
Ag2 -0.00050 -0.00070 -0.00116
Au1 -0.00006 -0.00026 -0.00050
Au2 0.00003 -0.00053 -0.00032
Au3 -0.00172 0.00748 -0.00294
Au4 -0.00019 -0.00080 -0.00050
Au5 -0.00009 -0.00036 -0.00011
Au6 0.00041 -0.00043 -0.00008
Au7 0.00469 0.24209 0.26867
Au8 -0.00027 0.00046 0.00039
Au9 -0.00153 0.00304 0.00362

Au8 moved by 0.01500 0.00000 0.00001; energy -190657.419974
O1 0.00034 -0.00026 -0.00054
O2 0.00052 0.00076 0.00013
O3 -0.00090 0.00645 0.00587
O4 -0.00008 -0.00032 -0.00019
O5 -0.00093 0.00034 -0.00067
O6 0.00134 -0.00032 0.00093
O7 0.00170 -0.00163 0.00079
O8 0.00019 -0.00017 -0.00028
O9 0.00047 0.00181 0.00216
O10 -0.00011 0.00099 0.00069
O11 -0.00065 -0.00055 -0.00061
O12 -0.00154 -0.00207 -0.00205
O13 0.00010 0.00014 0.00041
O14 -0.00042 -0.00075 -0.00006
O15 -0.00098 0.00122 0.00175
O16 0.00167 0.00075 -0.00082
O17 0.00041 -0.00023 0.00030
O18 -0.00046 -0.00080 -0.00093
O19 -0.00052 0.00066 -0.00037
O20 -0.00147 0.00035 0.00063
O21 0.00207 0.00119 -0.00162
O22 -0.00007 -0.00027 -0.00046
O23 0.00071 0.00040 0.00015
O24 -0.00041 -0.00452 -0.00395
O25 0.00034 0.00011 -0.00036
O26 0.00038 -0.00035 -0.00014
O27 0.00016 0.00008 -0.00044
O28 0.00200 -0.00210 -0.00205
O29 -0.00077 0.00013 0.00013
O30 0.00000 -0.00075 0.00012
O31 0.00047 0.00161 0.00102
O32 0.01288 0.00712 0.00934
O33 0.00016 0.00040 0.00005
O34 -0.00067 -0.00081 -0.00021
O35 0.01325 -0.00860 -0.00572
O36 -0.00016 0.00076 0.00018
K1 -0.00009 -0.00021 -0.00047
V1 -0.00103 -0.00040 -0.00037
V2 -0.00038 0.00057 0.00071
V3 0.00263 0.00137 -0.00053
V4 -0.00303 0.00566 0.00560
V5 0.00014 -0.00117 -0.00024
V6 -0.00065 -0.00786 -0.00726
V7 -0.00116 0.00034 0.00157
V8 -0.00048 -0.00165 -0.00020
V9 0.00015 0.00081 -0.00058
V10 0.01774 -0.00540 -0.00877
V11 0.00162 -0.00053 0.00150
V12 0.01876 0.00821 0.00522
Ag1 -0.00012 0.00028 0.00038
Ag2 -0.00014 0.00115 -0.00145
Au1 -0.00018 -0.00042 -0.00025
Au2 0.00021 0.00033 0.00074
Au3 -0.00026 0.00007 0.00009
Au4 0.00000 -0.00026 -0.00025
Au5 0.00048 -0.00103 0.00020
Au6 0.00011 0.00021 0.00015
Au7 0.00049 0.00027 0.00033
Au8 -0.06442 -0.00300 0.00250
Au9 0.00059 0.00186 -0.00178

Au8 moved by -0.01500 0.00000 -0.00001; energy -190657.419990
O1 0.00040 -0.00015 0.00099
O2 -0.00051 0.00030 0.00051
O3 -0.00089 -0.00601 -0.00567
O4 0.00030 0.00015 -0.00068
O5 -0.00066 -0.00040 -0.00031
O6 -0.00236 0.00157 -0.00246
O7 -0.00063 0.00028 -0.00032
O8 -0.00007 -0.00003 -0.00013
O9 -0.00214 -0.00341 -0.00268
O10 -0.00011 -0.00064 0.00081
O11 0.00233 0.00049 0.00041
O12 0.00096 0.00164 0.00125
O13 0.00029 -0.00038 -0.00030
O14 -0.00055 0.00001 -0.00035
O15 0.00167 -0.00266 -0.00233
O16 -0.00197 -0.00256 0.00175
O17 -0.00070 0.00023 0.00001
O18 0.00084 -0.00013 0.00190
O19 -0.00023 0.00025 0.00012
O20 0.00228 -0.00077 -0.00051
O21 -0.00072 -0.00016 -0.00011
O22 0.00015 0.00051 0.00011
O23 0.00000 -0.00024 -0.00036
O24 0.00010 0.00423 0.00483
O25 0.00041 0.00004 -0.00035
O26 0.00123 -0.00021 0.00035
O27 0.00017 0.00038 -0.00009
O28 -0.00052 0.00241 0.00282
O29 0.00036 0.00009 -0.00029
O30 0.00030 -0.00095 0.00009
O31 -0.00007 -0.00093 -0.00127
O32 -0.01105 -0.00669 -0.00932
O33 0.00009 0.00019 0.00040
O34 -0.00047 -0.00024 0.00002
O35 -0.01111 0.00891 0.00564
O36 -0.00002 0.00012 -0.00039
K1 -0.00188 -0.00018 -0.00077
V1 0.00114 -0.00060 0.00080
V2 -0.00033 -0.00004 0.00037
V3 0.00192 0.00019 -0.00082
V4 -0.00019 -0.00434 -0.00521
V5 0.00014 0.00184 -0.00098
V6 0.00169 0.00930 0.00821
V7 0.00081 -0.00077 0.00034
V8 0.00022 -0.00026 0.00022
V9 -0.00158 0.00067 0.00020
V10 -0.01924 0.00637 0.00725
V11 -0.00095 -0.00003 -0.00035
V12 -0.01820 -0.00832 -0.00464
Ag1 0.00006 0.00037 0.00047
Ag2 -0.00149 -0.00089 0.00090
Au1 0.00009 0.00001 0.00018
Au2 -0.00020 0.00011 0.00024
Au3 0.00002 -0.00027 -0.00021
Au4 0.00003 -0.00030 -0.00028
Au5 -0.00041 0.00042 -0.00018
Au6 -0.00002 0.00005 0.00016
Au7 -0.00002 -0.00015 0.00044
Au8 0.06240 0.00358 -0.00192
Au9 -0.00115 -0.00199 0.00153

Au8 moved by 0.00692 0.01331 0.00000; energy -190657.418868
O1 0.00058 0.00076 -0.00129
O2 0.00052 0.00072 -0.00065
O3 -0.00056 0.00227 0.00160
O4 0.00025 0.00003 -0.00079
O5 -0.00037 -0.00079 -0.00043
O6 0.00051 0.00109 -0.00196
O7 0.00054 -0.00280 0.00104
O8 0.00055 -0.00027 -0.00050
O9 0.00080 0.00190 0.00758
O10 -0.00062 0.00117 0.00157
O11 -0.00037 -0.00086 -0.00071
O12 -0.00263 -0.00422 -0.00198
O13 -0.00036 0.00057 0.00098
O14 -0.00061 -0.00138 0.00010
O15 0.00149 -0.00108 0.00058
O16 0.00091 -0.00223 0.00094
O17 0.00026 -0.00007 -0.00059
O18 0.00148 -0.00135 0.00325
O19 -0.00082 0.00099 -0.00090
O20 0.00031 -0.00088 -0.00036
O21 0.00097 0.00153 -0.00251
O22 -0.00093 0.00023 -0.00121
O23 0.00034 0.00018 -0.00009
O24 -0.00080 -0.00237 -0.00233
O25 0.00044 0.00011 -0.00059
O26 0.00048 -0.00029 -0.00015
O27 0.00010 -0.00003 -0.00081
O28 0.00316 -0.00044 -0.00088
O29 -0.00060 0.00034 0.00002
O30 -0.00029 -0.00037 -0.00028
O31 -0.00207 0.00314 -0.00054
O32 0.02779 0.09409 0.07359
O33 0.00063 0.00100 -0.00051
O34 -0.00075 -0.00082 -0.00056
O35 -0.01937 0.08980 0.06687
O36 0.00001 0.00042 -0.00033
K1 -0.00068 -0.00058 -0.00105
V1 -0.00069 -0.00261 0.00206
V2 -0.00072 0.00042 0.00162
V3 0.00479 0.00700 -0.00064
V4 0.00078 0.00574 0.00517
V5 -0.00174 0.00489 -0.00200
V6 -0.00457 0.00118 0.00094
V7 -0.00046 -0.00160 0.00332
V8 -0.00041 -0.00159 0.00096
V9 -0.00070 -0.00005 0.00085
V10 -0.02436 0.00738 0.00080
V11 0.00183 -0.00167 0.00292
V12 0.04579 0.01577 0.00462
Ag1 -0.00016 0.00016 0.00020
Ag2 0.00053 0.00269 -0.00448
Au1 -0.00030 -0.00017 0.00030
Au2 0.00011 0.00050 0.00089
Au3 0.00004 0.00005 0.00059
Au4 -0.00001 0.00005 0.00025
Au5 0.00067 -0.00063 0.00069
Au6 0.00013 0.00032 0.00037
Au7 0.00083 0.00032 0.00024
Au8 -0.03299 -0.22243 -0.14762
Au9 0.00134 0.00476 -0.00816

Au8 moved by -0.00692 -0.01331 0.00000; energy -190657.418870
O1 0.00017 -0.00122 0.00169
O2 -0.00053 0.00034 0.00128
O3 -0.00115 -0.00174 -0.00131
O4 -0.00001 -0.00020 -0.00010
O5 -0.00123 0.00074 -0.00054
O6 -0.00149 0.00013 0.00049
O7 0.00055 0.00144 -0.00055
O8 -0.00043 0.00007 0.00008
O9 -0.00218 -0.00323 -0.00813
O10 0.00043 -0.00081 -0.00006
O11 0.00205 0.00080 0.00050
O12 0.00201 0.00381 0.00123
O13 0.00071 -0.00079 -0.00089
O14 -0.00034 0.00063 -0.00049
O15 -0.00086 -0.00035 -0.00114
O16 -0.00122 0.00042 0.00000
O17 -0.00056 0.00007 0.00089
O18 -0.00105 0.00036 -0.00217
O19 0.00007 -0.00008 0.00064
O20 0.00048 0.00050 0.00051
O21 0.00039 -0.00048 0.00075
O22 0.00101 0.00001 0.00090
O23 0.00036 -0.00003 -0.00012
O24 0.00046 0.00201 0.00315
O25 0.00031 0.00003 -0.00013
O26 0.00113 -0.00026 0.00036
O27 0.00023 0.00049 0.00028
O28 -0.00171 0.00086 0.00170
O29 0.00019 -0.00012 -0.00018
O30 0.00058 -0.00131 0.00047
O31 0.00245 -0.00249 0.00031
O32 -0.02572 -0.09763 -0.07899
O33 -0.00039 -0.00042 0.00096
O34 -0.00039 -0.00023 0.00038
O35 0.02030 -0.08445 -0.06118
O36 -0.00019 0.00045 0.00011
K1 -0.00129 0.00019 -0.00018
V1 0.00076 0.00168 -0.00158
V2 0.00000 0.00010 -0.00054
V3 -0.00030 -0.00564 -0.00072
V4 -0.00403 -0.00439 -0.00475
V5 0.00197 -0.00408 0.00075
V6 0.00566 0.00009 -0.00020
V7 0.00009 0.00113 -0.00144
V8 0.00015 -0.00030 -0.00094
V9 -0.00074 0.00152 -0.00117
V10 0.02317 -0.00643 -0.00242
V11 -0.00117 0.00112 -0.00181
V12 -0.04465 -0.01576 -0.00394
Ag1 0.00008 0.00051 0.00064
Ag2 -0.00203 -0.00215 0.00362
Au1 0.00025 -0.00025 -0.00036
Au2 -0.00009 -0.00005 0.00009
Au3 -0.00026 -0.00026 -0.00072
Au4 0.00004 -0.00060 -0.00078
Au5 -0.00060 0.00002 -0.00069
Au6 -0.00005 -0.00006 -0.00005
Au7 -0.00036 -0.00020 0.00053
Au8 0.03107 0.22181 0.14741
Au9 -0.00208 -0.00534 0.00856

Au8 moved by 0.00007 0.00542 0.01399; energy -190657.417877
O1 0.00103 0.00035 0.00033
O2 -0.00095 -0.00003 -0.00114
O3 -0.00103 -0.00046 0.00031
O4 0.00150 0.00133 -0.00245
O5 -0.00132 -0.00074 0.00020
O6 0.00015 0.00094 -0.00261
O7 0.00069 -0.00354 0.00199
O8 0.00100 -0.00042 -0.00087
O9 -0.00303 -0.00105 0.00320
O10 -0.00061 -0.00018 0.00296
O11 0.00034 -0.00074 -0.00063
O12 -0.00276 -0.00126 -0.00172
O13 0.00085 -0.00077 0.00111
O14 0.00008 -0.00108 0.00061
O15 0.00287 -0.00226 -0.00363
O16 -0.00035 -0.00391 0.00264
O17 0.00027 -0.00019 -0.00125
O18 0.00436 -0.00301 0.00504
O19 -0.00141 0.00140 -0.00177
O20 0.00092 -0.00087 -0.00047
O21 0.00023 0.00123 -0.00276
O22 0.00062 0.00084 0.00003
O23 -0.00087 -0.00059 -0.00107
O24 -0.00118 -0.00134 -0.00030
O25 0.00050 -0.00019 -0.00101
O26 0.00054 -0.00009 -0.00025
O27 0.00011 -0.00018 -0.00098
O28 0.00004 0.00628 0.00208
O29 0.00030 0.00018 -0.00044
O30 -0.00031 0.00019 -0.00143
O31 -0.00068 0.00361 0.00063
O32 0.03573 0.10532 0.11513
O33 0.00037 0.00104 -0.00085
O34 -0.00068 -0.00053 -0.00044
O35 -0.02957 0.11542 0.11863
O36 0.00019 -0.00017 -0.00117
K1 -0.00104 -0.00075 -0.00157
V1 -0.00075 -0.00003 0.00673
V2 -0.00141 -0.00035 0.00310
V3 0.00419 0.00542 -0.00463
V4 0.00258 0.00539 0.00363
V5 -0.00233 0.00611 -0.00511
V6 -0.00482 0.00638 0.00379
V7 0.00054 -0.00091 0.00671
V8 0.00106 -0.00082 0.00255
V9 -0.00198 -0.00010 0.00285
V10 -0.04979 0.00791 0.01248
V11 0.00150 -0.00117 0.00315
V12 0.04751 0.01067 0.00838
Ag1 -0.00012 0.00022 -0.00017
Ag2 -0.00144 -0.00248 0.00002
Au1 -0.00052 0.00024 0.00088
Au2 -0.00015 0.00069 0.00095
Au3 0.00028 0.00029 0.00032
Au4 0.00006 0.00033 0.00061
Au5 -0.00002 0.00041 0.00026
Au6 0.00000 0.00016 0.00069
Au7 -0.00001 0.00003 0.00031
Au8 -0.00034 -0.24572 -0.27425
Au9 -0.00093 -0.00647 0.00066

Au8 moved by -0.00007 -0.00542 -0.01399; energy -190657.417857
O1 -0.00027 -0.00076 0.00013
O2 0.00093 0.00108 0.00176
O3 -0.00076 0.00102 -0.00004
O4 -0.00125 -0.00148 0.00154
O5 -0.00029 0.00070 -0.00118
O6 -0.00112 0.00027 0.00112
O7 0.00040 0.00218 -0.00151
O8 -0.00087 0.00022 0.00045
O9 0.00139 -0.00051 -0.00391
O10 0.00041 0.00060 -0.00144
O11 0.00136 0.00067 0.00042
O12 0.00207 0.00089 0.00098
O13 -0.00045 0.00047 -0.00102
O14 -0.00106 0.00032 -0.00101
O15 -0.00227 0.00076 0.00302
O16 0.00006 0.00210 -0.00171
O17 -0.00058 0.00020 0.00158
O18 -0.00395 0.00201 -0.00393
O19 0.00067 -0.00051 0.00154
O20 -0.00010 0.00048 0.00059
O21 0.00114 -0.00018 0.00103
O22 -0.00056 -0.00060 -0.00041
O23 0.00156 0.00073 0.00084
O24 0.00090 0.00101 0.00115
O25 0.00025 0.00032 0.00028
O26 0.00109 -0.00045 0.00047
O27 0.00022 0.00064 0.00045
O28 0.00164 -0.00588 -0.00149
O29 -0.00067 0.00002 0.00026
O30 0.00058 -0.00186 0.00161
O31 0.00124 -0.00309 -0.00068
O32 -0.03468 -0.11580 -0.12438
O33 -0.00017 -0.00051 0.00134
O34 -0.00046 -0.00049 0.00030
O35 0.03107 -0.10464 -0.11039
O36 -0.00038 0.00106 0.00096
K1 -0.00095 0.00035 0.00034
V1 0.00081 -0.00089 -0.00615
V2 0.00069 0.00085 -0.00201
V3 0.00029 -0.00403 0.00326
V4 -0.00587 -0.00406 -0.00320
V5 0.00258 -0.00529 0.00389
V6 0.00580 -0.00502 -0.00295
V7 -0.00093 0.00046 -0.00494
V8 -0.00129 -0.00105 -0.00257
V9 0.00053 0.00152 -0.00313
V10 0.04913 -0.00711 -0.01431
V11 -0.00088 0.00069 -0.00216
V12 -0.04613 -0.01051 -0.00767
Ag1 0.00003 0.00045 0.00099
Ag2 -0.00011 0.00286 -0.00065
Au1 0.00047 -0.00065 -0.00094
Au2 0.00017 -0.00024 0.00003
Au3 -0.00050 -0.00050 -0.00044
Au4 -0.00003 -0.00089 -0.00115
Au5 0.00009 -0.00102 -0.00024
Au6 0.00009 0.00009 -0.00038
Au7 0.00047 0.00010 0.00046
Au8 -0.00183 0.24682 0.27598
Au9 0.00028 0.00606 -0.00081

Au9 moved by 0.01500 0.00000 0.00001; energy -190657.420043
O1 0.01738 0.00094 0.00148
O2 -0.00083 0.00066 -0.00016
O3 -0.00089 0.00104 0.00004
O4 0.00016 0.00011 -0.00001
O5 -0.00321 -0.00062 -0.00148
O6 -0.00118 0.00207 -0.00121
O7 0.00027 -0.00063 -0.00061
O8 -0.00014 -0.00011 -0.00014
O9 -0.00134 -0.00198 -0.00012
O10 0.01279 0.00335 0.00238
O11 0.00046 -0.00008 -0.00025
O12 -0.00030 0.00012 0.00060
O13 0.00013 0.00004 0.00027
O14 0.00027 0.00183 0.00178
O15 0.00024 -0.00077 -0.00011
O16 -0.00063 -0.00037 0.00041
O17 -0.00011 0.00007 0.00024
O18 -0.00044 -0.00042 0.00105
O19 -0.00071 0.00073 -0.00054
O20 0.00013 -0.00089 -0.00007
O21 0.00090 0.00078 -0.00117
O22 0.00003 0.00017 -0.00014
O23 -0.00001 0.00049 0.00117
O24 -0.00017 -0.00028 -0.00018
O25 0.00045 -0.00014 -0.00053
O26 0.00084 -0.00018 0.00010
O27 0.00032 -0.00041 -0.00077
O28 0.00056 -0.00010 0.00052
O29 0.00044 -0.00218 -0.00211
O30 0.00029 -0.00105 0.00033
O31 -0.00026 -0.00030 -0.00005
O32 0.00052 -0.00037 -0.00097
O33 -0.00085 0.00000 -0.00005
O34 -0.00033 -0.00051 -0.00002
O35 0.00041 0.00096 0.00032
O36 -0.00020 0.00039 -0.00027
K1 -0.00085 -0.00038 -0.00045
V1 0.00314 -0.00417 -0.00121
V2 -0.00020 0.00007 -0.00032
V3 0.00939 0.00382 0.00376
V4 -0.00126 0.00092 0.00144
V5 0.00223 0.00034 -0.00038
V6 0.00160 -0.00172 0.00027
V7 -0.00013 -0.00058 0.00118
V8 0.00131 -0.00088 0.00169
V9 -0.00080 0.00100 -0.00019
V10 -0.00003 0.00094 -0.00203
V11 0.00263 -0.00051 0.00012
V12 0.00139 0.00224 -0.00005
Ag1 0.00003 0.00021 0.00031
Ag2 -0.00074 0.00012 -0.00005
Au1 0.00009 -0.00019 -0.00003
Au2 0.00004 0.00020 0.00055
Au3 -0.00061 0.00079 -0.00142
Au4 -0.00032 -0.00041 0.00022
Au5 0.00041 -0.00256 0.00176
Au6 0.00003 0.00036 -0.00026
Au7 0.01188 -0.00046 0.00181
Au8 0.00062 0.00186 -0.00089
Au9 -0.05481 -0.00345 -0.00554

Au9 moved by -0.01500 0.00000 -0.00001; energy -190657.420046
O1 -0.01653 -0.00154 -0.00121
O2 0.00086 0.00043 0.00081
O3 -0.00089 -0.00046 0.00030
O4 -0.00005 -0.00038 -0.00074
O5 0.00169 0.00056 0.00050
O6 0.00005 -0.00071 -0.00040
O7 0.00069 -0.00063 0.00097
O8 0.00026 -0.00009 -0.00028
O9 -0.00051 0.00017 -0.00017
O10 -0.01272 -0.00275 -0.00066
O11 0.00115 0.00000 0.00002
O12 -0.00042 -0.00077 -0.00160
O13 0.00024 -0.00023 -0.00012
O14 -0.00119 -0.00257 -0.00216
O15 0.00033 -0.00046 -0.00025
O16 0.00040 -0.00134 0.00047
O17 -0.00016 -0.00008 0.00006
O18 0.00076 -0.00044 -0.00012
O19 -0.00006 0.00021 0.00025
O20 0.00058 0.00053 0.00024
O21 0.00048 0.00029 -0.00062
O22 0.00003 0.00005 -0.00025
O23 0.00071 -0.00037 -0.00141
O24 -0.00013 -0.00008 0.00100
O25 0.00030 0.00029 -0.00018
O26 0.00075 -0.00038 0.00009
O27 -0.00001 0.00082 0.00020
O28 0.00087 0.00030 0.00032
O29 -0.00083 0.00239 0.00194
O30 0.00001 -0.00066 -0.00012
O31 0.00061 0.00102 -0.00025
O32 0.00017 0.00053 0.00076
O33 0.00112 0.00060 0.00046
O34 -0.00081 -0.00055 -0.00018
O35 0.00054 -0.00054 -0.00024
O36 0.00001 0.00049 0.00006
K1 -0.00113 0.00000 -0.00079
V1 -0.00291 0.00301 0.00151
V2 -0.00046 0.00056 0.00140
V3 -0.00478 -0.00216 -0.00499
V4 -0.00186 0.00043 -0.00088
V5 -0.00204 0.00022 -0.00089
V6 -0.00043 0.00287 0.00055
V7 -0.00026 0.00013 0.00078
V8 -0.00158 -0.00104 -0.00164
V9 -0.00061 0.00050 -0.00019
V10 -0.00090 0.00012 0.00052
V11 -0.00202 0.00002 0.00108
V12 -0.00018 -0.00238 0.00044
Ag1 -0.00009 0.00043 0.00055
Ag2 -0.00087 0.00011 -0.00045
Au1 -0.00013 -0.00025 -0.00006
Au2 -0.00002 0.00024 0.00044
Au3 0.00043 -0.00101 0.00137
Au4 0.00036 -0.00015 -0.00076
Au5 -0.00034 0.00194 -0.00174
Au6 0.00007 -0.00011 0.00057
Au7 -0.01282 0.00059 -0.00114
Au8 -0.00113 -0.00108 0.00155
Au9 0.05536 0.00332 0.00529

Au9 moved by 0.00692 0.01331 0.00000; energy -190657.418744
O1 0.01411 0.09093 0.07720
O2 -0.00235 -0.00145 -0.00127
O3 -0.00049 -0.00055 0.00074
O4 0.00150 0.00099 -0.00189
O5 0.00046 -0.00213 -0.00233
O6 0.00275 -0.00383 0.00175
O7 -0.00103 0.00048 -0.00185
O8 0.00019 -0.00021 -0.00042
O9 -0.00418 -0.00600 0.00211
O10 0.00425 0.09611 0.07736
O11 0.00046 -0.00007 -0.00036
O12 -0.00094 -0.00069 0.00117
O13 0.00054 -0.00029 0.00002
O14 -0.00082 0.00148 0.00160
O15 0.00028 -0.00056 -0.00033
O16 -0.00010 -0.00181 0.00104
O17 -0.00001 -0.00002 -0.00001
O18 0.00005 0.00017 0.00044
O19 -0.00080 0.00085 -0.00076
O20 0.00163 0.00056 0.00159
O21 0.00124 0.00127 -0.00164
O22 0.00003 0.00018 -0.00014
O23 -0.00003 0.00056 -0.00144
O24 -0.00029 0.00011 0.00005
O25 0.00042 0.00000 -0.00046
O26 0.00054 -0.00042 -0.00023
O27 0.00038 -0.00026 -0.00109
O28 0.00062 0.00003 0.00044
O29 0.00106 -0.00044 -0.00034
O30 -0.00017 -0.00047 -0.00044
O31 -0.00031 -0.00104 0.00046
O32 0.00063 0.00058 -0.00162
O33 -0.00051 0.00072 -0.00043
O34 -0.00065 -0.00142 -0.00080
O35 -0.00092 0.00175 0.00172
O36 -0.00025 0.00038 -0.00067
K1 -0.00095 -0.00002 -0.00076
V1 -0.00385 0.02501 0.01947
V2 -0.00116 -0.00101 0.00170
V3 0.00955 0.02406 0.02135
V4 -0.00071 -0.00083 0.00201
V5 0.00057 0.00057 -0.00031
V6 -0.00285 0.00529 -0.00188
V7 -0.00060 -0.00086 0.00170
V8 0.00055 -0.00236 0.00183
V9 -0.00027 0.00061 0.00029
V10 0.00005 -0.00046 -0.00102
V11 0.00140 0.00071 0.00115
V12 0.00502 0.00691 -0.00203
Ag1 -0.00039 0.00051 0.00074
Ag2 -0.00062 0.00025 0.00019
Au1 0.00007 -0.00008 0.00026
Au2 -0.00002 0.00037 0.00058
Au3 0.00082 0.00008 -0.00238
Au4 0.00016 -0.00012 0.00062
Au5 -0.00338 0.00539 -0.00764
Au6 -0.00040 0.00032 0.00048
Au7 0.00645 -0.00287 -0.00083
Au8 0.00195 0.00547 -0.00817
Au9 -0.02866 -0.24248 -0.17648

Au9 moved by -0.00692 -0.01331 0.00000; energy -190657.418751
O1 -0.01409 -0.08662 -0.07039
O2 0.00256 0.00259 0.00193
O3 -0.00128 0.00112 -0.00040
O4 -0.00143 -0.00132 0.00121
O5 -0.00183 0.00201 0.00131
O6 -0.00392 0.00522 -0.00346
O7 0.00194 -0.00167 0.00215
O8 -0.00007 0.00001 0.00000
O9 0.00227 0.00418 -0.00229
O10 -0.00347 -0.10050 -0.08231
O11 0.00114 0.00000 0.00013
O12 0.00023 0.00005 -0.00221
O13 -0.00016 0.00011 0.00014
O14 -0.00013 -0.00224 -0.00199
O15 0.00029 -0.00065 -0.00001
O16 -0.00014 0.00010 -0.00016
O17 -0.00026 0.00002 0.00031
O18 0.00025 -0.00101 0.00047
O19 0.00002 0.00009 0.00046
O20 -0.00093 -0.00096 -0.00147
O21 0.00015 -0.00019 -0.00016
O22 0.00003 0.00004 -0.00023
O23 0.00070 -0.00042 0.00117
O24 0.00000 -0.00046 0.00079
O25 0.00033 0.00015 -0.00025
O26 0.00104 -0.00015 0.00042
O27 -0.00007 0.00066 0.00050
O28 0.00079 0.00014 0.00042
O29 -0.00143 0.00062 0.00015
O30 0.00048 -0.00124 0.00065
O31 0.00063 0.00179 -0.00079
O32 0.00001 -0.00040 0.00144
O33 0.00077 -0.00013 0.00086
O34 -0.00048 0.00035 0.00059
O35 0.00185 -0.00126 -0.00159
O36 0.00007 0.00049 0.00046
K1 -0.00102 -0.00036 -0.00048
V1 0.00393 -0.02602 -0.01891
V2 0.00051 0.00169 -0.00063
V3 -0.00500 -0.02259 -0.02285
V4 -0.00240 0.00214 -0.00146
V5 -0.00034 -0.00002 -0.00096
V6 0.00405 -0.00413 0.00270
V7 0.00021 0.00040 0.00025
V8 -0.00078 0.00044 -0.00176
V9 -0.00112 0.00090 -0.00067
V10 -0.00089 0.00149 -0.00053
V11 -0.00074 -0.00124 0.00005
V12 -0.00373 -0.00707 0.00240
Ag1 0.00031 0.00014 0.00012
Ag2 -0.00099 -0.00001 -0.00070
Au1 -0.00010 -0.00035 -0.00036
Au2 0.00004 0.00008 0.00041
Au3 -0.00108 -0.00029 0.00240
Au4 -0.00014 -0.00045 -0.00117
Au5 0.00369 -0.00626 0.00800
Au6 0.00049 -0.00007 -0.00016
Au7 -0.00628 0.00313 0.00161
Au8 -0.00228 -0.00421 0.00813
Au9 0.02780 0.24214 0.17669

Au9 moved by 0.00007 0.00542 0.01399; energy -190657.417484
O1 0.00956 0.12031 0.13362
O2 -0.00223 -0.00216 -0.00167
O3 -0.00058 -0.00001 0.00138
O4 0.00253 0.00093 -0.00462
O5 0.00268 -0.00290 -0.00271
O6 0.00179 -0.00273 0.00194
O7 -0.00320 0.00188 -0.00506
O8 0.00085 -0.00045 -0.00091
O9 -0.00413 -0.00489 0.00285
O10 -0.00424 0.11392 0.12489
O11 -0.00031 -0.00043 -0.00094
O12 -0.00087 -0.00108 0.00033
O13 0.00070 -0.00022 0.00000
O14 -0.00152 0.00088 0.00111
O15 0.00029 -0.00099 -0.00138
O16 -0.00042 -0.00251 0.00210
O17 0.00038 -0.00018 -0.00049
O18 0.00119 -0.00032 0.00005
O19 -0.00185 0.00184 -0.00224
O20 0.00123 -0.00085 0.00185
O21 0.00205 0.00230 -0.00300
O22 -0.00011 -0.00025 -0.00110
O23 -0.00113 0.00186 0.00164
O24 -0.00078 0.00002 -0.00077
O25 0.00046 -0.00048 -0.00148
O26 0.00013 -0.00056 -0.00074
O27 0.00073 0.00073 -0.00064
O28 0.00185 0.00130 -0.00105
O29 0.00059 0.00116 0.00116
O30 -0.00070 0.00014 -0.00158
O31 0.00095 -0.00138 0.00192
O32 0.00178 0.00209 0.00101
O33 -0.00136 -0.00007 0.00022
O34 -0.00084 -0.00084 -0.00031
O35 -0.00002 -0.00035 0.00176
O36 -0.00005 -0.00019 -0.00141
K1 -0.00107 0.00006 -0.00097
V1 -0.00562 0.03355 0.02758
V2 -0.00242 -0.00080 0.00507
V3 0.00920 0.03159 0.03059
V4 0.00091 -0.00153 0.00517
V5 -0.00043 0.00134 -0.00129
V6 -0.00115 0.00407 -0.00430
V7 -0.00094 -0.00119 0.00404
V8 0.00404 -0.00138 0.00457
V9 -0.00034 0.00026 0.00253
V10 -0.00361 -0.00040 0.00299
V11 0.00086 0.00161 -0.00058
V12 0.00203 0.00360 -0.00461
Ag1 -0.00047 0.00056 0.00126
Ag2 -0.00047 0.00055 0.00028
Au1 0.00002 0.00014 0.00074
Au2 -0.00002 0.00064 0.00102
Au3 -0.00064 -0.00137 -0.00085
Au4 0.00034 0.00033 0.00010
Au5 0.00164 -0.00692 -0.00119
Au6 -0.00001 0.00011 0.00050
Au7 0.00056 -0.00329 -0.00328
Au8 -0.00106 -0.00572 0.00099
Au9 -0.00677 -0.28138 -0.31609

Au9 moved by -0.00007 -0.00542 -0.01399; energy -190657.417487
O1 -0.00850 -0.10838 -0.12258
O2 0.00256 0.00330 0.00235
O3 -0.00119 0.00056 -0.00104
O4 -0.00251 -0.00136 0.00396
O5 -0.00397 0.00275 0.00167
O6 -0.00304 0.00421 -0.00374
O7 0.00410 -0.00301 0.00537
O8 -0.00075 0.00026 0.00050
O9 0.00218 0.00298 -0.00302
O10 0.00395 -0.12606 -0.13400
O11 0.00191 0.00035 0.00071
O12 0.00016 0.00046 -0.00133
O13 -0.00033 0.00006 0.00017
O14 0.00060 -0.00163 -0.00149
O15 0.00028 -0.00022 0.00104
O16 0.00017 0.00080 -0.00122
O17 -0.00066 0.00019 0.00080
O18 -0.00091 -0.00053 0.00086
O19 0.00105 -0.00088 0.00190
O20 -0.00056 0.00050 -0.00170
O21 -0.00066 -0.00121 0.00120
O22 0.00017 0.00047 0.00073
O23 0.00181 -0.00168 -0.00179
O24 0.00049 -0.00038 0.00163
O25 0.00030 0.00062 0.00075
O26 0.00145 -0.00002 0.00092
O27 -0.00039 -0.00030 0.00004
O28 -0.00045 -0.00113 0.00191
O29 -0.00097 -0.00095 -0.00132
O30 0.00102 -0.00187 0.00181
O31 -0.00061 0.00209 -0.00222
O32 -0.00110 -0.00199 -0.00129
O33 0.00159 0.00064 0.00021
O34 -0.00029 -0.00025 0.00009
O35 0.00094 0.00077 -0.00166
O36 -0.00013 0.00104 0.00118
K1 -0.00091 -0.00043 -0.00028
V1 0.00570 -0.03427 -0.02686
V2 0.00177 0.00151 -0.00396
V3 -0.00469 -0.03035 -0.03223
V4 -0.00404 0.00283 -0.00467
V5 0.00066 -0.00079 0.00001
V6 0.00239 -0.00294 0.00517
V7 0.00057 0.00072 -0.00207
V8 -0.00419 -0.00052 -0.00441
V9 -0.00106 0.00126 -0.00292
V10 0.00277 0.00145 -0.00458
V11 -0.00021 -0.00208 0.00179
V12 -0.00076 -0.00371 0.00494
Ag1 0.00039 0.00009 -0.00039
Ag2 -0.00114 -0.00031 -0.00078
Au1 -0.00005 -0.00057 -0.00084
Au2 0.00005 -0.00019 -0.00003
Au3 0.00038 0.00111 0.00079
Au4 -0.00034 -0.00092 -0.00066
Au5 -0.00150 0.00609 0.00119
Au6 0.00009 0.00013 -0.00017
Au7 -0.00013 0.00341 0.00405
Au8 0.00063 0.00683 -0.00048
Au9 0.00590 0.28142 0.31597
```

The force constants are Φ(iα, jβ) = −ΔF(jβ)/Δu(iα), with the forces at rest taken off. In the first cell the force on O1 changes by -0.06146 eV/Å along its shift, so its spring that way is 0.06146/0.015 = 4.097 eV/Å² from this one sense. The two senses are averaged, and symmetry supplies the other atoms.

An exact Φ is symmetric, and each row sums to zero over the atoms, since moving the whole crystal costs nothing. The raw one is asymmetric by 0.0013 eV/Å² in root mean square and 0.025 at most, and its sums miss zero by up to 0.0029. Both faults were taken out. That repair, weighted by the masses and applied to a mode's eigenvector, measures the mode's noise, which is taken as no less than the root-mean-square asymmetry divided by the mode's mean mass, weighted by the squared displacements. For the lowest mode its size is 9.54e-05 eV/Å²/amu, which is worth 521.47 × √9.54e-05 = 5.1 cm⁻¹. A mode whose frequency is under its own noise can't be told from zero.

Each site's own block of Φ gives the springs that hold it when all other atoms stand still, and the frequencies at which it would rattle alone:

| Site | Atoms | Principal springs (eV/Å²) | Lone frequencies (cm⁻¹) |
| --- | --- | --- | --- |
| O1 | 1 | 3.39 3.87 48.20 | 240 256 905 |
| O2 | 1 | 3.45 12.50 32.95 | 242 461 748 |
| O3 | 1 | 2.62 5.45 43.83 | 211 304 863 |
| O4 | 1 | 3.39 8.75 31.54 | 240 386 732 |
| O5 | 1 | 2.91 3.73 40.45 | 223 252 829 |
| O6 | 1 | 3.52 7.82 34.19 | 245 365 762 |
| O7 | 1 | 3.29 8.64 32.18 | 236 383 740 |
| O8 | 1 | 3.20 13.88 31.35 | 233 486 730 |
| O9 | 1 | 4.26 8.66 29.79 | 269 384 712 |
| O10 | 1 | 2.99 3.36 48.20 | 225 239 905 |
| O11 | 1 | 3.31 14.24 30.42 | 237 492 719 |
| O12 | 1 | 3.33 3.55 48.40 | 238 246 907 |
| O13 | 1 | 3.12 5.12 36.35 | 230 295 786 |
| O14 | 1 | 3.27 13.43 32.03 | 236 478 738 |
| O15 | 1 | 3.04 3.57 50.25 | 227 246 924 |
| O16 | 1 | 3.45 8.29 33.94 | 242 375 760 |
| O17 | 1 | 3.38 13.16 31.79 | 240 473 735 |
| O18 | 1 | 3.71 8.55 30.91 | 251 381 725 |
| O19 | 1 | 3.38 6.35 34.65 | 240 329 767 |
| O20 | 1 | 3.44 14.21 30.39 | 242 491 719 |
| O21 | 1 | 3.41 7.98 34.01 | 241 368 760 |
| O22 | 1 | 3.05 5.21 35.52 | 228 298 777 |
| O23 | 1 | 3.38 10.92 35.88 | 240 431 781 |
| O24 | 1 | 2.96 4.87 45.05 | 224 288 875 |
| O25 | 1 | 3.05 3.30 46.82 | 228 237 892 |
| O26 | 1 | 3.10 3.82 40.34 | 230 255 828 |
| O27 | 1 | 3.32 3.63 48.60 | 237 248 909 |
| O28 | 1 | 4.22 8.28 31.16 | 268 375 728 |
| O29 | 1 | 3.06 13.40 32.53 | 228 477 744 |
| O30 | 1 | 3.32 8.23 30.83 | 238 374 724 |
| O31 | 1 | 3.90 8.63 30.27 | 257 383 717 |
| O32 | 1 | 3.11 14.00 33.02 | 230 488 749 |
| O33 | 1 | 3.35 7.68 32.73 | 239 361 746 |
| O34 | 1 | 3.50 3.58 47.70 | 244 247 900 |
| O35 | 1 | 3.06 14.02 32.83 | 228 488 747 |
| O36 | 1 | 3.22 4.69 46.88 | 234 282 893 |
| K1 | 1 | 1.34 3.27 4.12 | 96 151 169 |
| V1 | 1 | 37.65 44.45 53.51 | 448 487 534 |
| V2 | 1 | 36.68 43.84 53.68 | 443 484 535 |
| V3 | 1 | 33.17 48.14 58.37 | 421 507 558 |
| V4 | 1 | 34.86 40.82 59.21 | 431 467 562 |
| V5 | 1 | 35.69 44.12 52.59 | 436 485 530 |
| V6 | 1 | 34.79 40.71 58.29 | 431 466 558 |
| V7 | 1 | 36.62 44.45 51.97 | 442 487 527 |
| V8 | 1 | 37.59 46.31 52.42 | 448 497 529 |
| V9 | 1 | 32.10 47.75 58.14 | 414 505 557 |
| V10 | 1 | 36.23 43.96 55.10 | 440 484 542 |
| V11 | 1 | 35.28 43.65 53.95 | 434 483 537 |
| V12 | 1 | 34.71 43.10 55.02 | 430 480 542 |
| Ag1 | 1 | 2.10 5.48 6.72 | 73 118 130 |
| Ag2 | 1 | 0.58 2.70 2.92 | 38 82 86 |
| Au1 | 1 | 3.12 6.46 31.97 | 66 94 210 |
| Au2 | 1 | 4.52 5.18 27.39 | 79 85 194 |
| Au3 | 1 | 3.67 4.45 29.20 | 71 78 201 |
| Au4 | 1 | 4.74 5.56 26.25 | 81 88 190 |
| Au5 | 1 | 4.89 4.99 26.65 | 82 83 192 |
| Au6 | 1 | 3.72 4.24 28.84 | 72 77 200 |
| Au7 | 1 | 4.24 5.02 26.62 | 77 83 192 |
| Au8 | 1 | 4.12 4.87 27.15 | 75 82 194 |
| Au9 | 1 | 3.66 4.72 30.91 | 71 81 207 |

### The modes

Dividing Φ by the square roots of the two masses gives the dynamical matrix, whose eigenvalues are the squared frequencies. Three are the crystal's rigid translations, which leaves 177 optical modes. The matrix was first split by the point group's representations, so that each mode has a label however close two frequencies lie. By symmetry the optical modes are 177A, allowed in both Raman and infrared spectra.

For the highest mode the eigenvalue is 3.8772 eV/Å²/amu, and 521.47 × √3.8772 = 1026.8 cm⁻¹. These are transverse frequencies, without the field of a long polar wave. The number of atoms that take part is the inverse of the sum of the squares of their shares of the kinetic energy.

| Mode | cm⁻¹ | THz | Symmetry | Allowed in | Atoms taking part | Kinetic energy and motion |
| --- | --- | --- | --- | --- | --- | --- |
| 1 | 19.2 | 0.57 | A | Raman and infrared | 5.0 | Ag 45%, Au 40% |
| 2 | 26.6 | 0.80 | A | Raman and infrared | 9.7 | Au 62%, O 20% |
| 3 | 32.3 | 0.97 | A | Raman and infrared | 7.7 | Au 47%, Ag 33% |
| 4 | 33.4 | 1.00 | A | Raman and infrared | 15.2 | Au 53%, Ag 18%, O 16% |
| 5 | 35.5 | 1.06 | A | Raman and infrared | 15.6 | Au 66%, O 19% |
| 6 | 38.5 | 1.16 | A | Raman and infrared | 12.5 | Au 65%, Ag 18% |
| 7 | 41.0 | 1.23 | A | Raman and infrared | 8.6 | Au 67%, O 17% |
| 8 | 42.7 | 1.28 | A | Raman and infrared | 10.9 | Au 74% |
| 9 | 46.4 | 1.39 | A | Raman and infrared | 10.1 | Au 84% |
| 10 | 48.7 | 1.46 | A | Raman and infrared | 13.8 | Au 58%, Ag 17% |
| 11 | 50.4 | 1.51 | A | Raman and infrared | 16.4 | Au 43%, Ag 22%, O 20% |
| 12 | 52.0 | 1.56 | A | Raman and infrared | 11.5 | Au 69% |
| 13 | 54.8 | 1.64 | A | Raman and infrared | 12.1 | Au 41%, O 23%, Ag 22% |
| 14 | 56.9 | 1.71 | A | Raman and infrared | 13.3 | Au 45%, O 21%, Ag 20% |
| 15 | 59.4 | 1.78 | A | Raman and infrared | 15.6 | Au 52%, O 18% |
| 16 | 59.9 | 1.80 | A | Raman and infrared | 23.0 | Au 41%, O 31%, V 19% |
| 17 | 61.1 | 1.83 | A | Raman and infrared | 16.4 | Au 52%, O 21%, Ag 15% |
| 18 | 63.2 | 1.89 | A | Raman and infrared | 17.0 | Au 47%, O 24%, Ag 16% |
| 19 | 65.0 | 1.95 | A | Raman and infrared | 21.6 | Au 32%, O 28%, V 23% |
| 20 | 65.5 | 1.96 | A | Raman and infrared | 14.8 | Au 52%, O 29% |
| 21 | 68.3 | 2.05 | A | Raman and infrared | 16.2 | Au 65%, O 18% |
| 22 | 70.4 | 2.11 | A | Raman and infrared | 16.4 | Au 56%, O 23%, V 15% |
| 23 | 72.0 | 2.16 | A | Raman and infrared | 16.4 | Au 55%, O 19%, V 18% |
| 24 | 73.5 | 2.20 | A | Raman and infrared | 13.8 | Au 69%, O 15% |
| 25 | 75.4 | 2.26 | A | Raman and infrared | 19.4 | Au 58%, O 20% |
| 26 | 78.8 | 2.36 | A | Raman and infrared | 8.6 | Au 80% |
| 27 | 80.5 | 2.41 | A | Raman and infrared | 8.7 | Au 73% |
| 28 | 82.9 | 2.48 | A | Raman and infrared | 25.7 | O 31%, Au 26%, V 24% |
| 29 | 84.0 | 2.52 | A | Raman and infrared | 15.8 | Au 56%, O 23% |
| 30 | 86.6 | 2.60 | A | Raman and infrared | 15.6 | Au 47%, O 30% |
| 31 | 88.4 | 2.65 | A | Raman and infrared | 8.4 | Au 71%, O 15% |
| 32 | 90.1 | 2.70 | A | Raman and infrared | 13.8 | Au 61%, O 16% |
| 33 | 90.2 | 2.70 | A | Raman and infrared | 15.7 | Au 34%, O 23%, V 19% |
| 34 | 90.9 | 2.72 | A | Raman and infrared | 22.2 | Au 35%, O 32%, V 20% |
| 35 | 94.0 | 2.82 | A | Raman and infrared | 34.2 | O 41%, V 32%, Au 25% |
| 36 | 96.4 | 2.89 | A | Raman and infrared | 15.4 | O 32%, Au 31%, K 19% |
| 37 | 97.6 | 2.93 | A | Raman and infrared | 31.9 | O 52%, V 21%, Au 19% |
| 38 | 101.0 | 3.03 | A | Raman and infrared | 12.5 | O 31%, Au 20%, Ag 19% |
| 39 | 104.5 | 3.13 | A | Raman and infrared | 26.5 | O 43%, Au 31%, V 16% |
| 40 | 106.5 | 3.19 | A | Raman and infrared | 9.1 | Au 33%, Ag 23%, O 20% |
| 41 | 108.5 | 3.25 | A | Raman and infrared | 24.7 | O 59%, V 16% |
| 42 | 109.1 | 3.27 | A | Raman and infrared | 16.4 | O 42%, Au 27% |
| 43 | 112.6 | 3.38 | A | Raman and infrared | 35.0 | O 48%, V 26%, Au 16% |
| 44 | 115.8 | 3.47 | A | Raman and infrared | 31.0 | O 43%, V 28%, Au 26% |
| 45 | 120.7 | 3.62 | A | Raman and infrared | 34.0 | O 57%, V 21%, Au 15% |
| 46 | 123.8 | 3.71 | A | Raman and infrared | 25.0 | O 52%, V 20%, Ag 15% |
| 47 | 124.4 | 3.73 | A | Raman and infrared | 26.3 | O 47%, V 23%, Au 17% |
| 48 | 126.3 | 3.79 | A | Raman and infrared | 31.0 | O 49%, V 29%, Au 17% |
| 49 | 128.0 | 3.84 | A | Raman and infrared | 31.0 | O 44%, V 25%, Au 16% |
| 50 | 130.2 | 3.90 | A | Raman and infrared | 35.1 | O 50%, V 29% |
| 51 | 137.4 | 4.12 | A | Raman and infrared | 32.6 | O 49%, V 32% |
| 52 | 140.2 | 4.20 | A | Raman and infrared | 32.9 | O 66%, V 17% |
| 53 | 148.1 | 4.44 | A | Raman and infrared | 20.7 | O 66% |
| 54 | 149.1 | 4.47 | A | Raman and infrared | 29.3 | O 66% |
| 55 | 152.8 | 4.58 | A | Raman and infrared | 30.6 | O 68%, V 20% |
| 56 | 154.5 | 4.63 | A | Raman and infrared | 29.8 | O 61%, V 20% |
| 57 | 158.8 | 4.76 | A | Raman and infrared | 27.7 | O 67%, V 23% |
| 58 | 159.6 | 4.78 | A | Raman and infrared | 29.1 | O 68%, V 21% |
| 59 | 166.0 | 4.98 | A | Raman and infrared | 30.4 | O 70%, V 20% |
| 60 | 168.6 | 5.05 | A | Raman and infrared | 28.6 | O 67%, V 18% |
| 61 | 169.4 | 5.08 | A | Raman and infrared | 23.0 | O 67%, V 24% |
| 62 | 173.0 | 5.19 | A | Raman and infrared | 27.8 | O 70%, V 15% |
| 63 | 175.9 | 5.27 | A | Raman and infrared | 28.1 | O 66%, V 27% |
| 64 | 179.6 | 5.38 | A | Raman and infrared | 19.1 | O 61%, V 18%, K 15% |
| 65 | 181.7 | 5.45 | A | Raman and infrared | 20.0 | O 63%, V 20% |
| 66 | 187.9 | 5.63 | A | Raman and infrared | 25.4 | O 82% |
| 67 | 189.1 | 5.67 | A | Raman and infrared | 23.3 | O 84% |
| 68 | 192.9 | 5.78 | A | Raman and infrared | 24.8 | O 77%, V 20% |
| 69 | 195.1 | 5.85 | A | Raman and infrared | 30.7 | O 73%, V 21% |
| 70 | 203.3 | 6.09 | A | Raman and infrared | 26.4 | O 68%, V 27% |
| 71 | 203.7 | 6.11 | A | Raman and infrared | 18.0 | O 78%, V 15% |
| 72 | 207.3 | 6.21 | A | Raman and infrared | 15.3 | O 82%, V 15% |
| 73 | 211.2 | 6.33 | A | Raman and infrared | 20.5 | O 61%, V 32% |
| 74 | 219.8 | 6.59 | A | Raman and infrared | 26.4 | O 76%, V 19% |
| 75 | 223.1 | 6.69 | A | Raman and infrared | 26.0 | O 77%, V 17% |
| 76 | 228.4 | 6.85 | A | Raman and infrared | 23.2 | O 81%, V 17% |
| 77 | 232.5 | 6.97 | A | Raman and infrared | 24.3 | O 72%, V 24% |
| 78 | 235.8 | 7.07 | A | Raman and infrared | 32.0 | O 74%, V 24% |
| 79 | 239.7 | 7.19 | A | Raman and infrared | 27.4 | O 78%, V 18% |
| 80 | 241.0 | 7.23 | A | Raman and infrared | 25.7 | O 81% |
| 81 | 242.8 | 7.28 | A | Raman and infrared | 21.9 | O 81%, V 15% |
| 82 | 246.9 | 7.40 | A | Raman and infrared | 26.0 | O 79%, V 16% |
| 83 | 250.9 | 7.52 | A | Raman and infrared | 20.5 | O 78%, V 19% |
| 84 | 251.5 | 7.54 | A | Raman and infrared | 24.2 | O 83% |
| 85 | 253.0 | 7.58 | A | Raman and infrared | 30.6 | O 73%, V 23% |
| 86 | 255.3 | 7.65 | A | Raman and infrared | 24.1 | O 60%, V 30% |
| 87 | 259.2 | 7.77 | A | Raman and infrared | 20.2 | O 83% |
| 88 | 265.2 | 7.95 | A | Raman and infrared | 26.1 | O 71%, V 20% |
| 89 | 268.7 | 8.05 | A | Raman and infrared | 25.5 | O 86% |
| 90 | 276.4 | 8.29 | A | Raman and infrared | 16.5 | O 85% |
| 91 | 277.0 | 8.30 | A | Raman and infrared | 25.3 | O 77%, V 19% |
| 92 | 280.4 | 8.41 | A | Raman and infrared | 25.7 | O 79%, V 17% |
| 93 | 284.0 | 8.51 | A | Raman and infrared | 22.7 | O 73%, V 22% |
| 94 | 285.1 | 8.55 | A | Raman and infrared | 28.0 | O 79% |
| 95 | 289.3 | 8.67 | A | Raman and infrared | 24.5 | O 74%, V 21% |
| 96 | 290.2 | 8.70 | A | Raman and infrared | 26.5 | O 83% |
| 97 | 293.3 | 8.79 | A | Raman and infrared | 27.0 | O 76%, V 20% |
| 98 | 296.0 | 8.88 | A | Raman and infrared | 20.1 | O 67%, V 24% |
| 99 | 296.9 | 8.90 | A | Raman and infrared | 14.8 | O 79%, V 17% |
| 100 | 301.7 | 9.04 | A | Raman and infrared | 26.0 | O 85% |
| 101 | 302.2 | 9.06 | A | Raman and infrared | 26.9 | O 76%, V 18% |
| 102 | 310.1 | 9.30 | A | Raman and infrared | 19.6 | O 83%, V 15% |
| 103 | 311.6 | 9.34 | A | Raman and infrared | 19.1 | O 71%, V 24% |
| 104 | 317.9 | 9.53 | A | Raman and infrared | 28.0 | O 81%, V 17% |
| 105 | 318.8 | 9.56 | A | Raman and infrared | 22.1 | O 82%, V 17% |
| 106 | 320.7 | 9.61 | A | Raman and infrared | 22.4 | O 73%, V 23% |
| 107 | 324.0 | 9.71 | A | Raman and infrared | 23.4 | O 82%, V 17% |
| 108 | 327.3 | 9.81 | A | Raman and infrared | 32.4 | O 64%, V 31% |
| 109 | 327.5 | 9.82 | A | Raman and infrared | 29.3 | O 74%, V 24% |
| 110 | 330.4 | 9.90 | A | Raman and infrared | 16.4 | O 79%, V 19% |
| 111 | 331.9 | 9.95 | A | Raman and infrared | 24.5 | O 81%, V 16% |
| 112 | 333.9 | 10.01 | A | Raman and infrared | 31.2 | O 79%, V 19% |
| 113 | 336.4 | 10.08 | A | Raman and infrared | 18.0 | O 77%, V 22% |
| 114 | 338.8 | 10.16 | A | Raman and infrared | 16.3 | O 74%, V 24% |
| 115 | 339.7 | 10.18 | A | Raman and infrared | 22.3 | O 81%, V 18% |
| 116 | 343.5 | 10.30 | A | Raman and infrared | 20.0 | O 80%, V 18% |
| 117 | 356.4 | 10.68 | A | Raman and infrared | 16.5 | O 61%, V 30% |
| 118 | 362.1 | 10.86 | A | Raman and infrared | 13.6 | O 55%, V 35% |
| 119 | 369.1 | 11.07 | A | Raman and infrared | 15.3 | O 49%, V 38% |
| 120 | 443.1 | 13.29 | A | Raman and infrared | 7.8 | O 78%, V 20% |
| 121 | 464.9 | 13.94 | A | Raman and infrared | 12.7 | O 77%, V 20% |
| 122 | 473.9 | 14.21 | A | Raman and infrared | 14.5 | O 75%, V 22% |
| 123 | 477.5 | 14.32 | A | Raman and infrared | 11.9 | O 81%, V 17% |
| 124 | 486.6 | 14.59 | A | Raman and infrared | 12.7 | O 80%, V 18% |
| 125 | 494.1 | 14.81 | A | Raman and infrared | 16.9 | O 70%, V 26% |
| 126 | 497.5 | 14.91 | A | Raman and infrared | 9.5 | O 85%, V 15% |
| 127 | 500.9 | 15.02 | A | Raman and infrared | 8.5 | O 86% |
| 128 | 508.9 | 15.26 | A | Raman and infrared | 23.0 | O 67%, V 27% |
| 129 | 518.0 | 15.53 | A | Raman and infrared | 22.4 | O 66%, V 29% |
| 130 | 532.7 | 15.97 | A | Raman and infrared | 6.8 | O 65%, V 32% |
| 131 | 537.4 | 16.11 | A | Raman and infrared | 18.1 | O 61%, V 35% |
| 132 | 539.7 | 16.18 | A | Raman and infrared | 18.5 | O 59%, V 40% |
| 133 | 543.1 | 16.28 | A | Raman and infrared | 10.6 | O 73%, V 22% |
| 134 | 545.8 | 16.36 | A | Raman and infrared | 14.0 | O 55%, V 43% |
| 135 | 546.9 | 16.40 | A | Raman and infrared | 20.7 | O 63%, V 34% |
| 136 | 547.6 | 16.42 | A | Raman and infrared | 15.8 | O 55%, V 43% |
| 137 | 550.3 | 16.50 | A | Raman and infrared | 14.9 | O 66%, V 29% |
| 138 | 550.8 | 16.51 | A | Raman and infrared | 16.9 | O 52%, V 46% |
| 139 | 555.8 | 16.66 | A | Raman and infrared | 19.4 | O 54%, V 44% |
| 140 | 559.4 | 16.77 | A | Raman and infrared | 16.3 | V 54%, O 45% |
| 141 | 563.3 | 16.89 | A | Raman and infrared | 9.8 | V 60%, O 39% |
| 142 | 667.6 | 20.01 | A | Raman and infrared | 8.3 | O 80%, V 20%; stretches V–O |
| 143 | 669.6 | 20.07 | A | Raman and infrared | 8.7 | O 79%, V 21%; stretches V–O |
| 144 | 725.4 | 21.75 | A | Raman and infrared | 15.0 | O 78%, V 22%; stretches V–O |
| 145 | 733.7 | 22.00 | A | Raman and infrared | 14.6 | O 79%, V 21%; stretches V–O |
| 146 | 754.5 | 22.62 | A | Raman and infrared | 16.6 | O 76%, V 24%; stretches V–O |
| 147 | 759.2 | 22.76 | A | Raman and infrared | 19.4 | O 76%, V 24%; stretches V–O |
| 148 | 775.8 | 23.26 | A | Raman and infrared | 19.3 | O 73%, V 27%; stretches V–O |
| 149 | 786.5 | 23.58 | A | Raman and infrared | 10.9 | O 75%, V 25%; stretches V–O |
| 150 | 803.5 | 24.09 | A | Raman and infrared | 10.9 | O 74%, V 26%; stretches V–O |
| 151 | 810.6 | 24.30 | A | Raman and infrared | 15.8 | O 74%, V 26%; stretches V–O |
| 152 | 813.6 | 24.39 | A | Raman and infrared | 14.5 | O 77%, V 23%; stretches V–O |
| 153 | 817.1 | 24.50 | A | Raman and infrared | 15.3 | O 74%, V 26%; stretches V–O |
| 154 | 833.8 | 25.00 | A | Raman and infrared | 10.3 | O 74%, V 26%; stretches V–O |
| 155 | 840.1 | 25.18 | A | Raman and infrared | 17.6 | O 75%, V 25%; stretches V–O |
| 156 | 845.0 | 25.33 | A | Raman and infrared | 13.2 | O 76%, V 24%; stretches V–O |
| 157 | 849.0 | 25.45 | A | Raman and infrared | 10.6 | O 78%, V 22%; stretches V–O |
| 158 | 859.8 | 25.78 | A | Raman and infrared | 17.0 | O 82%, V 18%; stretches V–O |
| 159 | 867.9 | 26.02 | A | Raman and infrared | 14.0 | O 79%, V 21%; stretches V–O |
| 160 | 873.7 | 26.19 | A | Raman and infrared | 16.0 | O 80%, V 20%; stretches V–O |
| 161 | 876.6 | 26.28 | A | Raman and infrared | 10.5 | O 80%, V 20%; stretches V–O |
| 162 | 885.7 | 26.55 | A | Raman and infrared | 10.2 | O 81%, V 19%; stretches V–O |
| 163 | 894.2 | 26.81 | A | Raman and infrared | 4.0 | O 79%, V 21%; stretches V–O |
| 164 | 915.7 | 27.45 | A | Raman and infrared | 8.7 | O 88%; stretches V–O |
| 165 | 924.3 | 27.71 | A | Raman and infrared | 5.1 | O 84%, V 16%; stretches V–O |
| 166 | 944.0 | 28.30 | A | Raman and infrared | 5.0 | O 74%, V 26%; stretches V–O |
| 167 | 960.5 | 28.79 | A | Raman and infrared | 4.0 | O 76%, V 24%; stretches V–O |
| 168 | 978.6 | 29.34 | A | Raman and infrared | 5.6 | O 88%; stretches V–O |
| 169 | 983.8 | 29.49 | A | Raman and infrared | 5.1 | O 86%; stretches V–O |
| 170 | 988.0 | 29.62 | A | Raman and infrared | 7.6 | O 85%; stretches V–O |
| 171 | 990.7 | 29.70 | A | Raman and infrared | 4.2 | O 84%, V 16%; stretches V–O |
| 172 | 994.2 | 29.81 | A | Raman and infrared | 7.9 | O 81%, V 19%; stretches V–O |
| 173 | 996.5 | 29.87 | A | Raman and infrared | 7.5 | O 84%, V 16%; stretches V–O |
| 174 | 1003.7 | 30.09 | A | Raman and infrared | 9.0 | O 81%, V 19%; stretches V–O |
| 175 | 1009.7 | 30.27 | A | Raman and infrared | 4.2 | O 80%, V 20%; stretches V–O |
| 176 | 1012.4 | 30.35 | A | Raman and infrared | 8.4 | O 80%, V 20%; stretches V–O |
| 177 | 1026.8 | 30.78 | A | Raman and infrared | 6.4 | O 79%, V 21%; stretches V–O |

The eigenvectors of the lowest and highest modes follow, weighted by mass and of unit length, with one partner of any degenerate set:

| Atom | 19 cm⁻¹ (A) | 27 cm⁻¹ (A) | 32 cm⁻¹ (A) | 1012 cm⁻¹ (A) | 1027 cm⁻¹ (A) |
| --- | --- | --- | --- | --- | --- |
| O1 | -0.004 0.022 -0.022 | 0.120 0.013 0.087 | -0.054 -0.016 -0.003 | -0.006 0.032 0.024 | -0.026 0.175 0.149 |
| O2 | 0.003 0.020 -0.020 | -0.025 0.127 0.065 | 0.011 -0.044 -0.031 | -0.004 -0.005 0.002 | 0.003 0.006 0.008 |
| O3 | -0.025 0.039 0.018 | 0.035 -0.053 -0.045 | 0.042 -0.018 -0.036 | -0.008 -0.266 -0.253 | 0.004 0.147 0.136 |
| O4 | 0.000 0.015 -0.027 | -0.016 0.037 0.022 | -0.025 0.030 -0.008 | -0.036 -0.034 0.054 | -0.006 0.002 0.016 |
| O5 | -0.004 -0.025 0.012 | 0.028 0.095 0.080 | 0.013 0.013 -0.007 | -0.012 -0.005 -0.005 | 0.001 0.001 -0.009 |
| O6 | 0.002 0.034 0.000 | -0.013 -0.041 -0.031 | 0.015 0.009 -0.027 | 0.031 -0.039 0.030 | 0.016 -0.009 0.032 |
| O7 | 0.064 0.047 -0.004 | 0.003 -0.008 0.012 | 0.006 0.003 -0.022 | 0.017 -0.029 0.007 | -0.029 0.026 -0.051 |
| O8 | 0.044 -0.015 0.054 | -0.008 -0.035 -0.012 | -0.029 -0.020 -0.028 | 0.018 0.001 0.004 | -0.001 0.006 0.004 |
| O9 | -0.038 0.009 -0.037 | 0.014 -0.015 -0.001 | -0.007 0.004 -0.021 | 0.010 -0.002 -0.033 | 0.023 0.030 -0.029 |
| O10 | 0.011 -0.018 0.019 | -0.115 0.033 0.062 | -0.017 -0.002 -0.015 | -0.051 -0.273 -0.281 | -0.019 -0.100 -0.098 |
| O11 | 0.032 -0.017 0.049 | 0.009 -0.018 -0.029 | -0.015 -0.022 -0.026 | 0.020 0.003 0.005 | 0.016 -0.008 -0.012 |
| O12 | -0.008 0.006 -0.029 | 0.008 -0.013 -0.002 | 0.014 0.025 -0.014 | 0.010 -0.326 -0.302 | -0.003 0.126 0.121 |
| O13 | -0.055 0.016 -0.008 | 0.011 -0.030 -0.027 | 0.060 0.021 0.000 | 0.005 -0.055 -0.057 | 0.003 -0.032 -0.039 |
| O14 | -0.002 -0.005 -0.041 | -0.006 -0.030 -0.011 | -0.004 0.057 0.036 | -0.024 -0.013 -0.019 | -0.010 -0.008 -0.005 |
| O15 | 0.020 0.041 -0.013 | 0.012 -0.001 -0.049 | -0.015 0.007 -0.017 | 0.004 0.039 0.045 | -0.035 -0.376 -0.386 |
| O16 | -0.011 0.040 -0.001 | 0.003 -0.044 -0.025 | 0.010 0.000 -0.025 | 0.035 0.032 -0.056 | -0.017 -0.018 0.023 |
| O17 | -0.005 0.020 -0.019 | 0.006 0.120 0.063 | 0.003 -0.029 -0.045 | -0.025 0.011 0.016 | 0.004 -0.007 -0.004 |
| O18 | -0.002 0.038 -0.010 | 0.007 -0.036 -0.031 | 0.009 0.011 -0.021 | -0.020 0.023 -0.026 | 0.024 -0.038 0.011 |
| O19 | -0.001 0.011 -0.027 | -0.016 0.067 0.073 | -0.005 -0.006 -0.027 | 0.031 -0.026 0.047 | 0.014 -0.013 0.020 |
| O20 | -0.009 0.036 0.042 | 0.000 -0.063 -0.067 | 0.019 -0.023 -0.060 | -0.014 -0.009 -0.009 | 0.004 0.004 0.006 |
| O21 | -0.006 0.023 -0.012 | 0.024 0.019 0.022 | -0.010 -0.019 -0.042 | -0.022 -0.028 0.028 | -0.023 -0.038 0.013 |
| O22 | -0.013 0.016 -0.019 | -0.049 0.042 0.089 | 0.003 -0.036 -0.031 | 0.003 0.035 0.036 | -0.004 -0.026 -0.032 |
| O23 | -0.036 0.038 0.048 | 0.043 -0.091 -0.041 | 0.032 -0.012 -0.076 | 0.016 0.012 0.010 | 0.008 0.004 0.008 |
| O24 | 0.025 0.033 0.011 | -0.019 -0.026 0.007 | -0.012 -0.007 -0.047 | 0.005 -0.060 -0.070 | 0.023 -0.320 -0.351 |
| O25 | -0.008 -0.081 0.025 | -0.012 0.001 -0.006 | 0.072 0.090 0.018 | -0.025 0.155 0.158 | 0.011 -0.066 -0.064 |
| O26 | 0.033 -0.048 -0.030 | -0.019 0.001 0.005 | -0.034 0.080 0.089 | 0.003 0.007 0.008 | -0.012 -0.003 -0.013 |
| O27 | -0.034 0.019 -0.050 | 0.065 0.019 -0.020 | 0.047 0.005 0.011 | 0.018 0.289 0.274 | 0.006 0.123 0.119 |
| O28 | -0.020 0.050 -0.009 | -0.009 -0.009 0.002 | -0.035 0.021 -0.011 | 0.011 0.019 -0.004 | 0.032 0.028 -0.050 |
| O29 | -0.005 -0.005 -0.043 | 0.015 -0.024 -0.013 | 0.000 0.047 0.050 | -0.012 0.007 0.001 | -0.006 0.007 0.009 |
| O30 | 0.093 -0.022 -0.086 | 0.003 0.010 0.001 | -0.014 0.046 0.011 | 0.002 0.010 0.015 | -0.023 0.030 -0.028 |
| O31 | 0.001 0.013 -0.031 | 0.005 -0.023 0.009 | 0.019 0.030 0.013 | -0.038 0.033 -0.052 | 0.006 0.002 0.018 |
| O32 | -0.009 0.003 -0.005 | 0.005 -0.046 0.006 | -0.003 -0.013 0.015 | 0.015 -0.002 -0.007 | -0.005 -0.009 -0.013 |
| O33 | -0.013 -0.025 -0.058 | 0.014 -0.014 0.009 | 0.000 0.083 0.052 | 0.015 0.023 -0.012 | -0.019 -0.016 0.030 |
| O34 | -0.001 -0.046 -0.007 | 0.011 -0.015 -0.003 | 0.010 0.093 0.016 | -0.001 0.002 0.005 | 0.015 0.144 0.142 |
| O35 | -0.021 -0.003 0.004 | 0.021 -0.031 -0.001 | 0.016 -0.010 0.019 | 0.018 -0.004 -0.008 | 0.006 0.009 0.007 |
| O36 | 0.087 0.052 -0.033 | -0.123 0.022 -0.069 | -0.096 -0.049 0.045 | -0.034 0.148 0.131 | -0.026 0.095 0.085 |
| K1 | 0.021 0.045 -0.037 | -0.009 -0.023 -0.008 | 0.018 0.006 -0.017 | 0.004 -0.003 0.004 | -0.005 -0.001 0.001 |
| V1 | 0.003 0.039 -0.034 | 0.036 0.059 0.072 | -0.023 -0.005 -0.022 | 0.004 0.010 -0.042 | 0.013 -0.080 -0.082 |
| V2 | 0.045 -0.009 -0.051 | 0.014 0.013 -0.004 | -0.018 0.036 -0.001 | -0.014 -0.122 -0.145 | 0.003 -0.066 -0.047 |
| V3 | 0.006 0.006 -0.003 | -0.029 0.051 0.077 | 0.005 0.004 -0.042 | 0.031 0.132 0.132 | 0.014 0.027 0.074 |
| V4 | 0.052 0.050 0.023 | 0.004 -0.023 -0.005 | -0.024 -0.027 -0.069 | -0.013 0.050 0.027 | -0.009 0.184 0.209 |
| V5 | -0.032 0.041 -0.026 | 0.001 -0.064 -0.042 | 0.034 0.043 -0.009 | 0.002 0.018 0.066 | 0.002 0.040 0.011 |
| V6 | -0.025 0.077 0.022 | 0.016 -0.094 -0.080 | 0.046 -0.023 -0.068 | -0.004 0.151 0.148 | -0.003 -0.078 -0.093 |
| V7 | -0.012 0.031 -0.038 | -0.022 0.109 0.117 | 0.007 -0.048 -0.072 | 0.011 -0.009 -0.047 | 0.005 0.035 0.007 |
| V8 | 0.010 0.030 -0.042 | -0.036 0.001 -0.012 | -0.025 0.018 0.010 | 0.002 -0.067 -0.070 | 0.014 -0.037 -0.056 |
| V9 | 0.039 -0.045 -0.044 | -0.029 -0.005 -0.004 | -0.001 0.115 0.049 | 0.012 -0.082 -0.078 | -0.004 0.015 0.061 |
| V10 | -0.003 0.064 -0.014 | 0.004 -0.045 -0.038 | -0.014 0.005 -0.022 | -0.007 -0.030 -0.006 | 0.006 0.171 0.185 |
| V11 | -0.010 -0.030 -0.064 | 0.032 -0.036 0.000 | 0.007 0.126 0.069 | 0.013 -0.020 0.020 | -0.004 -0.065 -0.082 |
| V12 | -0.029 0.005 -0.042 | 0.029 -0.031 0.003 | 0.025 0.028 -0.006 | -0.011 0.143 0.168 | -0.008 -0.070 -0.050 |
| Ag1 | -0.081 0.079 -0.141 | -0.207 0.210 -0.058 | 0.159 0.053 0.031 | 0.002 0.001 -0.002 | 0.000 -0.003 0.002 |
| Ag2 | -0.180 -0.412 0.460 | 0.092 -0.059 0.063 | -0.069 -0.450 0.311 | -0.002 0.000 0.000 | 0.000 -0.003 0.003 |
| Au1 | 0.201 0.198 -0.115 | -0.167 0.054 -0.237 | -0.227 -0.085 0.053 | -0.002 -0.011 -0.012 | 0.003 0.018 0.016 |
| Au2 | 0.179 -0.130 0.246 | -0.021 -0.089 -0.066 | -0.140 -0.122 -0.040 | -0.001 0.000 -0.001 | -0.001 0.000 0.000 |
| Au3 | -0.083 0.044 -0.138 | 0.158 0.025 -0.055 | 0.137 0.049 0.003 | -0.001 0.001 0.001 | 0.000 -0.013 -0.014 |
| Au4 | -0.001 0.090 -0.086 | -0.039 0.458 0.193 | 0.078 -0.128 -0.138 | 0.000 -0.001 -0.001 | 0.001 0.000 0.000 |
| Au5 | -0.073 0.096 0.184 | 0.075 -0.281 -0.172 | 0.111 -0.041 -0.255 | 0.002 0.000 0.000 | 0.000 0.000 -0.001 |
| Au6 | 0.008 -0.239 0.048 | -0.029 -0.032 -0.011 | 0.137 0.331 0.060 | 0.000 -0.009 -0.009 | -0.001 -0.003 -0.004 |
| Au7 | -0.002 0.005 -0.167 | 0.005 -0.096 -0.049 | -0.066 0.175 0.160 | 0.000 0.001 0.001 | 0.000 0.001 -0.001 |
| Au8 | -0.093 -0.053 0.055 | 0.066 -0.164 0.044 | 0.011 -0.092 0.112 | 0.000 0.000 0.001 | -0.001 0.000 -0.001 |
| Au9 | 0.000 -0.010 0.012 | 0.022 0.075 0.273 | -0.132 -0.034 -0.033 | 0.001 0.015 0.015 | 0.000 -0.003 -0.004 |

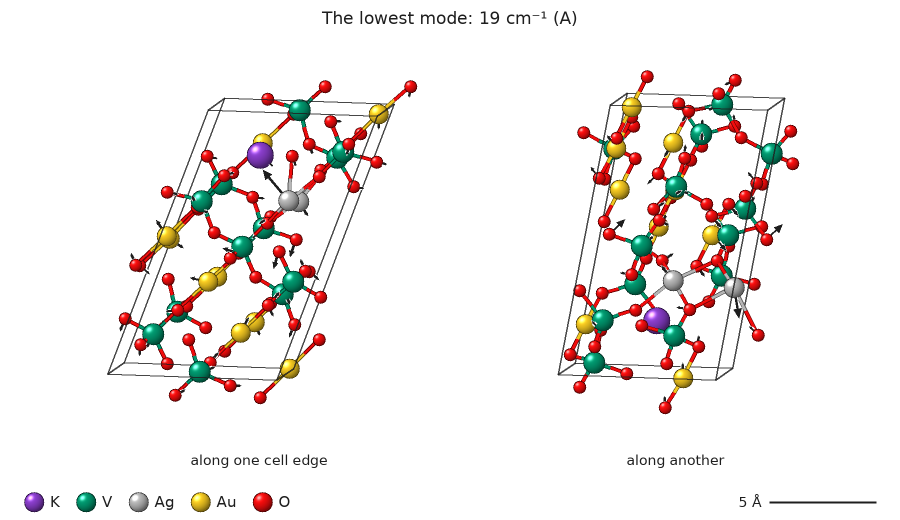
The lowest mode of polymorph S420 of KV12Ag2Au9O36, at 19 cm⁻¹ (A). Its kinetic energy and motion: Ag 45%, Au 40%. The arrows give the atoms' displacements, much enlarged and seen along two edges of the cell. Those under 15% of the largest are left out.

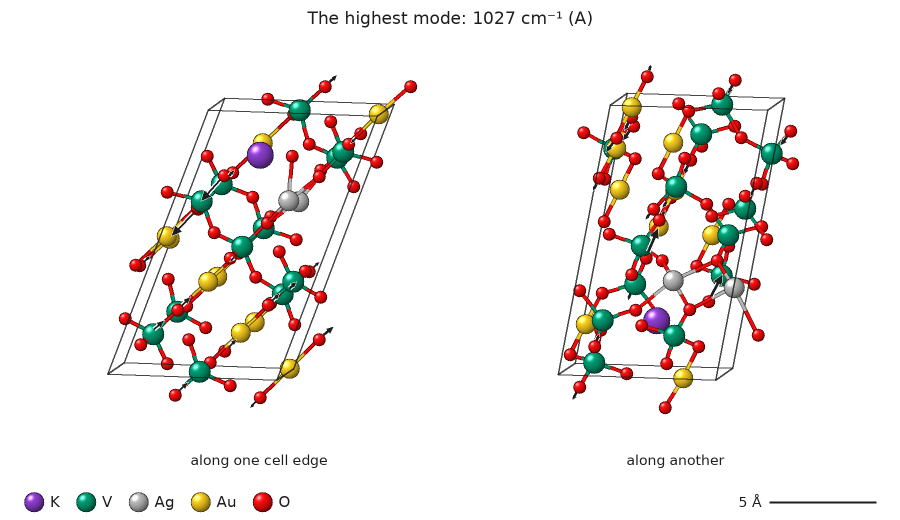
The highest mode of polymorph S420 of KV12Ag2Au9O36, at 1027 cm⁻¹ (A). Its kinetic energy and motion: O 79%, V 21%; stretches V–O. The arrows give the atoms' displacements, much enlarged and seen along two edges of the cell. Those under 15% of the largest are left out.

### Convergence and error bars

To test the settings, a mode was frozen in, by 0.03 Å for the atom that moves most, in both senses. The table has its normal coordinate Q in Å √amu, and the returned forces projected on it, in eV/(Å √amu). The frequency is 521.47 times the root of (F₋ − F₊)/2Q.

| Mode | k-mesh | Cutoff (eV) | Q | F₊ | F₋ | cm⁻¹ |
| --- | --- | --- | --- | --- | --- | --- |
| 668 cm⁻¹ (A) | 4×4×3 | 500 | 0.27721 | -0.459514 | 0.456729 | 670.37 |
| 668 cm⁻¹ (A) | 6×6×4 | 500 | 0.27721 | -0.459514 | 0.456727 | 670.37 |
| 668 cm⁻¹ (A) | 4×4×3 | 650 | 0.27721 | -0.458489 | 0.455778 | 669.65 |
| 1027 cm⁻¹ (A) | 4×4×3 | 500 | 0.22218 | -0.857384 | 0.870030 | 1028.15 |
| 1027 cm⁻¹ (A) | 6×6×4 | 500 | 0.22218 | -0.857384 | 0.870029 | 1028.15 |
| 1027 cm⁻¹ (A) | 4×4×3 | 650 | 0.22218 | -0.857583 | 0.869966 | 1028.19 |

So the mode at 668 cm⁻¹ (A) moves by 0.00 for the finer mesh, 0.72 for the higher cutoff, 2.77 for freezing the mode in place of single atoms and 0.07 for the noise in the force constants, which add in quadrature to ±2.9 cm⁻¹.

So the mode at 1027 cm⁻¹ (A) moves by 0.00 for the finer mesh, 0.04 for the higher cutoff, 1.35 for freezing the mode in place of single atoms and 0.11 for the noise in the force constants, which add in quadrature to ±1.4 cm⁻¹.

The error bars are numerical, and rounded up. They leave out the functional's own error, which is usually the larger, and all effects of temperature.

### Against the learned potential

The search for structures calculated the same modes in its learned interatomic potential, which is neither PET-MAD nor PET-OMat, and returned the frequencies in the last column.

| Place | DFT (cm⁻¹) | Potential (cm⁻¹) |
| --- | --- | --- |
| 1 | 19 | 21 |
| 2 | 27 | 27 |
| 3 | 32 | 31 |
| 4 | 33 | 34 |
| 5 | 35 | 36 |
| 6 | 39 | 37 |
| 7 | 41 | 39 |
| 8 | 43 | 42 |
| 9 | 46 | 44 |
| 10 | 49 | 48 |
| 11 | 50 | 49 |
| 12 | 52 | 51 |
| 13 | 55 | 53 |
| 14 | 57 | 55 |
| 15 | 59 | 55 |
| 16 | 60 | 58 |
| 17 | 61 | 59 |
| 18 | 63 | 61 |
| 19 | 65 | 63 |
| 20 | 65 | 65 |
| 21 | 68 | 66 |
| 22 | 70 | 68 |
| 23 | 72 | 69 |
| 24 | 73 | 72 |
| 25 | 75 | 73 |
| 26 | 79 | 78 |
| 27 | 80 | 79 |
| 28 | 83 | 80 |
| 29 | 84 | 81 |
| 30 | 87 | 84 |
| 31 | 88 | 85 |
| 32 | 90 | 86 |
| 33 | 90 | 87 |
| 34 | 91 | 89 |
| 35 | 94 | 91 |
| 36 | 96 | 93 |
| 37 | 98 | 96 |
| 38 | 101 | 98 |
| 39 | 104 | 101 |
| 40 | 106 | 102 |
| 41 | 109 | 103 |
| 42 | 109 | 107 |
| 43 | 113 | 109 |
| 44 | 116 | 112 |
| 45 | 121 | 115 |
| 46 | 124 | 118 |
| 47 | 124 | 122 |
| 48 | 126 | 123 |
| 49 | 128 | 125 |
| 50 | 130 | 127 |
| 51 | 137 | 135 |
| 52 | 140 | 137 |
| 53 | 148 | 143 |
| 54 | 149 | 146 |
| 55 | 153 | 147 |
| 56 | 154 | 152 |
| 57 | 159 | 157 |
| 58 | 160 | 158 |
| 59 | 166 | 165 |
| 60 | 169 | 166 |
| 61 | 169 | 167 |
| 62 | 173 | 170 |
| 63 | 176 | 174 |
| 64 | 180 | 177 |
| 65 | 182 | 180 |
| 66 | 188 | 185 |
| 67 | 189 | 186 |
| 68 | 193 | 192 |
| 69 | 195 | 193 |
| 70 | 203 | 200 |
| 71 | 204 | 201 |
| 72 | 207 | 203 |
| 73 | 211 | 209 |
| 74 | 220 | 218 |
| 75 | 223 | 222 |
| 76 | 228 | 225 |
| 77 | 233 | 230 |
| 78 | 236 | 235 |
| 79 | 240 | 239 |
| 80 | 241 | 241 |
| 81 | 243 | 243 |
| 82 | 247 | 244 |
| 83 | 251 | 248 |
| 84 | 251 | 250 |
| 85 | 253 | 251 |
| 86 | 255 | 257 |
| 87 | 259 | 258 |
| 88 | 265 | 263 |
| 89 | 269 | 267 |
| 90 | 276 | 275 |
| 91 | 277 | 276 |
| 92 | 280 | 278 |
| 93 | 284 | 281 |
| 94 | 285 | 283 |
| 95 | 289 | 286 |
| 96 | 290 | 288 |
| 97 | 293 | 290 |
| 98 | 296 | 293 |
| 99 | 297 | 296 |
| 100 | 302 | 299 |
| 101 | 302 | 300 |
| 102 | 310 | 309 |
| 103 | 312 | 311 |
| 104 | 318 | 316 |
| 105 | 319 | 317 |
| 106 | 321 | 319 |
| 107 | 324 | 321 |
| 108 | 327 | 325 |
| 109 | 327 | 326 |
| 110 | 330 | 329 |
| 111 | 332 | 330 |
| 112 | 334 | 332 |
| 113 | 336 | 336 |
| 114 | 339 | 336 |
| 115 | 340 | 337 |
| 116 | 344 | 342 |
| 117 | 356 | 354 |
| 118 | 362 | 357 |
| 119 | 369 | 366 |
| 120 | 443 | 441 |
| 121 | 465 | 460 |
| 122 | 474 | 471 |
| 123 | 478 | 477 |
| 124 | 487 | 488 |
| 125 | 494 | 494 |
| 126 | 497 | 500 |
| 127 | 501 | 503 |
| 128 | 509 | 509 |
| 129 | 518 | 518 |
| 130 | 533 | 532 |
| 131 | 537 | 538 |
| 132 | 540 | 541 |
| 133 | 543 | 544 |
| 134 | 546 | 545 |
| 135 | 547 | 549 |
| 136 | 548 | 549 |
| 137 | 550 | 550 |
| 138 | 551 | 553 |
| 139 | 556 | 556 |
| 140 | 559 | 560 |
| 141 | 563 | 564 |
| 142 | 668 | 618 |
| 143 | 670 | 626 |
| 144 | 725 | 702 |
| 145 | 734 | 712 |
| 146 | 754 | 743 |
| 147 | 759 | 749 |
| 148 | 776 | 772 |
| 149 | 787 | 787 |
| 150 | 803 | 806 |
| 151 | 811 | 812 |
| 152 | 814 | 815 |
| 153 | 817 | 820 |
| 154 | 834 | 836 |
| 155 | 840 | 840 |
| 156 | 845 | 849 |
| 157 | 849 | 849 |
| 158 | 860 | 859 |
| 159 | 868 | 868 |
| 160 | 874 | 875 |
| 161 | 877 | 879 |
| 162 | 886 | 889 |
| 163 | 894 | 896 |
| 164 | 916 | 925 |
| 165 | 924 | 936 |
| 166 | 944 | 947 |
| 167 | 960 | 965 |
| 168 | 979 | 985 |
| 169 | 984 | 989 |
| 170 | 988 | 993 |
| 171 | 991 | 996 |
| 172 | 994 | 1000 |
| 173 | 997 | 1001 |
| 174 | 1004 | 1005 |
| 175 | 1010 | 1014 |
| 176 | 1012 | 1020 |
| 177 | 1027 | 1034 |

Paired in order of frequency, the learned potential's 177 optical modes differ from DFT's by 6 cm⁻¹ in root mean square, and by 50 at most. Above 100 cm⁻¹ the potential is 0.7% lower at the median. Its lowest is 21 cm⁻¹ and its highest 1034. Each method is on its own relaxed cell.

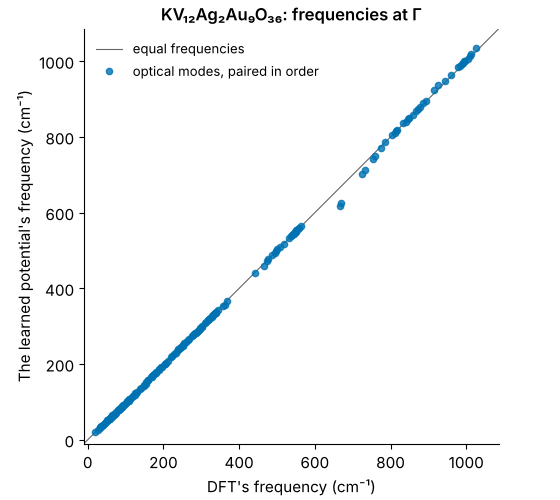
The optical frequencies at Γ of polymorph S420 of KV12Ag2Au9O36, in the learned potential against DFT, paired in order of frequency and not by symmetry. An imaginary frequency is drawn as negative.

```
Our DFT code, r²SCAN+rVV10, a relaxation of the cell and the atoms: 60 atoms (P1 at rest), 4×4×3 k-points, 500 eV, 17 s on one NVIDIA H100 GPU
Our DFT code, r²SCAN+rVV10, the forces and stress at rest: 60 atoms (P1 at rest), 4×4×3 k-points, 500 eV, 6 s on one NVIDIA H100 GPU
Our DFT code, r²SCAN+rVV10, the forces of a displaced cell: 60 atoms (P1 at rest), 4×4×3 k-points, 500 eV, 6 s (median of 360 runs) on one NVIDIA H100 GPU
Our DFT code, r²SCAN+rVV10, the forces of a frozen mode: 60 atoms (P1 at rest), 4×4×3 k-points, 500 eV, 6 s (median of 4 runs) on one NVIDIA H100 GPU
Our DFT code, r²SCAN+rVV10, the forces of a frozen mode: 60 atoms (P1 at rest), 6×6×4 k-points, 500 eV, 13 s (median of 4 runs) on one NVIDIA H100 GPU
Our DFT code, r²SCAN+rVV10, the forces of a frozen mode: 60 atoms (P1 at rest), 4×4×3 k-points, 650 eV, 8 s (median of 4 runs) on one NVIDIA H100 GPU
```

### Limits

Only Γ was calculated, so these modes say nothing of distortions that enlarge the cell. They are harmonic, at 0 K.

## Permittivity and Born charges: polymorph S420 of KV12Ag2Au9O36

### The electrons' response

A steady field polarises the electrons while the nuclei stay where they are. Density-functional perturbation theory gives that response, local fields included, here in r²SCAN in our DFT code, starting from a mesh of 4×3×2 k-points. The cell is the one that was relaxed for the vibrations, in r²SCAN+rVV10, and the axes are its Cartesian ones. The gap in this run is 1.33 eV.

It returned the following, as our script lays it out, with the sites numbered from 0 in the order O1, O2, O3, O4, O5, O6, O7, O8, O9, O10, O11, O12, O13, O14, O15, O16, O17, O18, O19, O20, O21, O22, O23, O24, O25, O26, O27, O28, O29, O30, O31, O32, O33, O34, O35, O36, K1, V1, V2, V3, V4, V5, V6, V7, V8, V9, V10, V11, V12, Ag1, Ag2, Au1, Au2, Au3, Au4, Au5, Au6, Au7, Au8, Au9.

```
  ε∞ (high-frequency dielectric tensor):
        4.996381    -0.039297     0.025818
       -0.039297     6.051201     0.364940
        0.025818     0.364940     5.925343
  Born effective charges Z* (e; rows j = field, columns β = displacement):
    site 0:
         -0.692255    -0.014222     0.026515
          0.238094    -2.424872    -1.228149
          0.194332    -1.144308    -1.686804
    site 1:
         -2.437769    -0.926591    -0.696576
         -1.424301    -1.338314    -0.455832
         -1.212046    -0.548209    -1.142674
    site 2:
         -0.964847     0.198348     0.174767
         -0.012663    -1.826235    -1.024917
         -0.006904    -0.957030    -1.636528
    site 3:
         -1.976523    -1.507746     1.682865
         -1.753304    -2.481388     2.050238
          1.649867     1.737307    -2.575803
    site 4:
         -2.108994     0.663679     0.526760
          0.915649    -1.265735    -0.225660
          1.139511    -0.380458    -1.240587
    site 5:
         -1.961552     1.338432    -1.654355
          1.824733    -2.440587     2.457104
         -1.431455     1.581461    -2.680095
    site 6:
         -1.857176     1.176099    -1.326690
          1.036990    -2.382741     1.313019
         -2.001694     2.459167    -2.919132
    site 7:
         -2.281989     0.605067     0.490303
          1.475375    -1.280129    -0.533815
          1.204060    -0.475858    -1.085750
    site 8:
         -1.684946    -1.087152     0.868646
         -1.543818    -2.554813     1.676208
          1.436275     1.622549    -3.059751
    site 9:
         -0.658684    -0.147242    -0.156000
         -0.340160    -1.984761    -1.142421
         -0.326923    -1.371459    -2.438663
    site 10:
         -2.430049    -0.483354    -0.534369
         -0.867406    -1.155134    -0.331384
         -0.960304    -0.353667    -1.272763
    site 11:
         -0.744379    -0.092871    -0.125958
         -0.075417    -2.203256    -1.233737
         -0.063008    -1.147572    -1.831855
    site 12:
         -0.838737     0.087520     0.116610
          0.207810    -1.806391    -0.963008
          0.163372    -1.418215    -2.496585
    site 13:
         -2.346046    -0.575039    -0.645821
         -1.050074    -1.101656    -0.403615
         -1.382616    -0.519642    -1.361810
    site 14:
         -0.658315     0.208191     0.079344
          0.070549    -1.889723    -1.159887
         -0.041453    -1.538305    -2.360240
    site 15:
         -1.813270    -1.369761     1.402822
         -1.344609    -2.457187     1.778628
          1.881392     2.391124    -2.896978
    site 16:
         -2.511000     0.704889     0.698189
          1.228864    -1.187649    -0.429354
          1.108034    -0.382205    -1.207100
    site 17:
         -1.917061     1.363410    -1.289941
          1.566482    -2.487096     1.629031
         -1.922691     2.062013    -2.792494
    site 18:
         -2.040111     1.381453    -1.797127
          1.746617    -2.254758     2.257440
         -1.806298     1.824682    -2.875669
    site 19:
         -2.674376     0.527940     0.523075
          0.787358    -1.089681    -0.209377
          0.774524    -0.193785    -1.057742
    site 20:
         -1.923505    -1.514705     1.407736
         -1.891247    -2.880696     2.259331
          1.528245     2.018217    -2.547070
    site 21:
         -0.851634     0.005870    -0.089172
         -0.121969    -2.334514    -1.320665
         -0.295104    -1.132421    -1.953251
    site 22:
         -2.231348    -1.082352    -0.876160
         -1.579205    -1.561416    -0.614725
         -1.300035    -0.671306    -1.206515
    site 23:
         -0.851436    -0.021432     0.061958
          0.048377    -1.447804    -0.809110
          0.098818    -1.025276    -1.899411
    site 24:
         -0.646717     0.095471     0.078087
          0.257058    -2.177794    -1.216677
          0.258541    -1.065162    -1.881475
    site 25:
         -2.082161    -0.522364    -0.637443
         -1.088970    -1.166526    -0.342522
         -0.854136    -0.181400    -1.217242
    site 26:
         -0.658825    -0.054593     0.017533
         -0.086214    -2.274691    -1.304041
         -0.016505    -1.020884    -1.752999
    site 27:
         -1.680956    -0.914322     1.112045
         -1.370700    -2.738042     1.578330
          1.691269     1.868339    -2.864710
    site 28:
         -2.254143     0.615832     0.535707
          1.480288    -1.334026    -0.530262
          1.064240    -0.379877    -0.963368
    site 29:
         -1.774581     1.389123    -1.118188
          1.720460    -2.688326     1.900483
         -1.329467     1.638489    -2.618481
    site 30:
         -1.954672     1.367387    -1.392531
          1.709486    -2.596976     1.848939
         -1.584558     1.740160    -2.579543
    site 31:
         -2.153358     0.330567     0.460511
          1.131518    -1.112913    -0.429746
          1.395244    -0.496301    -1.328469
    site 32:
         -1.938146    -1.568087     1.594344
         -1.674014    -2.583967     1.976887
          1.558316     1.807467    -2.351377
    site 33:
         -0.671988    -0.034395     0.036375
         -0.116926    -2.285618    -1.320756
         -0.068296    -0.999959    -1.745287
    site 34:
         -2.231585    -0.450014    -0.236650
         -1.255073    -1.220447    -0.353170
         -1.027933    -0.388079    -1.051304
    site 35:
         -0.636291     0.086548     0.014955
          0.627946    -2.503194    -1.451308
          0.422143    -1.193142    -1.793258
    site 36:
          1.154168    -0.112671     0.132620
          0.032385     1.452060     0.262204
         -0.010930     0.266957     1.529818
    site 37:
          4.579133     0.224538     0.086924
          0.913336     5.068755    -0.969923
          0.907416    -0.290275     4.399708
    site 38:
          4.125614     0.197652    -0.277821
         -1.134486     4.908423    -0.624420
         -1.106802    -0.604914     4.527867
    site 39:
          3.914278    -0.126192     0.409289
         -0.034148     4.562227    -0.408631
         -0.196915    -0.684642     5.086220
    site 40:
          4.307845     0.289390    -0.173001
          1.243054     4.089569    -1.034729
          1.149681    -1.316459     4.496598
    site 41:
          4.148266     0.099231    -0.231518
          0.896784     4.283802    -0.630641
          1.052322    -0.793594     5.312727
    site 42:
          4.542214    -0.177147    -0.142164
         -1.132625     4.239873    -1.056917
         -1.135178    -1.011354     4.307980
    site 43:
          4.342721     0.057495     0.038683
         -0.845472     4.903401    -0.635354
         -0.947065    -0.669040     4.578300
    site 44:
          4.425575     0.256219     0.273588
          0.616540     5.153747    -0.631243
          0.825160    -0.334420     4.546796
    site 45:
          3.861381    -0.310850     0.074115
          0.287908     4.624378    -0.476306
          0.103267    -0.692275     4.669953
    site 46:
          4.021956    -0.319293     0.183085
         -1.265277     4.623142    -0.351760
         -1.079566    -0.440665     5.228987
    site 47:
          4.274738     0.128691    -0.183554
         -1.229603     5.023827    -0.526974
         -0.851583    -0.613805     4.423971
    site 48:
          4.042836    -0.204944     0.181265
          1.023601     4.799787    -0.498105
          1.176806    -0.452087     4.793126
    site 49:
          1.234646     0.047005    -0.060450
         -0.043807     1.363191     0.173830
          0.011515     0.210596     1.402472
    site 50:
          1.217449    -0.039575     0.057515
         -0.014507     1.680947     0.157154
          0.042183     0.134346     1.847644
    site 51:
          0.472863    -0.060639     0.041160
         -0.049036     1.189704     0.340394
          0.023401     0.292049     1.141736
    site 52:
          0.484691    -0.067791     0.137680
         -0.058478     0.944401     0.542859
         -0.029357     0.627289     0.960673
    site 53:
          0.603545     0.075686     0.064316
          0.082966     1.234080     0.176301
          0.004704     0.100144     1.039250
    site 54:
          0.690362     0.067202    -0.021516
          0.063761     0.895199     0.504593
         -0.013095     0.498418     0.960081
    site 55:
          0.671841     0.028376     0.110774
          0.193613     0.971178     0.375836
          0.178038     0.335646     0.883362
    site 56:
          0.422863     0.045625     0.021237
          0.050145     1.282481     0.281717
         -0.039008     0.212895     1.027595
    site 57:
          0.707291    -0.032024     0.111944
         -0.018624     0.996411     0.484623
         -0.002808     0.525885     0.909332
    site 58:
          0.565190     0.132651    -0.205783
         -0.045201     1.076699     0.490446
         -0.038611     0.547778     1.080635
    site 59:
          0.327958     0.021785     0.039445
         -0.010413     1.151772     0.363542
          0.039669     0.385073     1.217949
  Z* charge neutrality: 0.02807548 e pre-enforcement
  ε∞ is read to err by 0.000651, Z* by 0.002246 e
```

This build chooses its own k-points for the field. Its relative estimates, times the values, put the error of ε∞ at 0.000651 and that of the charges at 0.00225 e.

The principal values of the electronic permittivity ε∞ are 4.993, 5.621 and 6.359, with a mean of 5.658. Their square roots, 2.235, 2.371 and 2.522, are the refractive indices well below the gap and above the vibrations.

### Born charges

A Born charge Z*(αβ) is the dipole along α that appears for each Å that the atom moves along β, which is also the force along β in a field along α. The charges have to sum to zero over the cell. Our DFT code's raw ones missed that by 0.028 e, which it took off itself. The printed tensors come to the following in e, for one atom of each site:

| Site | Atoms | Mean | Principal values of the symmetric part |
| --- | --- | --- | --- |
| O1 | 1 | -1.601 | -3.31 -0.82 -0.68 |
| O2 | 1 | -1.640 | -3.65 -0.73 -0.54 |
| O3 | 1 | -1.476 | -2.74 -0.96 -0.74 |
| O4 | 1 | -2.345 | -5.83 -0.63 -0.57 |
| O5 | 1 | -1.538 | -3.01 -0.95 -0.65 |
| O6 | 1 | -2.361 | -5.84 -0.74 -0.50 |
| O7 | 1 | -2.386 | -5.61 -1.00 -0.55 |
| O8 | 1 | -1.549 | -3.36 -0.67 -0.62 |
| O9 | 1 | -2.433 | -5.31 -1.26 -0.73 |
| O10 | 1 | -1.694 | -3.53 -0.94 -0.61 |
| O11 | 1 | -1.619 | -3.09 -0.91 -0.86 |
| O12 | 1 | -1.593 | -3.23 -0.82 -0.73 |
| O13 | 1 | -1.714 | -3.41 -0.92 -0.81 |
| O14 | 1 | -1.603 | -3.37 -0.76 -0.68 |
| O15 | 1 | -1.636 | -3.50 -0.81 -0.60 |
| O16 | 1 | -2.389 | -5.89 -0.74 -0.54 |
| O17 | 1 | -1.635 | -3.46 -0.80 -0.65 |
| O18 | 1 | -2.399 | -5.73 -0.79 -0.68 |
| O19 | 1 | -2.390 | -6.05 -0.62 -0.50 |
| O20 | 1 | -1.607 | -3.13 -0.87 -0.81 |
| O21 | 1 | -2.450 | -6.08 -0.74 -0.54 |
| O22 | 1 | -1.713 | -3.40 -0.98 -0.76 |
| O23 | 1 | -1.666 | -3.86 -0.72 -0.42 |
| O24 | 1 | -1.400 | -2.62 -0.86 -0.72 |
| O25 | 1 | -1.569 | -3.20 -0.88 -0.62 |
| O26 | 1 | -1.489 | -2.91 -0.94 -0.62 |
| O27 | 1 | -1.562 | -3.21 -0.83 -0.65 |
| O28 | 1 | -2.428 | -5.40 -1.13 -0.75 |
| O29 | 1 | -1.517 | -3.30 -0.68 -0.57 |
| O30 | 1 | -2.360 | -5.47 -1.01 -0.60 |
| O31 | 1 | -2.377 | -5.63 -0.80 -0.70 |
| O32 | 1 | -1.532 | -3.13 -0.75 -0.72 |
| O33 | 1 | -2.291 | -5.72 -0.61 -0.55 |
| O34 | 1 | -1.568 | -3.21 -0.83 -0.66 |
| O35 | 1 | -1.501 | -2.99 -0.78 -0.73 |
| O36 | 1 | -1.644 | -3.58 -0.79 -0.57 |
| K1 | 1 | 1.379 | 1.11 1.27 1.76 |
| V1 | 1 | 4.683 | 3.52 4.99 5.53 |
| V2 | 1 | 4.521 | 3.26 4.93 5.36 |
| V3 | 1 | 4.521 | 3.90 4.22 5.44 |
| V4 | 1 | 4.298 | 2.62 4.77 5.50 |
| V5 | 1 | 4.582 | 3.39 4.66 5.69 |
| V6 | 1 | 4.363 | 2.77 5.01 5.31 |
| V7 | 1 | 4.608 | 3.59 4.82 5.41 |
| V8 | 1 | 4.709 | 3.65 5.03 5.44 |
| V9 | 1 | 4.385 | 3.84 4.08 5.24 |
| V10 | 1 | 4.625 | 3.29 5.15 5.43 |
| V11 | 1 | 4.574 | 3.43 4.87 5.42 |
| V12 | 1 | 4.545 | 3.39 4.92 5.32 |
| Ag1 | 1 | 1.333 | 1.18 1.24 1.58 |
| Ag2 | 1 | 1.582 | 1.21 1.60 1.93 |
| Au1 | 1 | 0.935 | 0.46 0.86 1.48 |
| Au2 | 1 | 0.797 | 0.32 0.53 1.54 |
| Au3 | 1 | 0.959 | 0.59 0.97 1.32 |
| Au4 | 1 | 0.849 | 0.41 0.70 1.43 |
| Au5 | 1 | 0.842 | 0.55 0.64 1.33 |
| Au6 | 1 | 0.911 | 0.42 0.88 1.43 |
| Au7 | 1 | 0.871 | 0.43 0.72 1.46 |
| Au8 | 1 | 0.908 | 0.44 0.68 1.60 |
| Au9 | 1 | 0.899 | 0.33 0.81 1.56 |

The mean Born charges are -1.85 on O (nominally -2), +1.38 on K (nominally +1), +4.53 on V (nominally +5), +1.46 on Ag (nominally +1) and +0.89 on Au (nominally +1). A Born charge differs from the ion's own charge because electrons shift along the bonds as their lengths change. The nominal charges are only those assumed for the formula, and needn't be the ions' own.

### The lattice's part

In a slow field the ions move too, along the modes that were calculated for the vibrations at Γ. A mode with the mass-weighted eigenvector e has the dipole p(α) = Σ Z*(αβ) e(β)/√m, summed over the atoms, and adds 4π(e²/4πε₀) p(α) p(β)/(V ω²) to the permittivity, where e²/4πε₀ = 14.400 eV Å.

For the mode that adds most, at 668 cm⁻¹ (A), |p|² is 15.45098 e²/amu, ω² is 1.63900 eV/Å²/amu and V is 916.15 Å³. So it adds 4π × 14.400 × 15.45098/(916.15 × 1.63900) = 1.862 to the trace, or 0.621 to the mean. All the real modes that carry a dipole follow.

| cm⁻¹ | Symmetry | Dipole p (e/√amu) | Δε xx | yy | zz | yz | xz | xy | Mean |
| --- | --- | --- | --- | --- | --- | --- | --- | --- | --- |
| 19.2 | A | -0.0240 -0.0461 0.0542 | 0.084 | 0.310 | 0.430 | -0.365 | -0.190 | 0.162 | 0.275 |
| 26.6 | A | -0.0095 0.0062 -0.0055 | 0.007 | 0.003 | 0.002 | -0.003 | 0.004 | -0.004 | 0.004 |
| 32.3 | A | 0.0098 -0.0688 0.0615 | 0.005 | 0.243 | 0.195 | -0.218 | 0.031 | -0.035 | 0.148 |
| 33.4 | A | 0.0265 0.0240 -0.0393 | 0.034 | 0.028 | 0.075 | -0.046 | -0.050 | 0.031 | 0.045 |
| 35.5 | A | -0.0070 -0.0183 -0.0047 | 0.002 | 0.014 | 0.001 | 0.004 | 0.001 | 0.005 | 0.006 |
| 38.5 | A | -0.0183 -0.0731 0.0768 | 0.012 | 0.193 | 0.213 | -0.203 | -0.051 | 0.048 | 0.139 |
| 41.0 | A | 0.0036 -0.0280 0.0248 | 0.000 | 0.025 | 0.020 | -0.022 | 0.003 | -0.003 | 0.015 |
| 42.7 | A | 0.0063 0.0069 0.0220 | 0.001 | 0.001 | 0.014 | 0.004 | 0.004 | 0.001 | 0.006 |
| 46.4 | A | -0.0017 -0.0249 0.0099 | 0.000 | 0.015 | 0.002 | -0.006 | 0.000 | 0.001 | 0.006 |
| 48.7 | A | -0.0038 0.0450 -0.0870 | 0.000 | 0.046 | 0.172 | -0.089 | 0.007 | -0.004 | 0.073 |
| 50.4 | A | -0.0149 0.0446 -0.0088 | 0.005 | 0.042 | 0.002 | -0.008 | 0.003 | -0.014 | 0.016 |
| 52.0 | A | -0.0050 -0.0219 -0.0028 | 0.000 | 0.010 | 0.000 | 0.001 | 0.000 | 0.002 | 0.003 |
| 54.8 | A | -0.0208 -0.0635 -0.0213 | 0.008 | 0.072 | 0.008 | 0.024 | 0.008 | 0.024 | 0.029 |
| 56.9 | A | -0.0335 -0.0319 0.0460 | 0.019 | 0.017 | 0.035 | -0.024 | -0.026 | 0.018 | 0.024 |
| 59.4 | A | -0.0008 0.0318 0.0247 | 0.000 | 0.015 | 0.009 | 0.012 | 0.000 | 0.000 | 0.008 |
| 59.9 | A | -0.0054 -0.0350 -0.0221 | 0.000 | 0.018 | 0.007 | 0.012 | 0.002 | 0.003 | 0.009 |
| 61.1 | A | -0.0294 0.0434 -0.0118 | 0.012 | 0.027 | 0.002 | -0.007 | 0.005 | -0.018 | 0.014 |
| 63.2 | A | 0.0039 -0.0249 -0.0194 | 0.000 | 0.008 | 0.005 | 0.007 | -0.001 | -0.001 | 0.005 |
| 65.0 | A | -0.0437 0.0376 -0.0618 | 0.024 | 0.018 | 0.049 | -0.030 | 0.034 | -0.021 | 0.030 |
| 65.5 | A | 0.0272 -0.0288 -0.0199 | 0.009 | 0.010 | 0.005 | 0.007 | -0.007 | -0.010 | 0.008 |
| 68.3 | A | 0.0103 -0.0037 0.0055 | 0.001 | 0.000 | 0.000 | 0.000 | 0.001 | 0.000 | 0.001 |
| 70.4 | A | -0.0119 0.0017 -0.0267 | 0.002 | 0.000 | 0.008 | -0.001 | 0.003 | 0.000 | 0.003 |
| 72.0 | A | -0.0285 0.0436 -0.0193 | 0.008 | 0.020 | 0.004 | -0.009 | 0.006 | -0.013 | 0.011 |
| 73.5 | A | 0.0011 0.0738 -0.0782 | 0.000 | 0.054 | 0.061 | -0.057 | -0.001 | 0.001 | 0.038 |
| 75.4 | A | -0.0068 -0.0511 0.0094 | 0.000 | 0.025 | 0.001 | -0.005 | -0.001 | 0.003 | 0.009 |
| 78.8 | A | 0.0085 0.0132 -0.0243 | 0.001 | 0.002 | 0.005 | -0.003 | -0.002 | 0.001 | 0.002 |
| 80.5 | A | -0.0074 -0.0101 0.0625 | 0.000 | 0.001 | 0.032 | -0.005 | -0.004 | 0.001 | 0.011 |
| 82.9 | A | 0.0238 0.0595 0.0262 | 0.004 | 0.028 | 0.005 | 0.012 | 0.005 | 0.011 | 0.012 |
| 84.0 | A | 0.0226 0.0564 -0.0198 | 0.004 | 0.024 | 0.003 | -0.008 | -0.003 | 0.010 | 0.010 |
| 86.6 | A | -0.0212 -0.0350 0.0374 | 0.003 | 0.009 | 0.010 | -0.009 | -0.006 | 0.005 | 0.007 |
| 88.4 | A | 0.0006 -0.0268 0.0364 | 0.000 | 0.005 | 0.009 | -0.007 | 0.000 | 0.000 | 0.005 |
| 90.1 | A | -0.0404 0.0390 -0.0381 | 0.011 | 0.010 | 0.010 | -0.010 | 0.010 | -0.010 | 0.010 |
| 90.2 | A | -0.0024 -0.0269 0.0388 | 0.000 | 0.005 | 0.010 | -0.007 | -0.001 | 0.000 | 0.005 |
| 90.9 | A | 0.0172 0.0315 0.0821 | 0.002 | 0.006 | 0.044 | 0.017 | 0.009 | 0.004 | 0.017 |
| 94.0 | A | 0.0046 -0.0090 -0.0030 | 0.000 | 0.000 | 0.000 | 0.000 | 0.000 | 0.000 | 0.000 |
| 96.4 | A | -0.0807 -0.0724 0.0632 | 0.038 | 0.030 | 0.023 | -0.026 | -0.029 | 0.034 | 0.030 |
| 97.6 | A | -0.0320 -0.0124 0.0287 | 0.006 | 0.001 | 0.005 | -0.002 | -0.005 | 0.002 | 0.004 |
| 101.0 | A | 0.0040 0.0468 -0.0991 | 0.000 | 0.012 | 0.052 | -0.024 | -0.002 | 0.001 | 0.021 |
| 104.5 | A | 0.0101 -0.0199 0.0217 | 0.001 | 0.002 | 0.002 | -0.002 | 0.001 | -0.001 | 0.002 |
| 106.5 | A | 0.0126 -0.0159 0.0597 | 0.001 | 0.001 | 0.017 | -0.005 | 0.004 | -0.001 | 0.006 |
| 108.5 | A | -0.0407 0.0020 0.0111 | 0.008 | 0.000 | 0.001 | 0.000 | -0.002 | 0.000 | 0.003 |
| 109.1 | A | 0.0254 0.0462 -0.0369 | 0.003 | 0.010 | 0.006 | -0.008 | -0.004 | 0.005 | 0.006 |
| 112.6 | A | 0.0859 -0.0295 0.0042 | 0.031 | 0.004 | 0.000 | -0.001 | 0.002 | -0.011 | 0.012 |
| 115.8 | A | -0.0879 0.0441 0.0345 | 0.031 | 0.008 | 0.005 | 0.006 | -0.012 | -0.016 | 0.015 |
| 120.7 | A | 0.0100 0.0436 0.0547 | 0.000 | 0.007 | 0.011 | 0.009 | 0.002 | 0.002 | 0.006 |
| 123.8 | A | -0.0893 -0.0716 -0.0422 | 0.028 | 0.018 | 0.006 | 0.011 | 0.013 | 0.022 | 0.017 |
| 124.4 | A | 0.1057 0.0430 0.0554 | 0.039 | 0.006 | 0.011 | 0.008 | 0.020 | 0.016 | 0.019 |
| 126.3 | A | -0.0498 0.0561 0.0080 | 0.008 | 0.011 | 0.000 | 0.002 | -0.001 | -0.009 | 0.006 |
| 128.0 | A | -0.1233 0.0011 -0.0501 | 0.050 | 0.000 | 0.008 | 0.000 | 0.020 | 0.000 | 0.019 |
| 130.2 | A | 0.0999 0.0106 -0.0510 | 0.032 | 0.000 | 0.008 | -0.002 | -0.016 | 0.003 | 0.013 |
| 137.4 | A | 0.0797 -0.1154 -0.0551 | 0.018 | 0.038 | 0.009 | 0.018 | -0.012 | -0.026 | 0.022 |
| 140.2 | A | -0.0696 0.0106 0.0128 | 0.013 | 0.000 | 0.000 | 0.000 | -0.002 | -0.002 | 0.005 |
| 148.1 | A | 0.0081 0.2109 0.0127 | 0.000 | 0.109 | 0.000 | 0.007 | 0.000 | 0.004 | 0.036 |
| 149.1 | A | -0.0359 0.0872 -0.2544 | 0.003 | 0.018 | 0.156 | -0.054 | 0.022 | -0.008 | 0.059 |
| 152.8 | A | 0.0097 -0.1307 0.1405 | 0.000 | 0.039 | 0.045 | -0.042 | 0.003 | -0.003 | 0.028 |
| 154.5 | A | 0.0498 -0.0261 -0.0212 | 0.006 | 0.002 | 0.001 | 0.001 | -0.002 | -0.003 | 0.003 |
| 158.8 | A | -0.0025 -0.0039 -0.0769 | 0.000 | 0.000 | 0.013 | 0.001 | 0.000 | 0.000 | 0.004 |
| 159.6 | A | 0.0116 0.0805 -0.0538 | 0.000 | 0.014 | 0.006 | -0.009 | -0.001 | 0.002 | 0.007 |
| 166.0 | A | -0.0020 0.0754 -0.0120 | 0.000 | 0.011 | 0.000 | -0.002 | 0.000 | 0.000 | 0.004 |
| 168.6 | A | 0.0468 -0.0690 -0.1143 | 0.004 | 0.009 | 0.025 | 0.015 | -0.010 | -0.006 | 0.013 |
| 169.4 | A | 0.0383 0.0245 -0.0542 | 0.003 | 0.001 | 0.005 | -0.002 | -0.004 | 0.002 | 0.003 |
| 173.0 | A | -0.0137 -0.1194 -0.0738 | 0.000 | 0.026 | 0.010 | 0.016 | 0.002 | 0.003 | 0.012 |
| 175.9 | A | -0.0083 0.0431 0.0070 | 0.000 | 0.003 | 0.000 | 0.001 | 0.000 | -0.001 | 0.001 |
| 179.6 | A | 0.0488 -0.0525 0.0181 | 0.004 | 0.005 | 0.001 | -0.002 | 0.001 | -0.004 | 0.003 |
| 181.7 | A | -0.0602 -0.0662 -0.0966 | 0.006 | 0.007 | 0.015 | 0.010 | 0.009 | 0.006 | 0.009 |
| 187.9 | A | 0.0045 -0.0751 -0.0675 | 0.000 | 0.009 | 0.007 | 0.008 | 0.000 | -0.001 | 0.005 |
| 189.1 | A | 0.0118 -0.0406 -0.0616 | 0.000 | 0.002 | 0.006 | 0.004 | -0.001 | -0.001 | 0.003 |
| 192.9 | A | 0.0040 0.0080 0.0355 | 0.000 | 0.000 | 0.002 | 0.000 | 0.000 | 0.000 | 0.001 |
| 195.1 | A | 0.0287 -0.0230 -0.1187 | 0.001 | 0.001 | 0.020 | 0.004 | -0.005 | -0.001 | 0.007 |
| 203.3 | A | -0.0071 0.0000 -0.0134 | 0.000 | 0.000 | 0.000 | 0.000 | 0.000 | 0.000 | 0.000 |
| 203.7 | A | 0.0108 0.0568 0.0748 | 0.000 | 0.004 | 0.007 | 0.005 | 0.001 | 0.001 | 0.004 |
| 207.3 | A | -0.0497 -0.0702 0.0670 | 0.003 | 0.006 | 0.006 | -0.006 | -0.004 | 0.004 | 0.005 |
| 211.2 | A | 0.0229 -0.0041 0.0304 | 0.001 | 0.000 | 0.001 | 0.000 | 0.001 | 0.000 | 0.001 |
| 219.8 | A | 0.0360 -0.0966 0.0224 | 0.001 | 0.010 | 0.001 | -0.002 | 0.001 | -0.004 | 0.004 |
| 223.1 | A | -0.0138 -0.1153 -0.0557 | 0.000 | 0.014 | 0.003 | 0.007 | 0.001 | 0.002 | 0.006 |
| 228.4 | A | -0.0257 -0.0640 0.0401 | 0.001 | 0.004 | 0.002 | -0.003 | -0.001 | 0.002 | 0.002 |
| 232.5 | A | 0.0717 -0.0198 -0.0140 | 0.005 | 0.000 | 0.000 | 0.000 | -0.001 | -0.001 | 0.002 |
| 235.8 | A | 0.0080 -0.0397 0.0957 | 0.000 | 0.002 | 0.009 | -0.004 | 0.001 | 0.000 | 0.003 |
| 239.7 | A | -0.0363 -0.0012 0.0126 | 0.001 | 0.000 | 0.000 | 0.000 | 0.000 | 0.000 | 0.000 |
| 241.0 | A | 0.0192 -0.1203 -0.0378 | 0.000 | 0.013 | 0.001 | 0.004 | -0.001 | -0.002 | 0.005 |
| 242.8 | A | -0.0405 0.0130 0.1161 | 0.001 | 0.000 | 0.012 | 0.001 | -0.004 | 0.000 | 0.005 |
| 246.9 | A | -0.0330 0.0333 -0.0822 | 0.001 | 0.001 | 0.006 | -0.002 | 0.002 | -0.001 | 0.003 |
| 250.9 | A | -0.0487 -0.0687 0.1245 | 0.002 | 0.004 | 0.013 | -0.007 | -0.005 | 0.003 | 0.006 |
| 251.5 | A | -0.0989 0.0717 -0.0903 | 0.008 | 0.004 | 0.007 | -0.005 | 0.008 | -0.006 | 0.007 |
| 253.0 | A | -0.0281 -0.0417 0.0277 | 0.001 | 0.001 | 0.001 | -0.001 | -0.001 | 0.001 | 0.001 |
| 255.3 | A | 0.0013 -0.0429 0.0585 | 0.000 | 0.002 | 0.003 | -0.002 | 0.000 | 0.000 | 0.001 |
| 259.2 | A | -0.0799 0.0678 -0.0674 | 0.005 | 0.004 | 0.004 | -0.004 | 0.004 | -0.004 | 0.004 |
| 265.2 | A | 0.0095 0.0312 -0.0048 | 0.000 | 0.001 | 0.000 | 0.000 | 0.000 | 0.000 | 0.000 |
| 268.7 | A | 0.1183 0.1882 -0.2287 | 0.010 | 0.026 | 0.039 | -0.032 | -0.020 | 0.017 | 0.025 |
| 276.4 | A | 0.0295 -0.1670 0.2290 | 0.001 | 0.020 | 0.037 | -0.027 | 0.005 | -0.003 | 0.019 |
| 277.0 | A | -0.0317 0.0442 -0.0091 | 0.001 | 0.001 | 0.000 | 0.000 | 0.000 | -0.001 | 0.001 |
| 280.4 | A | -0.0054 -0.3313 0.0789 | 0.000 | 0.075 | 0.004 | -0.018 | 0.000 | 0.001 | 0.026 |
| 284.0 | A | -0.0655 0.1086 -0.1022 | 0.003 | 0.008 | 0.007 | -0.007 | 0.004 | -0.005 | 0.006 |
| 285.1 | A | 0.0923 0.0322 -0.1669 | 0.006 | 0.001 | 0.018 | -0.004 | -0.010 | 0.002 | 0.008 |
| 289.3 | A | 0.0436 0.4361 -0.3380 | 0.001 | 0.122 | 0.073 | -0.095 | -0.009 | 0.012 | 0.066 |
| 290.2 | A | -0.0394 0.1545 -0.1957 | 0.001 | 0.015 | 0.024 | -0.019 | 0.005 | -0.004 | 0.014 |
| 293.3 | A | 0.0298 -0.1841 0.2699 | 0.001 | 0.021 | 0.046 | -0.031 | 0.005 | -0.003 | 0.022 |
| 296.0 | A | 0.0072 -0.0925 0.2207 | 0.000 | 0.005 | 0.030 | -0.013 | 0.001 | 0.000 | 0.012 |
| 296.9 | A | 0.0308 0.0796 -0.1592 | 0.001 | 0.004 | 0.015 | -0.008 | -0.003 | 0.001 | 0.007 |
| 301.7 | A | -0.0902 -0.2190 0.2444 | 0.005 | 0.028 | 0.035 | -0.032 | -0.013 | 0.012 | 0.023 |
| 302.2 | A | -0.0525 -0.1355 0.1421 | 0.002 | 0.011 | 0.012 | -0.011 | -0.004 | 0.004 | 0.008 |
| 310.1 | A | -0.0465 -0.0024 -0.0118 | 0.001 | 0.000 | 0.000 | 0.000 | 0.000 | 0.000 | 0.000 |
| 311.6 | A | -0.0506 0.0062 -0.0618 | 0.001 | 0.000 | 0.002 | 0.000 | 0.002 | 0.000 | 0.001 |
| 317.9 | A | 0.0506 -0.0414 0.0127 | 0.001 | 0.001 | 0.000 | 0.000 | 0.000 | -0.001 | 0.001 |
| 318.8 | A | -0.0498 0.0172 0.0033 | 0.001 | 0.000 | 0.000 | 0.000 | 0.000 | 0.000 | 0.000 |
| 320.7 | A | 0.0062 -0.0363 0.0129 | 0.000 | 0.001 | 0.000 | 0.000 | 0.000 | 0.000 | 0.000 |
| 324.0 | A | -0.0042 -0.0012 -0.0163 | 0.000 | 0.000 | 0.000 | 0.000 | 0.000 | 0.000 | 0.000 |
| 327.3 | A | -0.0150 0.0089 -0.0097 | 0.000 | 0.000 | 0.000 | 0.000 | 0.000 | 0.000 | 0.000 |
| 327.5 | A | -0.3095 0.0202 0.0080 | 0.048 | 0.000 | 0.000 | 0.000 | -0.001 | -0.003 | 0.016 |
| 330.4 | A | -0.2486 -0.0095 0.0333 | 0.030 | 0.000 | 0.001 | 0.000 | -0.004 | 0.001 | 0.010 |
| 331.9 | A | 0.1497 -0.0734 0.1503 | 0.011 | 0.003 | 0.011 | -0.005 | 0.011 | -0.005 | 0.008 |
| 333.9 | A | -0.2781 -0.0776 0.0498 | 0.037 | 0.003 | 0.001 | -0.002 | -0.007 | 0.010 | 0.014 |
| 336.4 | A | 0.3322 -0.0668 0.0821 | 0.052 | 0.002 | 0.003 | -0.003 | 0.013 | -0.011 | 0.019 |
| 338.8 | A | 0.2443 -0.1130 0.0519 | 0.028 | 0.006 | 0.001 | -0.003 | 0.006 | -0.013 | 0.012 |
| 339.7 | A | -0.2654 0.0093 -0.0624 | 0.033 | 0.000 | 0.002 | 0.000 | 0.008 | -0.001 | 0.012 |
| 343.5 | A | -0.0854 -0.0201 0.0308 | 0.003 | 0.000 | 0.000 | 0.000 | -0.001 | 0.001 | 0.001 |
| 356.4 | A | -0.2446 0.0058 -0.0100 | 0.025 | 0.000 | 0.000 | 0.000 | 0.001 | -0.001 | 0.008 |
| 362.1 | A | 0.0417 -0.0464 0.0472 | 0.001 | 0.001 | 0.001 | -0.001 | 0.001 | -0.001 | 0.001 |
| 369.1 | A | -0.0085 0.0372 -0.0533 | 0.000 | 0.001 | 0.001 | -0.001 | 0.000 | 0.000 | 0.001 |
| 443.1 | A | -0.0597 0.0670 -0.0194 | 0.001 | 0.001 | 0.000 | 0.000 | 0.000 | -0.001 | 0.001 |
| 464.9 | A | -0.0123 -0.0673 -0.0450 | 0.000 | 0.001 | 0.001 | 0.001 | 0.000 | 0.000 | 0.001 |
| 473.9 | A | -0.0067 -0.0560 -0.0267 | 0.000 | 0.001 | 0.000 | 0.000 | 0.000 | 0.000 | 0.000 |
| 477.5 | A | 0.0414 -0.1093 0.1443 | 0.000 | 0.003 | 0.005 | -0.004 | 0.001 | -0.001 | 0.003 |
| 486.6 | A | -0.0076 -0.0036 0.0086 | 0.000 | 0.000 | 0.000 | 0.000 | 0.000 | 0.000 | 0.000 |
| 494.1 | A | 0.0944 -0.1180 -0.0315 | 0.002 | 0.003 | 0.000 | 0.001 | -0.001 | -0.002 | 0.002 |
| 497.5 | A | -0.1877 0.0043 0.0062 | 0.008 | 0.000 | 0.000 | 0.000 | 0.000 | 0.000 | 0.003 |
| 500.9 | A | -0.3131 -0.1887 0.1181 | 0.021 | 0.008 | 0.003 | -0.005 | -0.008 | 0.013 | 0.011 |
| 508.9 | A | 0.0015 -0.0868 0.1778 | 0.000 | 0.002 | 0.007 | -0.003 | 0.000 | 0.000 | 0.003 |
| 518.0 | A | -0.0179 0.1813 0.1283 | 0.000 | 0.007 | 0.003 | 0.005 | 0.000 | -0.001 | 0.003 |
| 532.7 | A | 0.0402 -0.0651 -0.1262 | 0.000 | 0.001 | 0.003 | 0.002 | -0.001 | 0.000 | 0.001 |
| 537.4 | A | 0.0362 0.0451 0.2131 | 0.000 | 0.000 | 0.008 | 0.002 | 0.001 | 0.000 | 0.003 |
| 539.7 | A | 0.0534 0.2389 -0.1958 | 0.001 | 0.011 | 0.007 | -0.009 | -0.002 | 0.002 | 0.006 |
| 543.1 | A | -0.0353 0.4143 0.2145 | 0.000 | 0.031 | 0.008 | 0.016 | -0.001 | -0.003 | 0.013 |
| 545.8 | A | 0.0156 -0.3471 0.0720 | 0.000 | 0.022 | 0.001 | -0.005 | 0.000 | -0.001 | 0.008 |
| 546.9 | A | 0.0070 0.0845 0.1986 | 0.000 | 0.001 | 0.007 | 0.003 | 0.000 | 0.000 | 0.003 |
| 547.6 | A | -0.0184 0.1118 -0.1684 | 0.000 | 0.002 | 0.005 | -0.003 | 0.001 | 0.000 | 0.002 |
| 550.3 | A | -0.0521 -0.1525 0.1093 | 0.000 | 0.004 | 0.002 | -0.003 | -0.001 | 0.001 | 0.002 |
| 550.8 | A | -0.0063 -0.0449 0.4135 | 0.000 | 0.000 | 0.030 | -0.003 | 0.000 | 0.000 | 0.010 |
| 555.8 | A | 0.0397 -0.0116 -0.2631 | 0.000 | 0.000 | 0.012 | 0.001 | -0.002 | 0.000 | 0.004 |
| 559.4 | A | 0.0007 0.1423 0.0593 | 0.000 | 0.003 | 0.001 | 0.001 | 0.000 | 0.000 | 0.001 |
| 563.3 | A | 0.0282 -0.0954 -0.0589 | 0.000 | 0.002 | 0.001 | 0.001 | 0.000 | 0.000 | 0.001 |
| 667.6 | A | 0.0618 -2.7189 2.8381 | 0.000 | 0.891 | 0.971 | -0.930 | 0.021 | -0.020 | 0.621 |
| 669.6 | A | -0.0159 2.0746 -2.1093 | 0.000 | 0.516 | 0.533 | -0.524 | 0.004 | -0.004 | 0.350 |
| 725.4 | A | -0.1082 0.0665 -0.1511 | 0.001 | 0.000 | 0.002 | -0.001 | 0.002 | -0.001 | 0.001 |
| 733.7 | A | -0.2293 -0.5671 0.8197 | 0.005 | 0.032 | 0.067 | -0.046 | -0.019 | 0.013 | 0.035 |
| 754.5 | A | 0.2703 0.3344 0.0649 | 0.007 | 0.011 | 0.000 | 0.002 | 0.002 | 0.009 | 0.006 |
| 759.2 | A | -0.0674 0.2288 0.1041 | 0.000 | 0.005 | 0.001 | 0.002 | -0.001 | -0.001 | 0.002 |
| 775.8 | A | 0.1103 0.1782 0.1678 | 0.001 | 0.003 | 0.003 | 0.003 | 0.002 | 0.002 | 0.002 |
| 786.5 | A | 1.1109 0.2143 0.2538 | 0.107 | 0.004 | 0.006 | 0.005 | 0.024 | 0.021 | 0.039 |
| 803.5 | A | 0.9043 0.2862 0.4138 | 0.068 | 0.007 | 0.014 | 0.010 | 0.031 | 0.022 | 0.030 |
| 810.6 | A | 2.2393 -0.2663 -0.1822 | 0.410 | 0.006 | 0.003 | 0.004 | -0.033 | -0.049 | 0.139 |
| 813.6 | A | -0.4721 0.0761 0.1679 | 0.018 | 0.000 | 0.002 | 0.001 | -0.006 | -0.003 | 0.007 |
| 817.1 | A | 1.7612 -0.4496 -0.4379 | 0.250 | 0.016 | 0.015 | 0.016 | -0.062 | -0.064 | 0.094 |
| 833.8 | A | 1.0688 0.2415 0.4173 | 0.088 | 0.005 | 0.013 | 0.008 | 0.034 | 0.020 | 0.035 |
| 840.1 | A | -0.1478 0.3057 0.3229 | 0.002 | 0.007 | 0.008 | 0.008 | -0.004 | -0.003 | 0.006 |
| 845.0 | A | -0.7297 -0.9039 -0.9363 | 0.040 | 0.061 | 0.066 | 0.064 | 0.051 | 0.050 | 0.056 |
| 849.0 | A | 0.0859 -0.6745 -0.6138 | 0.001 | 0.034 | 0.028 | 0.031 | -0.004 | -0.004 | 0.021 |
| 859.8 | A | 0.0518 0.2882 0.2849 | 0.000 | 0.006 | 0.006 | 0.006 | 0.001 | 0.001 | 0.004 |
| 867.9 | A | -0.0779 0.6569 0.5810 | 0.000 | 0.031 | 0.024 | 0.027 | -0.003 | -0.004 | 0.018 |
| 873.7 | A | 0.0606 -0.2651 -0.0739 | 0.000 | 0.005 | 0.000 | 0.001 | 0.000 | -0.001 | 0.002 |
| 876.6 | A | -0.0550 -0.7148 -0.3661 | 0.000 | 0.036 | 0.009 | 0.018 | 0.001 | 0.003 | 0.015 |
| 885.7 | A | -0.6322 0.0928 0.2383 | 0.027 | 0.001 | 0.004 | 0.002 | -0.010 | -0.004 | 0.011 |
| 894.2 | A | 0.2924 0.5745 0.2759 | 0.006 | 0.022 | 0.005 | 0.011 | 0.005 | 0.011 | 0.011 |
| 915.7 | A | 0.1372 -0.3681 -0.2661 | 0.001 | 0.009 | 0.005 | 0.006 | -0.002 | -0.003 | 0.005 |
| 924.3 | A | -0.6233 0.0623 -0.0408 | 0.024 | 0.000 | 0.000 | 0.000 | 0.002 | -0.002 | 0.008 |
| 944.0 | A | 0.0143 -1.0069 -1.0799 | 0.000 | 0.061 | 0.070 | 0.066 | -0.001 | -0.001 | 0.044 |
| 960.5 | A | 0.5985 0.0559 -0.0364 | 0.021 | 0.000 | 0.000 | 0.000 | -0.001 | 0.002 | 0.007 |
| 978.6 | A | 0.0722 0.2737 0.2736 | 0.000 | 0.004 | 0.004 | 0.004 | 0.001 | 0.001 | 0.003 |
| 983.8 | A | 0.1931 0.8108 0.7085 | 0.002 | 0.036 | 0.028 | 0.032 | 0.008 | 0.009 | 0.022 |
| 988.0 | A | -0.1265 0.1540 0.0980 | 0.001 | 0.001 | 0.001 | 0.001 | -0.001 | -0.001 | 0.001 |
| 990.7 | A | -0.3616 0.1800 0.1640 | 0.007 | 0.002 | 0.001 | 0.002 | -0.003 | -0.004 | 0.003 |
| 994.2 | A | -0.2302 0.2345 0.2467 | 0.003 | 0.003 | 0.003 | 0.003 | -0.003 | -0.003 | 0.003 |
| 996.5 | A | -0.0711 0.1594 0.1831 | 0.000 | 0.001 | 0.002 | 0.002 | -0.001 | -0.001 | 0.001 |
| 1003.7 | A | 0.0097 1.7931 1.6362 | 0.000 | 0.171 | 0.143 | 0.156 | 0.001 | 0.001 | 0.105 |
| 1009.7 | A | 0.3869 -0.1651 -0.2153 | 0.008 | 0.001 | 0.002 | 0.002 | -0.004 | -0.003 | 0.004 |
| 1012.4 | A | 0.0100 0.2108 0.3471 | 0.000 | 0.002 | 0.006 | 0.004 | 0.000 | 0.000 | 0.003 |
| 1026.8 | A | 0.0153 0.0210 0.3575 | 0.000 | 0.000 | 0.007 | 0.000 | 0.000 | 0.000 | 0.002 |

With ε∞, the static permittivity is:

```
 7.063   0.160  -0.181
 0.160  10.280  -2.077
-0.181  -2.077  10.448
```

Its principal values are 7.05, 8.29 and 12.45, with a mean of 9.26, of which the lattice gives 39%. It is the value at fixed cell shape, harmonic and at 0 K.

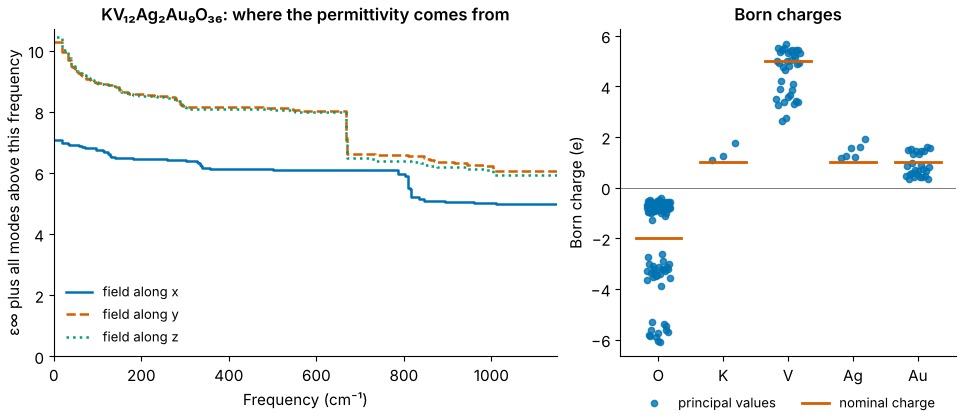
Left: the diagonal entries of the permittivity of polymorph S420 of KV12Ag2Au9O36, as ε∞ plus what each real polar mode adds, summed from the highest mode down, so that they reach the static values at zero frequency. Right: the three principal values of the Born charge of each site, by element.

### Longitudinal modes

A long longitudinal wave of polarisation carries its own field, which stiffens it. For a wave along the unit vector q, the dynamical matrix gains 4π(e²/4πε₀) (q·p)(q·p)′/(V q·ε∞·q) between any two polar modes. The table has the polar modes' frequencies in cm⁻¹, in order, without that field and for waves along each axis. A row needn't be one mode throughout, since the field mixes them.

| No field | q along x | q along y | q along z |
| --- | --- | --- | --- |
| 19.2 | 19.3 | 19.4 | 19.6 |
| 26.6 | 26.6 | 26.6 | 26.6 |
| 32.3 | 32.3 | 32.7 | 32.6 |
| 33.4 | 33.5 | 33.4 | 33.5 |
| 35.5 | 35.5 | 35.5 | 35.5 |
| 38.5 | 38.6 | 38.9 | 39.0 |
| 41.0 | 41.0 | 41.0 | 41.0 |
| 42.7 | 42.7 | 42.7 | 42.7 |
| 46.4 | 46.4 | 46.4 | 46.4 |
| 48.7 | 48.7 | 48.8 | 49.1 |
| 50.4 | 50.4 | 50.5 | 50.4 |
| 52.0 | 52.0 | 52.0 | 52.0 |
| 54.8 | 54.8 | 55.0 | 54.8 |
| 56.9 | 57.0 | 57.0 | 57.0 |
| 59.4 | 59.4 | 59.5 | 59.4 |
| 59.9 | 59.9 | 60.0 | 60.0 |
| 61.1 | 61.2 | 61.2 | 61.1 |
| 63.2 | 63.2 | 63.2 | 63.2 |
| 65.0 | 65.1 | 65.1 | 65.2 |
| 65.5 | 65.5 | 65.5 | 65.5 |
| 68.3 | 68.3 | 68.3 | 68.3 |
| 70.4 | 70.4 | 70.4 | 70.4 |
| 72.0 | 72.0 | 72.1 | 72.0 |
| 73.5 | 73.5 | 73.7 | 73.7 |
| 75.4 | 75.4 | 75.6 | 75.4 |
| 78.8 | 78.8 | 78.8 | 78.8 |
| 80.5 | 80.5 | 80.5 | 80.6 |
| 82.9 | 82.9 | 83.0 | 82.9 |
| 84.0 | 84.1 | 84.2 | 84.1 |
| 86.6 | 86.6 | 86.7 | 86.7 |
| 88.4 | 88.4 | 88.5 | 88.5 |
| 90.1 | 90.2 | 90.2 | 90.2 |
| 90.2 | 90.2 | 90.2 | 90.2 |
| 90.9 | 90.9 | 90.9 | 91.1 |
| 94.0 | 94.0 | 94.0 | 94.0 |
| 96.4 | 96.6 | 96.5 | 96.5 |
| 97.6 | 97.7 | 97.6 | 97.6 |
| 101.0 | 101.1 | 101.1 | 101.4 |
| 104.5 | 104.5 | 104.5 | 104.5 |
| 106.5 | 106.5 | 106.5 | 106.6 |
| 108.5 | 108.6 | 108.5 | 108.5 |
| 109.1 | 109.1 | 109.1 | 109.1 |
| 112.6 | 112.8 | 112.6 | 112.6 |
| 115.8 | 116.0 | 115.8 | 115.8 |
| 120.7 | 120.7 | 120.8 | 120.8 |
| 123.8 | 124.0 | 124.0 | 123.9 |
| 124.4 | 124.8 | 124.5 | 124.5 |
| 126.3 | 126.4 | 126.4 | 126.3 |
| 128.0 | 128.5 | 128.0 | 128.1 |
| 130.2 | 130.6 | 130.2 | 130.2 |
| 137.4 | 137.6 | 137.7 | 137.5 |
| 140.2 | 140.4 | 140.2 | 140.2 |
| 148.1 | 148.2 | 148.7 | 148.1 |
| 149.1 | 149.1 | 149.4 | 150.2 |
| 152.8 | 152.8 | 153.2 | 153.3 |
| 154.5 | 154.5 | 154.5 | 154.5 |
| 158.8 | 158.8 | 158.8 | 159.0 |
| 159.6 | 159.6 | 159.7 | 159.6 |
| 166.0 | 166.0 | 166.2 | 166.0 |
| 168.6 | 168.6 | 168.7 | 168.8 |
| 169.4 | 169.5 | 169.4 | 169.5 |
| 173.0 | 173.0 | 173.3 | 173.1 |
| 175.9 | 175.9 | 176.0 | 175.9 |
| 179.6 | 179.7 | 179.7 | 179.6 |
| 181.7 | 181.8 | 181.8 | 181.9 |
| 187.9 | 187.9 | 188.0 | 188.0 |
| 189.1 | 189.1 | 189.2 | 189.2 |
| 192.9 | 192.9 | 192.9 | 192.9 |
| 195.1 | 195.1 | 195.1 | 195.3 |
| 203.3 | 203.3 | 203.3 | 203.3 |
| 203.7 | 203.7 | 203.8 | 203.8 |
| 207.3 | 207.3 | 207.3 | 207.3 |
| 211.2 | 211.2 | 211.2 | 211.2 |
| 219.8 | 219.8 | 219.9 | 219.8 |
| 223.1 | 223.1 | 223.3 | 223.1 |
| 228.4 | 228.4 | 228.4 | 228.4 |
| 232.5 | 232.6 | 232.5 | 232.5 |
| 235.8 | 235.8 | 235.8 | 235.9 |
| 239.7 | 239.8 | 239.7 | 239.8 |
| 241.0 | 241.0 | 241.2 | 241.0 |
| 242.8 | 242.8 | 242.8 | 242.9 |
| 246.9 | 246.9 | 246.9 | 247.0 |
| 250.9 | 250.9 | 250.9 | 251.0 |
| 251.5 | 251.6 | 251.5 | 251.6 |
| 253.0 | 253.0 | 253.0 | 253.0 |
| 255.3 | 255.3 | 255.3 | 255.3 |
| 259.2 | 259.3 | 259.3 | 259.3 |
| 265.2 | 265.2 | 265.2 | 265.2 |
| 268.7 | 268.9 | 269.0 | 269.2 |
| 276.4 | 276.4 | 276.6 | 276.9 |
| 277.0 | 277.0 | 277.0 | 277.0 |
| 280.4 | 280.4 | 281.3 | 280.4 |
| 284.0 | 284.1 | 284.1 | 284.1 |
| 285.1 | 285.3 | 285.2 | 285.4 |
| 289.3 | 289.3 | 290.0 | 289.8 |
| 290.2 | 290.2 | 291.5 | 290.9 |
| 293.3 | 293.3 | 294.0 | 294.1 |
| 296.0 | 296.0 | 296.2 | 296.5 |
| 296.9 | 296.9 | 297.0 | 297.6 |
| 301.7 | 301.8 | 302.0 | 302.0 |
| 302.2 | 302.3 | 302.9 | 303.2 |
| 310.1 | 310.1 | 310.1 | 310.1 |
| 311.6 | 311.6 | 311.6 | 311.6 |
| 317.9 | 318.0 | 317.9 | 317.9 |
| 318.8 | 318.8 | 318.8 | 318.8 |
| 320.7 | 320.7 | 320.7 | 320.7 |
| 324.0 | 324.0 | 324.0 | 324.1 |
| 327.3 | 327.3 | 327.3 | 327.3 |
| 327.5 | 328.1 | 327.5 | 327.5 |
| 330.4 | 330.8 | 330.4 | 330.4 |
| 331.9 | 332.1 | 332.0 | 332.2 |
| 333.9 | 334.5 | 334.0 | 333.9 |
| 336.4 | 337.4 | 336.4 | 336.5 |
| 338.8 | 339.2 | 338.9 | 338.8 |
| 339.7 | 342.2 | 339.7 | 339.7 |
| 343.5 | 343.9 | 343.5 | 343.5 |
| 356.4 | 357.4 | 356.4 | 356.4 |
| 362.1 | 362.1 | 362.1 | 362.1 |
| 369.1 | 369.2 | 369.2 | 369.2 |
| 443.1 | 443.2 | 443.2 | 443.2 |
| 464.9 | 464.9 | 464.9 | 464.9 |
| 473.9 | 473.9 | 473.9 | 473.9 |
| 477.5 | 477.5 | 477.6 | 477.6 |
| 486.6 | 486.6 | 486.6 | 486.6 |
| 494.1 | 494.2 | 494.2 | 494.1 |
| 497.5 | 497.7 | 497.5 | 497.5 |
| 500.9 | 501.7 | 501.0 | 500.9 |
| 508.9 | 508.9 | 508.9 | 509.1 |
| 518.0 | 518.1 | 518.2 | 518.1 |
| 532.7 | 532.7 | 532.7 | 532.8 |
| 537.4 | 537.4 | 537.4 | 537.6 |
| 539.7 | 539.7 | 539.9 | 539.8 |
| 543.1 | 543.1 | 543.7 | 543.3 |
| 545.8 | 545.8 | 546.4 | 545.8 |
| 546.9 | 546.9 | 547.0 | 547.0 |
| 547.6 | 547.6 | 547.7 | 547.7 |
| 550.3 | 550.3 | 550.4 | 550.3 |
| 550.8 | 550.8 | 550.8 | 551.6 |
| 555.8 | 555.8 | 555.8 | 556.2 |
| 559.4 | 559.4 | 559.5 | 559.5 |
| 563.3 | 563.3 | 563.4 | 563.4 |
| 667.6 | 667.6 | 668.8 | 668.8 |
| 669.6 | 669.6 | 721.4 | 720.8 |
| 725.4 | 725.4 | 725.5 | 725.8 |
| 733.7 | 733.9 | 740.4 | 749.0 |
| 754.5 | 754.7 | 755.9 | 754.6 |
| 759.2 | 759.2 | 760.1 | 759.5 |
| 775.8 | 775.8 | 776.1 | 776.1 |
| 786.5 | 788.6 | 786.9 | 787.1 |
| 803.5 | 804.2 | 803.9 | 804.6 |
| 810.6 | 813.4 | 810.9 | 810.8 |
| 813.6 | 814.7 | 813.7 | 813.8 |
| 817.1 | 830.6 | 818.2 | 818.4 |
| 833.8 | 840.0 | 834.0 | 834.5 |
| 840.1 | 843.2 | 840.3 | 840.4 |
| 845.0 | 848.9 | 847.0 | 847.4 |
| 849.0 | 859.7 | 853.3 | 854.5 |
| 859.8 | 867.8 | 860.3 | 860.6 |
| 867.9 | 873.4 | 870.1 | 870.9 |
| 873.7 | 875.0 | 874.0 | 873.8 |
| 876.6 | 876.8 | 881.1 | 878.2 |
| 885.7 | 892.2 | 885.7 | 886.2 |
| 894.2 | 900.4 | 896.9 | 894.9 |
| 915.7 | 915.9 | 916.5 | 916.1 |
| 924.3 | 930.5 | 924.3 | 924.3 |
| 944.0 | 944.0 | 949.2 | 950.1 |
| 960.5 | 964.7 | 960.5 | 960.5 |
| 978.6 | 978.7 | 978.8 | 978.8 |
| 983.8 | 984.2 | 985.9 | 985.6 |
| 988.0 | 988.1 | 988.1 | 988.0 |
| 990.7 | 991.9 | 990.8 | 990.8 |
| 994.2 | 995.0 | 994.3 | 994.4 |
| 996.5 | 996.6 | 996.6 | 996.6 |
| 1003.7 | 1003.7 | 1009.7 | 1009.6 |
| 1009.7 | 1011.4 | 1012.3 | 1011.9 |
| 1012.4 | 1012.4 | 1026.8 | 1022.9 |
| 1026.8 | 1026.8 | 1029.1 | 1031.6 |

The Lyddane–Sachs–Teller relation checks the bookkeeping: the product of the squared frequencies with the field, over that without it, has to equal ε(0)/ε∞ along q. Along x the product is 1.414, and 7.063/4.996 = 1.414. Along y the product is 1.699, and 10.280/6.051 = 1.699. Along z the product is 1.763, and 10.448/5.925 = 1.763.

Over all directions the highest polar vibration reaches 1044 cm⁻¹, against 1027 without the field.

### Error bars

The mean of ε∞ is 5.66 ± 0.01. Worked out again, it changes by 0.001 with ε∞ raised by the program's estimate of its error.

The mean static permittivity is 9.26 ± 0.07. Worked out again, it changes by 0.061 with every frequency raised by 0.43%, as the tests moved the first frozen mode, with its noise added in quadrature; by 0.003 with the Born charges raised by the program's estimate of their error; by 0.001 with ε∞ raised by the program's estimate of its error. In quadrature those give 0.061.

The error bars are numerical, and rounded up. They leave out the functional's own error, which is usually the larger, and all effects of temperature.

```
Our DFT code, r²SCAN, ε∞ and the Born charges: 60 atoms (P1 at rest), 4×3×2 k-points, 500 eV, 12 s on one NVIDIA H100 GPU
```

### Limits

The static value is harmonic, at 0 K and fixed cell shape, and leaves out any conduction by ions or electrons. The gap in r²SCAN is 1.33 eV. Such functionals usually make gaps too narrow, which makes ε∞ too high.

## Raman spectrum: polymorph S420 of KV12Ag2Au9O36

### The Raman tensors

A vibration scatters light if it changes the polarisability. The modes are from r²SCAN+rVV10. Third-order perturbation theory in r²SCAN, in our DFT code, gives how a shift of each atom changes the cell's polarisability. It also gives an estimate of its own error.

It returned these slopes of the polarisability in Å², for a shift of each atom along each axis, and 0.346 Å² as its estimate of any one's error. They were then made to sum to zero over the atoms, and averaged over the symmetry.

| Atom | Shift | xx | yy | zz | yz | xz | xy |
| --- | --- | --- | --- | --- | --- | --- | --- |
| O1 | x | 7.7322 | 9.5459 | 5.8210 | 3.8514 | 0.6692 | 1.2378 |
| O1 | y | -25.3607 | -52.2523 | -31.0830 | -20.3952 | -0.7095 | -7.0919 |
| O1 | z | -19.0167 | -40.4394 | -29.9308 | -19.4045 | -2.5217 | -2.6343 |
| O2 | x | 18.1875 | 25.2268 | 16.9480 | 6.0707 | 6.9056 | 7.4035 |
| O2 | y | 13.0910 | 24.5990 | 10.3026 | 3.1597 | 8.4734 | 12.7679 |
| O2 | z | 8.4981 | 9.1206 | 13.0655 | 4.9164 | 10.5495 | 7.0661 |
| O3 | x | 1.2601 | 0.5692 | 0.5297 | -0.4202 | -1.5527 | -2.2223 |
| O3 | y | -16.3218 | -20.1216 | -10.7416 | -4.7784 | 2.0818 | 8.0429 |
| O3 | z | -14.4722 | -11.3180 | -17.1401 | -5.2842 | 5.0191 | 3.5225 |
| O4 | x | 0.0578 | -1.8740 | 7.5369 | -1.5084 | -2.0530 | 3.6389 |
| O4 | y | 3.6041 | 5.3932 | 8.7949 | -4.1121 | -4.0456 | -0.6822 |
| O4 | z | 2.5444 | 1.1446 | -5.6523 | 2.4465 | 6.2505 | -0.3408 |
| O5 | x | 29.8756 | 22.5546 | 31.2446 | 12.6058 | -12.8017 | -10.0543 |
| O5 | y | -11.3274 | -14.6184 | -15.4203 | -4.9106 | 4.8710 | 5.0891 |
| O5 | z | -12.1400 | -10.1136 | -21.3722 | -7.8155 | 8.5751 | 4.6179 |
| O6 | x | -5.9957 | -7.4594 | -4.4200 | -1.5792 | -1.0899 | 2.3089 |
| O6 | y | 9.8110 | 14.3458 | 6.3664 | 1.1348 | 3.2168 | 0.9603 |
| O6 | z | 0.5219 | -6.4301 | -0.9628 | -4.1592 | -5.0506 | -1.2899 |
| O7 | x | 1.9709 | -6.3594 | 2.0148 | -0.7535 | -0.8710 | -1.7996 |
| O7 | y | -9.8511 | 3.1168 | -3.8832 | -0.0605 | -1.9495 | -3.2577 |
| O7 | z | 1.1212 | -5.8170 | -3.2753 | 0.3401 | 3.2780 | -1.0080 |
| O8 | x | -15.2228 | -25.1365 | -15.2759 | -5.6622 | 4.6607 | 4.9728 |
| O8 | y | 8.8300 | 20.2521 | 6.6774 | 3.4956 | -5.3333 | -9.2573 |
| O8 | z | 7.1269 | 12.1854 | 10.5194 | 4.6659 | -6.7340 | -5.7344 |
| O9 | x | 0.5627 | 14.1750 | -10.6272 | -0.7641 | -3.9508 | 1.1919 |
| O9 | y | 0.2752 | 13.7562 | -8.4101 | 0.6349 | -0.8019 | 5.6688 |
| O9 | z | -9.2018 | -23.0565 | 1.6683 | -3.9860 | -5.1861 | -4.3794 |
| O10 | x | 6.9065 | 4.7637 | 7.3407 | 1.8719 | 0.5600 | 1.2084 |
| O10 | y | 16.7958 | 35.3837 | 42.1846 | 13.4513 | 0.9017 | 3.3257 |
| O10 | z | 17.5685 | 30.6703 | 45.5956 | 14.5942 | -2.2906 | 5.8038 |
| O11 | x | -19.9399 | -16.3798 | -20.1676 | 0.6151 | -2.8272 | -3.3921 |
| O11 | y | -7.7885 | -10.1418 | -8.1132 | -0.7389 | -3.8507 | -7.1642 |
| O11 | z | -7.4677 | -6.0056 | -14.6219 | -0.2929 | -8.1695 | -5.0515 |
| O12 | x | -4.0871 | -2.8514 | -2.0997 | -2.4649 | 0.2448 | 0.1794 |
| O12 | y | 19.2085 | 52.2168 | 36.7878 | 20.9583 | 1.3076 | 3.2333 |
| O12 | z | 20.3130 | 45.6406 | 39.9399 | 19.7460 | 4.5401 | 2.6100 |
| O13 | x | 2.1585 | -1.2289 | -2.4908 | 0.5787 | -4.2658 | -3.3712 |
| O13 | y | -23.0731 | -28.2822 | -39.8028 | -18.8213 | -4.6701 | -3.7612 |
| O13 | z | -22.3720 | -22.4878 | -52.4806 | -19.7825 | -10.0243 | -1.6750 |
| O14 | x | 19.3066 | 13.5257 | 30.2457 | 3.6195 | 9.2642 | 5.2954 |
| O14 | y | 6.4413 | 8.8599 | 10.9710 | 4.6612 | 5.3202 | 7.8115 |
| O14 | z | 9.2747 | 4.2600 | 23.3546 | 3.1042 | 11.2899 | 5.6633 |
| O15 | x | -5.6208 | -5.5908 | -5.3836 | -3.9301 | -0.3026 | -0.5355 |
| O15 | y | -12.1879 | -33.4640 | -50.3860 | -21.9812 | 1.1538 | 3.4156 |
| O15 | z | -13.0089 | -28.6152 | -54.1321 | -23.5592 | 2.9964 | 1.2140 |
| O16 | x | -4.4174 | -6.4481 | -10.9579 | 0.9268 | -0.1256 | -3.6255 |
| O16 | y | 1.0454 | -3.6622 | -12.3998 | 0.9226 | -2.6091 | -7.9931 |
| O16 | z | 8.7734 | 8.6880 | 20.4576 | -2.2564 | 3.2749 | 6.1983 |
| O17 | x | 23.5197 | 27.6751 | 21.6741 | 1.9886 | -6.7733 | -12.1182 |
| O17 | y | -14.5721 | -21.5628 | -9.4477 | -1.8208 | 6.6402 | 15.1577 |
| O17 | z | -11.0640 | -9.6663 | -17.6240 | -2.0764 | 11.1757 | 8.6100 |
| O18 | x | -2.0167 | 8.0018 | -1.5643 | -0.6403 | -2.1968 | -3.0287 |
| O18 | y | 5.2072 | -6.4511 | 1.1787 | 1.3040 | 5.2849 | 6.7507 |
| O18 | z | 2.6599 | 9.8812 | 6.9608 | -2.0953 | -6.1728 | -4.8927 |
| O19 | x | 5.7109 | 4.8956 | 5.5395 | -0.5380 | 5.1500 | 3.4404 |
| O19 | y | -6.4656 | -10.5192 | -4.8949 | 1.4013 | -6.3716 | -6.4578 |
| O19 | z | 0.7301 | 4.0476 | 2.6115 | 1.4690 | 9.6385 | 8.3165 |
| O20 | x | -25.7077 | -22.2118 | -23.3337 | 0.7074 | 4.8742 | 6.0437 |
| O20 | y | 13.2769 | 17.2355 | 8.0298 | 1.2636 | -6.4680 | -13.9104 |
| O20 | z | 11.6987 | 5.8802 | 16.6502 | 0.8657 | -12.1200 | -6.7822 |
| O21 | x | -5.5954 | -4.2760 | -3.5148 | -2.4363 | 2.4785 | 2.1510 |
| O21 | y | -11.6122 | -10.3825 | -6.5746 | -2.3897 | 5.3937 | 6.3833 |
| O21 | z | 2.9689 | 4.8912 | -0.0066 | 3.6495 | -6.4412 | -4.0933 |
| O22 | x | 2.8340 | -3.7502 | -1.0282 | 0.3909 | 2.0949 | 3.7645 |
| O22 | y | 28.3982 | 44.0072 | 25.5300 | 21.6252 | -2.7156 | -12.4906 |
| O22 | z | 25.3792 | 29.9659 | 29.1922 | 19.0022 | -4.2428 | -5.3541 |
| O23 | x | -30.5140 | -34.3718 | -24.5480 | -8.8317 | -7.5374 | -9.1864 |
| O23 | y | -20.3471 | -33.5795 | -17.2494 | -8.3135 | -8.1587 | -13.0459 |
| O23 | z | -16.1309 | -18.0791 | -21.0845 | -7.9294 | -10.0533 | -6.9620 |
| O24 | x | -0.7640 | -0.1680 | -0.6420 | -0.6715 | 1.9857 | 1.4462 |
| O24 | y | 12.7183 | 13.4983 | 13.7784 | 2.9037 | 0.4985 | 3.1698 |
| O24 | z | 13.9245 | 8.6284 | 24.7588 | 3.0363 | 2.6002 | 0.3408 |
| O25 | x | 6.3691 | 5.1460 | 4.8927 | 1.8594 | -0.9887 | -0.2211 |
| O25 | y | -16.9261 | -40.4745 | -32.2115 | -13.1834 | 3.6418 | -0.6253 |
| O25 | z | -18.0268 | -36.2816 | -38.4655 | -11.0616 | 1.3365 | 0.6912 |
| O26 | x | 32.9200 | 32.6734 | 26.2563 | 12.3030 | 11.9968 | 15.4296 |
| O26 | y | 13.6084 | 21.5717 | 11.7254 | 7.5033 | 5.0524 | 9.8706 |
| O26 | z | 12.5716 | 15.7034 | 16.1088 | 4.5598 | 5.6622 | 5.4370 |
| O27 | x | -1.9132 | -3.8002 | -2.3916 | -3.0530 | 0.1566 | 0.8036 |
| O27 | y | -23.1008 | -55.1601 | -31.0539 | -20.4021 | 1.1505 | 4.4723 |
| O27 | z | -21.0906 | -47.0465 | -34.4854 | -18.3477 | 3.9412 | 3.0708 |
| O28 | x | -0.2616 | -10.4599 | 16.2621 | -0.6746 | 0.3396 | 2.5836 |
| O28 | y | 7.4516 | -3.5790 | 25.3772 | 2.2447 | -2.3043 | -4.0807 |
| O28 | z | 1.2430 | 9.7523 | -14.8896 | -0.7681 | 4.5910 | -0.4057 |
| O29 | x | 21.2781 | 30.7968 | 15.6745 | 8.3412 | -5.4566 | -8.5950 |
| O29 | y | -11.9039 | -25.5777 | -5.1466 | -5.6755 | 6.7187 | 13.5786 |
| O29 | z | -10.4585 | -15.8172 | -10.5247 | -6.3779 | 8.4327 | 7.8274 |
| O30 | x | 2.6875 | 10.2235 | -10.7408 | 0.4320 | 4.0937 | -0.6974 |
| O30 | y | -2.3557 | -7.6878 | 9.4202 | -2.4100 | -3.0887 | 5.3995 |
| O30 | z | 8.5210 | 14.2716 | -5.7127 | 3.1311 | -3.0904 | -4.2661 |
| O31 | x | -8.3252 | -11.1765 | 5.2202 | -0.6354 | -1.6197 | 0.3257 |
| O31 | y | 3.6688 | 5.1416 | -8.2932 | 2.9915 | -0.7228 | -5.1251 |
| O31 | z | -10.6756 | -10.6149 | 2.6672 | -2.6286 | 3.6552 | 3.5130 |
| O32 | x | -16.9645 | -19.1383 | -32.6471 | -4.5732 | 3.8800 | 2.0561 |
| O32 | y | 3.8200 | 11.6381 | 14.5616 | 3.6596 | -5.6241 | -6.5408 |
| O32 | z | 6.3591 | 7.5154 | 23.8375 | 3.0236 | -9.1663 | -5.2626 |
| O33 | x | 4.3617 | 2.7371 | -3.6998 | -1.5945 | 0.4803 | -2.2834 |
| O33 | y | 1.4365 | -5.1034 | -4.6669 | 1.6147 | 2.8375 | 2.1138 |
| O33 | z | -5.3817 | 0.0513 | -0.2458 | 0.9798 | -4.4332 | -0.4509 |
| O34 | x | 4.8581 | 5.5859 | 3.8578 | 4.3464 | 0.5883 | -0.5972 |
| O34 | y | 24.6628 | 58.6724 | 31.1586 | 19.9137 | 1.1648 | -3.1302 |
| O34 | z | 24.7784 | 50.6887 | 35.0503 | 18.5234 | -2.5469 | -0.5673 |
| O35 | x | -17.5015 | -25.3652 | -19.3784 | -3.5873 | -4.2319 | -5.4084 |
| O35 | y | -5.8907 | -18.8678 | -7.4346 | -1.9663 | -6.1354 | -9.6700 |
| O35 | z | -4.1100 | -11.1100 | -10.8297 | -3.5679 | -7.8993 | -6.2520 |
| O36 | x | -11.8166 | -11.9725 | -7.6250 | -4.9020 | -2.3008 | -1.9224 |
| O36 | y | 21.5464 | 53.0073 | 26.6749 | 23.0293 | 4.6742 | 2.5294 |
| O36 | z | 16.4645 | 41.2732 | 26.4023 | 21.0924 | 4.6563 | 1.3756 |
| K1 | x | 0.3711 | -0.5213 | -0.4479 | -2.1647 | -0.5856 | 0.2708 |
| K1 | y | 0.6235 | 1.4521 | -0.2365 | -0.1479 | 1.1986 | -0.4043 |
| K1 | z | -1.2116 | -0.1586 | -2.8956 | 0.5310 | -0.0535 | 1.3197 |
| V1 | x | -19.1636 | -25.1486 | -20.6127 | -10.5320 | -5.6292 | -10.6632 |
| V1 | y | 2.4641 | 9.6179 | 7.6868 | 14.0327 | -1.1315 | 4.3234 |
| V1 | z | 7.1836 | 23.5699 | 15.1012 | 9.1692 | -0.3669 | 4.5119 |
| V2 | x | 12.5253 | 18.3538 | 15.5080 | 8.8291 | -3.1358 | -7.0215 |
| V2 | y | 8.2004 | 24.5103 | 6.4427 | 17.4850 | 1.4245 | -4.0440 |
| V2 | z | 3.7336 | 14.4145 | 22.7328 | 8.9026 | -5.3904 | 0.5102 |
| V3 | x | -19.9488 | -20.5530 | -19.4489 | -9.9348 | 9.4344 | 4.4887 |
| V3 | y | -3.8587 | -25.8161 | -9.5605 | -7.9974 | -2.1034 | -5.9526 |
| V3 | z | -6.5151 | -6.1157 | -18.1117 | -9.1780 | -0.8652 | -2.5854 |
| V4 | x | 17.0806 | 18.6263 | 15.5494 | 3.8929 | 3.5361 | 2.5576 |
| V4 | y | 5.4169 | -1.5109 | -3.0156 | -0.4313 | -1.2950 | -4.4176 |
| V4 | z | -7.9098 | -4.2141 | -6.7961 | -6.2810 | -0.8207 | 1.8370 |
| V5 | x | -13.5985 | -13.2821 | -20.1714 | -9.0433 | -7.6855 | -0.4501 |
| V5 | y | 8.5863 | 18.7060 | 29.7233 | 6.9779 | 0.5836 | 3.7921 |
| V5 | z | 2.3824 | 3.4314 | 5.6003 | 14.2329 | 6.9743 | -1.5697 |
| V6 | x | 26.8614 | 23.8774 | 25.0738 | 4.0500 | -6.6589 | -6.4458 |
| V6 | y | -1.6473 | 1.3409 | 9.5523 | 2.8355 | -0.9959 | -2.7194 |
| V6 | z | -1.6251 | 5.7539 | -4.1107 | 6.2954 | -2.0674 | -5.2044 |
| V7 | x | -21.8677 | -26.5602 | -19.7889 | -6.6526 | 4.3018 | 9.2907 |
| V7 | y | 0.7678 | -5.8583 | -6.7412 | -11.1250 | -0.9264 | 5.5610 |
| V7 | z | -11.4300 | -19.7121 | -9.7699 | -13.1005 | -0.6777 | 0.6222 |
| V8 | x | 29.7678 | 38.5517 | 29.3225 | 18.5270 | 5.1906 | 8.9595 |
| V8 | y | 1.9332 | -4.9010 | -1.9845 | -13.7860 | 1.8896 | 3.9065 |
| V8 | z | -0.2665 | -19.6292 | -6.1817 | -11.0484 | -1.7694 | -3.6531 |
| V9 | x | -21.0452 | -22.7058 | -21.1767 | -9.8525 | -8.0702 | -9.5750 |
| V9 | y | 7.0354 | 22.4389 | 2.1352 | 9.8320 | 0.4941 | -3.6376 |
| V9 | z | 1.0498 | 2.0932 | 28.7568 | 7.3500 | -4.5554 | -1.9178 |
| V10 | x | 14.8379 | 20.4472 | 23.3911 | 9.3016 | -4.2667 | -0.9261 |
| V10 | y | 2.2514 | 22.9805 | 11.0139 | 12.7698 | -2.3189 | -3.7020 |
| V10 | z | 3.6443 | 5.2766 | 24.6968 | 18.6782 | 0.0510 | 1.9782 |
| V11 | x | -18.8939 | -25.0693 | -16.1843 | -12.0558 | 4.5051 | 10.2138 |
| V11 | y | -9.9276 | -22.3592 | -9.0186 | -14.5945 | -1.1518 | 1.1801 |
| V11 | z | -1.5389 | -19.5445 | -18.0739 | -8.5125 | 2.7385 | -2.2885 |
| V12 | x | 18.5205 | 23.2406 | 19.8738 | 7.3103 | 5.5116 | 6.5196 |
| V12 | y | -12.3571 | -32.7050 | -10.4035 | -18.2691 | -1.1376 | 0.1528 |
| V12 | z | -1.5095 | -6.2021 | -23.3188 | -9.9879 | -3.1247 | -0.3782 |
| Ag1 | x | -6.5944 | -3.9146 | -4.6807 | -1.3397 | 3.3246 | -4.6790 |
| Ag1 | y | -4.5299 | -10.0058 | 4.2566 | -6.3446 | -1.0417 | 1.6641 |
| Ag1 | z | 2.1678 | -4.0296 | 10.8960 | 8.1592 | 2.0123 | -1.1145 |
| Ag2 | x | -2.4562 | -4.4548 | -5.5531 | 2.9837 | -0.1686 | 1.2749 |
| Ag2 | y | -0.8345 | -0.9439 | 0.5356 | -0.8945 | -2.6508 | -0.8330 |
| Ag2 | z | -0.0915 | -0.0511 | 1.5909 | 0.1061 | 0.5277 | -2.0500 |
| Au1 | x | 17.5706 | -3.7359 | -2.4407 | 1.9141 | -1.6277 | 1.5390 |
| Au1 | y | 4.1916 | 0.1037 | 16.2233 | -7.7408 | 3.3972 | -7.1095 |
| Au1 | z | -3.0998 | -13.3085 | 5.5767 | 3.1084 | -5.9439 | 2.2166 |
| Au2 | x | -26.4137 | -3.8537 | -2.6739 | 2.7767 | 0.9099 | 2.9786 |
| Au2 | y | 2.5502 | -1.6880 | 6.5052 | -5.0571 | 16.1878 | 9.4100 |
| Au2 | z | -5.1657 | -14.5403 | 1.9836 | 0.8478 | 6.5075 | 17.6885 |
| Au3 | x | 19.0417 | -7.4845 | -6.8293 | 5.7166 | -2.0167 | 1.9833 |
| Au3 | y | -3.9930 | -0.5248 | -4.0758 | 2.1560 | 5.1228 | -6.9073 |
| Au3 | z | -3.8914 | 5.7032 | 0.3518 | -2.6187 | -8.5028 | 6.0003 |
| Au4 | x | 32.0918 | 13.0148 | 11.7490 | -8.2727 | -0.4343 | -0.3471 |
| Au4 | y | -1.0487 | -2.5864 | -1.2687 | 0.3561 | -24.0554 | -15.4447 |
| Au4 | z | 1.0450 | -4.6977 | -0.8148 | 1.5579 | -7.1560 | -26.9847 |
| Au5 | x | -30.5653 | -12.0098 | -11.6714 | 8.4664 | 0.7588 | -3.2316 |
| Au5 | y | 7.6084 | 8.2393 | 10.4323 | 1.2389 | 22.0240 | 14.1844 |
| Au5 | z | 6.1961 | 14.6755 | 2.4900 | -0.2421 | 6.6320 | 25.1650 |
| Au6 | x | -20.1372 | 9.0345 | 7.1222 | -7.8207 | -0.5795 | 1.4808 |
| Au6 | y | 1.5730 | -4.6110 | -2.7670 | 0.3970 | -7.0104 | 7.4142 |
| Au6 | z | -2.5335 | -8.2184 | -1.0193 | -0.0575 | 10.0686 | -11.1782 |
| Au7 | x | 33.1980 | 5.3050 | 4.6150 | -1.8639 | -0.1858 | -3.3536 |
| Au7 | y | -2.6890 | 4.5857 | -13.7495 | 4.6730 | -19.1909 | -12.2150 |
| Au7 | z | 7.6166 | 16.5195 | -4.4638 | -3.5169 | -11.8080 | -20.2526 |
| Au8 | x | -13.0337 | -6.4953 | -6.9431 | 1.5462 | 0.8153 | 1.0820 |
| Au8 | y | -4.8231 | -1.2829 | -16.0503 | 3.2942 | 18.0658 | 1.6234 |
| Au8 | z | 6.2094 | 12.7312 | -0.1383 | -4.2716 | 2.7308 | 17.4060 |
| Au9 | x | -24.0420 | 7.2602 | 7.8962 | -7.0705 | 3.2790 | -2.3688 |
| Au9 | y | -3.3062 | -0.3895 | -7.9416 | 4.4267 | -10.2031 | 8.7188 |
| Au9 | z | -2.8639 | 4.8918 | -9.4863 | 2.1238 | 9.5391 | -8.5547 |

Summing over the atoms with a mode's eigenvector, over the roots of the masses, gives its Raman tensor, in Å²/√amu. A degenerate mode has one for each partner.

| cm⁻¹ | Symmetry | xx | yy | zz | yz | xz | xy |
| --- | --- | --- | --- | --- | --- | --- | --- |
| 19.2 | A | -0.068 | 0.132 | 0.304 | -0.337 | 0.063 | 0.197 |
| 26.6 | A | -0.064 | 0.074 | 0.057 | 0.234 | -0.193 | 0.056 |
| 32.3 | A | 0.103 | -0.156 | -0.187 | 0.113 | -0.024 | 0.057 |
| 33.4 | A | -0.172 | -0.128 | -0.206 | -0.342 | -0.036 | 0.041 |
| 35.5 | A | -0.017 | -0.164 | -0.088 | 0.273 | 0.433 | 0.182 |
| 38.5 | A | 0.116 | -0.038 | 0.147 | 0.462 | 0.043 | -0.304 |
| 41.0 | A | -0.450 | 0.310 | 0.550 | 0.290 | 0.241 | 0.201 |
| 42.7 | A | 0.205 | 0.111 | -0.132 | 0.000 | -0.144 | -0.159 |
| 46.4 | A | 0.813 | 0.263 | 0.499 | -0.039 | 0.187 | 0.314 |
| 48.7 | A | 0.121 | 0.689 | 0.180 | -0.803 | -0.267 | 0.264 |
| 50.4 | A | 0.059 | 0.214 | 0.160 | -0.675 | 0.179 | -0.080 |
| 52.0 | A | 0.255 | -1.319 | -1.769 | 0.679 | -0.427 | 0.094 |
| 54.8 | A | -0.523 | 0.568 | 0.000 | -0.244 | 0.114 | -0.464 |
| 56.9 | A | 0.354 | 0.004 | 0.830 | -0.563 | -0.170 | 0.348 |
| 59.4 | A | -0.099 | -0.196 | -0.494 | -0.040 | 0.240 | 0.020 |
| 59.9 | A | 0.048 | -0.955 | 0.625 | 0.511 | 0.029 | 0.091 |
| 61.1 | A | -0.270 | -0.076 | -0.508 | 0.064 | -0.156 | 0.201 |
| 63.2 | A | 0.130 | 0.166 | 0.535 | -0.348 | -0.088 | -0.180 |
| 65.0 | A | -0.656 | -0.789 | -0.458 | -0.207 | 0.078 | -0.268 |
| 65.5 | A | 0.305 | -0.492 | 0.092 | 0.383 | -0.285 | -0.093 |
| 68.3 | A | -0.124 | -0.808 | -0.122 | 0.275 | 0.142 | 0.127 |
| 70.4 | A | -0.192 | 0.046 | 0.141 | 0.550 | -0.071 | -0.409 |
| 72.0 | A | -2.172 | -0.334 | 0.034 | 0.565 | 0.259 | 0.170 |
| 73.5 | A | -0.396 | -0.026 | 0.255 | -0.449 | -0.324 | 0.075 |
| 75.4 | A | -2.194 | 0.264 | -0.075 | 0.298 | -0.182 | 0.265 |
| 78.8 | A | -0.716 | 0.000 | 0.025 | -0.082 | 0.023 | 0.219 |
| 80.5 | A | -2.576 | 0.250 | -0.214 | 0.197 | 0.152 | -0.568 |
| 82.9 | A | 0.616 | 0.018 | -0.028 | 0.030 | -0.284 | -0.008 |
| 84.0 | A | -0.759 | -0.091 | 0.149 | 0.031 | 0.499 | 0.356 |
| 86.6 | A | -0.324 | -0.449 | 0.143 | -0.395 | 1.297 | -0.686 |
| 88.4 | A | 0.087 | -0.036 | 0.451 | 0.014 | -0.242 | 1.506 |
| 90.1 | A | -0.999 | -0.285 | -0.041 | -0.184 | -1.147 | 0.991 |
| 90.2 | A | 0.456 | -0.060 | -0.057 | 0.019 | -0.959 | 0.388 |
| 90.9 | A | 0.458 | 0.111 | -0.318 | 0.356 | 0.408 | -0.282 |
| 94.0 | A | -0.183 | 0.016 | -0.347 | 0.285 | 0.570 | 0.642 |
| 96.4 | A | 0.480 | 0.943 | -0.420 | -0.180 | 0.320 | 0.312 |
| 97.6 | A | 0.394 | -1.049 | 0.816 | 0.249 | 0.257 | -0.421 |
| 101.0 | A | 0.378 | -0.051 | 0.121 | -0.114 | 0.495 | 0.263 |
| 104.5 | A | -0.547 | -0.977 | 0.875 | 0.111 | 0.511 | 0.151 |
| 106.5 | A | -1.047 | -1.345 | -0.052 | -0.082 | -0.961 | 0.609 |
| 108.5 | A | -0.663 | -0.932 | 0.314 | 0.109 | -0.572 | 0.123 |
| 109.1 | A | 0.740 | 0.021 | 1.474 | -0.062 | 0.406 | -0.802 |
| 112.6 | A | -0.153 | 0.243 | -0.667 | 0.150 | -0.108 | 0.323 |
| 115.8 | A | -0.920 | -0.520 | -0.704 | -0.352 | -0.056 | -0.230 |
| 120.7 | A | 0.156 | 0.319 | 0.754 | 0.180 | -0.444 | -0.338 |
| 123.8 | A | 0.827 | 0.727 | 0.560 | 0.193 | 0.209 | 0.685 |
| 124.4 | A | -1.310 | -0.808 | -0.686 | -0.024 | 0.084 | -0.134 |
| 126.3 | A | 0.893 | 0.518 | 1.365 | 0.213 | -0.031 | 0.274 |
| 128.0 | A | 0.332 | 0.315 | 0.118 | 0.388 | 0.170 | -0.158 |
| 130.2 | A | -0.470 | -0.843 | -0.496 | -0.123 | 0.229 | 0.207 |
| 137.4 | A | -1.004 | -1.296 | -0.561 | -0.433 | 0.075 | 0.217 |
| 140.2 | A | 1.511 | 0.235 | 0.960 | 0.179 | -0.510 | 0.469 |
| 148.1 | A | -0.552 | -0.046 | -1.036 | -0.103 | 0.195 | -0.095 |
| 149.1 | A | -0.473 | -0.673 | -0.336 | -0.054 | 0.027 | -0.133 |
| 152.8 | A | -0.090 | 0.297 | 0.106 | 0.179 | -0.171 | -0.315 |
| 154.5 | A | 0.758 | 0.121 | 0.800 | 0.537 | -0.389 | 0.508 |
| 158.8 | A | -0.283 | -0.653 | -0.191 | -0.130 | -0.743 | -0.470 |
| 159.6 | A | 0.580 | -0.022 | 0.983 | 0.204 | -0.015 | 0.031 |
| 166.0 | A | -0.305 | -1.155 | 0.117 | -0.357 | 0.190 | 0.378 |
| 168.6 | A | 0.187 | 0.936 | -0.588 | -0.206 | -0.461 | -0.290 |
| 169.4 | A | -1.313 | -0.678 | -0.082 | -0.016 | 0.093 | 0.095 |
| 173.0 | A | -0.205 | 0.091 | -0.812 | -0.138 | 0.380 | -0.322 |
| 175.9 | A | -0.071 | 0.701 | -0.110 | 0.375 | -0.477 | -0.311 |
| 179.6 | A | 0.240 | 1.631 | -0.973 | -0.401 | 0.033 | -0.228 |
| 181.7 | A | -0.465 | -0.192 | -0.885 | 0.230 | -0.145 | 0.249 |
| 187.9 | A | -0.012 | -1.015 | 1.605 | 0.517 | 0.193 | 0.697 |
| 189.1 | A | 0.102 | -1.825 | 2.096 | 0.276 | 0.126 | 0.299 |
| 192.9 | A | 0.103 | -2.154 | 2.130 | -0.200 | -0.100 | -0.193 |
| 195.1 | A | 1.108 | 0.942 | 0.108 | 0.400 | 0.038 | -0.159 |
| 203.3 | A | 0.498 | 1.897 | -1.699 | 0.362 | 0.406 | 0.534 |
| 203.7 | A | 0.046 | -0.879 | 0.864 | 0.001 | 0.190 | 0.686 |
| 207.3 | A | 0.381 | 0.044 | 1.470 | 0.563 | 0.492 | 0.255 |
| 211.2 | A | -0.036 | 0.457 | 0.474 | 0.982 | -0.284 | -0.375 |
| 219.8 | A | 0.601 | 2.195 | -0.898 | -0.133 | 0.304 | -0.668 |
| 223.1 | A | -0.818 | -1.123 | -0.711 | -0.615 | 0.338 | 0.000 |
| 228.4 | A | 0.668 | 1.040 | -0.390 | 0.190 | -0.126 | -0.853 |
| 232.5 | A | 0.556 | -0.187 | -0.668 | -0.293 | 0.408 | -0.053 |
| 235.8 | A | -0.452 | 0.176 | 0.557 | 0.132 | -0.164 | -0.118 |
| 239.7 | A | 0.686 | 1.266 | 0.656 | 0.564 | 0.442 | -0.133 |
| 241.0 | A | -0.236 | -0.838 | 1.143 | -0.301 | 0.102 | 0.299 |
| 242.8 | A | -0.949 | -0.863 | -1.064 | -0.712 | -0.133 | -0.630 |
| 246.9 | A | 1.126 | 1.180 | 0.479 | 0.718 | 0.347 | 0.680 |
| 250.9 | A | -0.329 | -0.469 | 0.272 | -0.095 | 1.445 | -1.048 |
| 251.5 | A | 0.567 | 0.193 | 0.234 | -0.003 | -1.949 | 0.841 |
| 253.0 | A | -0.473 | 0.870 | 0.261 | -0.043 | 0.548 | -0.807 |
| 255.3 | A | 0.443 | -0.081 | 0.018 | 0.316 | -0.065 | -1.224 |
| 259.2 | A | 0.326 | -0.322 | 0.218 | -0.001 | 1.052 | -0.952 |
| 265.2 | A | -1.391 | -1.396 | -0.971 | -0.727 | -0.233 | 0.058 |
| 268.7 | A | 0.533 | 0.986 | 1.023 | 0.501 | -0.146 | -0.775 |
| 276.4 | A | 0.035 | 0.861 | 0.660 | 0.595 | 0.773 | -0.004 |
| 277.0 | A | -0.658 | -0.547 | -0.783 | 0.006 | 0.117 | 0.022 |
| 280.4 | A | -0.256 | 0.386 | -0.260 | -0.116 | -0.697 | -1.120 |
| 284.0 | A | -1.353 | -0.873 | -0.208 | -0.605 | -0.166 | 0.430 |
| 285.1 | A | 0.071 | 1.192 | 1.431 | 0.263 | 0.017 | 0.222 |
| 289.3 | A | 0.593 | 0.708 | 0.404 | -0.322 | -0.175 | -0.137 |
| 290.2 | A | 0.262 | -0.266 | 0.552 | 0.107 | -0.115 | -0.664 |
| 293.3 | A | -0.055 | -0.360 | 0.785 | 0.511 | -0.723 | -0.230 |
| 296.0 | A | -0.451 | -0.483 | 0.372 | 0.438 | -0.201 | -0.644 |
| 296.9 | A | -0.076 | -0.772 | -0.402 | -0.031 | -0.483 | -0.514 |
| 301.7 | A | 0.914 | 0.463 | 0.721 | 0.004 | 0.378 | 0.468 |
| 302.2 | A | 0.868 | 0.433 | -0.078 | 0.630 | 0.421 | 0.353 |
| 310.1 | A | 0.825 | -0.129 | 0.569 | 0.511 | -1.959 | -1.858 |
| 311.6 | A | 1.034 | 1.745 | -0.025 | 0.016 | 1.083 | 0.891 |
| 317.9 | A | -0.038 | -0.945 | 0.316 | -0.175 | -0.665 | -0.741 |
| 318.8 | A | 0.161 | -0.155 | 1.042 | 0.565 | 0.060 | -0.486 |
| 320.7 | A | 0.479 | 0.152 | 0.636 | -0.160 | 0.737 | -0.212 |
| 324.0 | A | 0.519 | -1.770 | 1.311 | 0.368 | 0.098 | 0.785 |
| 327.3 | A | 0.375 | 0.692 | -0.875 | 0.229 | 0.554 | 0.960 |
| 327.5 | A | -0.621 | 0.868 | -0.977 | -0.506 | -0.493 | 0.082 |
| 330.4 | A | -0.604 | -0.593 | 0.756 | -0.365 | 0.090 | 0.448 |
| 331.9 | A | 0.310 | 0.994 | 0.395 | 0.603 | -1.082 | -0.199 |
| 333.9 | A | 0.326 | -0.326 | 0.442 | 0.468 | 0.447 | -0.496 |
| 336.4 | A | 0.012 | 1.182 | 2.026 | 0.534 | 0.084 | 0.328 |
| 338.8 | A | 0.291 | 1.303 | -0.333 | 0.734 | -0.388 | -0.234 |
| 339.7 | A | -0.673 | -1.149 | -1.122 | -0.559 | -1.235 | 0.356 |
| 343.5 | A | -1.133 | 0.229 | 0.259 | -0.041 | 0.621 | -0.597 |
| 356.4 | A | -0.942 | -1.437 | -1.448 | 0.133 | -0.389 | -1.042 |
| 362.1 | A | 1.894 | 0.205 | 0.182 | 0.314 | -0.144 | -0.543 |
| 369.1 | A | -1.305 | 0.165 | -0.322 | -0.109 | -1.296 | -1.427 |
| 443.1 | A | -2.357 | -1.862 | -1.130 | 0.833 | 0.014 | 0.125 |
| 464.9 | A | -2.398 | -1.286 | -1.729 | 0.361 | 0.047 | 0.039 |
| 473.9 | A | 1.053 | 1.353 | 0.988 | 0.451 | 0.165 | 0.440 |
| 477.5 | A | 1.515 | 0.316 | 1.467 | 0.021 | 0.483 | 0.296 |
| 486.6 | A | -1.145 | 0.047 | -1.650 | -0.071 | 0.132 | -0.185 |
| 494.1 | A | 0.552 | 0.459 | -0.462 | 0.008 | 0.267 | -0.043 |
| 497.5 | A | -1.170 | -0.827 | -1.719 | 0.033 | 0.341 | -0.375 |
| 500.9 | A | -1.544 | -0.977 | -0.992 | -0.574 | 0.103 | 0.940 |
| 508.9 | A | -0.448 | -0.390 | 0.039 | 0.112 | -0.185 | 0.449 |
| 518.0 | A | 0.067 | -1.657 | -0.521 | -0.172 | -3.319 | -4.028 |
| 532.7 | A | -3.440 | -6.353 | -3.123 | -0.583 | 2.591 | 3.433 |
| 537.4 | A | 1.056 | 1.442 | 2.923 | 0.717 | 3.191 | 3.020 |
| 539.7 | A | 0.818 | 2.218 | 2.710 | 0.849 | 0.412 | 0.677 |
| 543.1 | A | -3.213 | -3.671 | -5.158 | -1.078 | 3.257 | 3.649 |
| 545.8 | A | -0.026 | -0.053 | 0.405 | 0.182 | -0.892 | -0.501 |
| 546.9 | A | 2.145 | 4.731 | 5.549 | 1.431 | 0.729 | 0.401 |
| 547.6 | A | 4.165 | 6.602 | 5.173 | 0.620 | 0.306 | -0.065 |
| 550.3 | A | 1.159 | -0.899 | 2.909 | 0.056 | 1.233 | 0.898 |
| 550.8 | A | -0.786 | 0.436 | -1.002 | 0.320 | -0.423 | -0.786 |
| 555.8 | A | -2.168 | -2.367 | -1.673 | -0.119 | -0.223 | -0.884 |
| 559.4 | A | 0.286 | -0.797 | -0.874 | -0.659 | -0.348 | -0.664 |
| 563.3 | A | 0.386 | 1.756 | 0.273 | 0.330 | 0.713 | -0.227 |
| 667.6 | A | 0.586 | 3.660 | -3.512 | 0.377 | -0.307 | 0.067 |
| 669.6 | A | 0.266 | 5.278 | -5.534 | 0.052 | 0.484 | -0.939 |
| 725.4 | A | 1.116 | 6.312 | 3.336 | -1.740 | -0.612 | 1.331 |
| 733.7 | A | -2.803 | -1.404 | -4.203 | 0.640 | 0.940 | -1.422 |
| 754.5 | A | 2.621 | 3.530 | -3.182 | 1.001 | 1.598 | 0.884 |
| 759.2 | A | -2.948 | -1.695 | -0.027 | 0.411 | -0.064 | 1.486 |
| 775.8 | A | 0.135 | -0.788 | 1.114 | -1.062 | -0.158 | 1.684 |
| 786.5 | A | 4.500 | 3.181 | 4.128 | -1.003 | -1.867 | -3.012 |
| 803.5 | A | -0.548 | -3.139 | 3.451 | -0.561 | 3.132 | 2.685 |
| 810.6 | A | 2.582 | 2.540 | 2.364 | -0.314 | -1.863 | -1.893 |
| 813.6 | A | 0.017 | -0.215 | 1.600 | 0.556 | 1.635 | 2.037 |
| 817.1 | A | -0.459 | -0.646 | -1.146 | 0.011 | 2.085 | 4.353 |
| 833.8 | A | -7.820 | -7.758 | -6.282 | -1.464 | -2.435 | -1.106 |
| 840.1 | A | 12.254 | 14.027 | 9.847 | 1.090 | -0.435 | -0.462 |
| 845.0 | A | 3.764 | -0.001 | 8.941 | -0.574 | -1.808 | -1.327 |
| 849.0 | A | -0.232 | 1.284 | -1.361 | 1.109 | -1.017 | -2.255 |
| 859.8 | A | -1.611 | -2.737 | -3.254 | -2.508 | 1.228 | 2.728 |
| 867.9 | A | 2.921 | 2.806 | -0.523 | 0.911 | 0.190 | -0.665 |
| 873.7 | A | -0.941 | 3.651 | 0.435 | 1.124 | 0.148 | 0.542 |
| 876.6 | A | 1.934 | 0.491 | -0.860 | -0.142 | 4.466 | 3.085 |
| 885.7 | A | 3.563 | 0.363 | 2.205 | 1.619 | -0.482 | -0.893 |
| 894.2 | A | 8.363 | 7.707 | 7.883 | 1.513 | 1.671 | 2.004 |
| 915.7 | A | 1.403 | 3.711 | -4.589 | 1.145 | -7.050 | -7.877 |
| 924.3 | A | -13.381 | -17.025 | -21.209 | -9.972 | -0.831 | 1.135 |
| 944.0 | A | -0.195 | 1.826 | -3.017 | -0.088 | 2.796 | 3.060 |
| 960.5 | A | -7.771 | -6.408 | -5.871 | -2.868 | 0.223 | -1.413 |
| 978.6 | A | -8.477 | -16.701 | -7.823 | -6.009 | -3.733 | -3.931 |
| 983.8 | A | -4.598 | -9.966 | -4.737 | -5.440 | -1.435 | -0.589 |
| 988.0 | A | 1.756 | 0.616 | 5.991 | -0.200 | -2.215 | -1.407 |
| 990.7 | A | -10.855 | -21.815 | -14.806 | -8.276 | -0.077 | -0.734 |
| 994.2 | A | 13.978 | 28.468 | 14.623 | 10.437 | -0.223 | -1.637 |
| 996.5 | A | -5.427 | -10.257 | -10.903 | -5.639 | -0.499 | -1.679 |
| 1003.7 | A | 1.820 | 5.467 | 4.213 | 3.438 | -1.069 | -0.776 |
| 1009.7 | A | -12.629 | -19.029 | -26.024 | -10.637 | 0.321 | 0.518 |
| 1012.4 | A | -8.204 | -20.811 | -20.502 | -7.731 | 0.431 | -1.557 |
| 1026.8 | A | -0.723 | 5.274 | 7.973 | 4.568 | -0.332 | -0.488 |

### The lines of a powder

A powder sees only a tensor's mean a and its anisotropy γ, summed in squares over any partners. The activity, here for each primitive cell, is 45a² + 7γ², and the depolarisation ratio is 3γ²/(45a² + 4γ²), which is 0.75 unless the mode keeps the whole symmetry. For the strongest line, at 994 cm⁻¹ (A), a² = 361.8752 and γ² = 536.0248 Å⁴/amu, so 45a² + 7γ² = 20036.56. A line's area is the activity times (ν₀ − ν)⁴ (n + 1)/ν, where ν₀ is the laser's 18,797 cm⁻¹ and n is the mode's occupation, here 0.009 at 300 K. These modes include polar ones. Light that is sent straight back makes a wave along its own path, whose field mixes those modes and moves some of their scattering to other frequencies. So the waves were found for 300 directions, and each one's scattering was shared among the modes that it is made of, with a weight of 1/(1 + (Δ/15 cm⁻¹)⁴) for its distance Δ from each. That usually lowers a polar line's activity, and mixing can raise it. The depolarisation ratios are those of the plain tensors. For this line the activity that is seen becomes 16885.19. As the share of the light that is sent straight back, this line's is 1097 × 10⁻⁹ per cm and steradian.

| cm⁻¹ | Symmetry | a² | γ² | Activity (Å⁴/amu) | Activity seen | Depolarisation | Area (strongest = 100) | Kinetic energy and motion |
| --- | --- | --- | --- | --- | --- | --- | --- | --- |
| 19.2 | A | 0.0150 | 0.573 | 4.69 | 4.82 | 0.58 | 20.7 | Ag 45%, Au 40% |
| 26.6 | A | 0.0005 | 0.302 | 2.14 | 2.15 | 0.74 | 4.9 | Au 62%, O 20% |
| 32.3 | A | 0.0064 | 0.126 | 1.17 | 1.61 | 0.48 | 2.5 | Au 47%, Ag 33% |
| 33.4 | A | 0.0285 | 0.364 | 3.83 | 3.16 | 0.40 | 4.6 | Au 53%, Ag 18%, O 16% |
| 35.5 | A | 0.0080 | 0.902 | 6.67 | 6.66 | 0.68 | 8.6 | Au 66%, O 19% |
| 38.5 | A | 0.0056 | 0.954 | 6.93 | 6.37 | 0.70 | 7.0 | Au 65%, Ag 18% |
| 41.0 | A | 0.0187 | 1.37 | 10.4 | 10.5 | 0.65 | 10.3 | Au 67%, O 17% |
| 42.7 | A | 0.0038 | 0.229 | 1.77 | 1.78 | 0.63 | 1.6 | Au 74% |
| 46.4 | A | 0.276 | 0.633 | 16.8 | 17.0 | 0.13 | 13.2 | Au 84% |
| 48.7 | A | 0.109 | 2.65 | 23.4 | 23.6 | 0.51 | 16.7 | Au 58%, Ag 17% |
| 50.4 | A | 0.0208 | 1.50 | 11.5 | 11.6 | 0.65 | 7.7 | Au 43%, Ag 22%, O 20% |
| 52.0 | A | 0.891 | 5.34 | 77.5 | 78.0 | 0.26 | 48.8 | Au 69% |
| 54.8 | A | 0.0002 | 1.76 | 12.3 | 12.4 | 0.75 | 7.0 | Au 41%, O 23%, Ag 22% |
| 56.9 | A | 0.157 | 1.92 | 20.5 | 20.0 | 0.39 | 10.6 | Au 45%, O 21%, Ag 20% |
| 59.4 | A | 0.0692 | 0.306 | 5.26 | 5.25 | 0.21 | 2.6 | Au 52%, O 18% |
| 59.9 | A | 0.0088 | 2.73 | 19.5 | 19.1 | 0.72 | 9.2 | Au 41%, O 31%, V 19% |
| 61.1 | A | 0.0810 | 0.348 | 6.08 | 6.00 | 0.21 | 2.8 | Au 52%, O 21%, Ag 15% |
| 63.2 | A | 0.0768 | 0.634 | 7.89 | 8.13 | 0.32 | 3.5 | Au 47%, O 24%, Ag 16% |
| 65.0 | A | 0.403 | 0.446 | 21.2 | 20.4 | 0.07 | 8.4 | Au 32%, O 28%, V 23% |
| 65.5 | A | 0.0010 | 1.22 | 8.59 | 9.48 | 0.74 | 3.8 | Au 52%, O 29% |
| 68.3 | A | 0.124 | 0.804 | 11.2 | 11.2 | 0.27 | 4.2 | Au 65%, O 18% |
| 70.4 | A | 0 | 1.51 | 10.6 | 10.5 | 0.75 | 3.7 | Au 56%, O 23%, V 15% |
| 72.0 | A | 0.679 | 5.44 | 68.6 | 69.6 | 0.31 | 23.7 | Au 55%, O 19%, V 18% |
| 73.5 | A | 0.0031 | 1.26 | 8.94 | 11.5 | 0.73 | 3.8 | Au 69%, O 15% |
| 75.4 | A | 0.447 | 5.90 | 61.4 | 58.2 | 0.40 | 18.2 | Au 58%, O 20% |
| 78.8 | A | 0.0532 | 0.697 | 7.27 | 7.84 | 0.40 | 2.3 | Au 80% |
| 80.5 | A | 0.717 | 8.05 | 88.6 | 87.9 | 0.37 | 24.3 | Au 73% |
| 82.9 | A | 0.0409 | 0.632 | 6.27 | 6.81 | 0.43 | 1.8 | O 31%, Au 26%, V 24% |
| 84.0 | A | 0.0547 | 1.79 | 15.0 | 14.4 | 0.56 | 3.7 | Au 56%, O 23% |
| 86.6 | A | 0.0441 | 7.22 | 52.5 | 52.6 | 0.70 | 12.7 | Au 47%, O 30% |
| 88.4 | A | 0.0280 | 7.18 | 51.5 | 51.3 | 0.72 | 12.0 | Au 71%, O 15% |
| 90.1 | A | 0.195 | 7.74 | 63.0 | 56.8 | 0.58 | 12.8 | Au 61%, O 16% |
| 90.2 | A | 0.0128 | 3.48 | 24.9 | 29.5 | 0.72 | 6.6 | Au 34%, O 23%, V 19% |
| 90.9 | A | 0.0070 | 1.57 | 11.3 | 12.3 | 0.71 | 2.7 | Au 35%, O 32%, V 20% |
| 94.0 | A | 0.0294 | 2.55 | 19.2 | 19.2 | 0.66 | 4.0 | O 41%, V 32%, Au 25% |
| 96.4 | A | 0.112 | 2.14 | 20.0 | 22.1 | 0.47 | 4.4 | O 32%, Au 31%, K 19% |
| 97.6 | A | 0.0029 | 3.78 | 26.6 | 25.7 | 0.74 | 5.0 | O 52%, V 21%, Au 19% |
| 101.0 | A | 0.0223 | 1.12 | 8.85 | 8.07 | 0.61 | 1.5 | O 31%, Au 20%, Ag 19% |
| 104.5 | A | 0.0467 | 3.71 | 28.0 | 27.7 | 0.66 | 4.8 | O 43%, Au 31%, V 16% |
| 106.5 | A | 0.663 | 5.28 | 66.8 | 65.8 | 0.31 | 11.0 | Au 33%, Ag 23%, O 20% |
| 108.5 | A | 0.182 | 2.35 | 24.7 | 23.7 | 0.40 | 3.8 | O 59%, V 16% |
| 109.1 | A | 0.555 | 4.02 | 53.1 | 55.1 | 0.29 | 8.8 | O 42%, Au 27% |
| 112.6 | A | 0.0370 | 1.04 | 8.95 | 8.74 | 0.54 | 1.3 | O 48%, V 26%, Au 16% |
| 115.8 | A | 0.510 | 0.661 | 27.6 | 29.3 | 0.08 | 4.2 | O 43%, V 28%, Au 26% |
| 120.7 | A | 0.168 | 1.32 | 16.8 | 17.6 | 0.31 | 2.3 | O 57%, V 21%, Au 15% |
| 123.8 | A | 0.497 | 1.71 | 34.3 | 29.0 | 0.18 | 3.7 | O 52%, V 20%, Ag 15% |
| 124.4 | A | 0.873 | 0.405 | 42.1 | 43.3 | 0.03 | 5.5 | O 47%, V 23%, Au 17% |
| 126.3 | A | 0.856 | 0.905 | 44.9 | 43.5 | 0.06 | 5.4 | O 49%, V 29%, Au 17% |
| 128.0 | A | 0.0649 | 0.655 | 7.51 | 8.18 | 0.35 | 1.0 | O 44%, V 25%, Au 16% |
| 130.2 | A | 0.364 | 0.462 | 19.6 | 20.8 | 0.08 | 2.4 | O 50%, V 29% |
| 137.4 | A | 0.910 | 1.13 | 48.8 | 49.1 | 0.07 | 5.2 | O 49%, V 32% |
| 140.2 | A | 0.814 | 2.76 | 56.0 | 58.8 | 0.17 | 6.0 | O 66%, V 17% |
| 148.1 | A | 0.297 | 0.907 | 19.7 | 16.1 | 0.16 | 1.5 | O 66% |
| 149.1 | A | 0.244 | 0.151 | 12.0 | 13.5 | 0.04 | 1.2 | O 66% |
| 152.8 | A | 0.0109 | 0.593 | 4.64 | 5.94 | 0.62 | 0.5 | O 68%, V 20% |
| 154.5 | A | 0.313 | 2.53 | 31.8 | 31.9 | 0.31 | 2.8 | O 61%, V 20% |
| 158.8 | A | 0.141 | 2.55 | 24.2 | 24.9 | 0.46 | 2.1 | O 67%, V 23% |
| 159.6 | A | 0.264 | 0.895 | 18.1 | 16.8 | 0.17 | 1.4 | O 68%, V 21% |
| 166.0 | A | 0.200 | 2.18 | 24.3 | 24.3 | 0.37 | 1.9 | O 70%, V 20% |
| 168.6 | A | 0.0318 | 2.76 | 20.8 | 21.9 | 0.66 | 1.6 | O 67%, V 18% |
| 169.4 | A | 0.478 | 1.19 | 29.8 | 29.1 | 0.14 | 2.2 | O 67%, V 24% |
| 173.0 | A | 0.0954 | 1.44 | 14.3 | 14.3 | 0.43 | 1.0 | O 70%, V 15% |
| 175.9 | A | 0.0300 | 2.02 | 15.5 | 15.4 | 0.64 | 1.1 | O 66%, V 27% |
| 179.6 | A | 0.0894 | 5.74 | 44.2 | 44.5 | 0.64 | 3.0 | O 61%, V 18%, K 15% |
| 181.7 | A | 0.264 | 0.774 | 17.3 | 17.5 | 0.15 | 1.2 | O 63%, V 20% |
| 187.9 | A | 0.0372 | 7.61 | 55.0 | 51.4 | 0.71 | 3.2 | O 82% |
| 189.1 | A | 0.0155 | 12.1 | 85.2 | 89.7 | 0.74 | 5.5 | O 84% |
| 192.9 | A | 0.0007 | 14.0 | 98.3 | 97.0 | 0.75 | 5.8 | O 77%, V 20% |
| 195.1 | A | 0.518 | 1.42 | 33.3 | 32.7 | 0.15 | 1.9 | O 73%, V 21% |
| 203.3 | A | 0.0538 | 11.6 | 83.6 | 83.2 | 0.71 | 4.6 | O 68%, V 27% |
| 203.7 | A | 0.0001 | 3.80 | 26.6 | 27.3 | 0.75 | 1.5 | O 78%, V 15% |
| 207.3 | A | 0.399 | 3.54 | 42.7 | 42.9 | 0.33 | 2.3 | O 82%, V 15% |
| 211.2 | A | 0.0889 | 3.81 | 30.6 | 30.4 | 0.59 | 1.6 | O 61%, V 32% |
| 219.8 | A | 0.400 | 8.85 | 79.9 | 79.9 | 0.50 | 3.9 | O 76%, V 19% |
| 223.1 | A | 0.782 | 1.61 | 46.5 | 46.6 | 0.12 | 2.2 | O 77%, V 17% |
| 228.4 | A | 0.193 | 3.99 | 36.6 | 36.8 | 0.49 | 1.7 | O 81%, V 17% |
| 232.5 | A | 0.0099 | 1.90 | 13.8 | 13.9 | 0.71 | 0.6 | O 72%, V 24% |
| 235.8 | A | 0.0088 | 0.953 | 7.07 | 6.95 | 0.68 | 0.3 | O 74%, V 24% |
| 239.7 | A | 0.756 | 1.95 | 47.7 | 48.5 | 0.14 | 2.0 | O 78%, V 18% |
| 241.0 | A | 0.0005 | 3.67 | 25.7 | 25.6 | 0.75 | 1.1 | O 81% |
| 242.8 | A | 0.919 | 2.80 | 60.9 | 58.4 | 0.16 | 2.4 | O 81%, V 15% |
| 246.9 | A | 0.862 | 3.76 | 65.1 | 65.2 | 0.21 | 2.6 | O 79%, V 16% |
| 250.9 | A | 0.0307 | 10.0 | 71.7 | 64.5 | 0.73 | 2.5 | O 78%, V 19% |
| 251.5 | A | 0.110 | 13.6 | 100 | 109 | 0.69 | 4.2 | O 83% |
| 253.0 | A | 0.0480 | 4.22 | 31.7 | 33.0 | 0.66 | 1.3 | O 73%, V 23% |
| 255.3 | A | 0.0160 | 5.04 | 36.0 | 37.4 | 0.72 | 1.4 | O 60%, V 30% |
| 259.2 | A | 0.0055 | 6.40 | 45.0 | 43.3 | 0.74 | 1.6 | O 83% |
| 265.2 | A | 1.57 | 1.93 | 84.1 | 84.9 | 0.07 | 3.1 | O 71%, V 20% |
| 268.7 | A | 0.718 | 2.85 | 52.2 | 52.4 | 0.20 | 1.8 | O 86% |
| 276.4 | A | 0.269 | 3.41 | 36.0 | 32.8 | 0.40 | 1.1 | O 85% |
| 277.0 | A | 0.439 | 0.0842 | 20.3 | 23.6 | 0.01 | 0.8 | O 77%, V 19% |
| 280.4 | A | 0.0019 | 5.67 | 39.8 | 37.9 | 0.75 | 1.3 | O 79%, V 17% |
| 284.0 | A | 0.658 | 2.73 | 48.7 | 50.6 | 0.20 | 1.6 | O 73%, V 22% |
| 285.1 | A | 0.807 | 1.94 | 49.9 | 47.1 | 0.13 | 1.5 | O 79% |
| 289.3 | A | 0.323 | 0.530 | 18.2 | 22.7 | 0.10 | 0.7 | O 74%, V 21% |
| 290.2 | A | 0.0335 | 1.91 | 14.9 | 16.1 | 0.63 | 0.5 | O 83% |
| 293.3 | A | 0.0152 | 3.57 | 25.6 | 20.5 | 0.72 | 0.6 | O 76%, V 20% |
| 296.0 | A | 0.0350 | 2.65 | 20.1 | 27.7 | 0.65 | 0.8 | O 67%, V 24% |
| 296.9 | A | 0.174 | 1.86 | 20.9 | 17.6 | 0.37 | 0.5 | O 79%, V 17% |
| 301.7 | A | 0.489 | 1.24 | 30.7 | 25.2 | 0.14 | 0.7 | O 85% |
| 302.2 | A | 0.166 | 2.77 | 26.9 | 26.7 | 0.45 | 0.8 | O 76%, V 18% |
| 310.1 | A | 0.178 | 23.4 | 172 | 173 | 0.69 | 4.9 | O 83%, V 15% |
| 311.6 | A | 0.843 | 8.28 | 95.9 | 94.5 | 0.35 | 2.7 | O 71%, V 24% |
| 317.9 | A | 0.0494 | 4.34 | 32.6 | 33.3 | 0.66 | 0.9 | O 81%, V 17% |
| 318.8 | A | 0.122 | 2.83 | 25.3 | 25.9 | 0.51 | 0.7 | O 82%, V 17% |
| 320.7 | A | 0.179 | 2.02 | 22.2 | 22.1 | 0.38 | 0.6 | O 73%, V 23% |
| 324.0 | A | 0.0004 | 9.97 | 69.8 | 69.7 | 0.75 | 1.8 | O 82%, V 17% |
| 327.3 | A | 0.0041 | 5.90 | 41.5 | 40.7 | 0.74 | 1.1 | O 64%, V 31% |
| 327.5 | A | 0.0594 | 4.39 | 33.4 | 35.6 | 0.65 | 0.9 | O 74%, V 24% |
| 330.4 | A | 0.0216 | 2.86 | 21.0 | 20.1 | 0.69 | 0.5 | O 79%, V 19% |
| 331.9 | A | 0.321 | 5.14 | 50.4 | 44.6 | 0.44 | 1.1 | O 81%, V 16% |
| 333.9 | A | 0.0217 | 2.51 | 18.5 | 26.3 | 0.68 | 0.7 | O 79%, V 19% |
| 336.4 | A | 1.15 | 4.27 | 81.7 | 58.9 | 0.19 | 1.5 | O 77%, V 22% |
| 338.8 | A | 0.177 | 4.28 | 37.9 | 41.7 | 0.51 | 1.0 | O 74%, V 24% |
| 339.7 | A | 0.963 | 6.10 | 86.1 | 90.9 | 0.27 | 2.2 | O 81%, V 18% |
| 343.5 | A | 0.0462 | 4.13 | 31.0 | 33.0 | 0.67 | 0.8 | O 80%, V 18% |
| 356.4 | A | 1.63 | 4.01 | 101 | 106 | 0.13 | 2.4 | O 61%, V 30% |
| 362.1 | A | 0.579 | 4.14 | 55.0 | 55.8 | 0.29 | 1.3 | O 55%, V 35% |
| 369.1 | A | 0.238 | 12.9 | 101 | 101 | 0.62 | 2.2 | O 49%, V 38% |
| 443.1 | A | 3.18 | 3.27 | 166 | 166 | 0.06 | 2.8 | O 78%, V 20% |
| 464.9 | A | 3.26 | 1.34 | 156 | 156 | 0.03 | 2.5 | O 77%, V 20% |
| 473.9 | A | 1.28 | 1.39 | 67.3 | 67.0 | 0.07 | 1.0 | O 75%, V 22% |
| 477.5 | A | 1.21 | 2.35 | 70.8 | 71.5 | 0.11 | 1.1 | O 81%, V 17% |
| 486.6 | A | 0.839 | 2.45 | 54.9 | 54.8 | 0.15 | 0.8 | O 80%, V 18% |
| 494.1 | A | 0.0336 | 1.16 | 9.64 | 9.75 | 0.57 | 0.1 | O 70%, V 26% |
| 497.5 | A | 1.53 | 1.38 | 78.7 | 75.2 | 0.06 | 1.1 | O 85%, V 15% |
| 500.9 | A | 1.37 | 3.99 | 89.6 | 93.1 | 0.15 | 1.3 | O 86% |
| 508.9 | A | 0.0709 | 0.958 | 9.90 | 10.5 | 0.41 | 0.1 | O 67%, V 27% |
| 518.0 | A | 0.495 | 84.1 | 611 | 620 | 0.70 | 8.5 | O 66%, V 29% |
| 532.7 | A | 18.5 | 66.0 | 1296 | 1311 | 0.18 | 17.3 | O 65%, V 32% |
| 537.4 | A | 3.26 | 62.4 | 583 | 587 | 0.47 | 7.6 | O 61%, V 35% |
| 539.7 | A | 3.67 | 6.94 | 214 | 223 | 0.11 | 2.9 | O 59%, V 40% |
| 543.1 | A | 16.1 | 78.4 | 1274 | 1219 | 0.23 | 15.6 | O 73%, V 22% |
| 545.8 | A | 0.0118 | 3.44 | 24.6 | 121 | 0.72 | 1.5 | O 55%, V 43% |
| 546.9 | A | 17.2 | 17.7 | 896 | 946 | 0.06 | 12.0 | O 63%, V 34% |
| 547.6 | A | 28.2 | 5.95 | 1312 | 1181 | 0.01 | 15.0 | O 55%, V 43% |
| 550.3 | A | 1.12 | 17.9 | 175 | 175 | 0.44 | 2.2 | O 66%, V 29% |
| 550.8 | A | 0.203 | 4.50 | 40.6 | 45.8 | 0.50 | 0.6 | O 52%, V 46% |
| 555.8 | A | 4.28 | 2.92 | 213 | 207 | 0.04 | 2.6 | O 54%, V 44% |
| 559.4 | A | 0.213 | 4.25 | 39.3 | 38.3 | 0.48 | 0.5 | V 54%, O 45% |
| 563.3 | A | 0.648 | 4.05 | 57.5 | 57.0 | 0.27 | 0.7 | V 60%, O 39% |
| 667.6 | A | 0.0599 | 39.6 | 280 | 387 | 0.74 | 3.8 | O 80%, V 20%; stretches V–O |
| 669.6 | A | 0 | 91.2 | 638 | 518 | 0.75 | 5.1 | O 79%, V 21%; stretches V–O |
| 725.4 | A | 12.9 | 35.9 | 831 | 811 | 0.15 | 7.1 | O 78%, V 22%; stretches V–O |
| 733.7 | A | 7.86 | 15.8 | 464 | 406 | 0.11 | 3.5 | O 79%, V 21%; stretches V–O |
| 754.5 | A | 0.980 | 52.8 | 414 | 406 | 0.62 | 3.4 | O 76%, V 24%; stretches V–O |
| 759.2 | A | 2.42 | 13.6 | 204 | 202 | 0.25 | 1.7 | O 76%, V 24%; stretches V–O |
| 775.8 | A | 0.0236 | 14.7 | 104 | 107 | 0.74 | 0.9 | O 73%, V 27%; stretches V–O |
| 786.5 | A | 15.5 | 42.1 | 992 | 926 | 0.15 | 7.4 | O 75%, V 25%; stretches V–O |
| 803.5 | A | 0.0062 | 85.1 | 596 | 569 | 0.75 | 4.4 | O 74%, V 26%; stretches V–O |
| 810.6 | A | 6.23 | 21.5 | 431 | 458 | 0.18 | 3.5 | O 74%, V 26%; stretches V–O |
| 813.6 | A | 0.218 | 24.3 | 180 | 327 | 0.68 | 2.5 | O 77%, V 23%; stretches V–O |
| 817.1 | A | 0.563 | 70.3 | 517 | 626 | 0.69 | 4.7 | O 74%, V 26%; stretches V–O |
| 833.8 | A | 53.1 | 30.2 | 2600 | 2337 | 0.04 | 17.3 | O 74%, V 26%; stretches V–O |
| 840.1 | A | 145 | 18.0 | 6652 | 5836 | 0.01 | 42.7 | O 75%, V 25%; stretches V–O |
| 845.0 | A | 17.9 | 76.5 | 1343 | 883 | 0.21 | 6.4 | O 76%, V 24%; stretches V–O |
| 849.0 | A | 0.0106 | 27.3 | 192 | 456 | 0.75 | 3.3 | O 78%, V 22%; stretches V–O |
| 859.8 | A | 6.42 | 47.8 | 624 | 712 | 0.30 | 5.1 | O 82%, V 18%; stretches V–O |
| 867.9 | A | 3.01 | 15.4 | 243 | 482 | 0.23 | 3.4 | O 79%, V 21%; stretches V–O |
| 873.7 | A | 1.10 | 21.4 | 199 | 271 | 0.48 | 1.9 | O 80%, V 20%; stretches V–O |
| 876.6 | A | 0.272 | 94.3 | 672 | 566 | 0.73 | 3.9 | O 80%, V 20%; stretches V–O |
| 885.7 | A | 4.18 | 18.7 | 319 | 766 | 0.21 | 5.3 | O 81%, V 19%; stretches V–O |
| 894.2 | A | 63.7 | 27.6 | 3062 | 2495 | 0.03 | 16.9 | O 79%, V 21%; stretches V–O |
| 915.7 | A | 0.0306 | 394 | 2761 | 3257 | 0.75 | 21.4 | O 88%; stretches V–O |
| 924.3 | A | 296 | 350 | 15773 | 14593 | 0.07 | 94.8 | O 84%, V 16%; stretches V–O |
| 944.0 | A | 0.213 | 69.3 | 495 | 789 | 0.72 | 5.0 | O 74%, V 26%; stretches V–O |
| 960.5 | A | 44.7 | 33.7 | 2246 | 1731 | 0.05 | 10.7 | O 76%, V 24%; stretches V–O |
| 978.6 | A | 121 | 270 | 7335 | 6803 | 0.12 | 41.1 | O 88%; stretches V–O |
| 983.8 | A | 41.4 | 124 | 2731 | 3496 | 0.16 | 21.0 | O 86%; stretches V–O |
| 988.0 | A | 7.77 | 44.8 | 664 | 779 | 0.25 | 4.7 | O 85%; stretches V–O |
| 990.7 | A | 250 | 300 | 13366 | 16094 | 0.07 | 95.7 | O 84%, V 16%; stretches V–O |
| 994.2 | A | 362 | 536 | 20037 | 16885 | 0.09 | 100.0 | O 81%, V 19%; stretches V–O |
| 996.5 | A | 78.5 | 131 | 4455 | 4381 | 0.10 | 25.9 | O 84%, V 16%; stretches V–O |
| 1003.7 | A | 14.7 | 51.0 | 1018 | 3326 | 0.18 | 19.5 | O 81%, V 19%; stretches V–O |
| 1009.7 | A | 370 | 475 | 19963 | 16449 | 0.08 | 95.5 | O 80%, V 20%; stretches V–O |
| 1012.4 | A | 272 | 342 | 14655 | 15126 | 0.08 | 87.5 | O 80%, V 20%; stretches V–O |
| 1026.8 | A | 17.4 | 123 | 1646 | 1566 | 0.29 | 8.9 | O 79%, V 21%; stretches V–O |

The Raman tensors are static ones, which hold for a laser well below the crystal's electronic transitions. On its k-mesh, r²SCAN+rVV10 gives a gap of 1.32 eV and a smallest direct gap of 1.34 eV. The r²SCAN run for the field gives a gap of 1.33 eV on its own mesh. The laser's 2.33 eV is above every gap calculated here, so the crystal is likely to absorb the light and scatter it resonantly.

These gaps are only a guide to where absorption starts, since semilocal functionals tend to make gaps too small, a k-mesh can miss the band edges, and excitons are left out. The modes' frequencies and symmetries don't depend on the laser, but the strengths are those of scattering far from resonance, and a spectrum measured with this laser may have different ones.

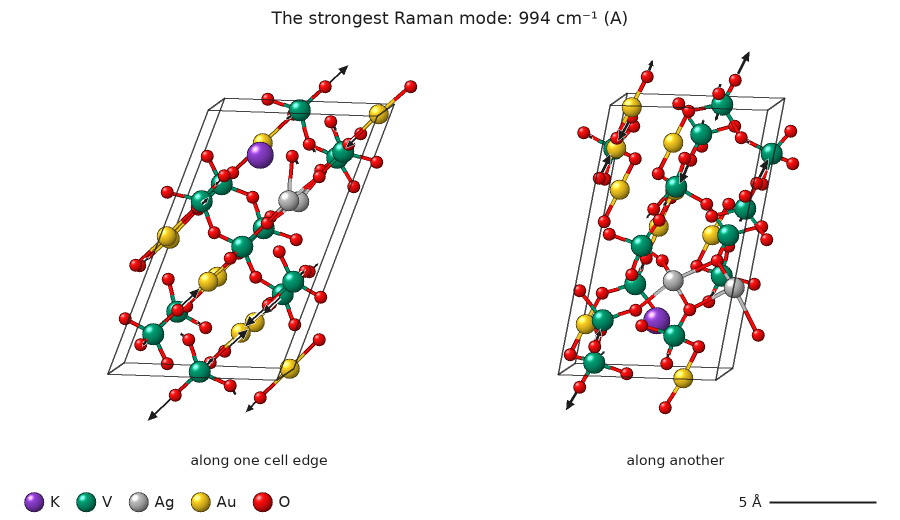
The strongest Raman mode of polymorph S420 of KV12Ag2Au9O36, at 994 cm⁻¹ (A). Its kinetic energy and motion: O 81%, V 19%; stretches V–O. The arrows give the atoms' displacements, much enlarged and seen along two edges of the cell. Those under 15% of the largest are left out.

With each line a Lorentzian of 6 cm⁻¹, an assumed width, the spectrum's peaks are as follows, in % of the tallest.

| cm⁻¹ | Height |
| --- | --- |
| 19 | 14.0 |
| 27 | 7.7 |
| 42 | 18.1 |
| 52 | 46.1 |
| 65 | 20.7 |
| 72 | 29.8 |
| 80 | 27.1 |
| 89 | 28.6 |
| 107 | 16.3 |
| 125 | 10.6 |
| 139 | 7.0 |
| 148 | 3.6 |
| 154 | 3.8 |
| 159 | 3.8 |
| 169 | 4.1 |
| 180 | 4.0 |
| 189 | 7.3 |
| 192 | 6.9 |
| 204 | 5.2 |
| 220 | 3.7 |
| 228 | 2.4 |
| 242 | 4.0 |
| 251 | 6.1 |
| 266 | 3.2 |
| 277 | 2.3 |
| 284 | 2.8 |
| 296 | 1.9 |
| 302 | 2.0 |
| 310 | 4.8 |
| 318 | 2.4 |
| 327 | 2.7 |
| 332 | 2.6 |
| 339 | 3.1 |
| 356 | 1.9 |
| 362 | 1.4 |
| 369 | 1.6 |
| 443 | 1.8 |
| 465 | 1.7 |
| 475 | 1.3 |
| 476 | 1.3 |
| 486 | 0.9 |
| 500 | 1.6 |
| 518 | 5.9 |
| 533 | 13.5 |
| 547 | 21.7 |
| 669 | 4.8 |
| 726 | 4.6 |
| 734 | 2.8 |
| 755 | 2.6 |
| 776 | 1.2 |
| 786 | 4.8 |
| 804 | 3.8 |
| 816 | 5.0 |
| 835 | 16.1 |
| 840 | 28.6 |
| 860 | 4.8 |
| 868 | 3.9 |
| 876 | 4.6 |
| 886 | 5.5 |
| 894 | 11.6 |
| 916 | 19.6 |
| 924 | 57.6 |
| 944 | 5.6 |
| 960 | 9.3 |
| 979 | 34.9 |
| 994 | 100.0 |
| 1011 | 95.5 |
| 1026 | 10.7 |

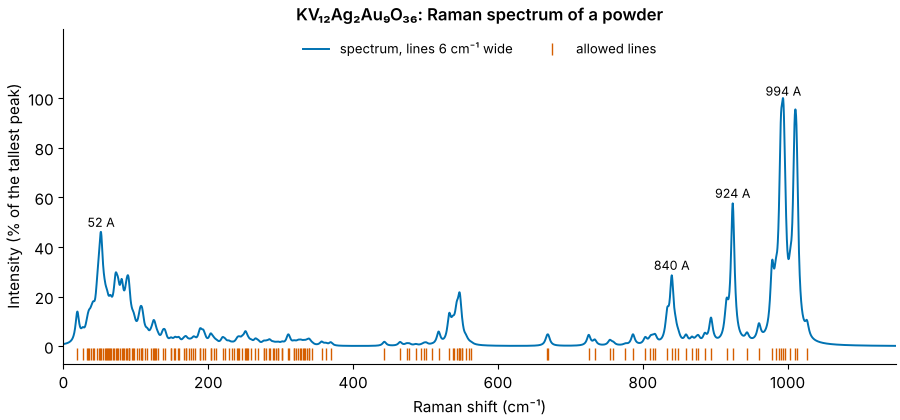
The Stokes Raman spectrum of a powder of polymorph S420 of KV12Ag2Au9O36, for a laser at 532 nm and 300 K, with resonance left out, with an assumed width of 6 cm⁻¹. The ticks mark every real line that symmetry allows.

### Error bars

The program's estimate of 0.346 Å² is 1% of the largest slope, 58.7 Å². An area goes as a slope's square, so the strongest lines' areas are within about 2%, and weak lines' less well.

The error bars are numerical, and rounded up. They leave out the functional's own error, which is usually the larger, and all effects of temperature.

```
Our DFT code, r²SCAN, the Raman tensors by third-order perturbation theory: 60 atoms (P1 at rest), 3×3×2 k-points, 500 eV, 50 s on one NVIDIA H100 GPU
```

### Limits

The polarisability is the static one. Widths are assumed, and overtones and longitudinal lines are left out.
